# Simulated properties of K5Mn5Se3Br9, polymorph S12

The nominal charges in K5Mn5Se3Br9 are K +1, Mn +2, Se -2 and Br -1. A structure search gave the polymorphs and their orderings their names. “The learned potential” is the interatomic potential of that search. PET-MAD and PET-OMat are open learned potentials, and are named wherever they're used. Our DFT code, like VASP, is a plane-wave DFT code. r²SCAN+EpsX is a hybrid whose share of exact exchange is set by the crystal's calculated ε∞. These logs supplement a report on the compound, whose other calculations supply the inputs that aren't derived here.

S12, an ordered state, as relaxed in r²SCAN+rVV10 with no U, in fractional coordinates:
P1; a 4.015, b 12.310, c 12.594, α 83.6, β 90.0, γ 90.0
K 0.522 0.274 0.866
K 0.522 0.295 0.212
K 0.522 0.598 0.962
K 0.522 0.922 0.838
K 0.522 0.193 0.550
Mn 0.023 0.572 0.658
Mn 0.024 0.712 0.251
Mn 0.023 0.882 0.440
Mn 0.524 0.523 0.455
Mn 0.024 0.975 0.173
Se 0.524 0.859 0.283
Se 0.523 0.450 0.659
Se 0.024 0.664 0.461
Br 0.022 0.717 0.782
Br 0.022 0.374 0.409
Br 0.022 0.120 0.751
Br 0.023 0.805 0.046
Br 0.022 0.392 0.018
Br 0.023 0.098 0.336
Br 0.523 0.569 0.222
Br 0.523 0.081 0.061
Br 0.523 0.922 0.567
K has 6 to 8 Se/Br at 3.20–3.65 Å; Mn has 4 or 6 Se/Br at 2.51–2.93 Å.
By those neighbours, the K polyhedra share corners, edges and faces with one another and form a three-dimensional network; the Mn polyhedra share corners, edges and faces with one another and form chains. All the bonds between cations and anions together form a three-dimensional network.

A calculation below may use another cell or other axes, or relax the structure again.

## Magnetism of K5Mn5Se3Br9, polymorph S12

These runs look for the magnetic ground state. They fix a Hubbard U, try several fillings of the open shells, and go on to compare spin orders where there are any to compare.

Starting structure, polymorph S12, as r²SCAN+rVV10 relaxed it
atoms  volume (Å³ an atom)
22     28.115

Our DFT code, linear response in r²SCAN+U, polymorph S12, in a first state, with U in = Mn 4.0 eV, cell repeated 2×1×1
Crystal: 44 atoms, lattice volume = 1237.040 Å³
Mn (atom 5 and its equivalents): n₀ = 5.2222, χ₀ = -0.0671 eV⁻¹, χ = -0.0555 eV⁻¹, U = 3.112 eV
Mn (atom 6 and its equivalents): n₀ = 5.2124, χ₀ = -0.0595 eV⁻¹, χ = -0.0510 eV⁻¹, U = 2.800 eV
Mn (atom 7 and its equivalents): n₀ = 5.1942, χ₀ = -0.0547 eV⁻¹, χ = -0.0477 eV⁻¹, U = 2.697 eV
Mn (atom 8 and its equivalents): n₀ = 5.2087, χ₀ = -0.0593 eV⁻¹, χ = -0.0510 eV⁻¹, U = 2.727 eV
Mn (atom 9 and its equivalents): n₀ = 5.2031, χ₀ = -0.0562 eV⁻¹, χ = -0.0488 eV⁻¹, U = 2.685 eV

Our DFT code, linear response in r²SCAN+U, polymorph S12, in the lowest state of the search below, with U in = Mn 2.8 eV, cell repeated 2×1×1
Crystal: 44 atoms, lattice volume = 1237.040 Å³
Mn (atom 5 and its equivalents): n₀ = 5.2523, χ₀ = -0.0810 eV⁻¹, χ = -0.0642 eV⁻¹, U = 3.221 eV
Mn (atom 6 and its equivalents): n₀ = 5.2400, χ₀ = -0.0710 eV⁻¹, χ = -0.0587 eV⁻¹, U = 2.947 eV
Mn (atom 7 and its equivalents): n₀ = 5.2202, χ₀ = -0.0655 eV⁻¹, χ = -0.0552 eV⁻¹, U = 2.854 eV
Mn (atom 8 and its equivalents): n₀ = 5.2365, χ₀ = -0.0710 eV⁻¹, χ = -0.0589 eV⁻¹, U = 2.872 eV
Mn (atom 9 and its equivalents): n₀ = 5.2298, χ₀ = -0.0671 eV⁻¹, χ = -0.0564 eV⁻¹, U = 2.843 eV

U by element, polymorph S12. The U used comes from the state before the last search, as the mean over that element's sites, and the last column is how far it moves when recalculated in that search's lowest state
element  U used (eV)  from             change (eV)
Mn       2.8          linear response  0.15

Occupation-matrix control in r²SCAN+U, polymorph S12, Mn with 5 electrons: 5 of 5 starts converged (the shell has 1 high-spin filling), and the lowest 5 are listed
start                        above lowest (eV an ion)  gap (eV)  moments (μB)
↑ z2 xz yz x2-y2 xy, ↓ none  0.0000                    1.68      Mn |m| 4.43 to 4.59
↑ z2 xz yz xy, ↓ xz          0.0000                    1.68      Mn |m| 4.43 to 4.59
↑ z2 xz yz xy, ↓ xy          0.7620                    1.29      Mn |m| 2.86 to 4.58
↑ xz yz xy, ↓ yz xy          2.3538                    1.78      Mn |m| 0.93 to 0.99
↑ xz yz xy, ↓ xz xy          2.3627                    1.94      Mn |m| 0.89 to 0.96

Our DFT code, U-ramping in r²SCAN+U, polymorph S12 (some columns)
ramp step   1: up U = 0.0000 eV  F+E_penalty+E_count = -68833.70211251 eV  (n_scf = 25, accepted)
ramp step   2: up U = 0.2500 eV  F+E_penalty+E_count = -68833.50291525 eV  (n_scf = 11, accepted)
ramp step   3: up U = 0.5000 eV  F+E_penalty+E_count = -68833.30832580 eV  (n_scf = 11, accepted)
ramp step   4: up U = 1.0000 eV  F+E_penalty+E_count = -68832.93259706 eV  (n_scf = 12, accepted)
ramp step   5: up U = 1.5000 eV  F+E_penalty+E_count = -68832.57419345 eV  (n_scf = 12, accepted)
ramp step   6: up U = 2.2500 eV  F+E_penalty+E_count = -68832.06751211 eV  (n_scf = 12, accepted)
ramp step   7: up U = 2.8000 eV  F+E_penalty+E_count = -68831.71833186 eV  (n_scf = 11, accepted)

The routes to the ground state at that U, polymorph S12. Each is named for its start, which the run is free to leave. The fillings tried have the nominal charge's count of electrons, or one within an electron of it. Where none of them beat the state that the search began with, an element's lowest filling is that state's
route                          E (eV)        gap (eV)  moments (μB)
lowest of all                  -68831.90381  2.188     Mn +4.40,-4.52,+4.55,-4.51,+4.57
each element's lowest filling  -68831.71833  1.677     Mn +4.43,+4.56,+4.57,+4.54,+4.59
Our code's search              -68831.90381  2.188     Mn +4.40,-4.52,+4.55,-4.51,+4.57
U-ramping                      -68831.71833  1.677     Mn +4.43,+4.56,+4.57,+4.54,+4.59

The state that goes on, after relaxation of the cell and atoms in r²SCAN+U+D4, polymorph S12
state      atoms  volume (Å³ an atom)  space group  E (eV)        gap (eV)  moments (μB)
filling 1  22     28.807               Pm           -68833.79281  1.746     Mn +4.46,+4.58,+4.60,+4.57,+4.62

The primitive cell to which the supercells and wavevectors below refer, and its spins, polymorph S12
a =   4.0249  -0.0012  -0.0003  (Å; length 4.025)
b =   0.0011  12.4336   0.0156  (Å; length 12.434)
c =   0.0064   1.4500  12.6658  (Å; length 12.749)
element  fractional position   moment (μB)
Mn       0.0239 0.4286 0.3410  +4.46
Mn       0.0231 0.2883 0.7480  +4.58
Mn       0.0248 0.1183 0.5601  +4.60
Mn       0.5253 0.4779 0.5437  +4.57
Mn       0.0229 0.0246 0.8277  +4.62

Collinear spin orders in r²SCAN+U, polymorph S12: the lowest 14 of 54, each against parallel spins in its own supercell (rows of the matrix on the primitive cell)
supercell    spins       above parallel (meV a primitive cell)  gap (eV)
100/010/002  ududududud  -158.116                               2.20
100/010/001  ududu       -158.037                               2.19
100/011/002  ududududud  -157.645                               2.19
100/011/002  uuddddduuu  -152.149                               2.18
101/010/002  ududuudddu  -152.037                               2.19
100/010/001  uuddd       -151.763                               2.18
100/010/001  udddu       -151.200                               2.16
100/011/002  uddduduuud  -151.170                               2.18
100/010/001  uuudd       -151.024                               2.17
100/011/002  uuuddddduu  -151.008                               2.18
100/011/002  ududdduduu  -147.803                               2.10
100/010/001  ududd       -147.797                               2.08
100/010/001  uuddu       -141.326                               2.09
100/011/002  uuddudduud  -141.274                               2.10

The order that is called the lowest from here on, polymorph S12
ududududud in 100/010/002

Heisenberg fit, E = −Σ J s·s′ over pairs of unit spins within 8.75 Å, polymorph S12: 54 orders, rms energy 114.341 meV, rms miss of an order that is left out 1.475 meV
pair   distance (Å)  pairs a cell  J (meV)         error (meV)
Mn–Mn  3.32–3.32     1             -7.065          0.354
Mn–Mn  3.37–3.39     3             -7.672          0.858
Mn–Mn  3.48–3.48     1             -3.783          0.159
Mn–Mn  3.87–3.87     2             -1.404          2.748
Mn–Mn  4.02–4.03     5             -1.844          0.032
Mn–Mn  4.50–4.50     1             -4.757          0.159
Mn–Mn  4.89–4.89     2             -3.103          0.193
Mn–Mn  5.22–5.22     2             -3.936          0.080
Mn–Mn  5.25–5.26     2             -2.650          0.080
Mn–Mn  5.28–5.28     1             -3.794          0.161
Mn–Mn  5.31–5.32     2             -3.278          0.080
Mn–Mn  6.03–6.04     2             -0.047          0.081
Mn–Mn  6.62–6.63     2             -12.105         0.863
Mn–Mn  6.64–6.65     4             -0.232          0.067
Mn–Mn  6.88–6.89     2             not determined
Mn–Mn  7.50–7.52     3             -0.051          0.161
Mn–Mn  7.95–7.95     1             0.112           0.156
Mn–Mn  8.05–8.05     5             not determined
Mn–Mn  8.24–8.24     2             -0.081          0.096
Mn–Mn  8.31–8.31     2             -0.031          0.095
Mn–Mn  8.53–8.53     2             -0.504          0.082
Mn–Mn  8.70–8.71     3             -0.231          0.152
Mn–Mn  8.72–8.73     2             not determined
Mn–Mn  8.75–8.75     1             -0.087          0.160

Our DFT code, HSE06, polymorph S12, the lowest order, run in supercell 100/010/002
Crystal: 44 atoms, lattice volume = 1267.508 Å³
Magnetization: 0.0000 μB (231.0000 up, 231.0000 down)
Absolute magnetization: 48.8684 μB (∫|ρ↑−ρ↓|, with the PAW one-centre terms)
E sigma→0 (E₀):  -137383.392573 eV

Our DFT code, HSE06, polymorph S12, a rival (ududu in 100/010/001), run in supercell 100/010/002
Crystal: 44 atoms, lattice volume = 1267.508 Å³
Magnetization: 10.0000 μB (236.0000 up, 226.0000 down)
Absolute magnetization: 48.8691 μB (∫|ρ↑−ρ↓|, with the PAW one-centre terms)
E sigma→0 (E₀):  -137383.392325 eV

That rival above the lowest order, polymorph S12. It is the closest among the orders that fit one supercell with the lowest, kept their moments before the hybrid and differ from it in the fitted pairs' alignments. The hybrid's difference is rounded to a hundredth of a meV
functional  meV a primitive cell
r²SCAN+U    0.079
HSE06       0.120

Classical Monte Carlo on the fitted couplings, without anisotropy, polymorph S12. Those that aren't determined keep the damped fit's own values. The order parameter m is the root of the spins' share in their strongest wavevector, and the other columns are the largest cell's. χ is from the net moment's mean square with nothing subtracted, so in a cell with a net moment it grows with the cell
T (K)  m, 200 spins  m, 1120 spins  m, 3600 spins  C (k_B a spin)  χ (μB/T a spin)  net moment / saturation  wavevector
5.52   0.782         0.717          0.699          0.96            0.0385           0.003                    0 0 0.5
7.32   0.733         0.712          0.702          1.01            0.0342           0.004                    0 0 0.5
9.72   0.695         0.673          0.677          0.96            0.0419           0.004                    0 0 0.5
12     0.685         0.586          0.633          1.06            0.0319           0.004                    0 0 0.5
15.9   0.571         0.449          0.541          1.02            0.0259           0.005                    0 0 0.5
20     0.533         0.359          0.285          1.15            0.026            0.005                    0 0.167 0.5
26.2   0.464         0.304          0.234          0.88            0.021            0.005                    0 0.333 0.5
34.7   0.414         0.290          0.199          0.71            0.0184           0.006                    0 0.167 0.333

Peaks in that Monte Carlo, polymorph S12
spins  peak of m's variance (K)  maximum of smoothed C (K)  its height (k_B a spin)
200    18.24                     7.86                       1.16
1120   12.16                     5.14                       1.17
3600   17.76                     2 (the coldest run)        1.14
peak of m's variance for 8 sets of couplings drawn from the fit's errors, each cooled through half as many temperatures, 200 spins (K): 13.6, 18.82, 17.36, 6.58, 27.67, 22.37, 15.77, 6.83
their standard deviation (K): 7.22
m at the lowest temperature (2 K), from the smallest cell to the largest: 0.785, 0.768, 0.636
the largest cell's strongest wavevector at the 24 temperatures below the peak: 0 0 0.5 at 24
its highest m there: 0.714

The lowest order after its own relaxation in r²SCAN+U+D4, polymorph S12. A supercell has its own k-mesh, so this energy doesn't compare with the primitive cell's
state         atoms  volume (Å³ an atom)  space group  E (eV)         gap (eV)  moments (μB)
lowest order  44     28.659               Pm           -137667.93386  2.212     Mn |m| 4.42 to 4.60



Our DFT code, the lowest of the runs with spin–orbit coupling, polymorph S12. Fully relativistic potentials give this energy a zero of its own
Magnetization: |M| = 0.0000 μB,  M = (+0.0000, -0.0000, +0.0000) μB
E sigma→0 (E₀):  -137566.238809 eV
--- Hubbard shell moments (per corrected site; Tr N in electrons; μ in μ_B) ---
  shell 0 (Mn): Tr N=5.2650  μ_S=(+0.0084, -4.2486, +1.9760)  μ_L=(+0.0000, -0.0075, +0.0045)  μ=(+0.0084, -4.2561, +1.9804)
  shell 1 (Mn): Tr N=5.2529  μ_S=(-0.0085, +4.2760, -1.9887)  μ_L=(-0.0000, +0.0069, -0.0030)  μ=(-0.0085, +4.2829, -1.9917)
  shell 2 (Mn): Tr N=5.2255  μ_S=(+0.0085, -4.3037, +2.0017)  μ_L=(+0.0000, -0.0061, +0.0031)  μ=(+0.0086, -4.3098, +2.0048)
  shell 3 (Mn): Tr N=5.2571  μ_S=(-0.0085, +4.2714, -1.9866)  μ_L=(-0.0000, +0.0078, -0.0018)  μ=(-0.0085, +4.2792, -1.9884)
  shell 4 (Mn): Tr N=5.2318  μ_S=(+0.0085, -4.3001, +2.0000)  μ_L=(+0.0000, -0.0067, +0.0033)  μ=(+0.0085, -4.3067, +2.0033)
  (the other shells' lines are left out)

Our DFT code, high-frequency dielectric tensor by linear response in HSE06, polymorph S12, and the hybrid's share of exact exchange
  3.700    0.001    0.000
  0.001    3.373   -0.062
  0.000   -0.062    3.379
3 / trace = 3 / 10.452 = 0.287
Our DFT code warned that the k-mesh looks too coarse for this response.

On the structure relaxed in r2SCAN+EpsX+D4, polymorph S12 (44 atoms, Pm, 28.265 Å³ an atom). The gaps are between the points of a coarse k-mesh, and so are upper limits
method and order                E (eV)         gap (eV)  net moment (μB)  moments (μB)
r2SCAN+EpsX+D4, lowest order    -137649.16527  3.844     0.0              Mn |m| 4.44 to 4.60
r2SCAN+EpsX+D4, parallel spins  -137648.71671  3.222     50.0             Mn |m| 4.47 to 4.62 Se +0.11,+0.05,+0.08,+0.11,+0.05,+0.08
HSE06+D4, lowest order          -137392.83894  2.335     0.0              Mn |m| 4.36 to 4.55

The lowest order's own cell after that relaxation, and its moments over 0.3 μB, polymorph S12
a =   4.0092  -0.0009  -0.0010  (Å; length 4.009)
b =   0.0019  12.3354  -0.0007  (Å; length 12.335)
c =   0.0083   2.8441  25.1471  (Å; length 25.307)
element  fractional position   moment (μB)
Mn       0.0232 0.4285 0.1722  +4.44
Mn       0.0229 0.2871 0.3738  -4.55
Mn       0.0238 0.1188 0.2805  +4.58
Mn       0.5236 0.4764 0.2698  -4.52
Mn       0.0231 0.0256 0.4138  +4.61
Mn       0.0232 0.4285 0.6722  -4.44
Mn       0.0229 0.2871 0.8738  +4.55
Mn       0.0238 0.1188 0.7805  -4.58
Mn       0.5236 0.4764 0.7699  +4.52
Mn       0.0231 0.0256 0.9138  -4.61

### Limits

An order is the lowest only among the collinear ones that were tried, and on the one state of the open shells that they started from. Any temperature is for classical spins with fitted couplings. For an open f shell that isn't half filled, those leave out the shell's large anisotropy, and the temperature is no prediction.

## The Hubbard U of K5Mn5Se3Br9, polymorph S12

Semilocal functionals spread the electrons of a partly filled d or f shell too far, because each electron partly repels itself. DFT+U adds a penalty on fractional occupations of that shell, and its strength U has to come from somewhere. Here it is calculated in two ways, in VASP 6.6.1 with r²SCAN.

The structure is polymorph S12. These are its lattice vectors in Å, and its atoms with their fractional coordinates:

```
   4.0150   -0.0008   -0.0011
   0.0021   12.3101   -0.0039
   0.0037    1.4159   12.5140
1 K 0.5216 0.7257 0.1344
2 K 0.5222 0.7048 0.7882
3 K 0.5218 0.4018 0.0380
4 K 0.5218 0.0776 0.1625
5 K 0.5220 0.8067 0.4500
6 Mn 0.0225 0.4278 0.3424
7 Mn 0.0237 0.2879 0.7486
8 Mn 0.0233 0.1177 0.5599
9 Mn 0.5238 0.4770 0.5447
10 Mn 0.0239 0.0253 0.8269
11 Se 0.5236 0.1409 0.7166
12 Se 0.5225 0.5499 0.3413
13 Se 0.0237 0.3356 0.5386
14 Br 0.0218 0.2828 0.2177
15 Br 0.0224 0.6255 0.5913
16 Br 0.0218 0.8802 0.2493
17 Br 0.0230 0.1954 0.9543
18 Br 0.0219 0.6076 0.9823
19 Br 0.0230 0.9017 0.6635
20 Br 0.5233 0.4306 0.7777
21 Br 0.5234 0.9192 0.9391
22 Br 0.5231 0.0783 0.4327
```

### The U that matches a hybrid functional

A hybrid functional removes part of the same self-interaction error as a U does, with no parameter for each element. So one way to fix U is to ask at which value r²SCAN+U leaves the same moment on the open shell as HSE06 does. That moment measures how far the shell's electrons are shared with its neighbours. All these runs have the cell of 22 atoms, a 4×2×2 k-mesh and a cutoff of 500 eV, so that they can be compared directly. The U has Dudarev's form, in which it stands for U − J. Every run starts from the orbitals at U = 4 eV, directly or through its neighbours in U, and is restarted if it doesn't settle, sometimes from free atoms. The inputs shown are excerpts, and the cycles shown are the last start's last. HSE06 has PRECFOCK = Fast. In the tables of moments, ion 6 is Mn, ion 7 is Mn, ion 8 is Mn, ion 9 is Mn, ion 10 is Mn.

#### r²SCAN+U at U = 0 eV

```
DAV:   8    -0.318333555363E+03   -0.31423E-04   -0.25245E-05  5816   0.795E-02    0.960E-03
DAV:   9    -0.318333564263E+03   -0.89007E-05   -0.52653E-05  6024   0.667E-02
   1 F= -.31833356E+03 E0= -.31833356E+03  d E =-.683861E-20  mag=    25.0000

 magnetization (x)
# of ion       s       p       d       f       tot
    6        0.033   0.038   4.217   0.000   4.289
    7        0.029   0.023   4.305   0.000   4.358
    8        0.029   0.024   4.324   0.000   4.377
    9        0.030   0.025   4.299   0.000   4.354
   10        0.028   0.022   4.323   0.000   4.374
```

| Spin | Highest filled level (eV) | Lowest empty level (eV) |
| --- | --- | --- |
| 1 | 2.9482 | 4.7996 |
| 2 | 1.1675 | 3.5626 |

The gap is 3.5626 − (2.9482) = 0.6144 eV.

#### r²SCAN+U at U = 2 eV

```
DAV:   8    -0.315367639990E+03   -0.30764E-04   -0.61878E-05  6792   0.747E-02    0.126E-02
DAV:   9    -0.315367635047E+03    0.49430E-05   -0.22792E-05  5784   0.597E-02
   1 F= -.31536764E+03 E0= -.31536764E+03  d E =-.799155E-17  mag=    25.0000

 magnetization (x)
# of ion       s       p       d       f       tot
    6        0.034   0.037   4.311   0.000   4.382
    7        0.029   0.023   4.382   0.000   4.435
    8        0.029   0.024   4.398   0.000   4.451
    9        0.030   0.025   4.377   0.000   4.432
   10        0.028   0.023   4.397   0.000   4.448
```

| Spin | Highest filled level (eV) | Lowest empty level (eV) |
| --- | --- | --- |
| 1 | 2.7930 | 4.7928 |
| 2 | 1.2185 | 4.0384 |

The gap is 4.0384 − (2.7930) = 1.2454 eV.

#### r²SCAN+U at U = 4 eV

```
ENCUT = 500
LASPH = True
LMAXMIX = 6
EDIFF = 2.2e-05
ISMEAR = 0
SIGMA = 0.03
ISPIN = 2
LDAU = True
LDAUTYPE = 2
LDAUL = -1 2 -1 -1
LDAUU = 0 4 0 0
LDAUJ = 0 0 0 0
METAGGA = R2SCAN
ISTART = 0
ICHARG = 2
```

```
DAV:  21    -0.312705974623E+03   -0.22510E-04   -0.48247E-05  6152   0.769E-02    0.550E-03
DAV:  22    -0.312705979658E+03   -0.50353E-05   -0.16977E-05  5664   0.567E-02
   1 F= -.31270598E+03 E0= -.31270598E+03  d E =-.486154E-63  mag=    25.0000

 magnetization (x)
# of ion       s       p       d       f       tot
    6        0.034   0.036   4.385   0.000   4.455
    7        0.029   0.023   4.443   0.000   4.496
    8        0.029   0.024   4.456   0.000   4.509
    9        0.030   0.025   4.439   0.000   4.494
   10        0.028   0.023   4.455   0.000   4.506
```

| Spin | Highest filled level (eV) | Lowest empty level (eV) |
| --- | --- | --- |
| 1 | 2.6821 | 4.7910 |
| 2 | 1.3136 | 4.4389 |

The gap is 4.4389 − (2.6821) = 1.7568 eV.

#### r²SCAN+U at U = 6 eV

```
DAV:   8    -0.310289970528E+03    0.24942E-04   -0.90393E-05  6728   0.995E-02    0.112E-02
DAV:   9    -0.310289971194E+03   -0.66584E-06   -0.24213E-05  5632   0.697E-02
   1 F= -.31028997E+03 E0= -.31028997E+03  d E =-.655990E-12  mag=    25.0000

 magnetization (x)
# of ion       s       p       d       f       tot
    6        0.034   0.035   4.443   0.000   4.512
    7        0.029   0.023   4.492   0.000   4.545
    8        0.028   0.024   4.503   0.000   4.555
    9        0.030   0.025   4.489   0.000   4.544
   10        0.028   0.023   4.502   0.000   4.553
```

| Spin | Highest filled level (eV) | Lowest empty level (eV) |
| --- | --- | --- |
| 1 | 2.5997 | 4.7929 |
| 2 | 1.3988 | 4.7531 |

The gap is 4.7531 − (2.5997) = 2.1534 eV.

#### r²SCAN+U at U = 8 eV

```
DAV:   5    -0.308074848838E+03    0.89736E-04   -0.20376E-03 10208   0.545E-01    0.525E-02
DAV:   6    -0.308074828383E+03    0.20455E-04   -0.12687E-04  7992   0.125E-01
   1 F= -.30807483E+03 E0= -.30807483E+03  d E =-.574563E-21  mag=    25.0000

 magnetization (x)
# of ion       s       p       d       f       tot
    6        0.033   0.034   4.491   0.000   4.559
    7        0.028   0.023   4.532   0.000   4.584
    8        0.028   0.023   4.541   0.000   4.593
    9        0.030   0.025   4.529   0.000   4.584
   10        0.028   0.023   4.541   0.000   4.591
```

| Spin | Highest filled level (eV) | Lowest empty level (eV) |
| --- | --- | --- |
| 1 | 2.5341 | 4.7978 |
| 2 | 1.4697 | 4.9844 |

The gap is 4.7978 − (2.5341) = 2.2637 eV.

#### r²SCAN+U at U = 10 eV

```
DAV:   5    -0.306026830537E+03    0.91753E-04   -0.18124E-03  9936   0.520E-01    0.498E-02
DAV:   6    -0.306026813878E+03    0.16659E-04   -0.12265E-04  8152   0.128E-01
   1 F= -.30602681E+03 E0= -.30602681E+03  d E =-.174560E-11  mag=    25.0000

 magnetization (x)
# of ion       s       p       d       f       tot
    6        0.033   0.034   4.530   0.000   4.597
    7        0.028   0.023   4.566   0.000   4.618
    8        0.028   0.023   4.574   0.000   4.625
    9        0.030   0.024   4.563   0.000   4.618
   10        0.027   0.023   4.573   0.000   4.624
```

| Spin | Highest filled level (eV) | Lowest empty level (eV) |
| --- | --- | --- |
| 1 | 2.4787 | 4.8028 |
| 2 | 1.5294 | 5.1380 |

The gap is 4.8028 − (2.4787) = 2.3241 eV.

#### HSE06

```
ENCUT = 500
LASPH = True
LMAXMIX = 6
EDIFF = 8.8e-05
ISMEAR = 0
SIGMA = 0.03
ISPIN = 2
GGA = PE
LHFCALC = True
HFSCREEN = 0.20787
PRECFOCK = Fast
ISTART = 1
ICHARG = 0
```

```
DAV:   7    -0.152699044122E+03    0.74036E-04   -0.41870E-04  7520   0.197E-01    0.414E-01
DAV:   8    -0.152699028743E+03    0.15379E-04   -0.29967E-04  6544   0.161E-01
   1 F= -.15269903E+03 E0= -.15269903E+03  d E =-.711302E-22  mag=    25.0000

 magnetization (x)
# of ion       s       p       d       f       tot
    6        0.026   0.036   4.296   0.000   4.358
    7        0.022   0.021   4.369   0.000   4.412
    8        0.021   0.022   4.385   0.000   4.428
    9        0.022   0.023   4.363   0.000   4.409
   10        0.021   0.020   4.383   0.000   4.425
```

| Spin | Highest filled level (eV) | Lowest empty level (eV) |
| --- | --- | --- |
| 1 | 2.4393 | 4.9072 |
| 2 | 0.8715 | 4.0513 |

The gap is 4.0513 − (2.4393) = 1.6120 eV.

#### Matching

The gap matches HSE06's at U = 2 + 2 × (1.6120 − 1.2454) / (1.7568 − 1.2454) = 3.43 eV. Between those runs, 0.1 eV of gap is worth 0.39 eV of U.

The gap reaches half of HSE06's at U = 0 + 2 × (0.8060 − 0.6144) / (1.2454 − 0.6144) = 0.61 eV.

Mn's mean moment is 4.3592 μB in HSE06, and 4.2936 and 4.3730 at U = 0 and 2 eV. So U = 0 + 2 × (4.3592 − 4.2936) / (4.3730 − 4.2936) = 1.65 eV. Atom by atom the same working gives 1.68, 1.66, 1.65, 1.64, 1.62, and those that match have a standard deviation of 0.02 eV. The moment changes by 0.0397 μB per eV there, so its last printed digit is worth 0.03 eV. In quadrature these give ± 0.03 eV (1.8%), which is numerical only.

### Linear response

The exact energy is straight between whole numbers of electrons, and a semilocal functional's is curved. DFT+U assumes that the same should hold for one shell. Linear response measures that curvature. The levels of one atom's shell are lowered by a small amount α, and the shell's electrons N are counted. With the density held the answer is χ₀ = dN/dα, which comes from the orbitals mixing anew, and in a metal also from their refilling. Once the density is self-consistent it is χ, which the electrons' repulsion has made smaller. Then U = 1/χ − 1/χ₀. In VASP the shift is LDAUTYPE = 3, whose LDAUU and LDAUJ lower the two spins' levels. It can't be joined with a U, so the state that answers is plain r²SCAN's. A meta-GGA's potential depends on the kinetic-energy density too, so that is held along with the density. The occupation matrices are held with them, which is why the bare count is read from the table of charges. Only the shifted atom's own answer is inverted, and not the matrix over all sites.

#### Mn (atom 8), in a cell of 22 atoms

The cell is the primitive one, which puts the shifted atom's nearest image 4.01 Å away, and the k-mesh is 5×2×2. The shifted atom is made a species of its own, so these outputs number the ions anew, with it as ion 1. Of the other Mn, ion 19 lies 4.44 Å from it, ion 20 lies 3.34 Å from it, ion 21 lies 4.84 Å from it, ion 22 lies 3.43 Å from it. So that the ground state keeps the relaxed structure's spin state, its net moment was held at 25 μB for a first run, and then let go.

The main lines of the ground state's input and its cycles, both from its last start if it needed several, the shell's occupation matrix for each spin, and the charges and moments:

```
ENCUT = 500
LASPH = True
LMAXMIX = 6
EDIFF = 4.4e-07
ISMEAR = 0
SIGMA = 0.03
ISPIN = 2
METAGGA = R2SCAN
LDAU = True
LDAUTYPE = 3
LDAUL = 2 -1 -1 -1 2
LDAUU = 0 0 0 0 0
LDAUJ = 0 0 0 0 0
ISTART = 1
ICHARG = 1
```

```
       N       E                     dE             d eps       ncg     rms          rms(c)
DAV:   1    -0.318353259078E+03   -0.31835E+03   -0.96955E-05 11760   0.643E-02    0.690E-03
DAV:   2    -0.318353261874E+03   -0.27960E-05   -0.49402E-06  9176   0.239E-02    0.490E-03
DAV:   3    -0.318353268721E+03   -0.68474E-05   -0.85797E-07  6264   0.111E-02    0.249E-03
DAV:   4    -0.318353272789E+03   -0.40680E-05   -0.13357E-06  6480   0.103E-02    0.124E-03
DAV:   5    -0.318353274397E+03   -0.16075E-05   -0.57380E-07  5856   0.980E-03    0.750E-04
DAV:   6    -0.318353275188E+03   -0.79109E-06   -0.28442E-07  5496   0.855E-03    0.552E-04
DAV:   7    -0.318353275987E+03   -0.79927E-06   -0.26180E-07  5448   0.718E-03    0.345E-04
DAV:   8    -0.318353275798E+03    0.18918E-06   -0.20893E-07  5304   0.724E-03
   1 F= -.31835328E+03 E0= -.31835328E+03  d E =-.451754E-40  mag=    25.0000
```

```
spin component  1
  0.8994 -0.0000 -0.0000  0.0050 -0.0000
 -0.0000  0.9009  0.0014 -0.0000  0.0067
 -0.0000  0.0014  0.8974 -0.0000  0.0043
  0.0050 -0.0000 -0.0000  0.9136  0.0000
 -0.0000  0.0067  0.0043  0.0000  0.9082
spin component  2
  0.0197 -0.0001 -0.0000  0.0181 -0.0000
 -0.0001  0.0238  0.0060 -0.0000  0.0179
 -0.0000  0.0060  0.0184 -0.0001  0.0159
  0.0181 -0.0000 -0.0001  0.0649 -0.0000
 -0.0000  0.0179  0.0159 -0.0000  0.0514
```

```
 total charge
# of ion       s       p       d       f       tot
    1        2.091   6.023   4.676   0.004  12.793
   19        2.118   6.064   4.670   0.005  12.856
   20        2.092   6.028   4.685   0.004  12.809
   21        2.097   6.030   4.680   0.004  12.810
   22        2.089   6.023   4.682   0.004  12.797

 magnetization (x)
# of ion       s       p       d       f       tot
    1        0.029   0.024   4.324   0.000   4.377
   19        0.033   0.039   4.218   0.000   4.290
   20        0.029   0.023   4.305   0.000   4.358
   21        0.030   0.025   4.299   0.000   4.354
   22        0.028   0.023   4.323   0.000   4.374
```

The two traces add to 4.5195 + 0.1782 = 4.6977 d electrons. The table of charges is a slightly different projection, and has 4.676. A run with the density held has this input, and a self-consistent one ICHARG = 1 in place of 11:

```
ENCUT = 500
LASPH = True
LMAXMIX = 6
EDIFF = 4.4e-07
ISMEAR = 0
SIGMA = 0.03
ISPIN = 2
METAGGA = R2SCAN
LDAU = True
LDAUTYPE = 3
LDAUL = 2 -1 -1 -1 2
LDAUU = 0.1 0.0 0.0 0.0 0.0
LDAUJ = 0.1 0.0 0.0 0.0 0.0
ISTART = 1
ICHARG = 11
```

With the density held, and LDAUU = 0 and LDAUJ = 0, which should give back the ground state:

```
DAV:   5    -0.318353275717E+03   -0.59808E-08   -0.60049E-08  4416   0.371E-03
DAV:   6    -0.318353275722E+03   -0.48967E-08   -0.49083E-08  4384   0.341E-03
   1 F= -.31835328E+03 E0= -.31835328E+03  d E =-.129547E-32  mag=    25.0000

 total charge
# of ion       s       p       d       f       tot
    1        2.091   6.023   4.676   0.004  12.793
   19        2.118   6.064   4.670   0.005  12.856
   20        2.092   6.028   4.685   0.004  12.809
   21        2.097   6.030   4.680   0.004  12.810
   22        2.089   6.023   4.682   0.004  12.797

 magnetization (x)
# of ion       s       p       d       f       tot
    1        0.029   0.024   4.324   0.000   4.377
   19        0.033   0.039   4.218   0.000   4.290
   20        0.029   0.023   4.305   0.000   4.358
   21        0.030   0.025   4.299   0.000   4.354
   22        0.028   0.023   4.323   0.000   4.374
```

With the density held, and LDAUU = 0.1 and LDAUJ = 0.1:

```
DAV:   5    -0.318823526389E+03   -0.58008E-07   -0.57789E-07  4680   0.952E-03
DAV:   6    -0.318823526429E+03   -0.39759E-07   -0.39825E-07  4448   0.658E-03
   1 F= -.31882353E+03 E0= -.31882353E+03  d E =-.253095E-32  mag=    25.0000

 total charge
# of ion       s       p       d       f       tot
    1        2.091   6.023   4.686   0.004  12.803
   19        2.118   6.064   4.670   0.005  12.856
   20        2.092   6.028   4.685   0.004  12.809
   21        2.097   6.030   4.680   0.004  12.810
   22        2.089   6.023   4.682   0.004  12.797

 magnetization (x)
# of ion       s       p       d       f       tot
    1        0.029   0.024   4.324   0.000   4.377
   19        0.033   0.039   4.218   0.000   4.290
   20        0.029   0.023   4.306   0.000   4.359
   21        0.030   0.025   4.299   0.000   4.354
   22        0.028   0.023   4.323   0.000   4.374
```

With the density held, and LDAUU = -0.1 and LDAUJ = -0.1:

```
DAV:   5    -0.317883970663E+03   -0.56352E-07   -0.56197E-07  4768   0.925E-03
DAV:   6    -0.317883970702E+03   -0.38617E-07   -0.38703E-07  4512   0.664E-03
   1 F= -.31788397E+03 E0= -.31788397E+03  d E =-.107308E-32  mag=    25.0000

 total charge
# of ion       s       p       d       f       tot
    1        2.091   6.023   4.667   0.004  12.784
   19        2.118   6.064   4.670   0.005  12.856
   20        2.092   6.028   4.685   0.004  12.809
   21        2.097   6.030   4.680   0.004  12.811
   22        2.089   6.023   4.682   0.004  12.798

 magnetization (x)
# of ion       s       p       d       f       tot
    1        0.029   0.024   4.325   0.000   4.378
   19        0.033   0.039   4.218   0.000   4.289
   20        0.029   0.023   4.305   0.000   4.358
   21        0.030   0.025   4.299   0.000   4.354
   22        0.028   0.023   4.323   0.000   4.374
```

Self-consistent, with LDAUU = 0.1 and LDAUJ = 0.1:

```
DAV:   9    -0.318823264700E+03    0.26609E-06   -0.12563E-07  4576   0.707E-03    0.955E-04
DAV:  10    -0.318823265073E+03   -0.37320E-06   -0.83649E-08  4440   0.528E-03
   1 F= -.31882327E+03 E0= -.31882327E+03  d E =-.281487E-29  mag=    25.0000

spin component  1
  0.8999 -0.0000 -0.0000  0.0050 -0.0000
 -0.0000  0.9013  0.0014 -0.0000  0.0066
 -0.0000  0.0014  0.8979 -0.0000  0.0043
  0.0050 -0.0000 -0.0000  0.9139  0.0000
 -0.0000  0.0066  0.0043  0.0000  0.9086
spin component  2
  0.0200 -0.0001 -0.0000  0.0184 -0.0000
 -0.0001  0.0241  0.0061 -0.0000  0.0182
 -0.0000  0.0061  0.0187 -0.0001  0.0162
  0.0184 -0.0000 -0.0001  0.0660 -0.0000
 -0.0000  0.0182  0.0162 -0.0000  0.0522
```

The traces are 4.5216 + 0.1810 = 4.7026.

Self-consistent, with LDAUU = -0.1 and LDAUJ = -0.1:

```
DAV:   9    -0.317883791973E+03   -0.13041E-06   -0.12029E-07  4632   0.573E-03    0.992E-04
DAV:  10    -0.317883791701E+03    0.27138E-06   -0.60184E-08  4488   0.709E-03
   1 F= -.31788379E+03 E0= -.31788379E+03  d E =-.188272E-29  mag=    25.0000

spin component  1
  0.8989 -0.0000 -0.0000  0.0050 -0.0000
 -0.0000  0.9004  0.0014 -0.0000  0.0067
 -0.0000  0.0014  0.8969 -0.0000  0.0043
  0.0050 -0.0000 -0.0000  0.9132  0.0000
 -0.0000  0.0067  0.0043  0.0000  0.9078
spin component  2
  0.0194 -0.0001 -0.0000  0.0178 -0.0000
 -0.0001  0.0234  0.0059 -0.0000  0.0177
 -0.0000  0.0059  0.0181 -0.0001  0.0157
  0.0178 -0.0000 -0.0001  0.0639 -0.0000
 -0.0000  0.0177  0.0157 -0.0000  0.0506
```

The traces are 4.5172 + 0.1754 = 4.6926.

With the density held, and LDAUU = 0.05 and LDAUJ = 0.05:

```
DAV:   5    -0.318588281923E+03   -0.35303E-07   -0.35274E-07  4440   0.774E-03
DAV:   6    -0.318588281949E+03   -0.25753E-07   -0.25650E-07  4392   0.589E-03
   1 F= -.31858828E+03 E0= -.31858828E+03  d E =-.284162E-32  mag=    25.0000

 total charge
# of ion       s       p       d       f       tot
    1        2.091   6.023   4.681   0.004  12.798
   19        2.118   6.064   4.670   0.005  12.856
   20        2.092   6.028   4.685   0.004  12.809
   21        2.097   6.030   4.680   0.004  12.810
   22        2.089   6.023   4.682   0.004  12.797

 magnetization (x)
# of ion       s       p       d       f       tot
    1        0.029   0.024   4.324   0.000   4.377
   19        0.033   0.039   4.218   0.000   4.290
   20        0.029   0.023   4.306   0.000   4.358
   21        0.030   0.025   4.299   0.000   4.354
   22        0.028   0.023   4.323   0.000   4.374
```

With the density held, and LDAUU = -0.05 and LDAUJ = -0.05:

```
DAV:   5    -0.318118505747E+03   -0.35081E-07   -0.34838E-07  4440   0.768E-03
DAV:   6    -0.318118505772E+03   -0.25448E-07   -0.25436E-07  4392   0.583E-03
   1 F= -.31811851E+03 E0= -.31811851E+03  d E =-.108498E-32  mag=    25.0000

 total charge
# of ion       s       p       d       f       tot
    1        2.091   6.023   4.672   0.004  12.789
   19        2.118   6.064   4.670   0.005  12.856
   20        2.092   6.028   4.685   0.004  12.809
   21        2.097   6.030   4.680   0.004  12.810
   22        2.089   6.023   4.682   0.004  12.798

 magnetization (x)
# of ion       s       p       d       f       tot
    1        0.029   0.024   4.324   0.000   4.378
   19        0.033   0.039   4.218   0.000   4.290
   20        0.029   0.023   4.305   0.000   4.358
   21        0.030   0.025   4.299   0.000   4.354
   22        0.028   0.023   4.323   0.000   4.374
```

Self-consistent, with LDAUU = 0.05 and LDAUJ = 0.05:

```
DAV:   9    -0.318588206836E+03    0.20971E-06   -0.12316E-07  4416   0.544E-03    0.306E-04
DAV:  10    -0.318588206929E+03   -0.93245E-07   -0.10992E-07  4392   0.345E-03
   1 F= -.31858821E+03 E0= -.31858821E+03  d E =-.351041E-29  mag=    25.0000

spin component  1
  0.8996 -0.0000 -0.0000  0.0050 -0.0000
 -0.0000  0.9011  0.0014 -0.0000  0.0067
 -0.0000  0.0014  0.8977 -0.0000  0.0043
  0.0050 -0.0000 -0.0000  0.9138  0.0000
 -0.0000  0.0067  0.0043  0.0000  0.9084
spin component  2
  0.0198 -0.0001 -0.0000  0.0183 -0.0000
 -0.0001  0.0240  0.0060 -0.0000  0.0181
 -0.0000  0.0060  0.0186 -0.0001  0.0161
  0.0183 -0.0000 -0.0001  0.0655 -0.0000
 -0.0000  0.0181  0.0161 -0.0000  0.0518
```

The traces are 4.5206 + 0.1797 = 4.7003.

Self-consistent, with LDAUU = -0.05 and LDAUJ = -0.05:

```
DAV:   9    -0.318118470654E+03   -0.19676E-06   -0.12570E-07  4440   0.496E-03    0.297E-04
DAV:  10    -0.318118470721E+03   -0.67292E-07   -0.94055E-08  4416   0.368E-03
   1 F= -.31811847E+03 E0= -.31811847E+03  d E =-.203516E-29  mag=    25.0000

spin component  1
  0.8992 -0.0000 -0.0000  0.0050 -0.0000
 -0.0000  0.9007  0.0014 -0.0000  0.0067
 -0.0000  0.0014  0.8972 -0.0000  0.0043
  0.0050 -0.0000 -0.0000  0.9134  0.0000
 -0.0000  0.0067  0.0043  0.0000  0.9080
spin component  2
  0.0195 -0.0001 -0.0000  0.0180 -0.0000
 -0.0001  0.0236  0.0059 -0.0000  0.0178
 -0.0000  0.0059  0.0183 -0.0001  0.0158
  0.0180 -0.0000 -0.0001  0.0644 -0.0000
 -0.0000  0.0178  0.0158 -0.0000  0.0510
```

The traces are 4.5185 + 0.1768 = 4.6953.

With the density held, and LDAUU = 0.1 and LDAUJ = -0.1:

```
DAV:   5    -0.318787874843E+03   -0.58011E-07   -0.58056E-07  4768   0.949E-03
DAV:   6    -0.318787874883E+03   -0.39992E-07   -0.40115E-07  4520   0.664E-03
   1 F= -.31878787E+03 E0= -.31878787E+03  d E =-.622698E-33  mag=    25.0000

 total charge
# of ion       s       p       d       f       tot
    1        2.091   6.023   4.676   0.004  12.793
   19        2.118   6.064   4.670   0.005  12.856
   20        2.092   6.028   4.685   0.004  12.809
   21        2.097   6.030   4.680   0.004  12.810
   22        2.089   6.023   4.682   0.004  12.797

 magnetization (x)
# of ion       s       p       d       f       tot
    1        0.029   0.024   4.334   0.000   4.387
   19        0.033   0.038   4.218   0.000   4.289
   20        0.029   0.023   4.305   0.000   4.358
   21        0.030   0.025   4.299   0.000   4.354
   22        0.028   0.023   4.323   0.000   4.374
```

With the density held, and LDAUU = -0.1 and LDAUJ = 0.1:

```
DAV:   5    -0.317919622209E+03   -0.55810E-07   -0.55931E-07  4680   0.928E-03
DAV:   6    -0.317919622248E+03   -0.38501E-07   -0.38414E-07  4440   0.658E-03
   1 F= -.31791962E+03 E0= -.31791962E+03  d E =-.433764E-32  mag=    25.0000

 total charge
# of ion       s       p       d       f       tot
    1        2.091   6.023   4.677   0.004  12.794
   19        2.118   6.064   4.670   0.005  12.856
   20        2.092   6.028   4.685   0.004  12.809
   21        2.097   6.030   4.680   0.004  12.810
   22        2.089   6.023   4.682   0.004  12.797

 magnetization (x)
# of ion       s       p       d       f       tot
    1        0.029   0.024   4.315   0.000   4.368
   19        0.033   0.039   4.218   0.000   4.290
   20        0.029   0.023   4.306   0.000   4.359
   21        0.030   0.025   4.299   0.000   4.354
   22        0.028   0.023   4.323   0.000   4.374
```

Self-consistent, with LDAUU = 0.1 and LDAUJ = -0.1:

```
DAV:   9    -0.318787940943E+03   -0.10977E-06   -0.22578E-07  4488   0.587E-03    0.306E-04
DAV:  10    -0.318787941182E+03   -0.23971E-06   -0.18278E-07  4480   0.539E-03
   1 F= -.31878794E+03 E0= -.31878794E+03  d E =-.128441E-29  mag=    25.0000

spin component  1
  0.9004 -0.0000 -0.0000  0.0050 -0.0000
 -0.0000  0.9018  0.0014 -0.0000  0.0066
 -0.0000  0.0014  0.8985 -0.0000  0.0043
  0.0050 -0.0000 -0.0000  0.9144  0.0000
 -0.0000  0.0066  0.0043  0.0000  0.9091
spin component  2
  0.0191 -0.0001 -0.0000  0.0176 -0.0000
 -0.0001  0.0231  0.0058 -0.0000  0.0174
 -0.0000  0.0058  0.0179 -0.0001  0.0154
  0.0176 -0.0000 -0.0001  0.0630 -0.0000
 -0.0000  0.0174  0.0154 -0.0000  0.0499
```

The traces are 4.5242 + 0.1730 = 4.6972.

Self-consistent, with LDAUU = -0.1 and LDAUJ = 0.1:

```
DAV:   9    -0.317919619224E+03    0.31934E-07   -0.22339E-07  4480   0.593E-03    0.283E-04
DAV:  10    -0.317919619164E+03    0.59441E-07   -0.17243E-07  4416   0.531E-03
   1 F= -.31791962E+03 E0= -.31791962E+03  d E =-.521407E-29  mag=    25.0000

spin component  1
  0.8984 -0.0000 -0.0000  0.0050 -0.0000
 -0.0000  0.8999  0.0014 -0.0000  0.0068
 -0.0000  0.0014  0.8964 -0.0000  0.0043
  0.0050 -0.0000 -0.0000  0.9127  0.0000
 -0.0000  0.0068  0.0043  0.0000  0.9073
spin component  2
  0.0203 -0.0001 -0.0000  0.0187 -0.0000
 -0.0001  0.0245  0.0062 -0.0000  0.0185
 -0.0000  0.0062  0.0190 -0.0001  0.0165
  0.0187 -0.0000 -0.0001  0.0670 -0.0000
 -0.0000  0.0185  0.0165 -0.0000  0.0530
```

The traces are 4.5147 + 0.1838 = 4.6985.

For shifts of ±0.1 eV, χ₀ = (4.686 − 4.667) / 0.2 = 0.09500 and χ = (4.7026 − 4.6926) / 0.2 = 0.05000 electrons per eV. So U = 1/χ − 1/χ₀ = 20.00 − 10.53 = 9.47 eV, which the rounding of the printed numbers leaves uncertain by 0.34.

The energy falls by Nα + χα²/2, so the last cycles' energies give the same quantities by another road: χ₀ = (2 × (-318.3532757) − (-318.8235264) − (-317.8839707)) / 0.1² = 0.09457, and χ = (2 × (-318.3532758) − (-318.8232651) − (-317.8837917)) / 0.1² = 0.05052. From these U = 9.22 eV.

For shifts of ±0.05 eV, χ₀ = (4.681 − 4.672) / 0.1 = 0.09000 and χ = (4.7003 − 4.6953) / 0.1 = 0.05000 electrons per eV. So U = 1/χ − 1/χ₀ = 20.00 − 11.11 = 8.89 eV, which the rounding of the printed numbers leaves uncertain by 0.72.

The energy falls by Nα + χα²/2, so the last cycles' energies give the same quantities by another road: χ₀ = (2 × (-318.3532757) − (-318.5882819) − (-318.1185058)) / 0.05² = 0.09451, and χ = (2 × (-318.3532758) − (-318.5882069) − (-318.1184707)) / 0.05² = 0.05042. From these U = 9.25 eV.

For Hund's J the two spins are counted apart. With the density held they are half the sum and half the difference of the charge and the moment.

| Run | Lowering of ↑ (eV) | Of ↓ (eV) | ↑ electrons | ↓ electrons |
| --- | --- | --- | --- | --- |
| bare | 0.1 | 0.1 | 4.5050 | 0.1810 |
| bare | -0.1 | -0.1 | 4.4960 | 0.1710 |
| bare | 0.1 | -0.1 | 4.5050 | 0.1710 |
| bare | -0.1 | 0.1 | 4.4960 | 0.1810 |
| screened | 0.1 | 0.1 | 4.5216 | 0.1810 |
| screened | -0.1 | -0.1 | 4.5172 | 0.1754 |
| screened | 0.1 | -0.1 | 4.5242 | 0.1730 |
| screened | -0.1 | 0.1 | 4.5147 | 0.1838 |

Half the sum of the two kinds of shift's slopes is the answer to ↑ alone, and half their difference that to ↓ alone. With a row for each spin that answers and a column for each that is shifted, χ₀ = [[0.0450, 0.0000], [0.0000, 0.0500]] and χ = [[0.0348, -0.0127], [-0.0130, 0.0410]]. Then f = χ⁻¹ − χ₀⁻¹ = [[10.34, 10.13], [10.33, 7.60]] eV, and J = (f↑↓ + f↓↑ − f↑↑ − f↓↓) / 4 = 0.63 eV. With no numerical error f↑↓ and f↓↑ would be equal. That formula weighs the two spins equally. Under opposite shifts they really change by a = 0.0475 and b = -0.0540 per eV, and with those weights J = −((f↑↑ − f↓↑)a + (f↑↓ − f↓↓)b) / (2(a − b)) = 0.67 eV. The latter is the one quoted, and moving the printed numbers at random by their rounding moves it by 0.237 eV.

#### Mn (atom 8), in a cell of 66 atoms

The cell is the primitive one repeated 3×1×1, which puts the shifted atom's nearest image 12.04 Å away, and the k-mesh is 2×2×2. The shifted atom is made a species of its own, so these outputs number the ions anew, with it as ion 1. Of the other Mn, ion 53 lies 4.44 Å from it, ion 54 lies 3.34 Å from it, ion 55 lies 4.84 Å from it, ion 56 lies 3.43 Å from it, ion 57 lies 5.99 Å from it, ion 58 lies 5.22 Å from it, ion 59 lies 4.01 Å from it, ion 60 lies 7.46 Å from it, ion 61 lies 5.28 Å from it, ion 62 lies 5.99 Å from it, ion 63 lies 5.22 Å from it, ion 64 lies 4.01 Å from it, ion 65 lies 4.84 Å from it, ion 66 lies 5.28 Å from it. So that the ground state keeps the relaxed structure's spin state, its net moment was held at 75 μB for a first run, and then let go.

The main lines of the ground state's input and its cycles, both from its last start if it needed several, the shell's occupation matrix for each spin, and the charges and moments:

```
ENCUT = 500
LASPH = True
LMAXMIX = 6
EDIFF = 1.32e-06
ISMEAR = 0
SIGMA = 0.03
ISPIN = 2
METAGGA = R2SCAN
LDAU = True
LDAUTYPE = 3
LDAUL = 2 -1 -1 -1 2
LDAUU = 0 0 0 0 0
LDAUJ = 0 0 0 0 0
ISTART = 1
ICHARG = 1
```

```
       N       E                     dE             d eps       ncg     rms          rms(c)
DAV:   1    -0.955077305402E+03   -0.95508E+03   -0.40850E-04 23168   0.839E-02    0.119E-02
DAV:   2    -0.955077310019E+03   -0.46169E-05   -0.33637E-05 21088   0.366E-02    0.913E-03
DAV:   3    -0.955077324808E+03   -0.14789E-04   -0.25929E-06 11992   0.131E-02    0.518E-03
DAV:   4    -0.955077337146E+03   -0.12338E-04   -0.68407E-06 14056   0.125E-02    0.236E-03
DAV:   5    -0.955077338206E+03   -0.10599E-05   -0.14689E-06 11264   0.119E-02
   1 F= -.95507734E+03 E0= -.95507734E+03  d E =-.110527E-28  mag=    75.0000
```

```
spin component  1
  0.8994 -0.0000 -0.0000  0.0050 -0.0000
 -0.0000  0.9009  0.0014 -0.0000  0.0067
 -0.0000  0.0014  0.8975 -0.0000  0.0043
  0.0050 -0.0000 -0.0000  0.9135  0.0000
 -0.0000  0.0067  0.0043  0.0000  0.9082
spin component  2
  0.0197 -0.0001 -0.0000  0.0181 -0.0000
 -0.0001  0.0238  0.0060 -0.0000  0.0179
 -0.0000  0.0060  0.0185 -0.0001  0.0159
  0.0181 -0.0000 -0.0001  0.0649 -0.0000
 -0.0000  0.0179  0.0159 -0.0000  0.0514
```

```
 total charge
# of ion       s       p       d       f       tot
    1        2.091   6.023   4.676   0.004  12.793
   53        2.118   6.064   4.670   0.005  12.856
   54        2.092   6.028   4.685   0.004  12.809
   55        2.097   6.030   4.680   0.004  12.810
   56        2.089   6.023   4.682   0.004  12.797
   57        2.118   6.064   4.670   0.005  12.856
   58        2.092   6.028   4.685   0.004  12.809
   59        2.091   6.023   4.676   0.004  12.793
   60        2.097   6.030   4.680   0.004  12.810
   61        2.089   6.023   4.682   0.004  12.797
   62        2.118   6.064   4.670   0.005  12.856
   63        2.092   6.028   4.685   0.004  12.809
   64        2.091   6.023   4.676   0.004  12.793
   65        2.097   6.030   4.680   0.004  12.810
   66        2.089   6.023   4.682   0.004  12.797

 magnetization (x)
# of ion       s       p       d       f       tot
    1        0.029   0.024   4.324   0.000   4.377
   53        0.033   0.039   4.218   0.000   4.290
   54        0.029   0.024   4.305   0.000   4.358
   55        0.030   0.025   4.299   0.000   4.354
   56        0.028   0.023   4.323   0.000   4.374
   57        0.033   0.039   4.218   0.000   4.290
   58        0.029   0.023   4.305   0.000   4.358
   59        0.029   0.024   4.324   0.000   4.377
   60        0.030   0.025   4.299   0.000   4.354
   61        0.028   0.023   4.323   0.000   4.374
   62        0.033   0.039   4.218   0.000   4.290
   63        0.029   0.024   4.305   0.000   4.358
   64        0.029   0.024   4.324   0.000   4.377
   65        0.030   0.025   4.299   0.000   4.354
   66        0.028   0.023   4.323   0.000   4.374
```

The two traces add to 4.5195 + 0.1783 = 4.6978 d electrons. The table of charges is a slightly different projection, and has 4.676. A run with the density held has this input, and a self-consistent one ICHARG = 1 in place of 11:

```
ENCUT = 500
LASPH = True
LMAXMIX = 6
EDIFF = 1.32e-06
ISMEAR = 0
SIGMA = 0.03
ISPIN = 2
METAGGA = R2SCAN
LDAU = True
LDAUTYPE = 3
LDAUL = 2 -1 -1 -1 2
LDAUU = 0.1 0.0 0.0 0.0 0.0
LDAUJ = 0.1 0.0 0.0 0.0 0.0
ISTART = 1
ICHARG = 11
```

With the density held, and LDAUU = 0 and LDAUJ = 0, which should give back the ground state:

```
DAV:   5    -0.955077344193E+03   -0.54075E-07   -0.54249E-07  9496   0.620E-03
DAV:   6    -0.955077344236E+03   -0.42841E-07   -0.43042E-07  9432   0.617E-03
   1 F= -.95507734E+03 E0= -.95507734E+03  d E =-.665786E-25  mag=    75.0000

 total charge
# of ion       s       p       d       f       tot
    1        2.091   6.023   4.676   0.004  12.793
   53        2.118   6.064   4.670   0.005  12.856
   54        2.092   6.028   4.685   0.004  12.809
   55        2.097   6.030   4.680   0.004  12.810
   56        2.089   6.023   4.682   0.004  12.797
   57        2.118   6.064   4.670   0.005  12.856
   58        2.092   6.028   4.685   0.004  12.809
   59        2.091   6.023   4.676   0.004  12.793
   60        2.097   6.030   4.680   0.004  12.810
   61        2.089   6.023   4.682   0.004  12.797
   62        2.118   6.064   4.670   0.005  12.856
   63        2.092   6.028   4.685   0.004  12.809
   64        2.091   6.023   4.676   0.004  12.793
   65        2.097   6.030   4.680   0.004  12.810
   66        2.089   6.023   4.682   0.004  12.797

 magnetization (x)
# of ion       s       p       d       f       tot
    1        0.029   0.024   4.324   0.000   4.377
   53        0.033   0.039   4.218   0.000   4.290
   54        0.029   0.023   4.305   0.000   4.358
   55        0.030   0.025   4.299   0.000   4.354
   56        0.028   0.023   4.323   0.000   4.374
   57        0.033   0.039   4.218   0.000   4.290
   58        0.029   0.023   4.305   0.000   4.358
   59        0.029   0.024   4.324   0.000   4.377
   60        0.030   0.025   4.299   0.000   4.354
   61        0.028   0.023   4.323   0.000   4.374
   62        0.033   0.039   4.218   0.000   4.290
   63        0.029   0.024   4.305   0.000   4.358
   64        0.029   0.024   4.324   0.000   4.377
   65        0.030   0.025   4.299   0.000   4.354
   66        0.028   0.023   4.323   0.000   4.374
```

With the density held, and LDAUU = 0.1 and LDAUJ = 0.1:

```
DAV:   5    -0.955547592758E+03   -0.16709E-06   -0.16670E-06  9568   0.112E-02
DAV:   6    -0.955547592878E+03   -0.12026E-06   -0.12039E-06  9424   0.672E-03
   1 F= -.95554759E+03 E0= -.95554759E+03  d E =-.596143E-25  mag=    75.0000

 total charge
# of ion       s       p       d       f       tot
    1        2.091   6.023   4.686   0.004  12.803
   53        2.118   6.064   4.670   0.005  12.856
   54        2.092   6.028   4.685   0.004  12.809
   55        2.097   6.030   4.680   0.004  12.810
   56        2.089   6.023   4.682   0.004  12.797
   57        2.118   6.064   4.670   0.005  12.856
   58        2.092   6.028   4.685   0.004  12.809
   59        2.091   6.023   4.676   0.004  12.793
   60        2.097   6.030   4.680   0.004  12.810
   61        2.089   6.023   4.682   0.004  12.797
   62        2.118   6.064   4.670   0.005  12.856
   63        2.092   6.028   4.685   0.004  12.809
   64        2.091   6.023   4.676   0.004  12.793
   65        2.097   6.030   4.680   0.004  12.810
   66        2.089   6.023   4.682   0.004  12.797

 magnetization (x)
# of ion       s       p       d       f       tot
    1        0.029   0.024   4.323   0.000   4.377
   53        0.033   0.039   4.218   0.000   4.290
   54        0.029   0.023   4.305   0.000   4.358
   55        0.030   0.025   4.299   0.000   4.354
   56        0.028   0.023   4.323   0.000   4.374
   57        0.033   0.039   4.218   0.000   4.290
   58        0.029   0.023   4.305   0.000   4.358
   59        0.029   0.024   4.324   0.000   4.377
   60        0.030   0.025   4.299   0.000   4.354
   61        0.028   0.023   4.323   0.000   4.374
   62        0.033   0.039   4.218   0.000   4.290
   63        0.029   0.024   4.305   0.000   4.358
   64        0.029   0.024   4.324   0.000   4.377
   65        0.030   0.025   4.299   0.000   4.354
   66        0.028   0.023   4.323   0.000   4.374
```

With the density held, and LDAUU = -0.1 and LDAUJ = -0.1:

```
DAV:   5    -0.954608046095E+03   -0.18402E-06   -0.18428E-06  9528   0.115E-02
DAV:   6    -0.954608046228E+03   -0.13274E-06   -0.13255E-06  9440   0.703E-03
   1 F= -.95460805E+03 E0= -.95460805E+03  d E =-.658555E-25  mag=    75.0000

 total charge
# of ion       s       p       d       f       tot
    1        2.091   6.023   4.667   0.004  12.784
   53        2.118   6.064   4.670   0.005  12.856
   54        2.092   6.028   4.685   0.004  12.809
   55        2.097   6.030   4.680   0.004  12.810
   56        2.089   6.023   4.682   0.004  12.797
   57        2.118   6.064   4.670   0.005  12.856
   58        2.092   6.028   4.685   0.004  12.809
   59        2.091   6.023   4.676   0.004  12.793
   60        2.097   6.030   4.680   0.004  12.810
   61        2.089   6.023   4.682   0.004  12.797
   62        2.118   6.064   4.670   0.005  12.856
   63        2.092   6.028   4.685   0.004  12.809
   64        2.091   6.023   4.676   0.004  12.793
   65        2.097   6.030   4.680   0.004  12.810
   66        2.089   6.023   4.682   0.004  12.797

 magnetization (x)
# of ion       s       p       d       f       tot
    1        0.029   0.024   4.325   0.000   4.378
   53        0.033   0.039   4.218   0.000   4.290
   54        0.029   0.024   4.305   0.000   4.358
   55        0.030   0.025   4.299   0.000   4.354
   56        0.028   0.023   4.323   0.000   4.374
   57        0.033   0.039   4.218   0.000   4.290
   58        0.029   0.023   4.305   0.000   4.358
   59        0.029   0.024   4.324   0.000   4.377
   60        0.030   0.025   4.299   0.000   4.354
   61        0.028   0.023   4.323   0.000   4.374
   62        0.033   0.039   4.218   0.000   4.290
   63        0.029   0.023   4.305   0.000   4.358
   64        0.029   0.024   4.324   0.000   4.377
   65        0.030   0.025   4.299   0.000   4.354
   66        0.028   0.023   4.323   0.000   4.374
```

Self-consistent, with LDAUU = 0.1 and LDAUJ = 0.1:

```
DAV:   9    -0.955547329074E+03   -0.32446E-06   -0.10624E-06 10056   0.545E-03    0.568E-04
DAV:  10    -0.955547329546E+03   -0.47217E-06   -0.44945E-07  9416   0.514E-03
   1 F= -.95554733E+03 E0= -.95554733E+03  d E =-.169233E-23  mag=    75.0000

spin component  1
  0.8999 -0.0000 -0.0000  0.0049 -0.0000
 -0.0000  0.9014  0.0014 -0.0000  0.0066
 -0.0000  0.0014  0.8980 -0.0000  0.0043
  0.0049 -0.0000 -0.0000  0.9138  0.0000
 -0.0000  0.0066  0.0043  0.0000  0.9086
spin component  2
  0.0200 -0.0001 -0.0000  0.0184 -0.0000
 -0.0001  0.0241  0.0061 -0.0000  0.0182
 -0.0000  0.0061  0.0188 -0.0001  0.0162
  0.0184 -0.0000 -0.0001  0.0659 -0.0000
 -0.0000  0.0182  0.0162 -0.0000  0.0522
```

The traces are 4.5217 + 0.1810 = 4.7027.

Self-consistent, with LDAUU = -0.1 and LDAUJ = -0.1:

```
DAV:   9    -0.954607866287E+03   -0.12969E-06   -0.66046E-07  9624   0.657E-03    0.765E-04
DAV:  10    -0.954607865631E+03    0.65631E-06   -0.41948E-07  9400   0.521E-03
   1 F= -.95460787E+03 E0= -.95460787E+03  d E =-.188678E-23  mag=    75.0000

spin component  1
  0.8989 -0.0000 -0.0000  0.0050 -0.0000
 -0.0000  0.9004  0.0014 -0.0000  0.0067
 -0.0000  0.0014  0.8970 -0.0000  0.0044
  0.0050 -0.0000 -0.0000  0.9131  0.0000
 -0.0000  0.0067  0.0044  0.0000  0.9078
spin component  2
  0.0194 -0.0001 -0.0000  0.0178 -0.0000
 -0.0001  0.0234  0.0059 -0.0000  0.0177
 -0.0000  0.0059  0.0182 -0.0001  0.0157
  0.0178 -0.0000 -0.0001  0.0639 -0.0000
 -0.0000  0.0177  0.0157 -0.0000  0.0506
```

The traces are 4.5172 + 0.1755 = 4.6927.

With the density held, and LDAUU = 0.1 and LDAUJ = -0.1:

```
DAV:   5    -0.955511940689E+03   -0.16630E-06   -0.16651E-06  9528   0.110E-02
DAV:   6    -0.955511940810E+03   -0.12075E-06   -0.12044E-06  9440   0.684E-03
   1 F= -.95551194E+03 E0= -.95551194E+03  d E =-.562938E-25  mag=    75.0000

 total charge
# of ion       s       p       d       f       tot
    1        2.091   6.023   4.676   0.004  12.793
   53        2.118   6.064   4.670   0.005  12.856
   54        2.092   6.028   4.685   0.004  12.809
   55        2.097   6.030   4.680   0.004  12.810
   56        2.089   6.023   4.682   0.004  12.797
   57        2.118   6.064   4.670   0.005  12.856
   58        2.092   6.028   4.685   0.004  12.809
   59        2.091   6.023   4.676   0.004  12.793
   60        2.097   6.030   4.680   0.004  12.810
   61        2.089   6.023   4.682   0.004  12.797
   62        2.118   6.064   4.670   0.005  12.856
   63        2.092   6.028   4.685   0.004  12.809
   64        2.091   6.023   4.676   0.004  12.793
   65        2.097   6.030   4.680   0.004  12.810
   66        2.089   6.023   4.682   0.004  12.797

 magnetization (x)
# of ion       s       p       d       f       tot
    1        0.029   0.024   4.333   0.000   4.387
   53        0.033   0.038   4.218   0.000   4.290
   54        0.029   0.023   4.305   0.000   4.358
   55        0.030   0.025   4.299   0.000   4.354
   56        0.028   0.023   4.323   0.000   4.374
   57        0.033   0.039   4.218   0.000   4.290
   58        0.029   0.023   4.305   0.000   4.358
   59        0.029   0.024   4.324   0.000   4.377
   60        0.030   0.025   4.299   0.000   4.354
   61        0.028   0.023   4.323   0.000   4.374
   62        0.033   0.039   4.218   0.000   4.290
   63        0.029   0.023   4.305   0.000   4.358
   64        0.029   0.024   4.324   0.000   4.377
   65        0.030   0.025   4.299   0.000   4.354
   66        0.028   0.023   4.323   0.000   4.374
```

With the density held, and LDAUU = -0.1 and LDAUJ = 0.1:

```
DAV:   5    -0.954643698163E+03   -0.18481E-06   -0.18448E-06  9568   0.117E-02
DAV:   6    -0.954643698296E+03   -0.13266E-06   -0.13250E-06  9424   0.691E-03
   1 F= -.95464370E+03 E0= -.95464370E+03  d E =-.697340E-25  mag=    75.0000

 total charge
# of ion       s       p       d       f       tot
    1        2.091   6.023   4.677   0.004  12.794
   53        2.118   6.064   4.670   0.005  12.856
   54        2.092   6.028   4.685   0.004  12.809
   55        2.097   6.030   4.680   0.004  12.810
   56        2.089   6.023   4.682   0.004  12.797
   57        2.118   6.064   4.670   0.005  12.856
   58        2.092   6.028   4.685   0.004  12.809
   59        2.091   6.023   4.676   0.004  12.793
   60        2.097   6.030   4.680   0.004  12.810
   61        2.089   6.023   4.682   0.004  12.797
   62        2.118   6.064   4.670   0.005  12.856
   63        2.092   6.028   4.685   0.004  12.809
   64        2.091   6.023   4.676   0.004  12.793
   65        2.097   6.030   4.680   0.004  12.810
   66        2.089   6.023   4.682   0.004  12.797

 magnetization (x)
# of ion       s       p       d       f       tot
    1        0.029   0.024   4.315   0.000   4.368
   53        0.033   0.039   4.218   0.000   4.290
   54        0.029   0.024   4.305   0.000   4.358
   55        0.030   0.025   4.299   0.000   4.354
   56        0.028   0.023   4.323   0.000   4.374
   57        0.033   0.039   4.218   0.000   4.290
   58        0.029   0.024   4.305   0.000   4.358
   59        0.029   0.024   4.324   0.000   4.377
   60        0.030   0.025   4.299   0.000   4.354
   61        0.028   0.023   4.323   0.000   4.374
   62        0.033   0.039   4.218   0.000   4.290
   63        0.029   0.024   4.305   0.000   4.358
   64        0.029   0.024   4.324   0.000   4.377
   65        0.030   0.025   4.299   0.000   4.354
   66        0.028   0.023   4.323   0.000   4.374
```

Self-consistent, with LDAUU = 0.1 and LDAUJ = -0.1:

```
DAV:   9    -0.955512008678E+03   -0.28718E-06   -0.32206E-07  9424   0.454E-03    0.298E-04
DAV:  10    -0.955512008756E+03   -0.78391E-07   -0.24916E-07  9400   0.437E-03
   1 F= -.95551201E+03 E0= -.95551201E+03  d E =-.170347E-23  mag=    75.0000

spin component  1
  0.9004 -0.0000 -0.0000  0.0049 -0.0000
 -0.0000  0.9019  0.0014 -0.0000  0.0066
 -0.0000  0.0014  0.8985 -0.0000  0.0043
  0.0049 -0.0000 -0.0000  0.9143  0.0000
 -0.0000  0.0066  0.0043  0.0000  0.9091
spin component  2
  0.0191 -0.0001 -0.0000  0.0176 -0.0000
 -0.0001  0.0231  0.0058 -0.0000  0.0174
 -0.0000  0.0058  0.0179 -0.0001  0.0154
  0.0176 -0.0000 -0.0001  0.0629 -0.0000
 -0.0000  0.0174  0.0154 -0.0000  0.0499
```

The traces are 4.5242 + 0.1729 = 4.6971.

Self-consistent, with LDAUU = -0.1 and LDAUJ = 0.1:

```
DAV:   9    -0.954643696675E+03   -0.42289E-06   -0.39737E-07  9424   0.522E-03    0.390E-04
DAV:  10    -0.954643696834E+03   -0.15901E-06   -0.30410E-07  9336   0.445E-03
   1 F= -.95464370E+03 E0= -.95464370E+03  d E =-.177874E-23  mag=    75.0000

spin component  1
  0.8984 -0.0000 -0.0000  0.0050 -0.0000
 -0.0000  0.8999  0.0014 -0.0000  0.0068
 -0.0000  0.0014  0.8964 -0.0000  0.0044
  0.0050 -0.0000 -0.0000  0.9126  0.0000
 -0.0000  0.0068  0.0044  0.0000  0.9073
spin component  2
  0.0203 -0.0001 -0.0000  0.0186 -0.0000
 -0.0001  0.0245  0.0062 -0.0000  0.0185
 -0.0000  0.0062  0.0190 -0.0001  0.0165
  0.0186 -0.0000 -0.0001  0.0669 -0.0000
 -0.0000  0.0185  0.0165 -0.0000  0.0530
```

The traces are 4.5146 + 0.1837 = 4.6983.

For shifts of ±0.1 eV, χ₀ = (4.686 − 4.667) / 0.2 = 0.09500 and χ = (4.7027 − 4.6927) / 0.2 = 0.05000 electrons per eV. So U = 1/χ − 1/χ₀ = 20.00 − 10.53 = 9.47 eV, which the rounding of the printed numbers leaves uncertain by 0.34.

The energy falls by Nα + χα²/2, so the last cycles' energies give the same quantities by another road: χ₀ = (2 × (-955.0773442) − (-955.5475929) − (-954.6080462)) / 0.1² = 0.09506, and χ = (2 × (-955.0773382) − (-955.5473295) − (-954.6078656)) / 0.1² = 0.05188. From these U = 8.76 eV.

For Hund's J the two spins are counted apart. With the density held they are half the sum and half the difference of the charge and the moment.

| Run | Lowering of ↑ (eV) | Of ↓ (eV) | ↑ electrons | ↓ electrons |
| --- | --- | --- | --- | --- |
| bare | 0.1 | 0.1 | 4.5045 | 0.1815 |
| bare | -0.1 | -0.1 | 4.4960 | 0.1710 |
| bare | 0.1 | -0.1 | 4.5045 | 0.1715 |
| bare | -0.1 | 0.1 | 4.4960 | 0.1810 |
| screened | 0.1 | 0.1 | 4.5217 | 0.1810 |
| screened | -0.1 | -0.1 | 4.5172 | 0.1755 |
| screened | 0.1 | -0.1 | 4.5242 | 0.1729 |
| screened | -0.1 | 0.1 | 4.5146 | 0.1837 |

Half the sum of the two kinds of shift's slopes is the answer to ↑ alone, and half their difference that to ↓ alone. With a row for each spin that answers and a column for each that is shifted, χ₀ = [[0.0425, 0.0000], [0.0025, 0.0500]] and χ = [[0.0353, -0.0128], [-0.0132, 0.0408]]. Then f = χ⁻¹ − χ₀⁻¹ = [[8.62, 10.06], [11.63, 7.81]] eV, and J = (f↑↓ + f↓↑ − f↑↑ − f↓↓) / 4 = 1.31 eV. With no numerical error f↑↓ and f↓↑ would be equal. That formula weighs the two spins equally. Under opposite shifts they really change by a = 0.0480 and b = -0.0540 per eV, and with those weights J = −((f↑↑ − f↓↑)a + (f↑↓ − f↓↓)b) / (2(a − b)) = 1.30 eV. The latter is the one quoted, and moving the printed numbers at random by their rounding moves it by 0.265 eV.

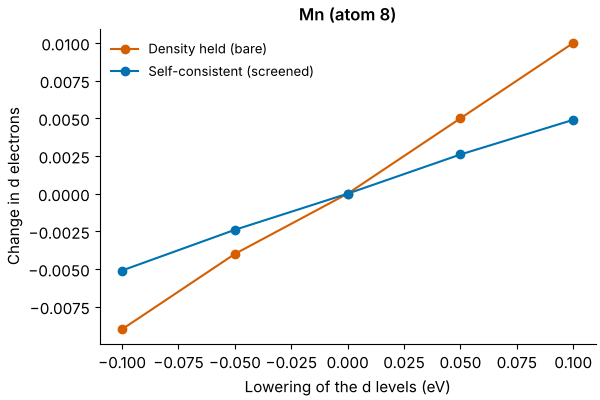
The electrons that one atom's shell gains as its levels are lowered, in the cell of 22 atoms. U is the inverse slope of the screened line less that of the bare one.

#### Results of the linear response

Mn (atom 8) has U = 8.76 eV in the cell of 66 atoms, from the energies, since the counts have too few digits. Its errors are 0.72 eV from the difference between counts and energies, 0.03 eV from halving the shift (by the energies), 0.46 eV from the change from the smaller cell, or 0.85 eV (10%) in quadrature. Its J is 1.30 ± 0.69 (53%) eV, with 0.26 from the printed digits, 0.01 from the weighting of the spins, 0.64 from the cell.

### The U that is adopted

All of this crystal's polymorphs share one U for each element, so that their results can be compared. It was fixed on polymorph F1, and is rounded to 0.1 eV. Mn takes the U that matches HSE06's moment, since a d shell's sharing of electrons with its neighbours sets bond lengths and magnetic couplings.

| Element | U (eV) | Fixed by |
| --- | --- | --- |
| Mn | 1.6 | HSE06's moment |

That U was fixed without the runs above, on state F1-1 of polymorph F1, which gave this scan.

| Functional | Mn d, mean (μB) | Gap (eV) |
| --- | --- | --- |
| r²SCAN+U, U = 0 eV | 4.278 | 1.616 |
| r²SCAN+U, U = 2 eV | 4.361 | 2.271 |
| r²SCAN+U, U = 4 eV | 4.426 | 2.425 |
| r²SCAN+U, U = 6 eV | 4.478 | 2.540 |
| r²SCAN+U, U = 8 eV | 4.520 | 2.637 |
| r²SCAN+U, U = 10 eV | 4.555 | 2.718 |
| HSE06 | 4.346 | 2.792 |

#### Matching, in state F1-1 of polymorph F1

HSE06's gap is 2.7919 eV, and the scan's gaps run from 1.6158 to 2.7180 eV. No two neighbouring runs with a gap and HSE06's spin state lie on either side of it, so the gap fixes no U.

Mn's mean moment is 4.3464 μB in HSE06, and 4.2780 and 4.3612 at U = 0 and 2 eV. So U = 0 + 2 × (4.3464 − 4.2780) / (4.3612 − 4.2780) = 1.64 eV. Atom by atom the same working gives 1.63, 1.65, 1.67, 1.60, 1.66, and those that match have a standard deviation of 0.03 eV. The moment changes by 0.0416 μB per eV there, so its last printed digit is worth 0.02 eV. In quadrature these give ± 0.04 eV (2.4%), which is numerical only.

Warnings on polymorph F1's scan
In polymorph F1 the density may not have wholly settled when the energy had: its last printed residual, rms(c), is 0.053 in HSE06 and up to 0.0093 in the scan. The errors leave out what that does to the moments and gaps.


```
```

### Limits

Unless they name another polymorph or the adopted U, these notes are on polymorph S12's runs. The open shells' moments start parallel. That need not be the lowest spin order, so gaps in another order or on another k-mesh will differ. There is no spin–orbit coupling, and the atoms are held where r²SCAN+rVV10 put them. The runs leave out rVV10. A U belongs to the projectors on which it acts, here those of VASP's Mn_sv_GW, and doesn't carry over to another code or another PAW file. The counts give the same response in both cells, so the energies' change between them (9.22 to 8.76 eV, or 5%) is probably noise in the larger cell's convergence, and not an effect of its size. Only the atoms named were shifted. Any other kind of site may answer differently, which the errors leave out. A matched U is a fit to HSE06, and the linear response's is a curvature of r²SCAN's energy, so the two need not agree, and neither's error covers their difference. The response's U is taken from the energies, as the counts have too few digits, for Mn (atom 8). In polymorph S12 the density may not have wholly settled when the energy had: its last printed residual, rms(c), is 0.041 in HSE06 and up to 0.0053 in the scan. The errors leave out what that does to the moments and gaps. The adopted U was fixed earlier, on state F1-1 of polymorph F1, and can differ from this state's.

## Charges and bonding of K5Mn5Se3Br9 in polymorph S12

It is one ordered structure, in space group Pm.

Bader's analysis divides space at the surfaces across which the electron density has no gradient, so that each nucleus has a basin. The basins were found in the density of all electrons, rebuilt from the projector-augmented waves, with the weights of Yu and Trinkle in critic2. The smooth valence density was then added up in them, since a grid can't resolve the cusps at the nuclei.

The cell has 22 atoms, and these vectors in Å, which fix the axes x, y and z and all fractional coordinates: a₁ = (4.0150, -0.0008, -0.0011); a₂ = (0.0021, 12.3101, -0.0039); a₃ = (0.0037, 1.4159, 12.5140). The density is that of r²SCAN+rVV10 in VASP at 600 eV, on a 6×2×2 mesh of k-points, and is tabulated on a grid of 72×216×216 points. A Hubbard U − J of 1.6 eV on the d shell of Mn is added, as calculated in VASP for polymorph F1, chosen within the range tried to match HSE06's moment there, and the structure is kept as it was relaxed, without a U and with the relaxation's own spins. The spins are in the lowest collinear order that our DFT code's r²SCAN+U found for a cell of 22 atoms, with opposed sublattices. Another method may put another order lower.

```
       N       E                     dE             d eps       ncg     rms          rms(c)
DAV:   1     0.399984368830E+04    0.39998E+04   -0.88041E+04  9016   0.185E+03
DAV:   2     0.568749004716E+03   -0.34311E+04   -0.33345E+04 14756   0.117E+03
DAV:   3    -0.215491076105E+03   -0.78424E+03   -0.75107E+03 15760   0.667E+02
DAV:   4    -0.357899682327E+03   -0.14241E+03   -0.13729E+03 15872   0.371E+02
DAV:   5    -0.383603810922E+03   -0.25704E+02   -0.24777E+02 15872   0.134E+02
DAV:   6    -0.390697723639E+03   -0.70939E+01   -0.67203E+01 15872   0.497E+01    0.824E+01
DAV:   7    -0.299606585540E+03    0.91091E+02   -0.36641E+02 13792   0.167E+02    0.227E+01
DAV:   8    -0.308741549364E+03   -0.91350E+01   -0.68018E+01 15488   0.728E+01    0.155E+01
DAV:   9    -0.309977552903E+03   -0.12360E+01   -0.15745E+01 14528   0.429E+01    0.527E+00
DAV:  10    -0.310214951263E+03   -0.23740E+00   -0.44264E+00 14768   0.227E+01    0.308E+00
DAV:  11    -0.310273152442E+03   -0.58201E-01   -0.17224E+00 14608   0.106E+01    0.134E+00
DAV:  12    -0.310314992880E+03   -0.41840E-01   -0.53399E-01 15368   0.520E+00    0.957E-01
DAV:  13    -0.310327022360E+03   -0.12029E-01   -0.14990E-01 15544   0.419E+00    0.571E-01
DAV:  14    -0.310329514383E+03   -0.24920E-02   -0.58864E-02 14792   0.191E+00    0.294E-01
DAV:  15    -0.310328356708E+03    0.11577E-02   -0.21312E-02 15128   0.117E+00    0.179E-01
DAV:  16    -0.310327741791E+03    0.61492E-03   -0.87039E-03 15428   0.111E+00    0.973E-02
DAV:  17    -0.310327523008E+03    0.21878E-03   -0.31696E-03 15336   0.336E-01    0.894E-02
DAV:  18    -0.310327270568E+03    0.25244E-03   -0.13615E-03 13860   0.663E-01    0.456E-02
DAV:  19    -0.310327290665E+03   -0.20097E-04   -0.54278E-04 13432   0.160E-01    0.273E-02
DAV:  20    -0.310327364693E+03   -0.74029E-04   -0.19088E-04 12964   0.161E-01    0.216E-02
DAV:  21    -0.310327366751E+03   -0.20572E-05   -0.61598E-05  9304   0.116E-01
   1 F= -.31032737E+03 E0= -.31032737E+03  d E =-.864924E-52  mag=     4.9999
```

This is critic2's table, with the atoms in order of atomic number. Volumes are in bohr³, each of 0.14818 Å³. The last column has the valence electrons in each basin, and the columns cp, ncp and mult, which label the sites, aren't used. Nor are Pop and Lap, the sums of the whole density and its Laplacian, which the cusps spoil.

```
* Integrated atomic properties
# Integrable properties 1 to 4
# Id   cp   ncp   Name  Z   mult     Volume            Pop             Lap          electrons
  1    1    1      K    19  --   1.43760881E+02  1.80367705E+01  6.08873943E-03  8.17885473E+00
  2    2    2      K    19  --   1.43489412E+02  1.78527723E+01  3.28648594E-01  8.15763736E+00
  3    3    3      K    19  --   1.44199080E+02  1.79919226E+01  2.83664536E-01  8.16418557E+00
  4    4    4      K    19  --   1.45873142E+02  1.80309865E+01 -1.73527803E-01  8.15364890E+00
  5    5    5      K    19  --   1.47892947E+02  1.79124971E+01 -3.47012923E-04  8.15561659E+00
  6    6    6      Mn   25  --   1.03883094E+02  2.32366496E+01  1.63214859E-01  1.38274381E+01
  7    7    7      Mn   25  --   8.35754860E+01  2.34245689E+01  4.43049028E-02  1.37297118E+01
  8    8    8      Mn   25  --   8.72933023E+01  2.31969004E+01  6.52556709E-03  1.37074283E+01
  9    9    9      Mn   25  --   8.65368796E+01  2.35571564E+01  3.18328551E-01  1.37560815E+01
  10   10   10     Mn   25  --   8.53012617E+01  2.28009510E+01 -1.00981338E-01  1.37026312E+01
  11   11   11     Se   34  --   1.95299804E+02  3.40512912E+01 -3.31311370E-01  7.20116552E+00
  12   12   12     Se   34  --   2.70853216E+02  3.41497332E+01  1.07689939E-01  7.19691449E+00
  13   13   13     Se   34  --   2.08958704E+02  3.38131387E+01 -1.59304074E-02  7.18087147E+00
  14   14   14     Br   35  --   2.63032289E+02  3.54961510E+01 -1.25625858E-01  7.75637895E+00
  15   15   15     Br   35  --   2.41857564E+02  3.49168714E+01  1.66074850E-01  7.77262488E+00
  16   16   16     Br   35  --   2.90376803E+02  3.52844067E+01  3.15718531E-02  7.82471461E+00
  17   17   17     Br   35  --   2.46480001E+02  3.52996966E+01  1.09677382E-01  7.75502641E+00
  18   18   18     Br   35  --   2.92481158E+02  3.47895945E+01 -1.94521496E-01  7.82644535E+00
  19   19   19     Br   35  --   2.48436033E+02  3.46905089E+01 -1.32952768E-02  7.75690051E+00
  20   20   20     Br   35  --   2.29402955E+02  3.70803844E+01 -7.57931517E-01  7.73464877E+00
  21   21   21     Br   35  --   2.61719816E+02  3.45346000E+01  1.28640560E-01  7.74206391E+00
  22   22   22     Br   35  --   2.53278502E+02  3.44996596E+01  1.90417445E-02  7.71901123E+00
------------------------------------------------------------------------------------------------
  Sum                            4.17398233E+03  6.24647211E+02 -3.16040354E-11  2.01000000E+02
```

critic2 took 13.2 s, reading the grids included, with 16 threads (AMD EPYC).

The basins hold 201.000 of the cell's 201 valence electrons, and fill 618.52 of its 618.52 Å³. An atom's charge is the valence count that the calculation gives it, less the electrons N in its basin. Its radius is that of a sphere of the basin's volume.

The moments are sums of VASP's spin density in soft-edged spheres round the atoms, as large as can be without overlapping (radii Mn 1.14 Å). They miss the spin between the spheres, and can lie below or above VASP's projected moments.

| Site | Atoms | Fractional position | Valence | N | Charge (e) | Volume (Å³) | Radius (Å) | Moment in a sphere (μB) |
| --- | --- | --- | --- | --- | --- | --- | --- | --- |
| K1 | 1 | 0.522 0.726 0.134 | 9 | 8.179 | +0.821 | 21.30 | 1.72 | 0.00 |
| K2 | 1 | 0.522 0.705 0.788 | 9 | 8.158 | +0.842 | 21.26 | 1.72 | 0.00 |
| K3 | 1 | 0.522 0.402 0.038 | 9 | 8.164 | +0.836 | 21.37 | 1.72 | 0.00 |
| K4 | 1 | 0.522 0.078 0.162 | 9 | 8.154 | +0.846 | 21.62 | 1.73 | 0.00 |
| K5 | 1 | 0.522 0.807 0.450 | 9 | 8.156 | +0.844 | 21.92 | 1.74 | 0.00 |
| Mn1 | 1 | 0.023 0.428 0.342 | 15 | 13.827 | +1.173 | 15.39 | 1.54 | +4.37 |
| Mn2 | 1 | 0.024 0.288 0.749 | 15 | 13.730 | +1.270 | 12.38 | 1.44 | -4.42 |
| Mn3 | 1 | 0.023 0.118 0.560 | 15 | 13.707 | +1.293 | 12.94 | 1.46 | +4.45 |
| Mn4 | 1 | 0.524 0.477 0.545 | 15 | 13.756 | +1.244 | 12.82 | 1.45 | -4.42 |
| Mn5 | 1 | 0.024 0.025 0.827 | 15 | 13.703 | +1.297 | 12.64 | 1.45 | +4.46 |
| Se1 | 1 | 0.524 0.141 0.717 | 6 | 7.201 | -1.201 | 28.94 | 1.90 | +0.03 |
| Se2 | 1 | 0.523 0.550 0.341 | 6 | 7.197 | -1.197 | 40.14 | 2.12 | +0.01 |
| Se3 | 1 | 0.024 0.336 0.539 | 6 | 7.181 | -1.181 | 30.96 | 1.95 | -0.01 |
| Br1 | 1 | 0.022 0.283 0.218 | 7 | 7.756 | -0.756 | 38.98 | 2.10 | +0.02 |
| Br2 | 1 | 0.022 0.626 0.591 | 7 | 7.773 | -0.773 | 35.84 | 2.05 | -0.03 |
| Br3 | 1 | 0.022 0.880 0.249 | 7 | 7.825 | -0.825 | 43.03 | 2.17 | 0.00 |
| Br4 | 1 | 0.023 0.195 0.954 | 7 | 7.755 | -0.755 | 36.52 | 2.06 | 0.00 |
| Br5 | 1 | 0.022 0.608 0.982 | 7 | 7.826 | -0.826 | 43.34 | 2.18 | 0.00 |
| Br6 | 1 | 0.023 0.902 0.664 | 7 | 7.757 | -0.757 | 36.81 | 2.06 | +0.04 |
| Br7 | 1 | 0.523 0.431 0.778 | 7 | 7.735 | -0.735 | 33.99 | 2.01 | -0.05 |
| Br8 | 1 | 0.523 0.919 0.939 | 7 | 7.742 | -0.742 | 38.78 | 2.10 | +0.03 |
| Br9 | 1 | 0.523 0.078 0.433 | 7 | 7.719 | -0.719 | 37.53 | 2.08 | +0.04 |

For an error bar the charges were found again in r²SCAN+U with lighter settings: 500 eV, a 3×1×1 mesh, a grid of 60×180×180 points and no rVV10.

```
* Integrated atomic properties
# Integrable properties 1 to 4
# Id   cp   ncp   Name  Z   mult     Volume            Pop             Lap          electrons
  1    1    1      K    19  --   1.43839846E+02  1.77878233E+01  1.56254377E-01  8.17617080E+00
  2    2    2      K    19  --   1.43530831E+02  1.84114667E+01  1.99455046E-01  8.15478770E+00
  3    3    3      K    19  --   1.44264691E+02  1.78967568E+01 -7.70638596E-02  8.16138991E+00
  4    4    4      K    19  --   1.45905892E+02  1.82602366E+01 -8.85019344E-02  8.15075726E+00
  5    5    5      K    19  --   1.47958424E+02  1.84535320E+01 -4.21118591E-01  8.15257868E+00
  6    6    6      Mn   25  --   1.03425744E+02  2.30622402E+01 -8.33458376E-03  1.38180747E+01
  7    7    7      Mn   25  --   8.33332846E+01  2.28951325E+01 -6.71254279E-02  1.37196812E+01
  8    8    8      Mn   25  --   8.70382428E+01  2.31499900E+01  8.02532220E-02  1.36974756E+01
  9    9    9      Mn   25  --   8.63036243E+01  2.35937845E+01 -2.81351141E-01  1.37473738E+01
  10   10   10     Mn   25  --   8.50604876E+01  2.25891417E+01  8.43268982E-02  1.36935569E+01
  11   11   11     Se   34  --   1.95543437E+02  3.38546026E+01 -1.85328520E-01  7.21107844E+00
  12   12   12     Se   34  --   2.71129169E+02  3.38091351E+01  1.94932357E-01  7.20536850E+00
  13   13   13     Se   34  --   2.09191738E+02  3.37594146E+01 -1.53922067E-01  7.19160769E+00
  14   14   14     Br   35  --   2.63149459E+02  3.57844602E+01  1.17792056E-01  7.76034143E+00
  15   15   15     Br   35  --   2.41967954E+02  3.41930393E+01  1.16353627E-01  7.77771452E+00
  16   16   16     Br   35  --   2.90300845E+02  3.45008383E+01 -2.25880860E-02  7.82648206E+00
  17   17   17     Br   35  --   2.46531650E+02  3.47846781E+01 -3.82687148E-02  7.75867391E+00
  18   18   18     Br   35  --   2.92431111E+02  3.45780779E+01 -1.66085093E-01  7.82843611E+00
  19   19   19     Br   35  --   2.48452447E+02  3.41762357E+01  1.38940186E-01  7.76047974E+00
  20   20   20     Br   35  --   2.29472699E+02  3.42458427E+01  2.70593439E-01  7.73877139E+00
  21   21   21     Br   35  --   2.61787920E+02  3.42554640E+01 -3.00953600E-01  7.74614990E+00
  22   22   22     Br   35  --   2.53362837E+02  3.53463378E+01  4.51740411E-01  7.72305081E+00
------------------------------------------------------------------------------------------------
  Sum                            4.17398233E+03  6.19388230E+02 -1.34549594E-11  2.01000001E+02
```

critic2 took 8.5 s, reading the grids included, with 16 threads (AMD EPYC).

Then they were found with those settings in the hybrid HSE06, with no U.

```
       N       E                     dE             d eps       ncg     rms          rms(c)
DAV:   1    -0.152841374212E+03   -0.15284E+03   -0.23691E+00  1512   0.165E+01    0.184E+00
DAV:   2    -0.152871463122E+03   -0.30089E-01   -0.25445E-01  1896   0.363E+00    0.162E+00
DAV:   3    -0.152870005004E+03    0.14581E-02   -0.18056E-02  1760   0.129E+00    0.119E+00
DAV:   4    -0.152867756252E+03    0.22488E-02   -0.37263E-03  1208   0.447E-01    0.903E-01
DAV:   5    -0.152866929008E+03    0.82724E-03   -0.19269E-03   952   0.415E-01    0.679E-01
DAV:   6    -0.152866707667E+03    0.22134E-03   -0.12121E-03   800   0.419E-01    0.511E-01
DAV:   7    -0.152866766979E+03   -0.59312E-04   -0.18211E-03   848   0.466E-01    0.387E-01
DAV:   8    -0.152866849831E+03   -0.82852E-04   -0.82179E-04   784   0.407E-01    0.291E-01
DAV:   9    -0.152866922696E+03   -0.72866E-04   -0.63452E-04   752   0.416E-01    0.220E-01
DAV:  10    -0.152866989230E+03   -0.66534E-04   -0.55214E-04   720   0.379E-01    0.165E-01
DAV:  11    -0.152867047736E+03   -0.58506E-04   -0.47962E-04   720   0.368E-01    0.125E-01
DAV:  12    -0.152867096183E+03   -0.48447E-04   -0.40316E-04   696   0.332E-01    0.938E-02
DAV:  13    -0.152867135552E+03   -0.39369E-04   -0.33785E-04   696   0.314E-01    0.705E-02
DAV:  14    -0.152867166835E+03   -0.31283E-04   -0.27831E-04   680   0.279E-01
   1 F= -.15286717E+03 E0= -.15286717E+03  d E =-.384437E-19  mag=     5.0000
```

```
* Integrated atomic properties
# Integrable properties 1 to 4
# Id   cp   ncp   Name  Z   mult     Volume            Pop             Lap          electrons
  1    1    1      K    19  --   1.44060021E+02  1.77892618E+01  1.67608658E-01  8.17845707E+00
  2    2    2      K    19  --   1.43709685E+02  1.84123600E+01  1.90121868E-01  8.15572837E+00
  3    3    3      K    19  --   1.44485091E+02  1.78977059E+01 -8.91374130E-02  8.16257237E+00
  4    4    4      K    19  --   1.46112972E+02  1.82610673E+01 -1.07677523E-01  8.15194466E+00
  5    5    5      K    19  --   1.48174212E+02  1.84545008E+01 -4.49925636E-01  8.15363067E+00
  6    6    6      Mn   25  --   1.03987332E+02  2.30721269E+01  5.59296655E-03  1.38281009E+01
  7    7    7      Mn   25  --   8.38856638E+01  2.29052377E+01 -7.07298571E-02  1.37296375E+01
  8    8    8      Mn   25  --   8.75830299E+01  2.31591792E+01  9.74933858E-02  1.37066469E+01
  9    9    9      Mn   25  --   8.68920158E+01  2.36040054E+01 -2.58100242E-01  1.37576484E+01
  10   10   10     Mn   25  --   8.55803846E+01  2.25981867E+01  7.77166607E-02  1.37026148E+01
  11   11   11     Se   34  --   1.95038694E+02  3.38417369E+01 -1.74987203E-01  7.19804890E+00
  12   12   12     Se   34  --   2.70556069E+02  3.37998815E+01  1.91029032E-01  7.19584871E+00
  13   13   13     Se   34  --   2.08563261E+02  3.37468575E+01 -1.70380933E-01  7.17897846E+00
  14   14   14     Br   35  --   2.62853495E+02  3.57820355E+01  1.18481391E-01  7.75748422E+00
  15   15   15     Br   35  --   2.41671591E+02  3.41912572E+01  1.31910861E-01  7.77519283E+00
  16   16   16     Br   35  --   2.90130618E+02  3.44997392E+01 -2.54247461E-02  7.82591711E+00
  17   17   17     Br   35  --   2.46252388E+02  3.47821718E+01 -1.83086475E-02  7.75577137E+00
  18   18   18     Br   35  --   2.92318187E+02  3.45770994E+01 -1.73674235E-01  7.82787433E+00
  19   19   19     Br   35  --   2.48176447E+02  3.41740074E+01  1.34309334E-01  7.75765876E+00
  20   20   20     Br   35  --   2.29223697E+02  3.42431755E+01  2.54422004E-01  7.73593577E+00
  21   21   21     Br   35  --   2.61587085E+02  3.42528833E+01 -2.70272976E-01  7.74401578E+00
  22   22   22     Br   35  --   2.53140393E+02  3.53437302E+01  4.39933250E-01  7.72029342E+00
------------------------------------------------------------------------------------------------
  Sum                            4.17398233E+03  6.19388207E+02 -8.52073967E-12  2.01000001E+02
```

The error bar is the root of the sum of the squares of the two changes in each element's mean. It covers the settings and the choice between these two functionals, and not the choice of how to divide space.

| Element | First run (e) | Lighter settings (e) | HSE06 (e) | ± |
| --- | --- | --- | --- | --- |
| K | +0.838 | +0.841 | +0.840 | 0.003 |
| Mn | +1.255 | +1.265 | +1.255 | 0.013 |
| Se | -1.193 | -1.203 | -1.191 | 0.015 |
| Br | -0.765 | -0.769 | -0.767 | 0.004 |

Hirshfeld's rule divides space otherwise. It shares the density at each point among the atoms in proportion to their free, neutral densities, and usually gives smaller charges. Here it was applied to the smooth valence density of the first run.

```
* Integrated atomic properties
# Integrable properties 1 to 4
# Id   cp   ncp   Name  Z   mult     Volume            Pop             Lap          electrons
  1    1    1      K    19  --   2.36754338E+02  1.86617229E+01  1.27370404E+00  8.78693187E+00
  2    2    2      K    19  --   2.25084402E+02  1.85106270E+01  1.46728157E+00  8.79853138E+00
  3    3    3      K    19  --   2.26549297E+02  1.86365573E+01  1.39642895E+00  8.79226894E+00
  4    4    4      K    19  --   2.33408649E+02  1.86823535E+01  1.45910747E+00  8.78844880E+00
  5    5    5      K    19  --   2.31559561E+02  1.85562113E+01  1.40035052E+00  8.78291249E+00
  6    6    6      Mn   25  --   1.75808502E+02  2.42112452E+01  9.80519044E-01  1.47600214E+01
  7    7    7      Mn   25  --   1.44012977E+02  2.44951772E+01  1.38914871E+00  1.47643872E+01
  8    8    8      Mn   25  --   1.56230830E+02  2.42612366E+01  1.44624306E+00  1.47381152E+01
  9    9    9      Mn   25  --   1.47299678E+02  2.46052694E+01  1.30878144E+00  1.47685927E+01
  10   10   10     Mn   25  --   1.52832098E+02  2.38733295E+01  1.48283943E+00  1.47420882E+01
  11   11   11     Se   34  --   1.46994054E+02  3.30635552E+01 -1.05460671E+00  6.24924219E+00
  12   12   12     Se   34  --   1.85434076E+02  3.31883156E+01 -1.02254546E+00  6.27503055E+00
  13   13   13     Se   34  --   1.53752254E+02  3.28178276E+01 -1.00429127E+00  6.22761359E+00
  14   14   14     Br   35  --   1.99763801E+02  3.49025782E+01 -1.09792585E+00  7.18051525E+00
  15   15   15     Br   35  --   1.84944037E+02  3.42886291E+01 -1.21936987E+00  7.16018164E+00
  16   16   16     Br   35  --   2.11771603E+02  3.47174960E+01 -1.16462565E+00  7.27248218E+00
  17   17   17     Br   35  --   1.88870399E+02  3.46729312E+01 -1.19088241E+00  7.14461169E+00
  18   18   18     Br   35  --   2.12126799E+02  3.42204905E+01 -1.16654321E+00  7.27190091E+00
  19   19   19     Br   35  --   1.90042855E+02  3.40695084E+01 -1.17898638E+00  7.15171613E+00
  20   20   20     Br   35  --   1.78566214E+02  3.64240468E+01 -1.20833867E+00  7.09597630E+00
  21   21   21     Br   35  --   1.95691080E+02  3.38953931E+01 -1.20314058E+00  7.11974502E+00
  22   22   22     Br   35  --   1.96484828E+02  3.38927101E+01 -1.09314816E+00  7.12868666E+00
------------------------------------------------------------------------------------------------
  Sum                            4.17398233E+03  6.24647211E+02  1.48666190E-10  2.01000000E+02
```

critic2 took 25.8 s, reading the grids included, with 16 threads (AMD EPYC).

| Element | Valence | Mean N | Hirshfeld charge (e) | Bader charge (e) |
| --- | --- | --- | --- | --- |
| K | 9 | 8.790 | +0.210 | +0.838 |
| Mn | 15 | 14.755 | +0.245 | +1.255 |
| Se | 6 | 6.251 | -0.251 | -1.193 |
| Br | 7 | 7.170 | -0.170 | -0.765 |

The nominal charges are oxidation states that were assumed with the composition, and not calculated, so they need not be this structure's. Against them the mean Bader charges are K +0.84 for +1 (84%), Mn +1.26 for +2 (63%), Se -1.19 for -2 (60%) and Br -0.77 for -1 (77%).

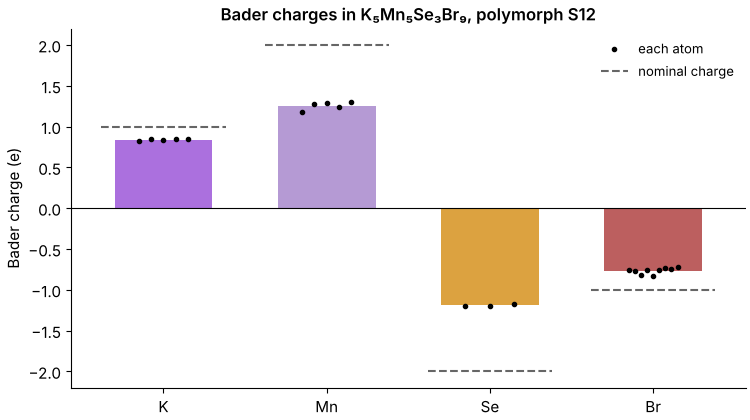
The Bader charge of each atom (dots) and each element's mean (bars), with the assumed nominal charges (dashed).

Neighbours are pairs with no third atom in the sphere that they span, and within 1.2 times either atom's nearest distance, with each distance scaled by the two covalent radii. A contact with under a fifth of the density of the densest one between the same elements is left out, as is one whose line dips twice. Along each pair's straight line the density of all electrons was interpolated, and its least value found. That lies close to the bond critical point of an unbent bond. It is low where closed shells touch, and higher where electrons are shared. Its place divides the distance into two radii.

| Pair | Distance (Å) | In the cell | Least density (e/Å³) | First radius (Å) | Second radius (Å) |
| --- | --- | --- | --- | --- | --- |
| Mn1–Se2 | 2.507 | 2 | 0.397 | 1.10 | 1.40 |
| Mn1–Se3 | 2.601 | 1 | 0.318 | 1.14 | 1.46 |
| Mn4–Se2 | 2.618 | 1 | 0.327 | 1.15 | 1.47 |
| Mn2–Se3 | 2.643 | 1 | 0.298 | 1.16 | 1.48 |
| Mn4–Se3 | 2.663 | 1 | 0.298 | 1.17 | 1.49 |
| Mn4–Se3 | 2.664 | 1 | 0.297 | 1.17 | 1.49 |
| Mn3–Se3 | 2.666 | 1 | 0.290 | 1.17 | 1.49 |
| Mn5–Se1 | 2.745 | 1 | 0.252 | 1.21 | 1.54 |
| Mn5–Se1 | 2.747 | 1 | 0.252 | 1.21 | 1.54 |
| Mn2–Se1 | 2.761 | 1 | 0.246 | 1.21 | 1.55 |
| Mn2–Se1 | 2.762 | 1 | 0.245 | 1.22 | 1.55 |
| Mn3–Se1 | 2.852 | 1 | 0.205 | 1.25 | 1.60 |
| Mn3–Se1 | 2.853 | 1 | 0.204 | 1.26 | 1.60 |
| Mn1–Br1 | 2.506 | 1 | 0.367 | 1.10 | 1.40 |
| Mn3–Br9 | 2.646 | 1 | 0.285 | 1.16 | 1.48 |
| Mn3–Br9 | 2.647 | 1 | 0.284 | 1.16 | 1.48 |
| Mn5–Br6 | 2.692 | 1 | 0.259 | 1.18 | 1.51 |
| Mn5–Br8 | 2.704 | 1 | 0.253 | 1.19 | 1.51 |
| Mn5–Br8 | 2.707 | 1 | 0.252 | 1.19 | 1.52 |
| Mn2–Br4 | 2.711 | 1 | 0.248 | 1.19 | 1.52 |
| Mn2–Br7 | 2.719 | 1 | 0.245 | 1.20 | 1.52 |
| Mn2–Br7 | 2.721 | 1 | 0.244 | 1.20 | 1.52 |
| Mn5–Br4 | 2.778 | 1 | 0.219 | 1.22 | 1.56 |
| Mn4–Br2 | 2.816 | 1 | 0.202 | 1.24 | 1.58 |
| Mn4–Br2 | 2.824 | 1 | 0.198 | 1.24 | 1.58 |
| Mn3–Br6 | 2.828 | 1 | 0.197 | 1.24 | 1.58 |
| Mn4–Br7 | 2.925 | 1 | 0.161 | 1.29 | 1.64 |
| Mn2–Mn5 | 3.272 | 1 | 0.092 | 1.64 | 1.64 |
| Mn2–Mn3 | 3.340 | 1 | 0.091 | 1.67 | 1.67 |
| Mn1–Mn4 | 3.349 | 1 | 0.113 | 1.71 | 1.64 |
| Mn1–Mn4 | 3.356 | 1 | 0.112 | 1.71 | 1.64 |
| Mn3–Mn5 | 3.427 | 1 | 0.079 | 1.68 | 1.75 |
| K1–Se2 | 3.195 | 1 | 0.093 | 1.47 | 1.73 |
| K5–Se2 | 3.582 | 1 | 0.046 | 1.61 | 1.97 |
| K1–Br3 | 3.219 | 2 | 0.086 | 1.48 | 1.74 |
| K1–Br8 | 3.227 | 1 | 0.080 | 1.48 | 1.74 |
| K1–Br5 | 3.229 | 1 | 0.085 | 1.49 | 1.74 |
| K1–Br5 | 3.231 | 1 | 0.084 | 1.49 | 1.74 |
| K4–Br3 | 3.246 | 2 | 0.081 | 1.46 | 1.79 |
| K3–Br5 | 3.247 | 2 | 0.082 | 1.46 | 1.79 |
| K3–Br1 | 3.250 | 2 | 0.082 | 1.46 | 1.79 |
| K3–Br7 | 3.257 | 1 | 0.075 | 1.50 | 1.76 |
| K5–Br3 | 3.274 | 1 | 0.077 | 1.47 | 1.80 |
| K5–Br3 | 3.275 | 1 | 0.077 | 1.47 | 1.80 |
| K2–Br5 | 3.283 | 1 | 0.075 | 1.48 | 1.81 |
| K2–Br5 | 3.284 | 1 | 0.075 | 1.48 | 1.81 |
| K5–Br9 | 3.326 | 1 | 0.068 | 1.50 | 1.83 |
| K5–Br2 | 3.357 | 1 | 0.064 | 1.51 | 1.85 |
| K4–Br1 | 3.360 | 2 | 0.062 | 1.55 | 1.81 |
| K5–Br2 | 3.360 | 1 | 0.064 | 1.51 | 1.85 |
| K2–Br6 | 3.392 | 1 | 0.059 | 1.53 | 1.87 |
| K2–Br7 | 3.393 | 1 | 0.056 | 1.56 | 1.83 |
| K2–Br6 | 3.395 | 1 | 0.059 | 1.53 | 1.87 |
| K4–Br9 | 3.404 | 1 | 0.055 | 1.53 | 1.87 |
| K2–Br2 | 3.417 | 1 | 0.056 | 1.54 | 1.88 |
| K2–Br2 | 3.418 | 1 | 0.056 | 1.54 | 1.88 |
| K2–Br8 | 3.421 | 1 | 0.056 | 1.54 | 1.88 |
| K4–Br4 | 3.483 | 1 | 0.049 | 1.57 | 1.92 |
| K4–Br4 | 3.489 | 1 | 0.048 | 1.57 | 1.92 |
| K3–Br4 | 3.490 | 1 | 0.048 | 1.57 | 1.92 |
| K3–Br4 | 3.495 | 1 | 0.048 | 1.57 | 1.92 |
| K4–Br8 | 3.598 | 1 | 0.038 | 1.62 | 1.98 |
| K5–Br6 | 3.650 | 1 | 0.035 | 1.64 | 2.01 |
| K5–Br6 | 3.655 | 1 | 0.034 | 1.64 | 2.01 |
| K5–Mn4 | 4.099 | 1 | 0.026 | 1.80 | 2.30 |
| K1–K1 | 4.015 | 1 | 0.014 | 2.01 | 2.01 |
| K2–K2 | 4.015 | 1 | 0.012 | 2.01 | 2.01 |
| K3–K3 | 4.015 | 1 | 0.014 | 2.01 | 2.01 |
| K4–K4 | 4.015 | 1 | 0.012 | 2.01 | 2.01 |
| K5–K5 | 4.015 | 1 | 0.011 | 2.01 | 2.01 |
| K3–K4 | 4.122 | 1 | 0.012 | 2.06 | 2.06 |
| K1–K5 | 4.205 | 1 | 0.015 | 2.14 | 2.06 |
| K1–K3 | 4.295 | 1 | 0.014 | 2.15 | 2.15 |
| K2–K5 | 4.303 | 1 | 0.011 | 2.15 | 2.15 |
| K1–K4 | 4.386 | 1 | 0.017 | 2.24 | 2.15 |
| K1–K2 | 4.396 | 1 | 0.017 | 2.29 | 2.11 |

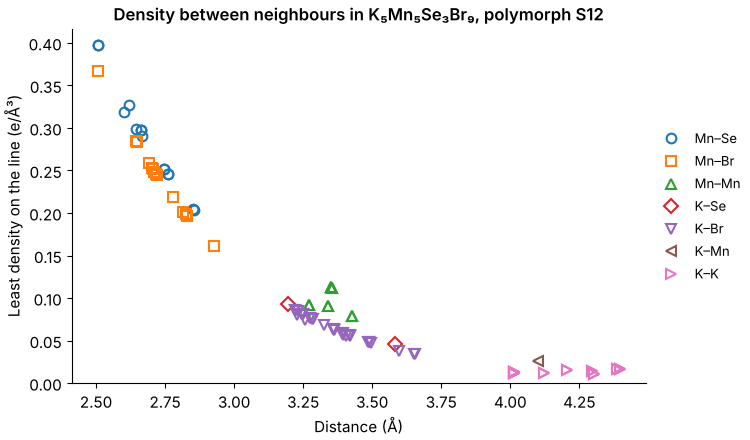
The least electron density on the straight line between each pair of neighbours, against their distance.

This is the density in e/Å³ along the densest contact of each pair of elements, against the share of the way from the first atom to the second.

| Share | Mn–Se, 2.51 Å | Mn–Br, 2.51 Å | Mn–Mn, 3.35 Å | K–Se, 3.20 Å | K–Br, 3.22 Å | K–Mn, 4.10 Å | K–K, 4.39 Å |
| --- | --- | --- | --- | --- | --- | --- | --- |
| 0.15 | 16 | 16 | 7.38 | 4.01 | 3.99 | 2.69 | 2.26 |
| 0.20 | 7.48 | 7.5 | 2.22 | 2.44 | 2.4 | 1.07 | 0.802 |
| 0.25 | 3.06 | 3.06 | 0.716 | 1.19 | 1.16 | 0.371 | 0.252 |
| 0.30 | 1.3 | 1.28 | 0.299 | 0.532 | 0.513 | 0.127 | 0.0818 |
| 0.35 | 0.65 | 0.623 | 0.176 | 0.238 | 0.227 | 0.0498 | 0.0332 |
| 0.40 | 0.437 | 0.405 | 0.134 | 0.124 | 0.116 | 0.0287 | 0.0205 |
| 0.45 | 0.398 | 0.368 | 0.118 | 0.0933 | 0.0866 | 0.0258 | 0.0175 |
| 0.50 | 0.436 | 0.419 | 0.113 | 0.108 | 0.101 | 0.0295 | 0.0169 |
| 0.55 | 0.526 | 0.535 | 0.116 | 0.157 | 0.153 | 0.037 | 0.0171 |
| 0.60 | 0.67 | 0.723 | 0.131 | 0.247 | 0.252 | 0.0484 | 0.0199 |
| 0.65 | 0.878 | 0.992 | 0.172 | 0.396 | 0.422 | 0.0683 | 0.0323 |
| 0.70 | 1.21 | 1.37 | 0.294 | 0.633 | 0.706 | 0.112 | 0.0808 |
| 0.75 | 2.03 | 2.12 | 0.713 | 1.01 | 1.14 | 0.244 | 0.251 |
| 0.80 | 5.49 | 5.08 | 2.22 | 1.91 | 1.96 | 0.786 | 0.801 |
| 0.85 | 21.9 | 20.7 | 7.38 | 6.92 | 6.1 | 3.3 | 2.27 |

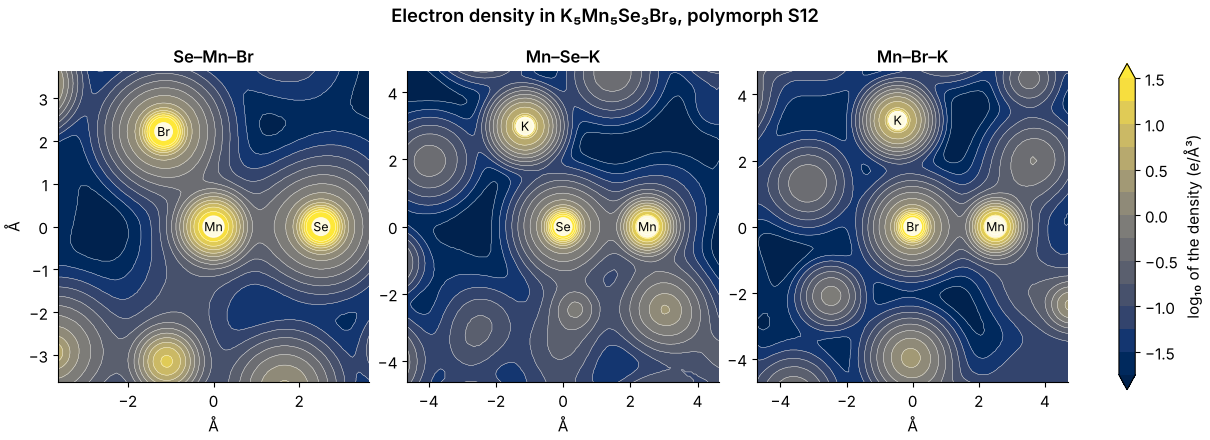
The density of all electrons in planes through Se–Mn–Br, Mn–Se–K and Mn–Br–K, with contours a quarter of a decade apart. Atoms within 0.35 Å of a plane are labelled.

The electron localisation function, ELF, is near 1 where electrons pair, 0.5 in a uniform gas, and near 0 between closed shells. It was found from the smooth valence orbitals, as the mean of the two spins', on a grid of 24×80×80 points, so it is only qualitative near a nucleus, and means nothing inside the cores. These are its values along the same lines.

| Share | Mn–Se | Mn–Br | Mn–Mn | K–Se | K–Br | K–Mn | K–K |
| --- | --- | --- | --- | --- | --- | --- | --- |
| 0.25 | 0.57 | 0.59 | 0.22 | 0.85 | 0.85 | 0.71 | 0.58 |
| 0.30 | 0.32 | 0.33 | 0.11 | 0.73 | 0.73 | 0.30 | 0.14 |
| 0.35 | 0.16 | 0.14 | 0.10 | 0.35 | 0.35 | 0.04 | 0.02 |
| 0.40 | 0.18 | 0.13 | 0.12 | 0.07 | 0.07 | 0.01 | 0.01 |
| 0.45 | 0.37 | 0.29 | 0.15 | 0.04 | 0.04 | 0.01 | 0.01 |
| 0.50 | 0.60 | 0.54 | 0.16 | 0.16 | 0.13 | 0.03 | 0.01 |
| 0.55 | 0.76 | 0.73 | 0.15 | 0.54 | 0.50 | 0.04 | 0.01 |
| 0.60 | 0.84 | 0.83 | 0.12 | 0.80 | 0.76 | 0.06 | 0.01 |
| 0.65 | 0.86 | 0.86 | 0.09 | 0.87 | 0.84 | 0.07 | 0.02 |
| 0.70 | 0.85 | 0.86 | 0.11 | 0.89 | 0.88 | 0.07 | 0.15 |
| 0.75 | 0.81 | 0.83 | 0.22 | 0.89 | 0.88 | 0.10 | 0.60 |

| Pair | Mean ELF where the density is least |
| --- | --- |
| Mn–Se | 0.30 |
| Mn–Br | 0.22 |
| Mn–Mn | 0.13 |
| K–Se | 0.04 |
| K–Br | 0.03 |
| K–Mn | 0.01 |
| K–K | 0.01 |

Its maxima above 0.6 that lie over 0.45 Å from every nucleus mark bonding pairs, lone pairs, or the closed outer shell of an anion or a cation. One this close to a heavy atom can lie inside its core. In a void with almost no density the function is unreliable. Those over 0.5 Å beyond the nearest atom's covalent radius aren't listed. This is the highest beside each site.

| Nearest site | ELF | Fractional position | Distance (Å) | Next nearest | Its distance (Å) |
| --- | --- | --- | --- | --- | --- |
| Se2 | 0.91 | 0.542 0.625 0.325 | 0.93 | K1 | 2.58 |
| Br9 | 0.90 | 0.542 0.112 0.375 | 0.80 | K4 | 2.76 |
| Br6 | 0.90 | 0.833 0.875 0.662 | 0.83 | K2 | 2.78 |
| Br4 | 0.90 | 0.208 0.200 0.988 | 0.86 | K4 | 2.82 |
| Br7 | 0.90 | 0.542 0.500 0.788 | 0.88 | K2 | 2.52 |
| Br2 | 0.90 | 0.042 0.675 0.538 | 0.86 | K5 | 2.68 |
| Br8 | 0.90 | 0.542 0.938 0.000 | 0.83 | K4 | 2.82 |
| Br1 | 0.89 | 0.208 0.250 0.212 | 0.86 | K4 | 2.60 |
| Se1 | 0.89 | 0.542 0.125 0.650 | 0.89 | Mn3 | 2.25 |
| Se3 | 0.89 | 0.042 0.262 0.538 | 0.90 | Mn3 | 1.78 |
| Br3 | 0.88 | 0.125 0.838 0.212 | 0.85 | K1 | 2.39 |
| Br5 | 0.88 | 0.958 0.650 0.025 | 0.83 | K1 | 2.48 |
| K3 | 0.88 | 0.542 0.438 0.075 | 0.68 | Br5 | 2.99 |
| K4 | 0.88 | 0.583 0.075 0.212 | 0.67 | Br9 | 2.79 |
| K2 | 0.88 | 0.542 0.650 0.800 | 0.68 | Br7 | 2.75 |
| K5 | 0.88 | 0.500 0.762 0.425 | 0.66 | Se2 | 2.93 |
| K1 | 0.88 | 0.667 0.700 0.150 | 0.68 | Br5 | 2.89 |
| Mn3 | 0.72 | 0.958 0.125 0.588 | 0.45 | Se1 | 2.41 |
| Mn5 | 0.72 | 0.083 0.000 0.850 | 0.47 | Br8 | 2.26 |
| Mn2 | 0.72 | 0.958 0.312 0.762 | 0.45 | Br7 | 2.29 |
| Mn4 | 0.72 | 0.458 0.500 0.562 | 0.46 | Br2 | 2.39 |
| Mn1 | 0.72 | 0.125 0.412 0.338 | 0.46 | Se2 | 2.33 |

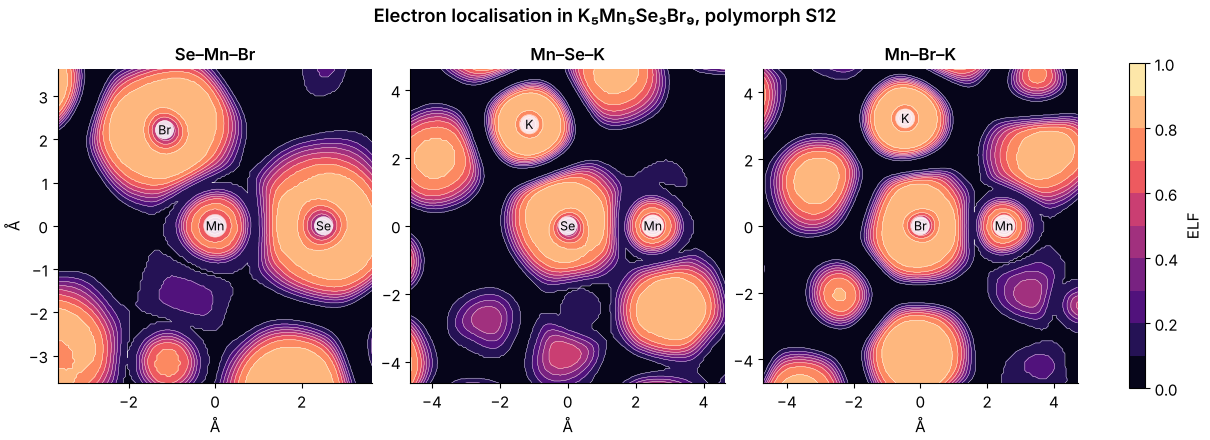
The electron localisation function of the valence electrons in planes through Se–Mn–Br, Mn–Se–K and Mn–Br–K. Atoms within 0.35 Å of a plane are labelled, and values inside their cores mean nothing. Any specks or ragged edges where the density is low are numerical noise.

VASP averages an electron's electrostatic energy in the smooth density over a small sphere round each nucleus. Between atoms of one element, a lower energy tends to bind the core electrons more tightly. It isn't a core level, which also feels exchange and correlation, and the true shape of the atom's own shells inside its sphere. So calculated core levels can split by more or less. These are VASP's values in eV, with the atoms in order of atomic number.

```
 average (electrostatic) potential at core
       1 -83.5480       2 -83.9763       3 -83.9147       4 -83.9537       5 -83.9152
       6 -96.3857       7 -96.8655       8 -96.8611       9 -96.6046      10 -97.0028
      11 -59.1524      12 -58.7782      13 -59.2096      14 -67.6784      15 -67.8035
      16 -67.1175      17 -67.9170      18 -67.2280      19 -67.8069      20 -68.1680
      21 -68.0197      22 -67.7470
```

| Site | Energy at the core (eV) | Below the element's mean (eV) | Madelung potential of the Bader charges (V) | Of the nominal charges (V) |
| --- | --- | --- | --- | --- |
| K1 | -83.548 | -0.31 | -7.00 | -9.53 |
| K2 | -83.976 | +0.11 | -6.48 | -7.81 |
| K3 | -83.915 | +0.05 | -6.10 | -7.40 |
| K4 | -83.954 | +0.09 | -7.04 | -8.89 |
| K5 | -83.915 | +0.05 | -6.77 | -8.87 |
| Mn1 | -96.386 | -0.36 | -10.29 | -17.16 |
| Mn2 | -96.865 | +0.12 | -9.77 | -14.85 |
| Mn3 | -96.861 | +0.12 | -10.65 | -16.27 |
| Mn4 | -96.605 | -0.14 | -10.14 | -15.79 |
| Mn5 | -97.003 | +0.26 | -10.19 | -15.09 |
| Se1 | -59.152 | +0.11 | +12.19 | +20.16 |
| Se2 | -58.778 | -0.27 | +10.45 | +17.04 |
| Se3 | -59.210 | +0.16 | +11.87 | +20.08 |
| Br1 | -67.678 | -0.04 | +6.03 | +8.28 |
| Br2 | -67.803 | +0.08 | +6.46 | +8.75 |
| Br3 | -67.118 | -0.60 | +5.41 | +5.62 |
| Br4 | -67.917 | +0.20 | +6.69 | +9.39 |
| Br5 | -67.228 | -0.49 | +6.06 | +7.01 |
| Br6 | -67.807 | +0.09 | +6.49 | +8.88 |
| Br7 | -68.168 | +0.45 | +6.97 | +10.51 |
| Br8 | -68.020 | +0.30 | +6.42 | +9.05 |
| Br9 | -67.747 | +0.03 | +5.64 | +8.07 |

The Madelung potentials are Ewald sums over point charges at the other nuclei. A higher one binds electrons more tightly, but it leaves out the atom's own charge and the shapes of its neighbours, so it need not follow small shifts. Their energy, E = ½ Σ qV, is -4.00 eV per atom with the Bader charges and -8.88 with the nominal ones.

## Vibrations at the zone centre, in DFT: polymorph S12 of K5Mn5Se3Br9

### The relaxed cell

A calculation with spin can converge on a state that isn't the lowest. With a U, here 2.8 eV on Mn, several fillings of a partly filled shell can each be self-consistent too. So a single point in r²SCAN+rVV10+U came before the relaxation, on a coarse k-mesh and with scf.lower_state_search set to standard. At that setting our DFT code can try other magnetic orders of the same cell and keep a lower one. It doesn't always try any, and no setting proves that a state is the lowest.

That run ended at an energy of -93.2334 eV, with a net moment of 5.00 μB in its cell. It left the order that it started from, going from parallel moments on 5 Mn to opposed moments (3 Mn up, 2 Mn down). The relaxed cell has a net moment of 5.00 μB, with opposed moments (3 Mn up, 2 Mn down). The table has each atom that was given a starting moment or ended either run with at least 0.3 μB. These moments needn't add up to the cell's.

| Atom | Start (μB) | After the single point (μB) | Relaxed (μB) |
|---|---:|---:|---:|
| Mn1 | 4.34 | 4.54 | 4.55 |
| Mn2 | 4.34 | -4.63 | -4.65 |
| Mn3 | 4.34 | 4.66 | 4.68 |
| Mn4 | 4.34 | -4.62 | -4.62 |
| Mn5 | 4.34 | 4.68 | 4.69 |

Frequencies are curvatures of the energy at its minimum, and a low one moves a lot with a small error in the structure. So the cell and the atoms were relaxed again with the settings that give the forces: r²SCAN+rVV10 with a Hubbard U of 2.8 eV on Mn in our DFT code, with projector-augmented waves up to 528 eV and a mesh of 6×2×2 k-points through Γ. All the runs here are without spin–orbit coupling. Our DFT code's steps follow, between which the energy can also shift slightly as the basis follows the cell. The aim was forces under 0.004 eV/Å and stresses under 0.01 GPa.

| Step | Energy above the lowest (meV/atom) | Largest force component (eV/Å) | Pressure (GPa) |
| --- | --- | --- | --- |
| 1 | 1.226 | 0.1822 | 0.349 |
| 2 | 0.020 | 0.0295 | 0.015 |
| 3 | 0.003 | 0.0084 | 0.002 |
| 4 | 0.002 | 0.0060 | -0.002 |
| 5 | 0.000 | 0.0008 | 0.000 |

The volume went from 28.115 to 28.282 Å³ per atom. The total energy at rest is -4.2402 eV per atom, which compares only with runs of the same build and settings and the same U. The space group is Pm and the point group m. The gap on this mesh is 2.18 eV. The primitive cell that it returned, averaged over that symmetry, has these vectors, as rows in Å. They fix the Cartesian axes x, y and z of every tensor below:

```
 3.9958  -0.0001   0.0000
 0.0002  12.3679  -0.0174
 0.0001   1.4009  12.5882
```

The conventional cell, to whose axes a, b and c the modes' labels refer, is:

```
  0.0002   12.3679   -0.0174
  3.9958   -0.0001    0.0000
 -0.0001   -1.4009  -12.5882
```

| Atom | Fractional coordinates in the primitive cell | Moment (μB) |
| --- | --- | --- |
| K1 | 0.52273 0.27332 0.86626 | 0.00 |
| K2 | 0.52273 0.29659 0.21117 | 0.00 |
| K3 | 0.52273 0.59920 0.96288 | 0.00 |
| K4 | 0.52273 0.92227 0.83613 | 0.00 |
| K5 | 0.52273 0.19208 0.54903 | 0.00 |
| Mn1 | 0.02273 0.57091 0.65645 | 4.55 |
| Mn2 | 0.02273 0.71257 0.25127 | -4.65 |
| Mn3 | 0.02273 0.88177 0.43994 | 4.68 |
| Mn4 | 0.52273 0.52239 0.46061 | -4.62 |
| Mn5 | 0.02273 0.97501 0.17207 | 4.69 |
| Se1 | 0.52273 0.85925 0.28329 | 0.02 |
| Se2 | 0.52273 0.44629 0.66088 | 0.00 |
| Se3 | 0.02273 0.66410 0.46213 | -0.01 |
| Br1 | 0.02273 0.71648 0.78248 | 0.02 |
| Br2 | 0.02273 0.37475 0.40836 | -0.03 |
| Br3 | 0.02273 0.11968 0.75027 | 0.00 |
| Br4 | 0.02273 0.80611 0.04353 | 0.00 |
| Br5 | 0.02273 0.39315 0.01685 | 0.00 |
| Br6 | 0.02273 0.09954 0.33663 | 0.03 |
| Br7 | 0.52273 0.56949 0.22082 | -0.04 |
| Br8 | 0.52273 0.08268 0.06034 | 0.03 |
| Br9 | 0.52273 0.92234 0.56863 | 0.03 |

The spins are collinear and not all parallel, with 5.0 μB in the cell: opposed moments (3 Mn up, 2 Mn down), reached from a parallel start; the lowest order of the magnetic calculations needs a larger cell.

The U is the same as in the magnetic calculations, where it is calculated by linear response. A U belongs to its program's projectors, so this one is our DFT code's alone.

The tensors are averaged over the crystal's symmetry without its spins, which this order may break slightly.

### Displaced cells and force constants

Each atom that symmetry doesn't relate to an earlier one was moved by 0.015 Å, in as many directions as its site's symmetry needs, and in both senses unless symmetry turns one into the other. That takes 88 cells, where there would be 132 without symmetry. Our DFT code returned these energies in eV (at zero smearing) and forces along x, y and z in eV/Å, with the shifts in Å:

```
at rest; energy -93.284336
K1 0.00000 0.00056 -0.00021
K2 0.00000 -0.00019 -0.00033
K3 0.00000 -0.00014 0.00004
K4 0.00000 -0.00010 0.00038
K5 0.00000 -0.00008 0.00002
Mn1 0.00000 -0.00053 -0.00058
Mn2 0.00000 0.00054 -0.00039
Mn3 0.00000 0.00002 -0.00081
Mn4 0.00000 -0.00050 0.00008
Mn5 0.00000 0.00055 -0.00013
Se1 0.00000 -0.00023 0.00022
Se2 0.00000 0.00033 0.00034
Se3 0.00000 0.00048 0.00061
Br1 0.00000 0.00002 0.00062
Br2 0.00000 0.00016 -0.00011
Br3 0.00000 -0.00029 -0.00028
Br4 0.00000 -0.00025 -0.00001
Br5 0.00000 0.00020 0.00009
Br6 0.00000 -0.00031 0.00029
Br7 0.00000 -0.00024 -0.00019
Br8 0.00000 -0.00029 0.00049
Br9 0.00000 0.00030 -0.00013

K1 moved by 0.00461 0.01427 -0.00002; energy -93.284056
K1 -0.00580 -0.03783 -0.00231
K2 -0.00005 -0.00221 0.00140
K3 -0.00006 0.00439 0.00089
K4 -0.00005 0.00487 0.00020
K5 -0.00007 -0.00172 0.00301
Mn1 0.00002 0.00242 -0.00198
Mn2 0.00000 0.00255 -0.00117
Mn3 0.00000 0.00162 -0.00026
Mn4 0.00002 0.00022 -0.00150
Mn5 -0.00006 0.00332 -0.00282
Se1 -0.00001 -0.00169 0.00096
Se2 -0.00041 0.00566 -0.00659
Se3 0.00001 -0.00155 0.00199
Br1 0.00000 -0.00223 0.00052
Br2 0.00001 0.00108 0.00009
Br3 0.00320 0.01144 0.00613
Br4 0.00000 -0.00216 0.00039
Br5 0.00333 0.00873 0.00670
Br6 0.00000 0.00015 0.00065
Br7 0.00001 -0.00135 -0.00062
Br8 -0.00012 0.00503 -0.00463
Br9 0.00001 -0.00070 -0.00101

K1 moved by -0.00461 -0.01427 0.00002; energy -93.284039
K1 0.00587 0.03922 0.00197
K2 0.00005 0.00183 -0.00207
K3 0.00006 -0.00464 -0.00078
K4 0.00005 -0.00511 0.00054
K5 0.00007 0.00157 -0.00298
Mn1 -0.00002 -0.00348 0.00080
Mn2 0.00000 -0.00148 0.00040
Mn3 0.00000 -0.00159 -0.00137
Mn4 -0.00003 -0.00121 0.00167
Mn5 0.00005 -0.00222 0.00258
Se1 0.00001 0.00123 -0.00052
Se2 0.00037 -0.00489 0.00701
Se3 -0.00001 0.00253 -0.00078
Br1 0.00000 0.00226 0.00074
Br2 -0.00001 -0.00076 -0.00031
Br3 -0.00349 -0.01239 -0.00703
Br4 0.00000 0.00165 -0.00042
Br5 -0.00310 -0.00816 -0.00624
Br6 0.00000 -0.00077 -0.00008
Br7 -0.00001 0.00087 0.00024
Br8 0.00015 -0.00577 0.00587
Br9 -0.00001 0.00131 0.00076

K1 moved by 0.00000 0.00166 0.01491; energy -93.283997
K1 0.00000 -0.00631 -0.04464
K2 0.00000 0.00021 0.00475
K3 0.00000 0.00292 -0.00154
K4 0.00000 0.00160 -0.00177
K5 0.00000 0.00126 0.00498
Mn1 0.00000 -0.00357 -0.00034
Mn2 0.00000 0.00088 0.00133
Mn3 0.00000 -0.00060 0.00141
Mn4 0.00000 -0.00086 0.00346
Mn5 0.00000 -0.00213 0.00359
Se1 0.00000 0.00060 -0.00157
Se2 0.00000 -0.00563 0.01081
Se3 0.00000 0.00175 -0.00235
Br1 0.00000 0.00049 0.00216
Br2 0.00000 -0.00011 -0.00186
Br3 0.00000 0.00764 0.00806
Br4 0.00000 0.00027 0.00030
Br5 0.00000 0.00811 0.01133
Br6 0.00000 -0.00009 -0.00190
Br7 0.00000 -0.00099 -0.00177
Br8 0.00000 -0.00517 0.00703
Br9 0.00000 -0.00027 -0.00144

K1 moved by 0.00000 -0.00166 -0.01491; energy -93.284001
K1 0.00000 0.00724 0.04420
K2 0.00000 -0.00057 -0.00536
K3 0.00000 -0.00320 0.00162
K4 0.00000 -0.00179 0.00252
K5 0.00000 -0.00145 -0.00499
Mn1 0.00000 0.00252 -0.00082
Mn2 0.00000 0.00020 -0.00210
Mn3 0.00000 0.00062 -0.00303
Mn4 0.00000 -0.00012 -0.00328
Mn5 0.00000 0.00323 -0.00383
Se1 0.00000 -0.00106 0.00200
Se2 0.00000 0.00668 -0.01055
Se3 0.00000 -0.00078 0.00356
Br1 0.00000 -0.00047 -0.00091
Br2 0.00000 0.00043 0.00164
Br3 0.00000 -0.00850 -0.00872
Br4 0.00000 -0.00078 -0.00032
Br5 0.00000 -0.00733 -0.01085
Br6 0.00000 -0.00053 0.00247
Br7 0.00000 0.00050 0.00139
Br8 0.00000 0.00429 -0.00579
Br9 0.00000 0.00088 0.00118

K2 moved by 0.00461 0.01427 -0.00002; energy -93.284155
K1 -0.00004 -0.00145 0.00039
K2 -0.00494 -0.02361 0.00181
K3 -0.00003 0.00164 -0.00157
K4 0.00000 0.00078 0.00076
K5 -0.00005 -0.00215 -0.00103
Mn1 0.00000 0.00010 -0.00055
Mn2 -0.00006 0.00675 0.00022
Mn3 -0.00001 0.00446 -0.00217
Mn4 0.00001 0.00183 0.00295
Mn5 0.00004 0.00727 -0.00027
Se1 -0.00003 -0.00392 0.00048
Se2 0.00000 0.00007 -0.00008
Se3 0.00001 -0.00185 0.00019
Br1 0.00000 -0.00087 0.00060
Br2 0.00119 0.00246 0.00191
Br3 0.00000 0.00030 -0.00066
Br4 0.00001 -0.00287 0.00023
Br5 0.00242 0.00387 -0.00323
Br6 0.00133 0.00244 -0.00195
Br7 0.00004 0.00339 -0.00119
Br8 0.00009 0.00195 0.00257
Br9 0.00000 -0.00056 0.00061

K2 moved by -0.00461 -0.01427 0.00002; energy -93.284160
K1 0.00005 0.00259 -0.00079
K2 0.00492 0.02326 -0.00253
K3 0.00002 -0.00194 0.00163
K4 0.00000 -0.00098 -0.00001
K5 0.00005 0.00201 0.00106
Mn1 0.00000 -0.00117 -0.00059
Mn2 0.00006 -0.00566 -0.00099
Mn3 0.00000 -0.00442 0.00055
Mn4 -0.00003 -0.00285 -0.00276
Mn5 -0.00005 -0.00621 0.00001
Se1 0.00002 0.00347 -0.00005
Se2 0.00000 0.00061 0.00077
Se3 -0.00001 0.00283 0.00101
Br1 0.00000 0.00090 0.00065
Br2 -0.00112 -0.00210 -0.00206
Br3 0.00000 -0.00088 0.00011
Br4 -0.00001 0.00236 -0.00024
Br5 -0.00233 -0.00346 0.00333
Br6 -0.00145 -0.00331 0.00272
Br7 -0.00006 -0.00344 0.00083
Br8 -0.00008 -0.00276 -0.00176
Br9 0.00000 0.00116 -0.00086

K2 moved by 0.00000 0.00166 0.01491; energy -93.284105
K1 0.00000 0.00214 0.00469
K2 0.00000 -0.00078 -0.03054
K3 0.00000 -0.00325 0.00110
K4 0.00000 0.00027 0.00121
K5 0.00000 -0.00156 0.00411
Mn1 0.00000 0.00026 0.00077
Mn2 0.00000 0.00084 -0.00172
Mn3 0.00000 -0.00119 -0.00057
Mn4 0.00000 0.00528 0.00248
Mn5 0.00000 0.00199 -0.00630
Se1 0.00000 0.00012 0.00197
Se2 0.00000 -0.00019 -0.00299
Se3 0.00000 -0.00114 0.00063
Br1 0.00000 -0.00008 -0.00056
Br2 0.00000 0.00063 0.00563
Br3 0.00000 -0.00066 -0.00223
Br4 0.00000 -0.00094 0.00116
Br5 0.00000 -0.00219 0.01013
Br6 0.00000 -0.00087 0.00501
Br7 0.00000 0.00049 0.00181
Br8 0.00000 0.00035 0.00493
Br9 0.00000 0.00047 -0.00069

K2 moved by 0.00000 -0.00166 -0.01491; energy -93.284114
K1 0.00000 -0.00103 -0.00515
K2 0.00000 0.00022 0.03008
K3 0.00000 0.00297 -0.00102
K4 0.00000 -0.00047 -0.00045
K5 0.00000 0.00138 -0.00403
Mn1 0.00000 -0.00131 -0.00193
Mn2 0.00000 0.00022 0.00094
Mn3 0.00000 0.00124 -0.00106
Mn4 0.00000 -0.00624 -0.00230
Mn5 0.00000 -0.00088 0.00607
Se1 0.00000 -0.00057 -0.00154
Se2 0.00000 0.00085 0.00368
Se3 0.00000 0.00209 0.00059
Br1 0.00000 0.00011 0.00181
Br2 0.00000 -0.00011 -0.00552
Br3 0.00000 0.00009 0.00167
Br4 0.00000 0.00043 -0.00118
Br5 0.00000 0.00283 -0.01043
Br6 0.00000 0.00016 -0.00441
Br7 0.00000 -0.00101 -0.00218
Br8 0.00000 -0.00108 -0.00405
Br9 0.00000 0.00014 0.00044

K3 moved by 0.00461 0.01427 -0.00002; energy -93.284113
K1 -0.00006 0.00506 0.00222
K2 -0.00002 0.00160 -0.00350
K3 -0.00663 -0.02889 0.00986
K4 -0.00008 0.00385 -0.00191
K5 0.00000 0.00048 -0.00001
Mn1 0.00009 -0.00469 -0.00098
Mn2 0.00004 -0.00209 0.00378
Mn3 0.00000 0.00008 -0.00048
Mn4 0.00002 -0.00169 0.00075
Mn5 -0.00002 0.00470 0.00167
Se1 -0.00002 -0.00050 -0.00147
Se2 0.00006 0.00197 -0.00204
Se3 0.00001 0.00209 0.00037
Br1 0.00303 0.00646 -0.00441
Br2 0.00002 0.00045 -0.00001
Br3 0.00000 -0.00196 -0.00043
Br4 0.00094 0.00289 -0.00189
Br5 0.00273 0.01295 -0.00282
Br6 0.00000 -0.00167 0.00061
Br7 -0.00012 0.00158 -0.00020
Br8 0.00000 -0.00271 0.00090
Br9 0.00001 0.00006 0.00001

K3 moved by -0.00461 -0.01427 0.00002; energy -93.284114
K1 0.00006 -0.00398 -0.00264
K2 0.00003 -0.00198 0.00285
K3 0.00668 0.02898 -0.00991
K4 0.00008 -0.00402 0.00264
K5 0.00000 -0.00064 0.00004
Mn1 -0.00009 0.00365 -0.00016
Mn2 -0.00004 0.00315 -0.00454
Mn3 -0.00001 -0.00005 -0.00113
Mn4 -0.00003 0.00070 -0.00060
Mn5 0.00002 -0.00359 -0.00191
Se1 0.00002 0.00004 0.00189
Se2 -0.00007 -0.00132 0.00273
Se3 -0.00001 -0.00112 0.00085
Br1 -0.00289 -0.00643 0.00553
Br2 -0.00002 -0.00013 -0.00021
Br3 0.00000 0.00138 -0.00012
Br4 -0.00084 -0.00310 0.00197
Br5 -0.00302 -0.01319 0.00322
Br6 0.00000 0.00105 -0.00004
Br7 0.00011 -0.00206 -0.00025
Br8 0.00000 0.00213 0.00007
Br9 -0.00001 0.00055 -0.00027

K3 moved by 0.00000 0.00166 0.01491; energy -93.284106
K1 0.00000 0.00196 -0.00159
K2 0.00000 -0.00165 0.00054
K3 0.00000 0.00656 -0.03168
K4 0.00000 -0.00266 -0.00128
K5 0.00000 0.00025 0.00072
Mn1 0.00000 0.00130 0.00610
Mn2 0.00000 0.00498 0.00413
Mn3 0.00000 0.00009 0.00150
Mn4 0.00000 -0.00119 0.00553
Mn5 0.00000 0.00174 0.00096
Se1 0.00000 -0.00111 -0.00116
Se2 0.00000 -0.00117 -0.00406
Se3 0.00000 0.00105 -0.00403
Br1 0.00000 -0.00620 0.01177
Br2 0.00000 0.00024 -0.00197
Br3 0.00000 -0.00016 0.00000
Br4 0.00000 0.00059 0.00225
Br5 0.00000 -0.00161 0.00322
Br6 0.00000 -0.00053 -0.00044
Br7 0.00000 -0.00201 0.01041
Br8 0.00000 -0.00070 0.00064
Br9 0.00000 0.00026 -0.00155

K3 moved by 0.00000 -0.00166 -0.01491; energy -93.284108
K1 0.00000 -0.00083 0.00121
K2 0.00000 0.00127 -0.00121
K3 0.00000 -0.00728 0.03133
K4 0.00000 0.00245 0.00204
K5 0.00000 -0.00042 -0.00068
Mn1 0.00000 -0.00234 -0.00729
Mn2 0.00000 -0.00386 -0.00489
Mn3 0.00000 -0.00005 -0.00312
Mn4 0.00000 0.00021 -0.00539
Mn5 0.00000 -0.00063 -0.00124
Se1 0.00000 0.00064 0.00160
Se2 0.00000 0.00186 0.00477
Se3 0.00000 -0.00009 0.00525
Br1 0.00000 0.00652 -0.01093
Br2 0.00000 0.00009 0.00175
Br3 0.00000 -0.00041 -0.00056
Br4 0.00000 -0.00105 -0.00224
Br5 0.00000 0.00208 -0.00307
Br6 0.00000 -0.00009 0.00101
Br7 0.00000 0.00149 -0.00995
Br8 0.00000 0.00011 0.00034
Br9 0.00000 0.00035 0.00129

K4 moved by 0.00461 0.01427 -0.00002; energy -93.284103
K1 -0.00005 0.00557 0.00087
K2 0.00000 0.00069 -0.00007
K3 -0.00008 0.00377 -0.00282
K4 -0.00555 -0.03069 0.00624
K5 -0.00002 0.00117 -0.00302
Mn1 -0.00001 0.00407 0.00314
Mn2 -0.00002 0.00048 -0.00172
Mn3 -0.00006 -0.00099 -0.00064
Mn4 -0.00001 0.00026 0.00028
Mn5 0.00001 -0.00408 0.00160
Se1 -0.00003 0.00119 0.00054
Se2 0.00000 -0.00268 -0.00018
Se3 0.00000 0.00057 -0.00043
Br1 0.00158 0.00560 0.00126
Br2 0.00000 -0.00080 -0.00006
Br3 0.00306 0.01154 -0.00473
Br4 0.00096 0.00298 0.00029
Br5 0.00000 -0.00187 0.00007
Br6 0.00001 0.00038 -0.00040
Br7 0.00000 -0.00059 0.00023
Br8 0.00011 0.00192 -0.00126
Br9 0.00007 0.00151 0.00085

K4 moved by -0.00461 -0.01427 0.00002; energy -93.284107
K1 0.00005 -0.00441 -0.00128
K2 0.00000 -0.00107 -0.00058
K3 0.00008 -0.00409 0.00294
K4 0.00549 0.03039 -0.00518
K5 0.00002 -0.00133 0.00305
Mn1 0.00001 -0.00514 -0.00430
Mn2 0.00001 0.00060 0.00092
Mn3 0.00005 0.00103 -0.00098
Mn4 0.00000 -0.00126 -0.00012
Mn5 -0.00001 0.00517 -0.00185
Se1 0.00003 -0.00164 -0.00010
Se2 0.00000 0.00335 0.00087
Se3 0.00000 0.00039 0.00165
Br1 -0.00175 -0.00603 -0.00016
Br2 0.00000 0.00112 -0.00016
Br3 -0.00278 -0.01159 0.00387
Br4 -0.00101 -0.00350 -0.00025
Br5 0.00000 0.00228 0.00009
Br6 -0.00001 -0.00100 0.00097
Br7 0.00000 0.00009 -0.00060
Br8 -0.00011 -0.00245 0.00227
Br9 -0.00007 -0.00089 -0.00107

K4 moved by 0.00000 0.00166 0.01491; energy -93.284204
K1 0.00000 0.00095 -0.00221
K2 0.00000 0.00032 0.00048
K3 0.00000 -0.00206 -0.00170
K4 0.00000 0.00234 -0.01835
K5 0.00000 -0.00169 0.00172
Mn1 0.00000 0.00056 0.00076
Mn2 0.00000 -0.00038 0.00447
Mn3 0.00000 0.00204 0.00592
Mn4 0.00000 -0.00037 0.00132
Mn5 0.00000 0.00133 0.00605
Se1 0.00000 -0.00054 -0.00370
Se2 0.00000 0.00026 -0.00015
Se3 0.00000 0.00002 -0.00144
Br1 0.00000 0.00263 0.00265
Br2 0.00000 0.00016 -0.00079
Br3 0.00000 -0.00400 0.00405
Br4 0.00000 -0.00141 0.00141
Br5 0.00000 -0.00011 0.00074
Br6 0.00000 -0.00035 -0.00256
Br7 0.00000 0.00042 -0.00162
Br8 0.00000 0.00005 -0.00002
Br9 0.00000 -0.00015 0.00298

K4 moved by 0.00000 -0.00166 -0.01491; energy -93.284193
K1 0.00000 0.00016 0.00178
K2 0.00000 -0.00069 -0.00114
K3 0.00000 0.00178 0.00177
K4 0.00000 -0.00244 0.01918
K5 0.00000 0.00155 -0.00167
Mn1 0.00000 -0.00162 -0.00189
Mn2 0.00000 0.00145 -0.00525
Mn3 0.00000 -0.00202 -0.00758
Mn4 0.00000 -0.00063 -0.00114
Mn5 0.00000 -0.00023 -0.00627
Se1 0.00000 0.00010 0.00413
Se2 0.00000 0.00041 0.00082
Se3 0.00000 0.00097 0.00264
Br1 0.00000 -0.00263 -0.00138
Br2 0.00000 0.00017 0.00056
Br3 0.00000 0.00345 -0.00457
Br4 0.00000 0.00077 -0.00117
Br5 0.00000 0.00051 -0.00056
Br6 0.00000 -0.00028 0.00314
Br7 0.00000 -0.00090 0.00125
Br8 0.00000 -0.00055 0.00110
Br9 0.00000 0.00071 -0.00371

K5 moved by 0.00461 0.01427 -0.00002; energy -93.284157
K1 -0.00007 -0.00110 0.00127
K2 -0.00005 -0.00227 -0.00151
K3 0.00000 0.00042 0.00030
K4 -0.00002 0.00116 -0.00131
K5 -0.00436 -0.02351 0.00783
Mn1 -0.00003 0.00328 -0.00101
Mn2 0.00000 0.00298 -0.00106
Mn3 0.00001 0.00559 0.00332
Mn4 -0.00003 0.00635 -0.00153
Mn5 -0.00003 0.00227 0.00104
Se1 -0.00002 -0.00203 -0.00040
Se2 0.00010 0.00025 0.00088
Se3 0.00001 -0.00400 0.00225
Br1 0.00001 -0.00247 0.00003
Br2 0.00162 0.00454 -0.00419
Br3 0.00240 0.00279 -0.00248
Br4 0.00000 -0.00111 -0.00015
Br5 0.00000 0.00064 -0.00003
Br6 0.00041 0.00061 -0.00102
Br7 0.00000 -0.00171 0.00055
Br8 -0.00001 -0.00029 0.00016
Br9 0.00001 0.00764 -0.00291

K5 moved by -0.00461 -0.01427 0.00002; energy -93.284159
K1 0.00007 0.00220 -0.00168
K2 0.00005 0.00189 0.00085
K3 0.00000 -0.00070 -0.00021
K4 0.00002 -0.00135 0.00208
K5 0.00430 0.02356 -0.00768
Mn1 0.00002 -0.00432 -0.00014
Mn2 0.00000 -0.00191 0.00028
Mn3 -0.00002 -0.00558 -0.00498
Mn4 0.00001 -0.00729 0.00165
Mn5 0.00002 -0.00115 -0.00129
Se1 0.00002 0.00157 0.00084
Se2 -0.00011 0.00061 -0.00012
Se3 -0.00001 0.00496 -0.00102
Br1 -0.00001 0.00250 0.00121
Br2 -0.00149 -0.00401 0.00377
Br3 -0.00246 -0.00336 0.00195
Br4 0.00000 0.00060 0.00014
Br5 0.00000 -0.00023 0.00020
Br6 -0.00043 -0.00128 0.00156
Br7 0.00000 0.00123 -0.00093
Br8 0.00001 -0.00030 0.00082
Br9 0.00001 -0.00764 0.00271

K5 moved by 0.00000 0.00166 0.01491; energy -93.284141
K1 0.00000 0.00352 0.00463
K2 0.00000 -0.00151 0.00371
K3 0.00000 -0.00010 0.00077
K4 0.00000 -0.00313 0.00223
K5 0.00000 0.00526 -0.02675
Mn1 0.00000 0.00054 -0.00174
Mn2 0.00000 0.00073 -0.00021
Mn3 0.00000 0.00321 -0.00354
Mn4 0.00000 -0.00410 -0.00369
Mn5 0.00000 0.00294 0.00409
Se1 0.00000 -0.00185 0.00002
Se2 0.00000 -0.00007 0.00417
Se3 0.00000 0.00061 0.00290
Br1 0.00000 0.00008 0.00054
Br2 0.00000 -0.00144 0.00509
Br3 0.00000 -0.00231 0.01149
Br4 0.00000 -0.00012 -0.00160
Br5 0.00000 -0.00014 -0.00166
Br6 0.00000 -0.00301 0.00016
Br7 0.00000 0.00017 -0.00073
Br8 0.00000 -0.00018 -0.00207
Br9 0.00000 0.00091 0.00223

K5 moved by 0.00000 -0.00166 -0.01491; energy -93.284143
K1 0.00000 -0.00237 -0.00499
K2 0.00000 0.00116 -0.00440
K3 0.00000 -0.00018 -0.00069
K4 0.00000 0.00291 -0.00147
K5 0.00000 -0.00539 0.02637
Mn1 0.00000 -0.00160 0.00059
Mn2 0.00000 0.00034 -0.00056
Mn3 0.00000 -0.00319 0.00195
Mn4 0.00000 0.00308 0.00386
Mn5 0.00000 -0.00185 -0.00435
Se1 0.00000 0.00141 0.00041
Se2 0.00000 0.00079 -0.00346
Se3 0.00000 0.00036 -0.00169
Br1 0.00000 -0.00005 0.00071
Br2 0.00000 0.00189 -0.00536
Br3 0.00000 0.00155 -0.01146
Br4 0.00000 -0.00039 0.00158
Br5 0.00000 0.00054 0.00184
Br6 0.00000 0.00231 0.00024
Br7 0.00000 -0.00066 0.00035
Br8 0.00000 -0.00039 0.00304
Br9 0.00000 -0.00025 -0.00249

Mn1 moved by 0.00461 0.01427 -0.00002; energy -93.283429
K1 0.00002 0.00351 -0.00345
K2 0.00000 0.00045 0.00035
K3 0.00009 -0.00431 0.00223
K4 -0.00001 0.00450 0.00091
K5 -0.00003 0.00372 0.00062
Mn1 -0.02660 -0.11752 -0.01991
Mn2 0.00021 0.00050 0.00010
Mn3 0.00005 -0.00012 -0.00407
Mn4 0.00125 -0.00990 0.01491
Mn5 -0.00005 0.00258 0.00067
Se1 0.00029 -0.00036 -0.00086
Se2 0.02527 0.06531 -0.00625
Se3 -0.00035 0.01402 -0.01557
Br1 -0.00007 0.04383 0.03187
Br2 -0.00020 0.00002 -0.00317
Br3 -0.00002 -0.00380 0.00054
Br4 -0.00002 -0.00158 -0.00309
Br5 0.00002 0.00154 0.00154
Br6 0.00001 -0.00202 0.00060
Br7 0.00014 0.00161 -0.00027
Br8 0.00000 -0.00127 0.00075
Br9 0.00000 -0.00071 0.00156

Mn1 moved by -0.00461 -0.01427 0.00002; energy -93.283442
K1 -0.00002 -0.00239 0.00304
K2 0.00000 -0.00083 -0.00101
K3 -0.00009 0.00402 -0.00216
K4 0.00001 -0.00470 -0.00015
K5 0.00002 -0.00388 -0.00059
Mn1 0.02943 0.11620 0.01693
Mn2 -0.00020 0.00058 -0.00085
Mn3 -0.00005 0.00014 0.00240
Mn4 -0.00130 0.00898 -0.01473
Mn5 0.00005 -0.00149 -0.00092
Se1 -0.00029 -0.00008 0.00130
Se2 -0.02782 -0.06606 0.00702
Se3 0.00029 -0.01321 0.01664
Br1 -0.00011 -0.04204 -0.02878
Br2 0.00020 0.00030 0.00295
Br3 0.00002 0.00322 -0.00110
Br4 0.00002 0.00107 0.00307
Br5 -0.00002 -0.00113 -0.00137
Br6 -0.00001 0.00140 -0.00002
Br7 -0.00014 -0.00211 -0.00010
Br8 0.00000 0.00069 0.00022
Br9 0.00000 0.00132 -0.00179

Mn1 moved by 0.00000 0.00166 0.01491; energy -93.283636
K1 0.00000 -0.00055 -0.00019
K2 0.00000 -0.00009 0.00110
K3 0.00000 -0.00103 0.00706
K4 0.00000 0.00433 0.00134
K5 0.00000 -0.00009 -0.00102
Mn1 0.00000 -0.03536 -0.08879
Mn2 0.00000 -0.00025 0.00817
Mn3 0.00000 -0.00811 -0.00260
Mn4 0.00000 0.01149 0.00395
Mn5 0.00000 0.00009 0.00350
Se1 0.00000 0.00236 -0.00323
Se2 0.00000 0.00491 0.01112
Se3 0.00000 -0.01254 0.03696
Br1 0.00000 0.03573 0.02965
Br2 0.00000 -0.00105 0.00144
Br3 0.00000 -0.00143 0.00052
Br4 0.00000 -0.00148 -0.00510
Br5 0.00000 0.00193 -0.00233
Br6 0.00000 0.00040 0.00037
Br7 0.00000 -0.00130 -0.00388
Br8 0.00000 0.00028 -0.00097
Br9 0.00000 0.00178 0.00295

Mn1 moved by 0.00000 -0.00166 -0.01491; energy -93.283650
K1 0.00000 0.00166 -0.00024
K2 0.00000 -0.00029 -0.00176
K3 0.00000 0.00077 -0.00693
K4 0.00000 -0.00453 -0.00058
K5 0.00000 -0.00006 0.00107
Mn1 0.00000 0.03050 0.08927
Mn2 0.00000 0.00133 -0.00889
Mn3 0.00000 0.00817 0.00095
Mn4 0.00000 -0.01260 -0.00394
Mn5 0.00000 0.00100 -0.00375
Se1 0.00000 -0.00279 0.00366
Se2 0.00000 -0.00349 -0.01041
Se3 0.00000 0.01463 -0.03840
Br1 0.00000 -0.03372 -0.02733
Br2 0.00000 0.00138 -0.00168
Br3 0.00000 0.00085 -0.00107
Br4 0.00000 0.00096 0.00509
Br5 0.00000 -0.00151 0.00249
Br6 0.00000 -0.00102 0.00021
Br7 0.00000 0.00080 0.00351
Br8 0.00000 -0.00086 0.00194
Br9 0.00000 -0.00119 -0.00320

Mn2 moved by 0.00461 0.01427 -0.00002; energy -93.283751
K1 0.00000 0.00257 -0.00011
K2 -0.00006 0.00602 -0.00072
K3 0.00004 -0.00276 0.00456
K4 -0.00002 -0.00017 -0.00049
K5 0.00000 0.00236 -0.00006
Mn1 0.00020 -0.00056 -0.00135
Mn2 -0.00938 -0.07945 -0.00308
Mn3 0.00014 0.00040 0.01436
Mn4 0.00034 -0.00006 -0.01231
Mn5 0.00013 0.01460 -0.00968
Se1 0.00345 0.02440 0.00276
Se2 0.00010 0.00078 0.00105
Se3 -0.00047 0.00845 -0.00061
Br1 -0.00002 0.00254 0.00212
Br2 -0.00009 -0.00243 0.00249
Br3 0.00000 -0.00151 0.00009
Br4 0.00008 0.00760 -0.00457
Br5 -0.00006 -0.00274 -0.00208
Br6 -0.00040 -0.00682 -0.00101
Br7 0.00578 0.02942 0.00867
Br8 0.00012 -0.00291 0.00301
Br9 0.00010 0.00028 -0.00304

Mn2 moved by -0.00461 -0.01427 0.00002; energy -93.283736
K1 0.00000 -0.00145 -0.00030
K2 0.00006 -0.00639 0.00006
K3 -0.00004 0.00248 -0.00448
K4 0.00001 -0.00004 0.00125
K5 0.00000 -0.00252 0.00010
Mn1 -0.00021 -0.00049 0.00018
Mn2 0.00962 0.08039 0.00259
Mn3 -0.00015 -0.00033 -0.01590
Mn4 -0.00037 -0.00091 0.01252
Mn5 -0.00016 -0.01327 0.00933
Se1 -0.00262 -0.02390 -0.00204
Se2 -0.00010 -0.00013 -0.00036
Se3 0.00048 -0.00741 0.00156
Br1 0.00002 -0.00252 -0.00086
Br2 0.00009 0.00276 -0.00273
Br3 0.00000 0.00094 -0.00065
Br4 -0.00010 -0.00816 0.00455
Br5 0.00006 0.00315 0.00226
Br6 0.00040 0.00621 0.00159
Br7 -0.00679 -0.03105 -0.00938
Br8 -0.00012 0.00232 -0.00203
Br9 -0.00010 0.00033 0.00278

Mn2 moved by 0.00000 0.00166 0.01491; energy -93.283802
K1 0.00000 -0.00003 0.00161
K2 0.00000 0.00117 -0.00178
K3 0.00000 0.00388 0.00459
K4 0.00000 -0.00148 0.00527
K5 0.00000 -0.00050 0.00026
Mn1 0.00000 -0.00002 0.00779
Mn2 0.00000 -0.01190 -0.07022
Mn3 0.00000 0.01107 0.00121
Mn4 0.00000 -0.01256 -0.00473
Mn5 0.00000 -0.00602 -0.01255
Se1 0.00000 0.00657 0.01077
Se2 0.00000 0.00346 -0.00358
Se3 0.00000 -0.00001 0.03451
Br1 0.00000 -0.00367 -0.00454
Br2 0.00000 0.00149 0.00267
Br3 0.00000 0.00095 -0.00196
Br4 0.00000 0.00256 0.01775
Br5 0.00000 -0.00114 -0.00090
Br6 0.00000 -0.00135 0.00101
Br7 0.00000 0.00815 0.01031
Br8 0.00000 0.00061 0.00312
Br9 0.00000 -0.00123 -0.00060

Mn2 moved by 0.00000 -0.00166 -0.01491; energy -93.283818
K1 0.00000 0.00115 -0.00202
K2 0.00000 -0.00153 0.00112
K3 0.00000 -0.00421 -0.00452
K4 0.00000 0.00129 -0.00454
K5 0.00000 0.00034 -0.00023
Mn1 0.00000 -0.00102 -0.00898
Mn2 0.00000 0.01275 0.06820
Mn3 0.00000 -0.01087 -0.00284
Mn4 0.00000 0.01145 0.00484
Mn5 0.00000 0.00709 0.01243
Se1 0.00000 -0.00718 -0.01049
Se2 0.00000 -0.00279 0.00426
Se3 0.00000 0.00061 -0.03058
Br1 0.00000 0.00372 0.00581
Br2 0.00000 -0.00115 -0.00287
Br3 0.00000 -0.00154 0.00141
Br4 0.00000 -0.00250 -0.01933
Br5 0.00000 0.00155 0.00105
Br6 0.00000 0.00075 -0.00043
Br7 0.00000 -0.00850 -0.01048
Br8 0.00000 -0.00121 -0.00217
Br9 0.00000 0.00182 0.00036

Mn3 moved by 0.00461 0.01427 -0.00002; energy -93.283885
K1 0.00000 0.00216 -0.00097
K2 -0.00001 0.00427 -0.00199
K3 0.00000 -0.00007 0.00010
K4 -0.00005 -0.00111 0.00241
K5 0.00002 0.00551 0.00248
Mn1 0.00005 -0.00067 -0.00833
Mn2 0.00015 0.00092 0.01001
Mn3 -0.01036 -0.05963 -0.01700
Mn4 -0.00036 0.00893 0.00139
Mn5 0.00025 -0.01060 -0.00548
Se1 0.00003 0.00858 0.00209
Se2 0.00010 -0.00283 0.00395
Se3 0.00042 0.03039 -0.00314
Br1 -0.00002 0.00295 0.00178
Br2 -0.00011 -0.00651 -0.00196
Br3 -0.00007 -0.00183 -0.00142
Br4 -0.00038 0.00071 -0.00086
Br5 0.00000 -0.00111 0.00105
Br6 0.00012 0.00881 0.00494
Br7 0.00009 -0.00054 -0.00287
Br8 0.00005 0.00182 0.00117
Br9 0.01007 0.00987 0.01266

Mn3 moved by -0.00461 -0.01427 0.00002; energy -93.283875
K1 0.00000 -0.00105 0.00056
K2 0.00001 -0.00462 0.00132
K3 0.00000 -0.00020 -0.00002
K4 0.00005 0.00090 -0.00168
K5 -0.00001 -0.00565 -0.00241
Mn1 -0.00005 -0.00040 0.00722
Mn2 -0.00014 0.00020 -0.01090
Mn3 0.00984 0.06161 0.01535
Mn4 0.00036 -0.00997 -0.00122
Mn5 -0.00027 0.01158 0.00523
Se1 -0.00015 -0.00897 -0.00162
Se2 -0.00010 0.00350 -0.00328
Se3 -0.00032 -0.03193 0.00465
Br1 0.00002 -0.00295 -0.00054
Br2 0.00011 0.00680 0.00173
Br3 0.00007 0.00127 0.00086
Br4 0.00038 -0.00123 0.00082
Br5 0.00000 0.00151 -0.00087
Br6 -0.00014 -0.00862 -0.00476
Br7 -0.00009 0.00005 0.00252
Br8 -0.00005 -0.00238 -0.00018
Br9 -0.00953 -0.00944 -0.01276

Mn3 moved by 0.00000 0.00166 0.01491; energy -93.283704
K1 0.00000 0.00133 0.00186
K2 0.00000 -0.00109 -0.00012
K3 0.00000 0.00020 0.00232
K4 0.00000 -0.00003 0.00734
K5 0.00000 0.00490 -0.00293
Mn1 0.00000 -0.00394 -0.00289
Mn2 0.00000 0.01631 0.00105
Mn3 0.00000 -0.02440 -0.08117
Mn4 0.00000 -0.00114 -0.00103
Mn5 0.00000 -0.00842 0.01376
Se1 0.00000 0.00206 0.01682
Se2 0.00000 -0.00013 0.00177
Se3 0.00000 0.00366 0.00835
Br1 0.00000 0.00257 -0.00174
Br2 0.00000 0.00180 0.00148
Br3 0.00000 -0.00322 -0.00362
Br4 0.00000 -0.00207 -0.00659
Br5 0.00000 0.00048 -0.00121
Br6 0.00000 -0.00152 0.00861
Br7 0.00000 -0.00315 0.00132
Br8 0.00000 0.00189 -0.00256
Br9 0.00000 0.01393 0.03920

Mn3 moved by 0.00000 -0.00166 -0.01491; energy -93.283728
K1 0.00000 -0.00021 -0.00227
K2 0.00000 0.00071 -0.00053
K3 0.00000 -0.00050 -0.00223
K4 0.00000 -0.00017 -0.00659
K5 0.00000 -0.00506 0.00295
Mn1 0.00000 0.00286 0.00172
Mn2 0.00000 -0.01539 -0.00191
Mn3 0.00000 0.02373 0.07973
Mn4 0.00000 0.00016 0.00120
Mn5 0.00000 0.00961 -0.01425
Se1 0.00000 -0.00276 -0.01719
Se2 0.00000 0.00080 -0.00107
Se3 0.00000 -0.00236 -0.00718
Br1 0.00000 -0.00251 0.00298
Br2 0.00000 -0.00149 -0.00170
Br3 0.00000 0.00263 0.00307
Br4 0.00000 0.00157 0.00656
Br5 0.00000 -0.00007 0.00138
Br6 0.00000 0.00096 -0.00804
Br7 0.00000 0.00268 -0.00170
Br8 0.00000 -0.00248 0.00354
Br9 0.00000 -0.01269 -0.03844

Mn4 moved by 0.00461 0.01427 -0.00002; energy -93.283757
K1 0.00002 0.00128 -0.00064
K2 0.00002 0.00215 0.00491
K3 0.00002 -0.00134 -0.00050
K4 0.00000 0.00066 0.00042
K5 -0.00002 0.00670 -0.00416
Mn1 0.00129 -0.01001 0.01198
Mn2 0.00036 0.00096 -0.01194
Mn3 -0.00036 0.00945 -0.00248
Mn4 -0.01732 -0.07519 0.00438
Mn5 0.00004 0.00432 -0.00093
Se1 -0.00030 -0.00348 0.00293
Se2 0.00104 0.01442 -0.01219
Se3 0.01380 0.03927 0.00159
Br1 0.00005 0.00150 -0.00020
Br2 0.00123 0.01542 0.00372
Br3 0.00000 -0.00143 0.00084
Br4 0.00000 0.00006 0.00109
Br5 0.00002 0.00090 -0.00046
Br6 0.00004 -0.00598 -0.00059
Br7 0.00017 0.00480 0.00198
Br8 0.00002 -0.00188 0.00123
Br9 -0.00012 -0.00256 -0.00096

Mn4 moved by -0.00461 -0.01427 0.00002; energy -93.283776
K1 -0.00002 -0.00016 0.00023
K2 -0.00002 -0.00253 -0.00560
K3 -0.00002 0.00106 0.00059
K4 0.00000 -0.00086 0.00034
K5 0.00002 -0.00693 0.00422
Mn1 -0.00126 0.00887 -0.01318
Mn2 -0.00035 0.00010 0.01113
Mn3 0.00036 -0.00944 0.00086
Mn4 0.01628 0.07354 -0.00382
Mn5 -0.00004 -0.00323 0.00067
Se1 0.00030 0.00304 -0.00250
Se2 -0.00099 -0.01359 0.01276
Se3 -0.01235 -0.03685 -0.00034
Br1 -0.00005 -0.00147 0.00144
Br2 -0.00175 -0.01587 -0.00428
Br3 0.00000 0.00085 -0.00140
Br4 0.00000 -0.00056 -0.00111
Br5 -0.00002 -0.00050 0.00064
Br6 -0.00004 0.00537 0.00117
Br7 -0.00017 -0.00530 -0.00228
Br8 -0.00002 0.00130 -0.00026
Br9 0.00013 0.00318 0.00071

Mn4 moved by 0.00000 0.00166 0.01491; energy -93.283809
K1 0.00000 -0.00101 0.00330
K2 0.00000 0.00305 0.00235
K3 0.00000 0.00043 0.00534
K4 0.00000 0.00020 0.00159
K5 0.00000 -0.00095 -0.00407
Mn1 0.00000 0.01391 0.00316
Mn2 0.00000 -0.01230 -0.00504
Mn3 0.00000 0.00245 -0.00226
Mn4 0.00000 -0.00431 -0.07070
Mn5 0.00000 0.00046 0.00031
Se1 0.00000 -0.00002 0.00282
Se2 0.00000 -0.01222 0.04590
Se3 0.00000 0.00088 0.01478
Br1 0.00000 -0.00449 -0.00213
Br2 0.00000 0.00676 0.00913
Br3 0.00000 0.00137 -0.00031
Br4 0.00000 0.00219 -0.00226
Br5 0.00000 -0.00085 -0.00386
Br6 0.00000 -0.00182 0.00019
Br7 0.00000 0.00594 0.00088
Br8 0.00000 -0.00013 -0.00023
Br9 0.00000 0.00049 0.00112

Mn4 moved by 0.00000 -0.00166 -0.01491; energy -93.283821
K1 0.00000 0.00213 -0.00371
K2 0.00000 -0.00347 -0.00299
K3 0.00000 -0.00072 -0.00529
K4 0.00000 -0.00039 -0.00084
K5 0.00000 0.00080 0.00408
Mn1 0.00000 -0.01487 -0.00421
Mn2 0.00000 0.01354 0.00433
Mn3 0.00000 -0.00246 0.00066
Mn4 0.00000 0.00458 0.06810
Mn5 0.00000 0.00066 -0.00054
Se1 0.00000 -0.00046 -0.00243
Se2 0.00000 0.01198 -0.04216
Se3 0.00000 -0.00031 -0.01357
Br1 0.00000 0.00450 0.00338
Br2 0.00000 -0.00651 -0.00925
Br3 0.00000 -0.00195 -0.00024
Br4 0.00000 -0.00273 0.00225
Br5 0.00000 0.00129 0.00405
Br6 0.00000 0.00117 0.00037
Br7 0.00000 -0.00645 -0.00180
Br8 0.00000 -0.00045 0.00120
Br9 0.00000 0.00013 -0.00136

Mn5 moved by 0.00461 0.01427 -0.00002; energy -93.283839
K1 -0.00005 0.00332 -0.00308
K2 0.00005 0.00657 0.00030
K3 -0.00002 0.00399 0.00071
K4 0.00001 -0.00472 0.00163
K5 -0.00002 0.00163 0.00212
Mn1 -0.00005 0.00150 -0.00125
Mn2 0.00016 0.01437 -0.00812
Mn3 0.00026 -0.01109 -0.00825
Mn4 0.00004 0.00328 -0.00043
Mn5 -0.01032 -0.06664 0.01694
Se1 0.00315 0.01579 -0.00708
Se2 -0.00003 -0.00206 0.00123
Se3 -0.00035 -0.00290 0.00365
Br1 -0.00001 -0.00133 -0.00126
Br2 -0.00002 -0.00332 -0.00060
Br3 -0.00003 0.00055 0.00117
Br4 0.00013 0.01108 0.00759
Br5 -0.00003 -0.00381 0.00120
Br6 0.00008 0.01655 0.00436
Br7 0.00008 -0.00310 0.00091
Br8 0.00693 0.01694 -0.01281
Br9 0.00004 0.00340 0.00108

Mn5 moved by -0.00461 -0.01427 0.00002; energy -93.283821
K1 0.00006 -0.00221 0.00268
K2 -0.00004 -0.00691 -0.00096
K3 0.00002 -0.00429 -0.00063
K4 -0.00001 0.00453 -0.00088
K5 0.00002 -0.00179 -0.00208
Mn1 0.00005 -0.00257 0.00009
Mn2 -0.00013 -0.01350 0.00751
Mn3 -0.00027 0.01110 0.00658
Mn4 -0.00005 -0.00427 0.00060
Mn5 0.01019 0.06834 -0.01727
Se1 -0.00375 -0.01639 0.00794
Se2 0.00003 0.00273 -0.00054
Se3 0.00035 0.00385 -0.00242
Br1 0.00001 0.00137 0.00252
Br2 0.00002 0.00365 0.00037
Br3 0.00003 -0.00113 -0.00173
Br4 -0.00009 -0.01237 -0.00826
Br5 0.00003 0.00422 -0.00101
Br6 -0.00012 -0.01676 -0.00314
Br7 -0.00008 0.00261 -0.00130
Br8 -0.00624 -0.01742 0.01329
Br9 -0.00004 -0.00278 -0.00134

Mn5 moved by 0.00000 0.00166 0.01491; energy -93.283787
K1 0.00000 -0.00193 0.00349
K2 0.00000 0.00044 -0.00644
K3 0.00000 0.00220 0.00101
K4 0.00000 0.00117 0.00647
K5 0.00000 0.00135 0.00435
Mn1 0.00000 0.00053 0.00287
Mn2 0.00000 -0.00775 -0.01268
Mn3 0.00000 -0.00692 0.01305
Mn4 0.00000 -0.00089 0.00054
Mn5 0.00000 0.01019 -0.07492
Se1 0.00000 -0.00688 0.01895
Se2 0.00000 0.00086 -0.00261
Se3 0.00000 0.00366 -0.00302
Br1 0.00000 -0.00164 -0.00246
Br2 0.00000 -0.00213 -0.00046
Br3 0.00000 0.00024 -0.00470
Br4 0.00000 0.00130 0.01517
Br5 0.00000 0.00193 0.00085
Br6 0.00000 0.01410 0.01777
Br7 0.00000 0.00140 0.00346
Br8 0.00000 -0.01181 0.02269
Br9 0.00000 0.00060 -0.00338

Mn5 moved by 0.00000 -0.00166 -0.01491; energy -93.283793
K1 0.00000 0.00305 -0.00389
K2 0.00000 -0.00082 0.00575
K3 0.00000 -0.00250 -0.00093
K4 0.00000 -0.00137 -0.00574
K5 0.00000 -0.00150 -0.00430
Mn1 0.00000 -0.00160 -0.00404
Mn2 0.00000 0.00890 0.01190
Mn3 0.00000 0.00681 -0.01448
Mn4 0.00000 -0.00010 -0.00037
Mn5 0.00000 -0.00961 0.07385
Se1 0.00000 0.00608 -0.01844
Se2 0.00000 -0.00019 0.00329
Se3 0.00000 -0.00270 0.00424
Br1 0.00000 0.00168 0.00371
Br2 0.00000 0.00245 0.00023
Br3 0.00000 -0.00083 0.00415
Br4 0.00000 -0.00242 -0.01554
Br5 0.00000 -0.00151 -0.00068
Br6 0.00000 -0.01362 -0.01610
Br7 0.00000 -0.00189 -0.00385
Br8 0.00000 0.01170 -0.02187
Br9 0.00000 0.00002 0.00312

Se1 moved by 0.00461 0.01427 -0.00002; energy -93.283699
K1 -0.00001 -0.00090 0.00075
K2 -0.00002 -0.00388 0.00041
K3 -0.00002 -0.00041 -0.00076
K4 -0.00003 0.00131 -0.00007
K5 -0.00002 -0.00188 -0.00134
Mn1 0.00029 -0.00067 0.00191
Mn2 0.00261 0.02426 0.00335
Mn3 0.00015 0.00873 0.00052
Mn4 -0.00030 -0.00377 0.00066
Mn5 0.00375 0.01666 -0.00840
Se1 -0.01270 -0.08480 0.00475
Se2 0.00020 0.00208 -0.00095
Se3 0.00294 0.00742 -0.01135
Br1 -0.00004 -0.00080 0.00033
Br2 -0.00009 0.00315 0.00013
Br3 -0.00002 0.00004 -0.00051
Br4 0.00287 -0.00454 0.00644
Br5 -0.00002 0.00190 0.00015
Br6 0.00323 0.01857 0.00589
Br7 -0.00077 0.01281 0.00197
Br8 -0.00109 0.00508 -0.00852
Br9 -0.00093 -0.00038 0.00468

Se1 moved by -0.00461 -0.01427 0.00002; energy -93.283701
K1 0.00001 0.00202 -0.00116
K2 0.00003 0.00352 -0.00107
K3 0.00002 0.00013 0.00085
K4 0.00003 -0.00152 0.00084
K5 0.00002 0.00173 0.00138
Mn1 -0.00029 -0.00040 -0.00306
Mn2 -0.00345 -0.02404 -0.00443
Mn3 -0.00003 -0.00882 -0.00209
Mn4 0.00030 0.00276 -0.00049
Mn5 -0.00316 -0.01552 0.00765
Se1 0.01279 0.08523 -0.00359
Se2 -0.00020 -0.00142 0.00164
Se3 -0.00302 -0.00650 0.01272
Br1 0.00004 0.00084 0.00091
Br2 0.00009 -0.00283 -0.00035
Br3 0.00002 -0.00063 -0.00005
Br4 -0.00291 0.00407 -0.00652
Br5 0.00002 -0.00150 0.00002
Br6 -0.00309 -0.01884 -0.00520
Br7 0.00082 -0.01359 -0.00241
Br8 0.00105 -0.00564 0.00941
Br9 0.00091 0.00095 -0.00498

Se1 moved by 0.00000 0.00166 0.01491; energy -93.283718
K1 0.00000 0.00116 -0.00197
K2 0.00000 -0.00034 0.00148
K3 0.00000 -0.00193 -0.00124
K4 0.00000 0.00039 -0.00364
K5 0.00000 -0.00094 -0.00026
Mn1 0.00000 -0.00169 -0.00361
Mn2 0.00000 0.00588 0.01052
Mn3 0.00000 0.00311 0.01647
Mn4 0.00000 0.00196 0.00247
Mn5 0.00000 -0.00518 0.01851
Se1 0.00000 -0.00622 -0.08252
Se2 0.00000 -0.00053 0.00242
Se3 0.00000 -0.01226 0.00726
Br1 0.00000 0.00142 0.00332
Br2 0.00000 -0.00027 -0.00099
Br3 0.00000 -0.00004 0.00169
Br4 0.00000 0.00665 0.01745
Br5 0.00000 0.00006 0.00036
Br6 0.00000 0.00718 -0.00477
Br7 0.00000 0.00515 -0.00275
Br8 0.00000 -0.00869 0.00699
Br9 0.00000 0.00514 0.01281

Se1 moved by 0.00000 -0.00166 -0.01491; energy -93.283717
K1 0.00000 -0.00004 0.00155
K2 0.00000 -0.00004 -0.00214
K3 0.00000 0.00164 0.00131
K4 0.00000 -0.00060 0.00437
K5 0.00000 0.00077 0.00030
Mn1 0.00000 0.00061 0.00245
Mn2 0.00000 -0.00477 -0.01108
Mn3 0.00000 -0.00286 -0.01741
Mn4 0.00000 -0.00296 -0.00228
Mn5 0.00000 0.00671 -0.01876
Se1 0.00000 0.00506 0.08213
Se2 0.00000 0.00120 -0.00173
Se3 0.00000 0.01309 -0.00604
Br1 0.00000 -0.00139 -0.00207
Br2 0.00000 0.00060 0.00076
Br3 0.00000 -0.00054 -0.00224
Br4 0.00000 -0.00730 -0.01778
Br5 0.00000 0.00035 -0.00018
Br6 0.00000 -0.00776 0.00528
Br7 0.00000 -0.00558 0.00240
Br8 0.00000 0.00821 -0.00609
Br9 0.00000 -0.00441 -0.01274

Se2 moved by 0.00461 0.01427 -0.00002; energy -93.283587
K1 -0.00037 0.00579 -0.00658
K2 0.00000 -0.00046 -0.00079
K3 0.00006 0.00151 -0.00158
K4 0.00000 -0.00311 0.00064
K5 0.00011 -0.00035 -0.00042
Mn1 0.02782 0.06585 -0.00393
Mn2 0.00010 0.00100 0.00254
Mn3 0.00010 -0.00314 -0.00091
Mn4 0.00100 0.01340 -0.01311
Mn5 -0.00003 -0.00184 0.00064
Se1 0.00020 0.00152 -0.00080
Se2 -0.03235 -0.09512 0.02737
Se3 0.00108 0.00385 -0.01030
Br1 0.00071 0.00616 0.00436
Br2 0.00134 -0.00015 0.00576
Br3 0.00014 0.00353 -0.00168
Br4 0.00000 0.00036 0.00037
Br5 0.00004 -0.00110 -0.00077
Br6 0.00000 0.00143 0.00061
Br7 0.00002 -0.00168 -0.00096
Br8 0.00000 0.00092 -0.00061
Br9 0.00001 0.00164 0.00016

Se2 moved by -0.00461 -0.01427 0.00002; energy -93.283586
K1 0.00041 -0.00475 0.00640
K2 0.00000 0.00008 0.00013
K3 -0.00006 -0.00179 0.00168
K4 0.00000 0.00292 0.00011
K5 -0.00010 0.00001 0.00038
Mn1 -0.02527 -0.06553 0.00267
Mn2 -0.00010 0.00008 -0.00334
Mn3 -0.00010 0.00320 -0.00071
Mn4 -0.00104 -0.01460 0.01328
Mn5 0.00003 0.00295 -0.00091
Se1 -0.00020 -0.00199 0.00125
Se2 0.02975 0.09481 -0.02671
Se3 -0.00104 -0.00289 0.01146
Br1 -0.00069 -0.00608 -0.00308
Br2 -0.00137 0.00051 -0.00601
Br3 -0.00015 -0.00416 0.00114
Br4 0.00000 -0.00087 -0.00039
Br5 -0.00004 0.00152 0.00095
Br6 0.00000 -0.00206 -0.00004
Br7 -0.00002 0.00119 0.00059
Br8 0.00000 -0.00151 0.00159
Br9 -0.00001 -0.00105 -0.00042

Se2 moved by 0.00000 0.00166 0.01491; energy -93.283754
K1 0.00000 -0.00611 0.01071
K2 0.00000 -0.00067 -0.00367
K3 0.00000 -0.00246 -0.00429
K4 0.00000 -0.00100 -0.00002
K5 0.00000 0.00039 0.00373
Mn1 0.00000 -0.00011 0.01053
Mn2 0.00000 0.00132 -0.00406
Mn3 0.00000 0.00343 0.00018
Mn4 0.00000 -0.01131 0.04249
Mn5 0.00000 0.00120 -0.00309
Se1 0.00000 -0.00138 0.00233
Se2 0.00000 0.01746 -0.07995
Se3 0.00000 -0.00987 0.00520
Br1 0.00000 0.00713 0.00195
Br2 0.00000 0.00579 0.00896
Br3 0.00000 -0.00148 -0.00156
Br4 0.00000 0.00001 0.00259
Br5 0.00000 -0.00026 0.00427
Br6 0.00000 0.00033 0.00083
Br7 0.00000 -0.00056 0.00237
Br8 0.00000 -0.00137 0.00228
Br9 0.00000 -0.00046 -0.00175

Se2 moved by 0.00000 -0.00166 -0.01491; energy -93.283728
K1 0.00000 0.00684 -0.01073
K2 0.00000 0.00029 0.00301
K3 0.00000 0.00215 0.00436
K4 0.00000 0.00080 0.00077
K5 0.00000 -0.00061 -0.00370
Mn1 0.00000 -0.00155 -0.01178
Mn2 0.00000 -0.00025 0.00326
Mn3 0.00000 -0.00339 -0.00180
Mn4 0.00000 0.01139 -0.04541
Mn5 0.00000 -0.00008 0.00283
Se1 0.00000 0.00091 -0.00188
Se2 0.00000 -0.01674 0.08359
Se3 0.00000 0.01091 -0.00396
Br1 0.00000 -0.00711 -0.00074
Br2 0.00000 -0.00556 -0.00934
Br3 0.00000 0.00090 0.00100
Br4 0.00000 -0.00052 -0.00261
Br5 0.00000 0.00066 -0.00408
Br6 0.00000 -0.00096 -0.00025
Br7 0.00000 0.00007 -0.00272
Br8 0.00000 0.00078 -0.00130
Br9 0.00000 0.00107 0.00150

Se3 moved by 0.00461 0.01427 -0.00002; energy -93.283476
K1 0.00001 -0.00149 0.00124
K2 0.00001 -0.00254 -0.00161
K3 0.00001 0.00147 0.00042
K4 0.00000 -0.00001 -0.00009
K5 0.00001 -0.00457 0.00063
Mn1 -0.00031 0.01320 -0.01508
Mn2 -0.00049 0.00849 -0.00149
Mn3 0.00030 0.03242 -0.00157
Mn4 0.01235 0.03684 -0.00359
Mn5 -0.00035 -0.00282 0.00331
Se1 0.00301 0.00676 -0.01278
Se2 0.00104 0.00371 -0.00997
Se3 -0.01713 -0.11550 0.03018
Br1 -0.00009 -0.00331 0.00043
Br2 -0.00047 0.01629 0.00371
Br3 0.00002 0.00201 -0.00032
Br4 0.00009 -0.00266 -0.00232
Br5 0.00002 0.00077 -0.00043
Br6 0.00006 0.00448 0.00052
Br7 0.00107 -0.00283 0.00691
Br8 -0.00010 0.00167 -0.00146
Br9 0.00091 0.00763 0.00338

Se3 moved by -0.00461 -0.01427 0.00002; energy -93.283465
K1 -0.00001 0.00259 -0.00164
K2 -0.00001 0.00215 0.00096
K3 -0.00001 -0.00175 -0.00034
K4 0.00000 -0.00020 0.00084
K5 -0.00001 0.00439 -0.00060
Mn1 0.00033 -0.01404 0.01404
Mn2 0.00046 -0.00736 0.00094
Mn3 -0.00044 -0.02991 -0.00037
Mn4 -0.01380 -0.03927 0.00378
Mn5 0.00035 0.00392 -0.00354
Se1 -0.00295 -0.00715 0.01306
Se2 -0.00108 -0.00304 0.01069
Se3 0.01862 0.11534 -0.02892
Br1 0.00009 0.00332 0.00081
Br2 0.00051 -0.01631 -0.00401
Br3 -0.00002 -0.00257 -0.00023
Br4 -0.00009 0.00213 0.00229
Br5 -0.00002 -0.00035 0.00061
Br6 -0.00006 -0.00510 0.00006
Br7 -0.00109 0.00237 -0.00725
Br8 0.00010 -0.00225 0.00242
Br9 -0.00087 -0.00690 -0.00357

Se3 moved by 0.00000 0.00166 0.01491; energy -93.283512
K1 0.00000 0.00176 -0.00315
K2 0.00000 -0.00089 -0.00041
K3 0.00000 -0.00021 -0.00452
K4 0.00000 -0.00119 -0.00159
K5 0.00000 0.00111 0.00219
Mn1 0.00000 -0.01633 0.03862
Mn2 0.00000 0.00057 0.03078
Mn3 0.00000 -0.00054 0.00733
Mn4 0.00000 0.00509 0.01376
Mn5 0.00000 0.00332 -0.00371
Se1 0.00000 -0.01194 0.00677
Se2 0.00000 -0.01066 0.00498
Se3 0.00000 0.01820 -0.11321
Br1 0.00000 0.00378 0.00851
Br2 0.00000 0.00308 -0.00316
Br3 0.00000 -0.00124 0.00053
Br4 0.00000 -0.00026 0.00410
Br5 0.00000 0.00063 0.00280
Br6 0.00000 -0.00235 -0.00164
Br7 0.00000 0.00638 0.01050
Br8 0.00000 -0.00164 0.00237
Br9 0.00000 0.00332 -0.00181

Se3 moved by 0.00000 -0.00166 -0.01491; energy -93.283492
K1 0.00000 -0.00064 0.00275
K2 0.00000 0.00052 -0.00026
K3 0.00000 -0.00007 0.00461
K4 0.00000 0.00098 0.00235
K5 0.00000 -0.00127 -0.00216
Mn1 0.00000 0.01407 -0.03710
Mn2 0.00000 0.00092 -0.03428
Mn3 0.00000 0.00033 -0.00896
Mn4 0.00000 -0.00581 -0.01351
Mn5 0.00000 -0.00222 0.00346
Se1 0.00000 0.01157 -0.00633
Se2 0.00000 0.01127 -0.00431
Se3 0.00000 -0.01642 0.11445
Br1 0.00000 -0.00373 -0.00716
Br2 0.00000 -0.00275 0.00296
Br3 0.00000 0.00066 -0.00108
Br4 0.00000 -0.00024 -0.00411
Br5 0.00000 -0.00023 -0.00264
Br6 0.00000 0.00173 0.00223
Br7 0.00000 -0.00701 -0.01106
Br8 0.00000 0.00106 -0.00140
Br9 0.00000 -0.00270 0.00156

Br1 moved by 0.00461 0.01427 -0.00002; energy -93.283863
K1 0.00000 -0.00170 0.00050
K2 0.00000 -0.00108 -0.00032
K3 0.00289 0.00630 -0.00669
K4 0.00175 0.00593 0.00232
K5 0.00001 -0.00257 0.00036
Mn1 0.00011 0.04152 0.02690
Mn2 -0.00002 0.00307 -0.00421
Mn3 -0.00002 0.00298 0.00130
Mn4 0.00005 0.00098 -0.00438
Mn5 -0.00002 -0.00080 -0.00156
Se1 -0.00004 -0.00105 0.00165
Se2 0.00069 0.00644 0.00645
Se3 -0.00009 -0.00283 0.00459
Br1 -0.00570 -0.06416 -0.03126
Br2 0.00003 0.00084 0.00122
Br3 0.00003 0.00287 -0.00136
Br4 -0.00021 0.00103 0.00844
Br5 0.00003 0.00115 -0.00099
Br6 0.00001 0.00067 -0.00020
Br7 -0.00002 -0.00120 0.00060
Br8 -0.00001 0.00042 0.00091
Br9 0.00049 0.00119 -0.00426

Br1 moved by -0.00461 -0.01427 0.00002; energy -93.283857
K1 0.00000 0.00280 -0.00092
K2 0.00000 0.00070 -0.00034
K3 -0.00303 -0.00658 0.00695
K4 -0.00158 -0.00570 -0.00143
K5 -0.00001 0.00240 -0.00032
Mn1 0.00008 -0.04435 -0.02996
Mn2 0.00002 -0.00198 0.00341
Mn3 0.00002 -0.00292 -0.00291
Mn4 -0.00006 -0.00199 0.00455
Mn5 0.00001 0.00190 0.00131
Se1 0.00004 0.00059 -0.00121
Se2 -0.00072 -0.00581 -0.00581
Se3 0.00009 0.00379 -0.00332
Br1 0.00549 0.06554 0.03409
Br2 -0.00004 -0.00050 -0.00145
Br3 -0.00003 -0.00342 0.00079
Br4 0.00020 -0.00157 -0.00840
Br5 -0.00003 -0.00073 0.00117
Br6 -0.00001 -0.00129 0.00077
Br7 0.00002 0.00070 -0.00098
Br8 0.00000 -0.00100 0.00007
Br9 -0.00046 -0.00057 0.00395

Br1 moved by 0.00000 0.00166 0.01491; energy -93.283858
K1 0.00000 0.00019 0.00143
K2 0.00000 -0.00032 -0.00151
K3 0.00000 -0.00472 0.01137
K4 0.00000 0.00134 0.00253
K5 0.00000 -0.00098 0.00004
Mn1 0.00000 0.03518 0.02717
Mn2 0.00000 0.00238 -0.00618
Mn3 0.00000 0.00156 -0.00308
Mn4 0.00000 -0.00118 -0.00310
Mn5 0.00000 -0.00159 -0.00316
Se1 0.00000 -0.00062 0.00313
Se2 0.00000 0.00492 0.00199
Se3 0.00000 -0.00010 0.00888
Br1 0.00000 -0.04071 -0.06002
Br2 0.00000 0.00073 0.00097
Br3 0.00000 0.00114 -0.00151
Br4 0.00000 0.00617 0.01376
Br5 0.00000 -0.00148 0.00049
Br6 0.00000 -0.00003 0.00120
Br7 0.00000 -0.00019 0.00233
Br8 0.00000 0.00007 0.00102
Br9 0.00000 -0.00175 0.00229

Br1 moved by 0.00000 -0.00166 -0.01491; energy -93.283836
K1 0.00000 0.00093 -0.00184
K2 0.00000 -0.00006 0.00085
K3 0.00000 0.00414 -0.01090
K4 0.00000 -0.00150 -0.00178
K5 0.00000 0.00083 -0.00001
Mn1 0.00000 -0.03822 -0.02938
Mn2 0.00000 -0.00130 0.00540
Mn3 0.00000 -0.00155 0.00142
Mn4 0.00000 0.00020 0.00325
Mn5 0.00000 0.00267 0.00290
Se1 0.00000 0.00017 -0.00267
Se2 0.00000 -0.00427 -0.00127
Se3 0.00000 0.00104 -0.00776
Br1 0.00000 0.04278 0.06173
Br2 0.00000 -0.00040 -0.00119
Br3 0.00000 -0.00173 0.00096
Br4 0.00000 -0.00648 -0.01342
Br5 0.00000 0.00189 -0.00032
Br6 0.00000 -0.00059 -0.00062
Br7 0.00000 -0.00030 -0.00271
Br8 0.00000 -0.00065 -0.00005
Br9 0.00000 0.00241 -0.00256

Br2 moved by 0.00461 0.01427 -0.00002; energy -93.283952
K1 0.00001 0.00147 -0.00056
K2 0.00112 0.00207 -0.00028
K3 0.00002 0.00015 0.00009
K4 0.00000 -0.00106 0.00048
K5 0.00148 0.00410 -0.00195
Mn1 -0.00021 -0.00065 -0.00173
Mn2 -0.00009 -0.00203 0.00116
Mn3 -0.00012 -0.00663 0.00150
Mn4 0.00175 0.01555 0.00488
Mn5 -0.00002 -0.00293 -0.00191
Se1 -0.00009 0.00275 -0.00054
Se2 0.00137 -0.00001 0.00579
Se3 -0.00050 0.01695 0.00162
Br1 0.00004 0.00068 0.00109
Br2 -0.00608 -0.05219 -0.00644
Br3 0.00003 0.00003 -0.00155
Br4 0.00003 0.00080 -0.00029
Br5 0.00002 -0.00083 0.00126
Br6 -0.00030 0.01393 0.00429
Br7 0.00158 0.00507 -0.00773
Br8 -0.00001 0.00048 0.00075
Br9 -0.00004 0.00232 0.00010

Br2 moved by -0.00461 -0.01427 0.00002; energy -93.283950
K1 -0.00001 -0.00037 0.00015
K2 -0.00119 -0.00249 -0.00046
K3 -0.00002 -0.00043 0.00000
K4 0.00000 0.00086 0.00027
K5 -0.00163 -0.00446 0.00220
Mn1 0.00020 -0.00037 0.00057
Mn2 0.00008 0.00316 -0.00194
Mn3 0.00011 0.00666 -0.00312
Mn4 -0.00122 -0.01574 -0.00432
Mn5 0.00002 0.00404 0.00169
Se1 0.00009 -0.00323 0.00096
Se2 -0.00135 0.00064 -0.00512
Se3 0.00047 -0.01564 -0.00034
Br1 -0.00004 -0.00066 0.00016
Br2 0.00568 0.05190 0.00586
Br3 -0.00003 -0.00060 0.00101
Br4 -0.00003 -0.00131 0.00026
Br5 -0.00002 0.00124 -0.00108
Br6 0.00033 -0.01490 -0.00384
Br7 -0.00151 -0.00553 0.00724
Br8 0.00001 -0.00106 0.00021
Br9 0.00004 -0.00171 -0.00035

Br2 moved by 0.00000 0.00166 0.01491; energy -93.284070
K1 0.00000 0.00087 -0.00201
K2 0.00000 0.00206 0.00488
K3 0.00000 -0.00001 -0.00182
K4 0.00000 -0.00017 -0.00029
K5 0.00000 -0.00380 0.00547
Mn1 0.00000 -0.00374 0.00123
Mn2 0.00000 0.00296 0.00224
Mn3 0.00000 -0.00266 0.00125
Mn4 0.00000 0.00558 0.00930
Mn5 0.00000 -0.00036 -0.00063
Se1 0.00000 0.00037 -0.00077
Se2 0.00000 0.00651 0.00952
Se3 0.00000 0.00637 -0.00279
Br1 0.00000 0.00149 0.00160
Br2 0.00000 -0.01233 -0.03420
Br3 0.00000 -0.00076 0.00047
Br4 0.00000 -0.00082 0.00086
Br5 0.00000 -0.00020 0.00252
Br6 0.00000 0.00573 -0.00015
Br7 0.00000 -0.00771 0.00324
Br8 0.00000 0.00015 0.00089
Br9 0.00000 0.00048 -0.00081

Br2 moved by 0.00000 -0.00166 -0.01491; energy -93.284071
K1 0.00000 0.00025 0.00161
K2 0.00000 -0.00262 -0.00584
K3 0.00000 -0.00028 0.00191
K4 0.00000 -0.00004 0.00105
K5 0.00000 0.00351 -0.00542
Mn1 0.00000 0.00269 -0.00234
Mn2 0.00000 -0.00190 -0.00305
Mn3 0.00000 0.00273 -0.00290
Mn4 0.00000 -0.00643 -0.00922
Mn5 0.00000 0.00147 0.00037
Se1 0.00000 -0.00083 0.00122
Se2 0.00000 -0.00574 -0.00868
Se3 0.00000 -0.00547 0.00400
Br1 0.00000 -0.00146 -0.00036
Br2 0.00000 0.01270 0.03419
Br3 0.00000 0.00018 -0.00103
Br4 0.00000 0.00032 -0.00088
Br5 0.00000 0.00061 -0.00237
Br6 0.00000 -0.00640 0.00075
Br7 0.00000 0.00734 -0.00363
Br8 0.00000 -0.00074 0.00008
Br9 0.00000 0.00012 0.00055

Br3 moved by 0.00461 0.01427 -0.00002; energy -93.284080
K1 0.00349 0.01266 0.00637
K2 0.00000 0.00040 -0.00075
K3 0.00000 -0.00181 0.00034
K4 0.00278 0.01121 -0.00433
K5 0.00246 0.00299 -0.00220
Mn1 -0.00002 -0.00404 -0.00127
Mn2 0.00000 -0.00069 0.00094
Mn3 -0.00007 -0.00154 -0.00343
Mn4 0.00000 -0.00163 0.00180
Mn5 -0.00003 0.00138 0.00030
Se1 -0.00002 0.00011 0.00042
Se2 0.00015 0.00419 -0.00123
Se3 0.00002 0.00277 -0.00056
Br1 0.00003 0.00316 0.00165
Br2 0.00003 0.00047 -0.00060
Br3 -0.00971 -0.03245 -0.00181
Br4 0.00001 0.00037 -0.00158
Br5 0.00007 0.00142 0.00152
Br6 0.00001 -0.00123 0.00061
Br7 0.00000 0.00058 -0.00040
Br8 0.00022 -0.00129 0.00030
Br9 0.00056 0.00297 0.00396

Br3 moved by -0.00461 -0.01427 0.00002; energy -93.284087
K1 -0.00321 -0.01117 -0.00642
K2 0.00000 -0.00077 0.00009
K3 0.00000 0.00153 -0.00026
K4 -0.00306 -0.01192 0.00539
K5 -0.00240 -0.00316 0.00221
Mn1 0.00002 0.00298 0.00013
Mn2 0.00000 0.00176 -0.00172
Mn3 0.00007 0.00156 0.00181
Mn4 -0.00001 0.00065 -0.00163
Mn5 0.00002 -0.00030 -0.00055
Se1 0.00002 -0.00056 0.00002
Se2 -0.00014 -0.00350 0.00191
Se3 -0.00002 -0.00181 0.00177
Br1 -0.00003 -0.00314 -0.00040
Br2 -0.00003 -0.00016 0.00038
Br3 0.00966 0.03206 0.00069
Br4 -0.00001 -0.00088 0.00157
Br5 -0.00007 -0.00101 -0.00134
Br6 -0.00001 0.00061 -0.00003
Br7 0.00000 -0.00107 0.00003
Br8 -0.00022 0.00071 0.00066
Br9 -0.00059 -0.00240 -0.00426

Br3 moved by 0.00000 0.00166 0.01491; energy -93.284112
K1 0.00000 0.00898 0.00821
K2 0.00000 -0.00053 -0.00228
K3 0.00000 -0.00050 0.00038
K4 0.00000 -0.00325 0.00460
K5 0.00000 -0.00193 0.01121
Mn1 0.00000 -0.00008 0.00003
Mn2 0.00000 0.00078 -0.00196
Mn3 0.00000 -0.00135 -0.00433
Mn4 0.00000 0.00054 0.00011
Mn5 0.00000 0.00217 -0.00467
Se1 0.00000 -0.00043 0.00224
Se2 0.00000 -0.00070 -0.00095
Se3 0.00000 0.00070 0.00129
Br1 0.00000 -0.00074 -0.00036
Br2 0.00000 -0.00113 0.00073
Br3 0.00000 -0.00558 -0.02898
Br4 0.00000 -0.00112 0.00132
Br5 0.00000 0.00159 0.00117
Br6 0.00000 0.00049 0.00319
Br7 0.00000 -0.00039 0.00081
Br8 0.00000 -0.00137 0.00487
Br9 0.00000 0.00387 0.00339

Br3 moved by 0.00000 -0.00166 -0.01491; energy -93.284119
K1 0.00000 -0.00756 -0.00853
K2 0.00000 0.00015 0.00162
K3 0.00000 0.00021 -0.00029
K4 0.00000 0.00302 -0.00389
K5 0.00000 0.00195 -0.01174
Mn1 0.00000 -0.00098 -0.00120
Mn2 0.00000 0.00029 0.00119
Mn3 0.00000 0.00139 0.00270
Mn4 0.00000 -0.00154 0.00004
Mn5 0.00000 -0.00105 0.00442
Se1 0.00000 -0.00003 -0.00180
Se2 0.00000 0.00135 0.00165
Se3 0.00000 0.00026 -0.00006
Br1 0.00000 0.00078 0.00162
Br2 0.00000 0.00147 -0.00095
Br3 0.00000 0.00461 0.02893
Br4 0.00000 0.00061 -0.00135
Br5 0.00000 -0.00118 -0.00101
Br6 0.00000 -0.00112 -0.00262
Br7 0.00000 -0.00009 -0.00119
Br8 0.00000 0.00078 -0.00385
Br9 0.00000 -0.00332 -0.00367

Br4 moved by 0.00461 0.01427 -0.00002; energy -93.284079
K1 0.00000 -0.00134 0.00052
K2 0.00001 -0.00280 -0.00071
K3 0.00084 0.00271 0.00043
K4 0.00101 0.00314 -0.00106
K5 0.00000 -0.00093 0.00025
Mn1 -0.00002 -0.00186 -0.00159
Mn2 0.00009 0.00842 0.00119
Mn3 -0.00039 0.00098 -0.00264
Mn4 -0.00001 -0.00019 0.00240
Mn5 0.00008 0.01270 0.00066
Se1 0.00291 -0.00457 0.00732
Se2 0.00000 0.00095 0.00052
Se3 0.00009 -0.00189 0.00086
Br1 -0.00020 0.00133 0.00651
Br2 0.00003 0.00122 -0.00078
Br3 0.00001 0.00033 -0.00118
Br4 -0.00609 -0.03399 -0.00971
Br5 0.00002 0.00307 -0.00015
Br6 0.00008 0.00014 0.00182
Br7 0.00071 0.00360 -0.00664
Br8 0.00086 0.00895 0.00146
Br9 -0.00007 0.00003 0.00055

Br4 moved by -0.00461 -0.01427 0.00002; energy -93.284089
K1 0.00000 0.00246 -0.00091
K2 -0.00001 0.00243 0.00003
K3 -0.00094 -0.00329 -0.00046
K4 -0.00096 -0.00333 0.00175
K5 0.00000 0.00078 -0.00021
Mn1 0.00002 0.00079 0.00044
Mn2 -0.00008 -0.00736 -0.00186
Mn3 0.00038 -0.00095 0.00104
Mn4 0.00000 -0.00082 -0.00225
Mn5 -0.00014 -0.01074 -0.00026
Se1 -0.00287 0.00404 -0.00695
Se2 0.00000 -0.00028 0.00016
Se3 -0.00009 0.00288 0.00035
Br1 0.00020 -0.00126 -0.00528
Br2 -0.00003 -0.00089 0.00056
Br3 -0.00001 -0.00092 0.00062
Br4 0.00612 0.03281 0.00908
Br5 -0.00002 -0.00267 0.00033
Br6 -0.00008 -0.00080 -0.00124
Br7 -0.00075 -0.00414 0.00636
Br8 -0.00080 -0.00932 -0.00047
Br9 0.00007 0.00057 -0.00082

Br4 moved by 0.00000 0.00166 0.01491; energy -93.283840
K1 0.00000 0.00076 0.00013
K2 0.00000 -0.00024 0.00078
K3 0.00000 -0.00184 0.00254
K4 0.00000 0.00062 0.00134
K5 0.00000 -0.00033 -0.00153
Mn1 0.00000 -0.00390 -0.00542
Mn2 0.00000 -0.00358 0.01968
Mn3 0.00000 -0.00076 -0.00751
Mn4 0.00000 0.00069 -0.00202
Mn5 0.00000 0.01057 0.01457
Se1 0.00000 0.00614 0.01808
Se2 0.00000 0.00080 0.00292
Se3 0.00000 -0.00220 0.00499
Br1 0.00000 0.00887 0.01374
Br2 0.00000 0.00000 0.00071
Br3 0.00000 -0.00186 0.00114
Br4 0.00000 -0.01404 -0.06526
Br5 0.00000 0.00132 -0.00117
Br6 0.00000 0.00209 0.00029
Br7 0.00000 -0.00537 0.00138
Br8 0.00000 0.00103 -0.00282
Br9 0.00000 0.00126 0.00347

Br4 moved by 0.00000 -0.00166 -0.01491; energy -93.283849
K1 0.00000 0.00036 -0.00056
K2 0.00000 -0.00013 -0.00143
K3 0.00000 0.00149 -0.00250
K4 0.00000 -0.00070 -0.00085
K5 0.00000 0.00017 0.00157
Mn1 0.00000 0.00286 0.00428
Mn2 0.00000 0.00407 -0.01881
Mn3 0.00000 0.00079 0.00587
Mn4 0.00000 -0.00168 0.00221
Mn5 0.00000 -0.00875 -0.01439
Se1 0.00000 -0.00645 -0.01731
Se2 0.00000 -0.00014 -0.00224
Se3 0.00000 0.00316 -0.00382
Br1 0.00000 -0.00906 -0.01285
Br2 0.00000 0.00033 -0.00094
Br3 0.00000 0.00129 -0.00169
Br4 0.00000 0.01351 0.06360
Br5 0.00000 -0.00091 0.00135
Br6 0.00000 -0.00271 0.00026
Br7 0.00000 0.00485 -0.00180
Br8 0.00000 -0.00168 0.00377
Br9 0.00000 -0.00065 -0.00372

Br5 moved by 0.00461 0.01427 -0.00002; energy -93.284096
K1 0.00310 0.00893 0.00608
K2 0.00233 0.00348 -0.00311
K3 0.00302 0.01324 -0.00329
K4 0.00000 -0.00218 0.00031
K5 0.00000 0.00035 -0.00036
Mn1 0.00002 0.00081 0.00092
Mn2 -0.00006 -0.00240 -0.00135
Mn3 0.00000 -0.00129 -0.00040
Mn4 0.00001 0.00021 -0.00102
Mn5 -0.00003 -0.00346 0.00196
Se1 -0.00002 0.00147 -0.00011
Se2 0.00004 -0.00098 0.00005
Se3 0.00002 0.00104 0.00095
Br1 0.00003 0.00095 -0.00110
Br2 0.00002 -0.00087 -0.00039
Br3 0.00007 0.00093 0.00091
Br4 0.00002 0.00262 0.00074
Br5 -0.00937 -0.03083 -0.00170
Br6 0.00002 0.00067 -0.00077
Br7 0.00050 0.00252 0.00324
Br8 0.00027 0.00395 -0.00129
Br9 0.00000 0.00086 -0.00028

Br5 moved by -0.00461 -0.01427 0.00002; energy -93.284092
K1 -0.00332 -0.00796 -0.00679
K2 -0.00242 -0.00385 0.00253
K3 -0.00273 -0.01290 0.00316
K4 0.00000 0.00197 0.00045
K5 0.00000 -0.00051 0.00039
Mn1 -0.00002 -0.00186 -0.00208
Mn2 0.00006 0.00348 0.00057
Mn3 -0.00001 0.00132 -0.00123
Mn4 -0.00002 -0.00119 0.00118
Mn5 0.00003 0.00457 -0.00223
Se1 0.00002 -0.00193 0.00055
Se2 -0.00004 0.00164 0.00065
Se3 -0.00002 -0.00008 0.00026
Br1 -0.00003 -0.00092 0.00234
Br2 -0.00002 0.00120 0.00016
Br3 -0.00007 -0.00150 -0.00146
Br4 -0.00002 -0.00313 -0.00075
Br5 0.00938 0.03076 0.00225
Br6 -0.00002 -0.00128 0.00134
Br7 -0.00048 -0.00298 -0.00357
Br8 -0.00028 -0.00460 0.00228
Br9 0.00000 -0.00025 0.00002

Br5 moved by 0.00000 0.00166 0.01491; energy -93.284114
K1 0.00000 0.00812 0.01073
K2 0.00000 -0.00329 0.01023
K3 0.00000 -0.00180 0.00318
K4 0.00000 -0.00035 0.00102
K5 0.00000 -0.00015 -0.00176
Mn1 0.00000 0.00112 -0.00298
Mn2 0.00000 -0.00207 -0.00122
Mn3 0.00000 0.00087 -0.00217
Mn4 0.00000 -0.00101 -0.00393
Mn5 0.00000 0.00124 0.00076
Se1 0.00000 0.00004 0.00043
Se2 0.00000 -0.00071 0.00458
Se3 0.00000 0.00001 0.00342
Br1 0.00000 -0.00100 0.00097
Br2 0.00000 0.00127 0.00217
Br3 0.00000 0.00134 0.00079
Br4 0.00000 -0.00018 -0.00116
Br5 0.00000 -0.00518 -0.02934
Br6 0.00000 -0.00184 0.00119
Br7 0.00000 0.00390 0.00290
Br8 0.00000 -0.00077 -0.00066
Br9 0.00000 0.00044 0.00087

Br5 moved by 0.00000 -0.00166 -0.01491; energy -93.284112
K1 0.00000 -0.00739 -0.01144
K2 0.00000 0.00269 -0.01043
K3 0.00000 0.00147 -0.00306
K4 0.00000 0.00015 -0.00027
K5 0.00000 0.00000 0.00180
Mn1 0.00000 -0.00221 0.00183
Mn2 0.00000 0.00314 0.00045
Mn3 0.00000 -0.00083 0.00055
Mn4 0.00000 0.00000 0.00410
Mn5 0.00000 -0.00014 -0.00099
Se1 0.00000 -0.00049 -0.00001
Se2 0.00000 0.00138 -0.00390
Se3 0.00000 0.00096 -0.00221
Br1 0.00000 0.00104 0.00030
Br2 0.00000 -0.00094 -0.00239
Br3 0.00000 -0.00193 -0.00134
Br4 0.00000 -0.00034 0.00113
Br5 0.00000 0.00619 0.02926
Br6 0.00000 0.00120 -0.00062
Br7 0.00000 -0.00432 -0.00324
Br8 0.00000 0.00021 0.00163
Br9 0.00000 0.00017 -0.00112

Br6 moved by 0.00461 0.01427 -0.00002; energy -93.283910
K1 0.00001 0.00103 -0.00004
K2 0.00145 0.00282 -0.00125
K3 0.00000 -0.00151 -0.00001
K4 0.00001 0.00058 0.00027
K5 0.00043 0.00089 -0.00261
Mn1 0.00001 -0.00225 0.00029
Mn2 -0.00039 -0.00597 -0.00067
Mn3 0.00015 0.00827 -0.00275
Mn4 0.00003 -0.00619 -0.00073
Mn5 0.00014 0.01696 0.01088
Se1 0.00308 0.01830 0.00523
Se2 0.00000 0.00207 0.00077
Se3 0.00006 0.00529 -0.00188
Br1 0.00001 0.00100 0.00079
Br2 -0.00033 0.01476 0.00415
Br3 0.00001 -0.00121 0.00059
Br4 0.00008 0.00023 0.00223
Br5 0.00002 0.00118 -0.00148
Br6 -0.00629 -0.05717 -0.01041
Br7 -0.00007 0.00321 -0.00039
Br8 0.00075 -0.00294 0.00209
Br9 0.00082 0.00066 -0.00505

Br6 moved by -0.00461 -0.01427 0.00002; energy -93.283914
K1 0.00000 0.00011 -0.00037
K2 -0.00133 -0.00293 0.00040
K3 0.00000 0.00122 0.00010
K4 -0.00001 -0.00080 0.00049
K5 -0.00041 -0.00100 0.00270
Mn1 -0.00001 0.00117 -0.00145
Mn2 0.00040 0.00706 -0.00010
Mn3 -0.00010 -0.00913 0.00160
Mn4 -0.00004 0.00517 0.00088
Mn5 -0.00006 -0.01638 -0.01188
Se1 -0.00324 -0.01911 -0.00492
Se2 0.00000 -0.00141 -0.00008
Se3 -0.00007 -0.00428 0.00310
Br1 -0.00001 -0.00096 0.00047
Br2 0.00030 -0.01407 -0.00426
Br3 -0.00001 0.00063 -0.00114
Br4 -0.00008 -0.00071 -0.00226
Br5 -0.00002 -0.00077 0.00165
Br6 0.00621 0.05756 0.01134
Br7 0.00007 -0.00370 0.00001
Br8 -0.00075 0.00238 -0.00106
Br9 -0.00085 -0.00002 0.00483

Br6 moved by 0.00000 0.00166 0.01491; energy -93.284062
K1 0.00000 0.00098 -0.00241
K2 0.00000 -0.00223 0.00454
K3 0.00000 0.00004 -0.00073
K4 0.00000 -0.00074 -0.00241
K5 0.00000 -0.00128 -0.00009
Mn1 0.00000 -0.00040 -0.00043
Mn2 0.00000 -0.00159 0.00045
Mn3 0.00000 0.00605 0.00674
Mn4 0.00000 -0.00208 0.00001
Mn5 0.00000 0.00588 0.01711
Se1 0.00000 0.00778 -0.00482
Se2 0.00000 0.00088 0.00089
Se3 0.00000 0.00128 -0.00166
Br1 0.00000 -0.00038 0.00162
Br2 0.00000 0.00608 -0.00057
Br3 0.00000 -0.00006 0.00269
Br4 0.00000 0.00140 0.00010
Br5 0.00000 -0.00078 0.00093
Br6 0.00000 -0.01785 -0.03489
Br7 0.00000 0.00055 -0.00119
Br8 0.00000 0.00164 0.00908
Br9 0.00000 -0.00515 0.00505

Br6 moved by 0.00000 -0.00166 -0.01491; energy -93.284048
K1 0.00000 0.00012 0.00200
K2 0.00000 0.00196 -0.00524
K3 0.00000 -0.00033 0.00081
K4 0.00000 0.00055 0.00316
K5 0.00000 0.00120 0.00031
Mn1 0.00000 -0.00066 -0.00072
Mn2 0.00000 0.00263 -0.00123
Mn3 0.00000 -0.00613 -0.00827
Mn4 0.00000 0.00108 0.00017
Mn5 0.00000 -0.00589 -0.01854
Se1 0.00000 -0.00813 0.00533
Se2 0.00000 -0.00020 -0.00022
Se3 0.00000 -0.00031 0.00285
Br1 0.00000 0.00040 -0.00036
Br2 0.00000 -0.00576 0.00030
Br3 0.00000 -0.00052 -0.00324
Br4 0.00000 -0.00190 -0.00009
Br5 0.00000 0.00119 -0.00075
Br6 0.00000 0.01832 0.03647
Br7 0.00000 -0.00102 0.00082
Br8 0.00000 -0.00226 -0.00831
Br9 0.00000 0.00566 -0.00523

Br7 moved by 0.00461 0.01427 -0.00002; energy -93.283860
K1 0.00001 -0.00055 -0.00079
K2 0.00006 0.00303 0.00000
K3 -0.00011 0.00166 -0.00182
K4 0.00000 -0.00044 0.00105
K5 0.00000 -0.00154 0.00058
Mn1 0.00014 0.00132 -0.00177
Mn2 0.00677 0.03134 0.00439
Mn3 0.00009 -0.00026 -0.00358
Mn4 0.00017 0.00451 0.00544
Mn5 0.00008 -0.00229 0.00177
Se1 -0.00082 0.01313 0.00393
Se2 0.00002 -0.00109 0.00019
Se3 0.00109 -0.00213 0.00728
Br1 -0.00002 -0.00093 0.00078
Br2 0.00151 0.00544 -0.00784
Br3 0.00000 0.00054 -0.00051
Br4 0.00075 0.00364 -0.00537
Br5 0.00048 0.00293 0.00367
Br6 -0.00007 0.00314 0.00065
Br7 -0.01020 -0.06337 -0.00853
Br8 0.00002 0.00123 -0.00025
Br9 0.00003 0.00071 0.00073

Br7 moved by -0.00461 -0.01427 0.00002; energy -93.283873
K1 -0.00001 0.00167 0.00039
K2 -0.00004 -0.00380 -0.00068
K3 0.00012 -0.00198 0.00197
K4 0.00000 0.00024 -0.00030
K5 0.00000 0.00139 -0.00055
Mn1 -0.00014 -0.00240 0.00064
Mn2 -0.00580 -0.02912 -0.00481
Mn3 -0.00009 0.00033 0.00194
Mn4 -0.00018 -0.00559 -0.00529
Mn5 -0.00008 0.00342 -0.00201
Se1 0.00077 -0.01328 -0.00341
Se2 -0.00002 0.00178 0.00048
Se3 -0.00106 0.00307 -0.00610
Br1 0.00002 0.00097 0.00046
Br2 -0.00158 -0.00517 0.00777
Br3 0.00000 -0.00112 -0.00004
Br4 -0.00071 -0.00411 0.00528
Br5 -0.00050 -0.00256 -0.00358
Br6 0.00007 -0.00378 -0.00008
Br7 0.00927 0.06198 0.00768
Br8 -0.00002 -0.00183 0.00122
Br9 -0.00003 -0.00011 -0.00099

Br7 moved by 0.00000 0.00166 0.01491; energy -93.284003
K1 0.00000 -0.00002 -0.00180
K2 0.00000 -0.00083 0.00182
K3 0.00000 0.00010 0.00959
K4 0.00000 0.00029 -0.00103
K5 0.00000 0.00052 -0.00054
Mn1 0.00000 -0.00040 -0.00441
Mn2 0.00000 0.01350 0.00941
Mn3 0.00000 -0.00284 0.00071
Mn4 0.00000 0.00230 0.00210
Mn5 0.00000 0.00139 0.00361
Se1 0.00000 0.00357 -0.00221
Se2 0.00000 -0.00064 0.00296
Se3 0.00000 0.00768 0.01143
Br1 0.00000 0.00074 0.00307
Br2 0.00000 -0.00710 0.00330
Br3 0.00000 -0.00042 0.00072
Br4 0.00000 -0.00658 0.00173
Br5 0.00000 0.00405 0.00315
Br6 0.00000 -0.00013 -0.00066
Br7 0.00000 -0.01605 -0.04263
Br8 0.00000 -0.00017 -0.00042
Br9 0.00000 0.00104 0.00011

Br7 moved by 0.00000 -0.00166 -0.01491; energy -93.284008
K1 0.00000 0.00115 0.00139
K2 0.00000 0.00048 -0.00248
K3 0.00000 -0.00039 -0.01033
K4 0.00000 -0.00049 0.00178
K5 0.00000 -0.00068 0.00058
Mn1 0.00000 -0.00065 0.00325
Mn2 0.00000 -0.01241 -0.01035
Mn3 0.00000 0.00286 -0.00229
Mn4 0.00000 -0.00332 -0.00133
Mn5 0.00000 -0.00026 -0.00388
Se1 0.00000 -0.00407 0.00260
Se2 0.00000 0.00130 -0.00228
Se3 0.00000 -0.00653 -0.01005
Br1 0.00000 -0.00070 -0.00182
Br2 0.00000 0.00730 -0.00350
Br3 0.00000 -0.00017 -0.00127
Br4 0.00000 0.00610 -0.00172
Br5 0.00000 -0.00371 -0.00303
Br6 0.00000 -0.00051 0.00122
Br7 0.00000 0.01556 0.04249
Br8 0.00000 -0.00043 0.00141
Br9 0.00000 -0.00042 -0.00037

Br8 moved by 0.00461 0.01427 -0.00002; energy -93.284013
K1 -0.00015 0.00603 -0.00547
K2 0.00008 0.00227 0.00016
K3 0.00000 -0.00257 -0.00007
K4 0.00011 0.00206 0.00038
K5 -0.00001 -0.00007 0.00012
Mn1 0.00000 -0.00151 0.00008
Mn2 0.00012 -0.00210 0.00077
Mn3 0.00005 0.00211 0.00106
Mn4 0.00001 -0.00209 0.00041
Mn5 0.00624 0.01766 -0.01304
Se1 -0.00105 0.00512 -0.00843
Se2 0.00000 0.00155 -0.00083
Se3 -0.00010 0.00245 -0.00091
Br1 0.00000 0.00073 0.00089
Br2 -0.00001 0.00093 0.00023
Br3 0.00022 -0.00129 -0.00120
Br4 0.00080 0.00879 0.00027
Br5 0.00028 0.00452 -0.00087
Br6 0.00076 -0.00299 0.00241
Br7 0.00002 0.00130 -0.00023
Br8 -0.00742 -0.04246 0.02498
Br9 0.00005 -0.00044 -0.00071

Br8 moved by -0.00461 -0.01427 0.00002; energy -93.284020
K1 0.00012 -0.00477 0.00481
K2 -0.00009 -0.00244 -0.00067
K3 0.00000 0.00227 0.00016
K4 -0.00011 -0.00232 0.00029
K5 0.00001 -0.00008 -0.00008
Mn1 0.00000 0.00044 -0.00123
Mn2 -0.00012 0.00314 -0.00155
Mn3 -0.00006 -0.00209 -0.00266
Mn4 -0.00003 0.00109 -0.00025
Mn5 -0.00693 -0.01669 0.01336
Se1 0.00109 -0.00560 0.00896
Se2 0.00000 -0.00088 0.00150
Se3 0.00010 -0.00147 0.00212
Br1 0.00000 -0.00069 0.00036
Br2 0.00001 -0.00061 -0.00045
Br3 -0.00022 0.00070 0.00065
Br4 -0.00086 -0.00948 -0.00030
Br5 -0.00027 -0.00403 0.00102
Br6 -0.00075 0.00233 -0.00188
Br7 -0.00002 -0.00177 -0.00014
Br8 0.00814 0.04188 -0.02445
Br9 -0.00005 0.00105 0.00045

Br8 moved by 0.00000 0.00166 0.01491; energy -93.283999
K1 0.00000 -0.00415 0.00610
K2 0.00000 0.00244 0.00400
K3 0.00000 0.00001 0.00013
K4 0.00000 -0.00172 -0.00002
K5 0.00000 -0.00043 -0.00248
Mn1 0.00000 -0.00037 -0.00198
Mn2 0.00000 0.00286 0.00210
Mn3 0.00000 0.00096 -0.00371
Mn4 0.00000 0.00009 -0.00067
Mn5 0.00000 -0.01132 0.02223
Se1 0.00000 -0.00902 0.00682
Se2 0.00000 -0.00066 0.00212
Se3 0.00000 -0.00130 0.00253
Br1 0.00000 0.00054 0.00114
Br2 0.00000 0.00054 0.00030
Br3 0.00000 -0.00059 0.00396
Br4 0.00000 0.00185 -0.00337
Br5 0.00000 -0.00116 -0.00095
Br6 0.00000 0.00105 0.00913
Br7 0.00000 -0.00083 -0.00102
Br8 0.00000 0.02066 -0.04797
Br9 0.00000 0.00058 0.00164

Br8 moved by 0.00000 -0.00166 -0.01491; energy -93.283986
K1 0.00000 0.00554 -0.00675
K2 0.00000 -0.00264 -0.00457
K3 0.00000 -0.00030 -0.00005
K4 0.00000 0.00146 0.00067
K5 0.00000 0.00027 0.00253
Mn1 0.00000 -0.00070 0.00083
Mn2 0.00000 -0.00181 -0.00287
Mn3 0.00000 -0.00092 0.00211
Mn4 0.00000 -0.00109 0.00085
Mn5 0.00000 0.01188 -0.02230
Se1 0.00000 0.00845 -0.00633
Se2 0.00000 0.00134 -0.00145
Se3 0.00000 0.00228 -0.00133
Br1 0.00000 -0.00051 0.00011
Br2 0.00000 -0.00021 -0.00053
Br3 0.00000 0.00001 -0.00459
Br4 0.00000 -0.00229 0.00338
Br5 0.00000 0.00157 0.00114
Br6 0.00000 -0.00164 -0.00840
Br7 0.00000 0.00035 0.00065
Br8 0.00000 -0.02104 0.04882
Br9 0.00000 0.00002 -0.00191

Br9 moved by 0.00461 0.01427 -0.00002; energy -93.284102
K1 0.00001 -0.00045 -0.00064
K2 0.00000 -0.00105 -0.00007
K3 0.00001 -0.00039 0.00003
K4 0.00007 0.00110 -0.00020
K5 -0.00001 0.00786 -0.00030
Mn1 -0.00001 -0.00156 0.00095
Mn2 0.00010 0.00050 -0.00184
Mn3 0.00954 0.00975 0.01068
Mn4 -0.00013 -0.00337 0.00057
Mn5 0.00004 0.00365 -0.00019
Se1 -0.00092 -0.00087 0.00486
Se2 0.00001 0.00168 -0.00053
Se3 0.00087 0.00770 0.00265
Br1 0.00046 0.00089 -0.00145
Br2 -0.00004 0.00218 -0.00016
Br3 0.00059 0.00242 0.00289
Br4 -0.00007 -0.00052 0.00093
Br5 0.00000 0.00076 0.00016
Br6 0.00084 0.00002 -0.00496
Br7 0.00003 0.00017 0.00046
Br8 0.00005 -0.00104 0.00084
Br9 -0.01147 -0.02942 -0.01467

Br9 moved by -0.00461 -0.01427 0.00002; energy -93.284096
K1 -0.00001 0.00157 0.00023
K2 0.00000 0.00067 -0.00059
K3 -0.00001 0.00010 0.00005
K4 -0.00007 -0.00130 0.00090
K5 -0.00002 -0.00743 0.00029
Mn1 0.00000 0.00047 -0.00211
Mn2 -0.00010 0.00055 0.00107
Mn3 -0.01006 -0.00956 -0.01254
Mn4 0.00012 0.00237 -0.00041
Mn5 -0.00005 -0.00252 -0.00007
Se1 0.00093 0.00045 -0.00440
Se2 -0.00001 -0.00100 0.00122
Se3 -0.00091 -0.00683 -0.00150
Br1 -0.00049 -0.00087 0.00274
Br2 0.00004 -0.00185 -0.00007
Br3 -0.00056 -0.00294 -0.00338
Br4 0.00007 0.00002 -0.00094
Br5 0.00000 -0.00035 0.00002
Br6 -0.00082 -0.00066 0.00548
Br7 -0.00003 -0.00065 -0.00084
Br8 -0.00005 0.00045 0.00014
Br9 0.01202 0.02934 0.01471

Br9 moved by 0.00000 0.00166 0.01491; energy -93.283812
K1 0.00000 -0.00049 -0.00147
K2 0.00000 0.00048 -0.00096
K3 0.00000 -0.00002 -0.00140
K4 0.00000 0.00107 0.00376
K5 0.00000 -0.00214 0.00269
Mn1 0.00000 0.00111 0.00251
Mn2 0.00000 -0.00250 -0.00073
Mn3 0.00000 0.01413 0.03737
Mn4 0.00000 -0.00171 0.00148
Mn5 0.00000 0.00216 -0.00355
Se1 0.00000 0.00470 0.01282
Se2 0.00000 0.00080 -0.00144
Se3 0.00000 0.00498 -0.00124
Br1 0.00000 -0.00421 0.00330
Br2 0.00000 0.00063 -0.00082
Br3 0.00000 0.00437 0.00316
Br4 0.00000 0.00043 0.00362
Br5 0.00000 0.00012 0.00111
Br6 0.00000 -0.00539 0.00538
Br7 0.00000 0.00070 0.00004
Br8 0.00000 -0.00098 0.00238
Br9 0.00000 -0.01822 -0.06801

Br9 moved by 0.00000 -0.00166 -0.01491; energy -93.283811
K1 0.00000 0.00160 0.00105
K2 0.00000 -0.00085 0.00028
K3 0.00000 -0.00025 0.00147
K4 0.00000 -0.00122 -0.00257
K5 0.00000 0.00195 -0.00261
Mn1 0.00000 -0.00216 -0.00361
Mn2 0.00000 0.00358 -0.00010
Mn3 0.00000 -0.01478 -0.04000
Mn4 0.00000 0.00070 -0.00131
Mn5 0.00000 -0.00108 0.00325
Se1 0.00000 -0.00527 -0.01268
Se2 0.00000 -0.00013 0.00209
Se3 0.00000 -0.00396 0.00246
Br1 0.00000 0.00416 -0.00201
Br2 0.00000 -0.00030 0.00060
Br3 0.00000 -0.00485 -0.00367
Br4 0.00000 -0.00095 -0.00362
Br5 0.00000 0.00029 -0.00093
Br6 0.00000 0.00484 -0.00483
Br7 0.00000 -0.00119 -0.00039
Br8 0.00000 0.00039 -0.00138
Br9 0.00000 0.01950 0.06853
```

The force constants are Φ(iα, jβ) = −ΔF(jβ)/Δu(iα), with the forces at rest taken off. In the first cell the force on K1 changes by -0.03831 eV/Å along its shift, so its spring that way is 0.03831/0.015 = 2.554 eV/Å² from this one sense. The two senses are averaged, and symmetry supplies the other atoms.

An exact Φ is symmetric, and each row sums to zero over the atoms, since moving the whole crystal costs nothing. The raw one is asymmetric by 8.5e-05 eV/Å² in root mean square and 0.0014 at most, and its sums miss zero by up to 0.00086. Both faults were taken out. That repair, weighted by the masses and applied to a mode's eigenvector, measures the mode's noise, which is taken as no less than the root-mean-square asymmetry divided by the mode's mean mass, weighted by the squared displacements. For the lowest mode its size is 1.25e-06 eV/Å²/amu, which is worth 521.47 × √1.25e-06 = 0.6 cm⁻¹. A mode whose frequency is under its own noise can't be told from zero.

Each site's own block of Φ gives the springs that hold it when all other atoms stand still, and the frequencies at which it would rattle alone:

| Site | Atoms | Principal springs (eV/Å²) | Lone frequencies (cm⁻¹) |
| --- | --- | --- | --- |
| K1 | 1 | 1.27 2.63 3.03 | 94 135 145 |
| K2 | 1 | 1.07 1.59 2.10 | 86 105 121 |
| K3 | 1 | 1.41 1.44 2.80 | 99 100 140 |
| K4 | 1 | 1.14 1.20 2.30 | 89 91 126 |
| K5 | 1 | 0.94 1.20 2.29 | 81 91 126 |
| Mn1 | 1 | 5.25 6.07 8.76 | 161 173 208 |
| Mn2 | 1 | 2.06 4.58 5.64 | 101 151 167 |
| Mn3 | 1 | 2.19 3.51 6.01 | 104 132 172 |
| Mn4 | 1 | 3.64 4.56 5.33 | 134 150 162 |
| Mn5 | 1 | 2.22 3.72 6.13 | 105 136 174 |
| Se1 | 1 | 2.76 5.41 6.10 | 98 136 145 |
| Se2 | 1 | 4.23 6.73 8.12 | 121 152 167 |
| Se3 | 1 | 3.88 5.91 10.04 | 116 143 186 |
| Br1 | 1 | 1.21 1.87 6.51 | 64 80 149 |
| Br2 | 1 | 1.28 2.12 3.77 | 66 85 113 |
| Br3 | 1 | 1.91 2.10 2.28 | 81 85 88 |
| Br4 | 1 | 1.32 2.13 4.46 | 67 85 123 |
| Br5 | 1 | 1.88 2.03 2.23 | 80 83 87 |
| Br6 | 1 | 1.36 2.02 4.31 | 68 83 121 |
| Br7 | 1 | 2.11 2.61 4.58 | 85 94 125 |
| Br8 | 1 | 1.45 1.69 4.94 | 70 76 130 |
| Br9 | 1 | 1.68 2.55 4.85 | 76 93 128 |

### The modes

Dividing Φ by the square roots of the two masses gives the dynamical matrix, whose eigenvalues are the squared frequencies. Three are the crystal's rigid translations, which leaves 63 optical modes. The matrix was first split by the point group's representations, so that each mode has a label however close two frequencies lie. By symmetry the optical modes are 42A′ + 21A″, allowed in both Raman and infrared spectra.

For the highest mode the eigenvalue is 0.2322 eV/Å²/amu, and 521.47 × √0.2322 = 251.3 cm⁻¹. These are transverse frequencies, without the field of a long polar wave. The number of atoms that take part is the inverse of the sum of the squares of their shares of the kinetic energy.

| Mode | cm⁻¹ | THz | Symmetry | Allowed in | Atoms taking part | Kinetic energy and motion |
| --- | --- | --- | --- | --- | --- | --- |
| 1 | 29.3 | 0.88 | A″ | Raman and infrared | 2.9 | Br 56%, Mn 39% |
| 2 | 34.1 | 1.02 | A″ | Raman and infrared | 12.0 | Br 53%, K 26% |
| 3 | 34.3 | 1.03 | A′ | Raman and infrared | 11.0 | Br 62%, Se 18%, Mn 17% |
| 4 | 36.1 | 1.08 | A″ | Raman and infrared | 7.2 | Br 45%, Mn 30%, Se 23% |
| 5 | 40.4 | 1.21 | A′ | Raman and infrared | 13.3 | Br 59%, Se 17% |
| 6 | 43.8 | 1.31 | A′ | Raman and infrared | 6.9 | Br 61%, K 25% |
| 7 | 48.9 | 1.47 | A′ | Raman and infrared | 7.3 | Br 49%, K 22%, Mn 16% |
| 8 | 49.6 | 1.49 | A″ | Raman and infrared | 6.3 | Br 62%, K 17% |
| 9 | 53.9 | 1.62 | A″ | Raman and infrared | 8.9 | Br 57%, Mn 24% |
| 10 | 54.4 | 1.63 | A′ | Raman and infrared | 10.8 | Br 64%, K 26% |
| 11 | 57.0 | 1.71 | A″ | Raman and infrared | 6.7 | Br 69%, K 17% |
| 12 | 57.1 | 1.71 | A′ | Raman and infrared | 8.3 | Br 69%, K 16% |
| 13 | 59.5 | 1.78 | A″ | Raman and infrared | 9.5 | Br 65%, K 25% |
| 14 | 61.5 | 1.84 | A′ | Raman and infrared | 12.9 | Br 51%, K 19%, Se 16% |
| 15 | 63.8 | 1.91 | A″ | Raman and infrared | 7.1 | Br 70%, K 21% |
| 16 | 68.8 | 2.06 | A″ | Raman and infrared | 4.8 | Se 49%, Mn 36% |
| 17 | 69.0 | 2.07 | A′ | Raman and infrared | 10.9 | Br 65%, K 16% |
| 18 | 69.9 | 2.09 | A″ | Raman and infrared | 3.8 | Br 90% |
| 19 | 71.0 | 2.13 | A′ | Raman and infrared | 11.9 | Br 64% |
| 20 | 76.9 | 2.30 | A′ | Raman and infrared | 11.6 | Br 59%, Mn 27% |
| 21 | 78.4 | 2.35 | A′ | Raman and infrared | 7.8 | Br 44%, K 35% |
| 22 | 81.4 | 2.44 | A′ | Raman and infrared | 9.7 | Br 79% |
| 23 | 82.8 | 2.48 | A′ | Raman and infrared | 8.5 | Br 80% |
| 24 | 86.6 | 2.60 | A″ | Raman and infrared | 3.6 | K 89% |
| 25 | 88.8 | 2.66 | A′ | Raman and infrared | 10.5 | Br 67%, K 17% |
| 26 | 91.8 | 2.75 | A″ | Raman and infrared | 5.8 | K 63%, Br 21% |
| 27 | 94.8 | 2.84 | A′ | Raman and infrared | 15.5 | Br 50%, K 23%, Mn 16% |
| 28 | 95.9 | 2.88 | A″ | Raman and infrared | 5.4 | Se 35%, Br 33%, K 20% |
| 29 | 97.2 | 2.92 | A′ | Raman and infrared | 11.2 | Br 39%, K 27%, Se 17% |
| 30 | 98.1 | 2.94 | A′ | Raman and infrared | 3.4 | K 49%, Br 48% |
| 31 | 101.5 | 3.04 | A′ | Raman and infrared | 11.2 | Br 69% |
| 32 | 102.2 | 3.07 | A″ | Raman and infrared | 5.6 | K 70%, Br 29% |
| 33 | 103.2 | 3.09 | A′ | Raman and infrared | 7.0 | Br 40%, K 39% |
| 34 | 108.0 | 3.24 | A′ | Raman and infrared | 6.5 | Mn 45%, Br 36% |
| 35 | 110.1 | 3.30 | A″ | Raman and infrared | 4.0 | K 64%, Br 36% |
| 36 | 110.8 | 3.32 | A′ | Raman and infrared | 4.5 | K 46%, Br 43% |
| 37 | 112.7 | 3.38 | A′ | Raman and infrared | 6.7 | Br 54%, K 34% |
| 38 | 120.6 | 3.62 | A″ | Raman and infrared | 7.9 | Br 37%, Mn 32%, K 30%; stretches Mn–Br |
| 39 | 121.5 | 3.64 | A″ | Raman and infrared | 8.4 | Br 37%, Mn 35%, K 28%; stretches Mn–Br |
| 40 | 122.2 | 3.66 | A′ | Raman and infrared | 12.9 | Br 47%, K 27%, Mn 20% |
| 41 | 123.8 | 3.71 | A′ | Raman and infrared | 5.8 | K 52%, Br 37% |
| 42 | 128.2 | 3.84 | A′ | Raman and infrared | 6.4 | K 56%, Br 27% |
| 43 | 130.7 | 3.92 | A″ | Raman and infrared | 4.7 | Mn 53%, Se 23%, Br 23%; stretches Mn–Se and Mn–Br |
| 44 | 131.1 | 3.93 | A′ | Raman and infrared | 11.3 | Br 35%, Mn 34%, K 25%; stretches Mn–Br |
| 45 | 134.1 | 4.02 | A′ | Raman and infrared | 8.3 | K 58%, Br 18%, Mn 15% |
| 46 | 136.6 | 4.09 | A″ | Raman and infrared | 2.1 | Mn 55%, Br 44%; stretches Mn–Br |
| 47 | 137.0 | 4.11 | A′ | Raman and infrared | 7.6 | K 48%, Br 28% |
| 48 | 144.9 | 4.35 | A′ | Raman and infrared | 5.7 | K 51%, Se 19%, Br 16% |
| 49 | 152.0 | 4.56 | A′ | Raman and infrared | 7.1 | Br 42%, Se 24%, K 23% |
| 50 | 156.7 | 4.70 | A′ | Raman and infrared | 9.2 | K 40%, Br 32%, Se 16% |
| 51 | 158.2 | 4.74 | A′ | Raman and infrared | 6.4 | K 41%, Se 31%, Br 21% |
| 52 | 160.3 | 4.81 | A′ | Raman and infrared | 6.2 | K 40%, Br 37%, Se 16% |
| 53 | 167.2 | 5.01 | A″ | Raman and infrared | 2.0 | Mn 58%, Se 41%; stretches Mn–Se |
| 54 | 169.0 | 5.07 | A′ | Raman and infrared | 5.7 | Mn 58%, Se 31%; stretches Mn–Se |
| 55 | 174.8 | 5.24 | A′ | Raman and infrared | 10.6 | Mn 46%, Se 26%, Br 17%; stretches Mn–Se and Mn–Br |
| 56 | 179.5 | 5.38 | A′ | Raman and infrared | 7.3 | Mn 58%, Br 17%, Se 16%; stretches Mn–Br |
| 57 | 187.2 | 5.61 | A′ | Raman and infrared | 4.8 | Mn 66%; stretches Mn–Se and Mn–Br |
| 58 | 197.7 | 5.93 | A′ | Raman and infrared | 6.3 | Mn 58%, Se 28%; stretches Mn–Se |
| 59 | 206.2 | 6.18 | A′ | Raman and infrared | 6.9 | Mn 49%, Se 36%; stretches Mn–Se and Mn–Br |
| 60 | 212.5 | 6.37 | A′ | Raman and infrared | 5.8 | Mn 66%, Se 22%; stretches Mn–Se and Mn–Br |
| 61 | 225.1 | 6.75 | A″ | Raman and infrared | 2.0 | Mn 57%, Se 43%; stretches Mn–Se |
| 62 | 226.6 | 6.79 | A′ | Raman and infrared | 5.2 | Mn 56%, Se 34%; stretches Mn–Se |
| 63 | 251.3 | 7.53 | A′ | Raman and infrared | 2.5 | Mn 67%, Se 21%; stretches Mn–Se and Mn–Br |

The eigenvectors of the lowest and highest modes follow, weighted by mass and of unit length, with one partner of any degenerate set:

| Atom | 29 cm⁻¹ (A″) | 34 cm⁻¹ (A″) | 34 cm⁻¹ (A′) | 227 cm⁻¹ (A′) | 251 cm⁻¹ (A′) |
| --- | --- | --- | --- | --- | --- |
| K1 | -0.019 0.000 0.000 | -0.334 0.000 0.000 | 0.000 0.029 0.048 | 0.000 -0.006 0.003 | 0.000 0.010 -0.006 |
| K2 | 0.032 0.000 0.000 | -0.108 0.000 0.000 | 0.000 -0.067 0.027 | 0.000 -0.004 0.020 | 0.000 0.005 0.009 |
| K3 | 0.007 0.000 0.000 | -0.230 0.000 0.000 | 0.000 -0.029 -0.051 | 0.000 0.009 0.063 | 0.000 -0.053 0.013 |
| K4 | -0.001 0.000 0.000 | -0.227 0.000 0.000 | 0.000 0.100 -0.003 | 0.000 -0.003 0.003 | 0.000 0.039 -0.010 |
| K5 | 0.018 0.000 0.000 | -0.176 0.000 0.000 | 0.000 0.048 0.041 | 0.000 -0.033 -0.019 | 0.000 0.047 0.003 |
| Mn1 | 0.088 0.000 0.000 | 0.102 0.000 0.000 | 0.000 0.231 0.075 | 0.000 -0.055 -0.506 | 0.000 -0.751 -0.168 |
| Mn2 | 0.123 0.000 0.000 | 0.156 0.000 0.000 | 0.000 -0.150 0.013 | 0.000 0.169 0.038 | 0.000 0.002 0.047 |
| Mn3 | -0.596 0.000 0.000 | 0.158 0.000 0.000 | 0.000 0.021 -0.124 | 0.000 -0.041 -0.217 | 0.000 -0.034 -0.028 |
| Mn4 | 0.082 0.000 0.000 | 0.129 0.000 0.000 | 0.000 0.019 0.176 | 0.000 0.312 -0.080 | 0.000 -0.155 0.219 |
| Mn5 | 0.095 0.000 0.000 | 0.228 0.000 0.000 | 0.000 -0.163 -0.125 | 0.000 -0.206 0.269 | 0.000 0.050 0.005 |
| Se1 | 0.168 0.000 0.000 | 0.199 0.000 0.000 | 0.000 -0.117 -0.073 | 0.000 0.098 -0.116 | 0.000 -0.019 0.008 |
| Se2 | 0.103 0.000 0.000 | 0.116 0.000 0.000 | 0.000 0.291 0.278 | 0.000 -0.037 0.093 | 0.000 0.391 -0.151 |
| Se3 | 0.059 0.000 0.000 | 0.177 0.000 0.000 | 0.000 0.022 0.024 | 0.000 -0.394 0.392 | 0.000 0.141 -0.094 |
| Br1 | -0.059 0.000 0.000 | -0.355 0.000 0.000 | 0.000 0.333 -0.020 | 0.000 0.147 0.117 | 0.000 0.268 0.198 |
| Br2 | 0.133 0.000 0.000 | -0.053 0.000 0.000 | 0.000 -0.030 0.278 | 0.000 -0.007 0.006 | 0.000 -0.002 -0.026 |
| Br3 | -0.040 0.000 0.000 | -0.377 0.000 0.000 | 0.000 0.129 -0.029 | 0.000 0.001 0.008 | 0.000 -0.038 0.010 |
| Br4 | 0.213 0.000 0.000 | 0.072 0.000 0.000 | 0.000 -0.273 0.033 | 0.000 -0.012 -0.088 | 0.000 -0.020 -0.043 |
| Br5 | 0.017 0.000 0.000 | -0.352 0.000 0.000 | 0.000 -0.030 0.092 | 0.000 -0.001 -0.017 | 0.000 0.017 0.012 |
| Br6 | -0.009 0.000 0.000 | 0.134 0.000 0.000 | 0.000 -0.026 -0.312 | 0.000 0.045 -0.006 | 0.000 -0.022 -0.001 |
| Br7 | 0.140 0.000 0.000 | 0.138 0.000 0.000 | 0.000 -0.182 0.091 | 0.000 -0.105 -0.054 | 0.000 0.013 -0.007 |
| Br8 | 0.104 0.000 0.000 | 0.262 0.000 0.000 | 0.000 -0.282 -0.240 | 0.000 0.078 -0.098 | 0.000 -0.017 0.009 |
| Br9 | -0.681 0.000 0.000 | 0.153 0.000 0.000 | 0.000 0.144 -0.176 | 0.000 0.063 0.129 | 0.000 -0.010 0.015 |

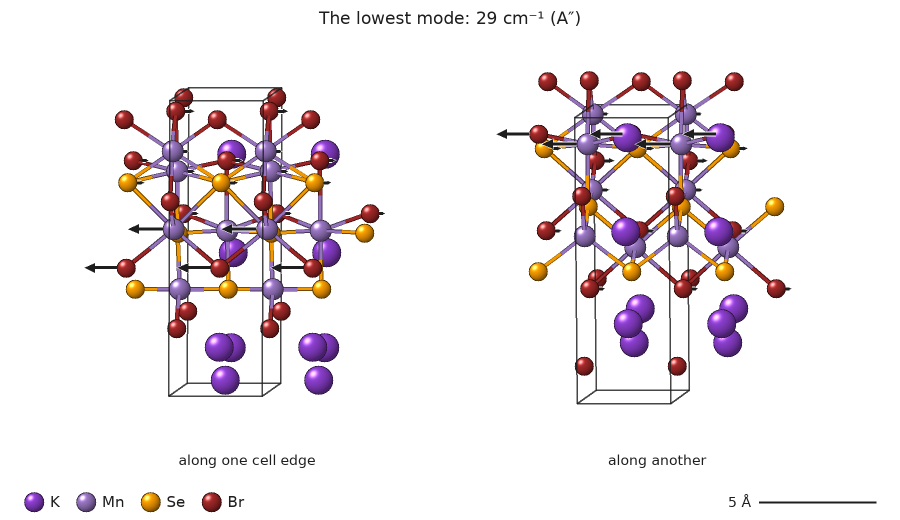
The lowest mode of polymorph S12 of K5Mn5Se3Br9, at 29 cm⁻¹ (A″). Its kinetic energy and motion: Br 56%, Mn 39%. The arrows give the atoms' displacements, much enlarged and seen along two edges of the cell. Those under 15% of the largest are left out.

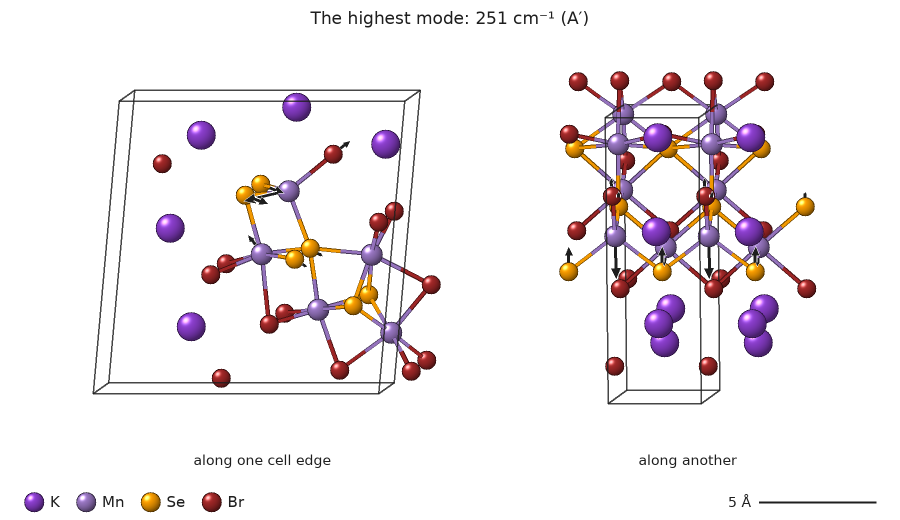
The highest mode of polymorph S12 of K5Mn5Se3Br9, at 251 cm⁻¹ (A′). Its kinetic energy and motion: Mn 67%, Se 21%; stretches Mn–Se and Mn–Br. The arrows give the atoms' displacements, much enlarged and seen along two edges of the cell. Those under 15% of the largest are left out.

### Convergence and error bars

To test the settings, a mode was frozen in, by 0.03 Å for the atom that moves most, in both senses. The table has its normal coordinate Q in Å √amu, and the returned forces projected on it, in eV/(Å √amu). The frequency is 521.47 times the root of (F₋ − F₊)/2Q.

| Mode | k-mesh | Cutoff (eV) | Q | F₊ | F₋ | cm⁻¹ |
| --- | --- | --- | --- | --- | --- | --- |
| 29 cm⁻¹ (A″) | 6×2×2 | 528 | 0.37333 | -0.001191 | 0.001191 | 29.45 |
| 29 cm⁻¹ (A″) | 9×3×3 | 528 | 0.37333 | -0.001195 | 0.001194 | 29.50 |
| 29 cm⁻¹ (A″) | 6×2×2 | 686 | 0.37333 | -0.001192 | 0.001193 | 29.47 |
| 251 cm⁻¹ (A′) | 6×2×2 | 528 | 0.28900 | -0.068425 | 0.065868 | 251.36 |
| 251 cm⁻¹ (A′) | 9×3×3 | 528 | 0.28900 | -0.068424 | 0.065855 | 251.34 |
| 251 cm⁻¹ (A′) | 6×2×2 | 686 | 0.28900 | -0.068463 | 0.065830 | 251.36 |

So the mode at 29 cm⁻¹ (A″) moves by 0.05 for the finer mesh, 0.02 for the higher cutoff, 0.14 for freezing the mode in place of single atoms and 0.01 for the noise in the force constants, which add in quadrature to ±0.2 cm⁻¹.

So the mode at 251 cm⁻¹ (A′) moves by 0.01 for the finer mesh, 0.00 for the higher cutoff, 0.10 for freezing the mode in place of single atoms and 0.01 for the noise in the force constants, which add in quadrature to ±0.2 cm⁻¹.

The error bars are numerical, and rounded up. They leave out the functional's own error, which is usually the larger, and all effects of temperature.

### Against the learned potential

The search for structures calculated the same modes in its learned interatomic potential, which is neither PET-MAD nor PET-OMat, and returned the frequencies in the last column.

| Place | DFT (cm⁻¹) | Potential (cm⁻¹) |
| --- | --- | --- |
| 1 | 29 | 30 |
| 2 | 34 | 33 |
| 3 | 34 | 34 |
| 4 | 36 | 37 |
| 5 | 40 | 40 |
| 6 | 44 | 43 |
| 7 | 49 | 49 |
| 8 | 50 | 50 |
| 9 | 54 | 54 |
| 10 | 54 | 55 |
| 11 | 57 | 57 |
| 12 | 57 | 57 |
| 13 | 60 | 60 |
| 14 | 61 | 62 |
| 15 | 64 | 65 |
| 16 | 69 | 67 |
| 17 | 69 | 69 |
| 18 | 70 | 70 |
| 19 | 71 | 71 |
| 20 | 77 | 78 |
| 21 | 78 | 78 |
| 22 | 81 | 82 |
| 23 | 83 | 83 |
| 24 | 87 | 87 |
| 25 | 89 | 88 |
| 26 | 92 | 92 |
| 27 | 95 | 95 |
| 28 | 96 | 97 |
| 29 | 97 | 98 |
| 30 | 98 | 98 |
| 31 | 102 | 103 |
| 32 | 102 | 103 |
| 33 | 103 | 103 |
| 34 | 108 | 108 |
| 35 | 110 | 112 |
| 36 | 111 | 112 |
| 37 | 113 | 113 |
| 38 | 121 | 122 |
| 39 | 121 | 123 |
| 40 | 122 | 123 |
| 41 | 124 | 125 |
| 42 | 128 | 130 |
| 43 | 131 | 132 |
| 44 | 131 | 133 |
| 45 | 134 | 135 |
| 46 | 137 | 137 |
| 47 | 137 | 138 |
| 48 | 145 | 146 |
| 49 | 152 | 153 |
| 50 | 157 | 158 |
| 51 | 158 | 160 |
| 52 | 160 | 162 |
| 53 | 167 | 164 |
| 54 | 169 | 168 |
| 55 | 175 | 175 |
| 56 | 179 | 182 |
| 57 | 187 | 188 |
| 58 | 198 | 199 |
| 59 | 206 | 206 |
| 60 | 212 | 213 |
| 61 | 225 | 226 |
| 62 | 227 | 227 |
| 63 | 251 | 252 |

Paired in order of frequency, the learned potential's 63 optical modes differ from DFT's by 1 cm⁻¹ in root mean square (1.0% of DFT's mean frequency), and by 3 at most. Above 100 cm⁻¹ the potential is 0.8% higher at the median. Its lowest is 30 cm⁻¹ and its highest 252. Each method is on its own relaxed cell.

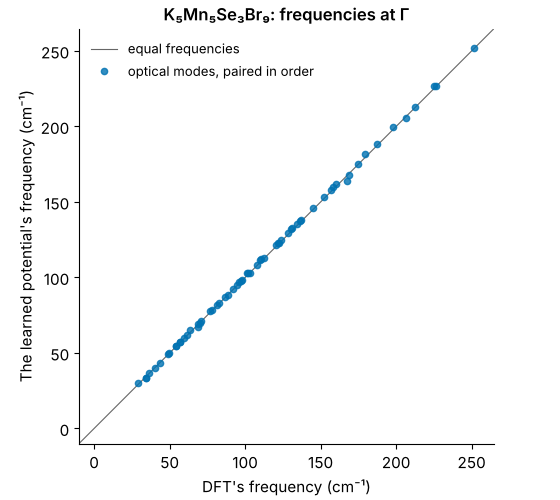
The optical frequencies at Γ of polymorph S12 of K5Mn5Se3Br9, in the learned potential against DFT, paired in order of frequency and not by symmetry. An imaginary frequency is drawn as negative.


```
Our DFT code, r²SCAN+rVV10+U with spin, the search for a lower electronic state: 22 atoms (Pm at rest), 4×2×2 k-points, 528 eV, 21 s on one NVIDIA H100 GPU
Our DFT code, r²SCAN+rVV10+U with spin, a relaxation of the cell and the atoms: 22 atoms (Pm at rest), 6×2×2 k-points, 528 eV, 11 s on one NVIDIA H100 GPU
Our DFT code, r²SCAN+rVV10+U with spin, the forces and stress at rest: 22 atoms (Pm at rest), 6×2×2 k-points, 528 eV, 5 s on one NVIDIA H100 GPU
Our DFT code, r²SCAN+rVV10+U with spin, the forces of a displaced cell: 22 atoms (Pm at rest), 6×2×2 k-points, 528 eV, 5 s (median of 88 runs) on one NVIDIA H100 GPU
Our DFT code, r²SCAN+rVV10+U with spin, the forces of a frozen mode: 22 atoms (Pm at rest), 6×2×2 k-points, 528 eV, 5 s (median of 4 runs) on one NVIDIA H100 GPU
Our DFT code, r²SCAN+rVV10+U with spin, the forces of a frozen mode: 22 atoms (Pm at rest), 9×3×3 k-points, 528 eV, 6 s (median of 4 runs) on one NVIDIA H100 GPU
Our DFT code, r²SCAN+rVV10+U with spin, the forces of a frozen mode: 22 atoms (Pm at rest), 6×2×2 k-points, 686 eV, 6 s (median of 4 runs) on one NVIDIA H100 GPU
```

### Limits

Only Γ was calculated, so these modes say nothing of distortions that enlarge the cell. They are harmonic, at 0 K.

## Permittivity and Born charges: polymorph S12 of K5Mn5Se3Br9

### The electrons' response

A steady field polarises the electrons while the nuclei stay where they are. Density-functional perturbation theory gives that response, local fields included, here in HSE06 in our DFT code, starting from a mesh of 5×2×2 k-points. The cell is the one that was relaxed for the vibrations, in r²SCAN+rVV10 with a Hubbard U of 2.8 eV on Mn, and the axes are its Cartesian ones. The gap in this run is 2.28 eV. Our DFT code warns that this mesh is coarse for a field, which can put ε∞ off by several percent.

It returned the following, as our script lays it out, with the sites numbered from 0 in the order K1, K2, K3, K4, K5, Mn1, Mn2, Mn3, Mn4, Mn5, Se1, Se2, Se3, Br1, Br2, Br3, Br4, Br5, Br6, Br7, Br8, Br9.

```
ε∞ (high frequency):
     3.90196   -0.00001    0.00000
    -0.00001    3.50231   -0.05484
     0.00000   -0.05484    3.49696
Born effective charges (e):
site 0 (K):
     1.02716    0.00000    0.00000
     0.00000    1.32979   -0.14482
     0.00000   -0.10723    1.46841
site 1 (K):
     1.09348    0.00001    0.00000
     0.00001    1.64798    0.05186
     0.00000    0.00367    1.16405
site 2 (K):
     1.10356    0.00000    0.00000
     0.00000    1.11560    0.06758
     0.00000    0.08880    1.55589
site 3 (K):
     1.09145    0.00000    0.00000
     0.00000    1.24515    0.01278
     0.00000    0.03740    1.63584
site 4 (K):
     1.07906    0.00001    0.00000
     0.00001    1.67786    0.02966
     0.00000    0.01434    1.12429
site 5 (Mn):
     2.00723   -0.00001    0.00000
    -0.00001    1.33534    0.03952
     0.00001    0.45407    1.73574
site 6 (Mn):
     2.91859   -0.00002   -0.00001
    -0.00002    1.78343   -0.22446
    -0.00001   -0.19678    2.01614
site 7 (Mn):
     2.88383   -0.00001    0.00000
    -0.00001    2.14580   -0.00962
    -0.00001   -0.10886    1.78481
site 8 (Mn):
     2.57783   -0.00001    0.00000
    -0.00001    1.80533    0.02918
    -0.00001   -0.18941    1.70025
site 9 (Mn):
     2.99532   -0.00001   -0.00001
    -0.00001    2.03616   -0.09461
    -0.00001   -0.12648    2.02693
site 10 (Se):
    -3.96509    0.00004    0.00001
     0.00004   -1.42520    0.15066
     0.00001    0.17873   -1.42414
site 11 (Se):
    -2.12776    0.00001    0.00001
     0.00001   -1.35877    0.23407
     0.00001    0.26308   -1.66375
site 12 (Se):
    -1.73642    0.00000    0.00001
     0.00000   -1.84487    0.62231
     0.00001    0.60801   -1.84908
site 13 (Br):
    -0.84375   -0.00001   -0.00001
    -0.00001   -1.17651   -0.37636
    -0.00001   -0.68096   -1.47005
site 14 (Br):
    -1.58532    0.00000    0.00000
     0.00000   -1.65847   -0.27343
     0.00000   -0.14609   -0.78956
site 15 (Br):
    -1.17501    0.00000    0.00000
     0.00000   -1.32183    0.10663
     0.00000    0.06209   -1.29791
site 16 (Br):
    -0.91049    0.00000   -0.00001
     0.00000   -1.07409   -0.15260
    -0.00001   -0.17043   -1.87294
site 17 (Br):
    -1.16814    0.00000    0.00000
     0.00000   -1.25858    0.03245
     0.00000    0.04891   -1.33696
site 18 (Br):
    -0.90788   -0.00001    0.00000
    -0.00001   -1.88930   -0.15045
     0.00000   -0.06305   -1.05224
site 19 (Br):
    -1.40647    0.00000    0.00000
     0.00000   -1.16228   -0.05380
     0.00000   -0.09821   -1.09628
site 20 (Br):
    -1.43750    0.00001    0.00001
     0.00001   -1.11164    0.40246
     0.00001    0.38259   -1.19990
site 21 (Br):
    -1.51367    0.00001    0.00000
     0.00001   -0.84091   -0.29902
     0.00000   -0.25418   -1.15955
```

The principal values of the electronic permittivity ε∞ are 3.445, 3.555 and 3.902, with a mean of 3.634. Their square roots, 1.856, 1.885 and 1.975, are the refractive indices well below the gap and above the vibrations.

The log of the vibrations tells of the spins and the U.

The response to an electric field is in the hybrid HSE06, without a U, on the same structure and in the same spin order.

### Born charges

A Born charge Z*(αβ) is the dipole along α that appears for each Å that the atom moves along β, which is also the force along β in a field along α. The charges have to sum to zero over the cell. The printed tensors come to the following in e, for one atom of each site:

| Site | Atoms | Mean | Principal values of the symmetric part |
| --- | --- | --- | --- |
| K1 | 1 | 1.275 | 1.03 1.26 1.54 |
| K2 | 1 | 1.302 | 1.09 1.16 1.65 |
| K3 | 1 | 1.258 | 1.10 1.10 1.57 |
| K4 | 1 | 1.324 | 1.09 1.24 1.64 |
| K5 | 1 | 1.294 | 1.08 1.12 1.68 |
| Mn1 | 1 | 1.693 | 1.22 1.85 2.01 |
| Mn2 | 1 | 2.239 | 1.66 2.14 2.92 |
| Mn3 | 1 | 2.271 | 1.78 2.16 2.88 |
| Mn4 | 1 | 2.028 | 1.66 1.85 2.58 |
| Mn5 | 1 | 2.353 | 1.92 2.14 3.00 |
| Se1 | 1 | -2.271 | -3.97 -1.59 -1.26 |
| Se2 | 1 | -1.717 | -2.13 -1.80 -1.22 |
| Se3 | 1 | -1.810 | -2.46 -1.74 -1.23 |
| Br1 | 1 | -1.163 | -1.87 -0.84 -0.77 |
| Br2 | 1 | -1.344 | -1.71 -1.59 -0.74 |
| Br3 | 1 | -1.265 | -1.40 -1.22 -1.18 |
| Br4 | 1 | -1.286 | -1.90 -1.04 -0.91 |
| Br5 | 1 | -1.255 | -1.35 -1.24 -1.17 |
| Br6 | 1 | -1.283 | -1.90 -1.04 -0.91 |
| Br7 | 1 | -1.222 | -1.41 -1.21 -1.05 |
| Br8 | 1 | -1.250 | -1.55 -1.44 -0.76 |
| Br9 | 1 | -1.171 | -1.51 -1.32 -0.68 |

The mean Born charges are +1.29 on K (nominally +1), +2.12 on Mn (nominally +2), -1.93 on Se (nominally -2) and -1.25 on Br (nominally -1). A Born charge differs from the ion's own charge because electrons shift along the bonds as their lengths change. The nominal charges are only those assumed for the formula, and needn't be the ions' own.

### The lattice's part

In a slow field the ions move too, along the modes that were calculated for the vibrations at Γ. A mode with the mass-weighted eigenvector e has the dipole p(α) = Σ Z*(αβ) e(β)/√m, summed over the atoms, and adds 4π(e²/4πε₀) p(α) p(β)/(V ω²) to the permittivity, where e²/4πε₀ = 14.400 eV Å.

For the mode that adds most, at 29 cm⁻¹ (A″), |p|² is 0.02445 e²/amu, ω² is 0.00316 eV/Å²/amu and V is 622.20 Å³. So it adds 4π × 14.400 × 0.02445/(622.20 × 0.00316) = 2.251 to the trace, or 0.750 to the mean. All the real modes that carry a dipole follow.

| cm⁻¹ | Symmetry | Dipole p (e/√amu) | Δε xx | yy | zz | yz | xz | xy | Mean |
| --- | --- | --- | --- | --- | --- | --- | --- | --- | --- |
| 29.3 | A″ | -0.1564 0.0000 0.0000 | 2.251 | 0.000 | 0.000 | 0.000 | 0.000 | 0.000 | 0.750 |
| 34.1 | A″ | -0.0207 0.0000 0.0000 | 0.029 | 0.000 | 0.000 | 0.000 | 0.000 | 0.000 | 0.010 |
| 34.3 | A′ | 0.0000 -0.0119 -0.0004 | 0.000 | 0.010 | 0.000 | 0.000 | 0.000 | 0.000 | 0.003 |
| 36.1 | A″ | -0.0069 0.0000 0.0000 | 0.003 | 0.000 | 0.000 | 0.000 | 0.000 | 0.000 | 0.001 |
| 40.4 | A′ | 0.0000 0.0765 0.0117 | 0.000 | 0.283 | 0.007 | 0.043 | 0.000 | 0.000 | 0.097 |
| 43.8 | A′ | 0.0000 0.0724 0.0207 | 0.000 | 0.216 | 0.018 | 0.062 | 0.000 | 0.000 | 0.078 |
| 48.9 | A′ | 0.0000 0.0300 -0.0954 | 0.000 | 0.030 | 0.301 | -0.095 | 0.000 | 0.000 | 0.110 |
| 49.6 | A″ | -0.0348 0.0000 0.0000 | 0.039 | 0.000 | 0.000 | 0.000 | 0.000 | 0.000 | 0.013 |
| 53.9 | A″ | -0.0078 0.0000 0.0000 | 0.002 | 0.000 | 0.000 | 0.000 | 0.000 | 0.000 | 0.001 |
| 54.4 | A′ | 0.0000 -0.0123 -0.0548 | 0.000 | 0.004 | 0.080 | 0.018 | 0.000 | 0.000 | 0.028 |
| 57.0 | A″ | 0.1383 0.0000 0.0000 | 0.466 | 0.000 | 0.000 | 0.000 | 0.000 | 0.000 | 0.155 |
| 57.1 | A′ | 0.0000 -0.0091 -0.0043 | 0.000 | 0.002 | 0.000 | 0.001 | 0.000 | 0.000 | 0.001 |
| 59.5 | A″ | 0.0796 0.0000 0.0000 | 0.142 | 0.000 | 0.000 | 0.000 | 0.000 | 0.000 | 0.047 |
| 61.5 | A′ | 0.0000 -0.0653 -0.0229 | 0.000 | 0.089 | 0.011 | 0.031 | 0.000 | 0.000 | 0.033 |
| 63.8 | A″ | 0.1609 0.0000 0.0000 | 0.503 | 0.000 | 0.000 | 0.000 | 0.000 | 0.000 | 0.168 |
| 68.8 | A″ | -0.0174 0.0000 0.0000 | 0.005 | 0.000 | 0.000 | 0.000 | 0.000 | 0.000 | 0.002 |
| 69.0 | A′ | 0.0000 0.0716 -0.0583 | 0.000 | 0.085 | 0.056 | -0.069 | 0.000 | 0.000 | 0.047 |
| 69.9 | A″ | 0.0908 0.0000 0.0000 | 0.134 | 0.000 | 0.000 | 0.000 | 0.000 | 0.000 | 0.045 |
| 71.0 | A′ | 0.0000 -0.0272 0.0470 | 0.000 | 0.012 | 0.035 | -0.020 | 0.000 | 0.000 | 0.015 |
| 76.9 | A′ | 0.0000 -0.0049 0.0239 | 0.000 | 0.000 | 0.008 | -0.002 | 0.000 | 0.000 | 0.003 |
| 78.4 | A′ | 0.0000 0.0456 0.0792 | 0.000 | 0.027 | 0.081 | 0.047 | 0.000 | 0.000 | 0.036 |
| 81.4 | A′ | 0.0000 0.0435 0.0799 | 0.000 | 0.023 | 0.076 | 0.042 | 0.000 | 0.000 | 0.033 |
| 82.8 | A′ | 0.0000 0.0800 -0.0128 | 0.000 | 0.074 | 0.002 | -0.012 | 0.000 | 0.000 | 0.025 |
| 86.6 | A″ | 0.0318 0.0000 0.0000 | 0.011 | 0.000 | 0.000 | 0.000 | 0.000 | 0.000 | 0.004 |
| 88.8 | A′ | 0.0000 -0.0577 -0.1651 | 0.000 | 0.033 | 0.273 | 0.095 | 0.000 | 0.000 | 0.102 |
| 91.8 | A″ | -0.2385 0.0000 0.0000 | 0.534 | 0.000 | 0.000 | 0.000 | 0.000 | 0.000 | 0.178 |
| 94.8 | A′ | 0.0000 0.0050 0.1672 | 0.000 | 0.000 | 0.246 | 0.007 | 0.000 | 0.000 | 0.082 |
| 95.9 | A″ | -0.1189 0.0000 0.0000 | 0.121 | 0.000 | 0.000 | 0.000 | 0.000 | 0.000 | 0.040 |
| 97.2 | A′ | 0.0000 0.2027 0.2749 | 0.000 | 0.344 | 0.632 | 0.466 | 0.000 | 0.000 | 0.325 |
| 98.1 | A′ | 0.0000 -0.1796 -0.0993 | 0.000 | 0.265 | 0.081 | 0.146 | 0.000 | 0.000 | 0.115 |
| 101.5 | A′ | 0.0000 -0.0702 -0.0831 | 0.000 | 0.038 | 0.053 | 0.045 | 0.000 | 0.000 | 0.030 |
| 102.2 | A″ | 0.0433 0.0000 0.0000 | 0.014 | 0.000 | 0.000 | 0.000 | 0.000 | 0.000 | 0.005 |
| 103.2 | A′ | 0.0000 0.3291 0.1102 | 0.000 | 0.804 | 0.090 | 0.269 | 0.000 | 0.000 | 0.298 |
| 108.0 | A′ | 0.0000 -0.1196 -0.0420 | 0.000 | 0.097 | 0.012 | 0.034 | 0.000 | 0.000 | 0.036 |
| 110.1 | A″ | -0.0058 0.0000 0.0000 | 0.000 | 0.000 | 0.000 | 0.000 | 0.000 | 0.000 | 0.000 |
| 110.8 | A′ | 0.0000 0.1871 0.1340 | 0.000 | 0.225 | 0.116 | 0.161 | 0.000 | 0.000 | 0.114 |
| 112.7 | A′ | 0.0000 0.1920 -0.1292 | 0.000 | 0.229 | 0.104 | -0.154 | 0.000 | 0.000 | 0.111 |
| 120.6 | A″ | -0.4206 0.0000 0.0000 | 0.961 | 0.000 | 0.000 | 0.000 | 0.000 | 0.000 | 0.320 |
| 121.5 | A″ | 0.3065 0.0000 0.0000 | 0.503 | 0.000 | 0.000 | 0.000 | 0.000 | 0.000 | 0.168 |
| 122.2 | A′ | 0.0000 0.1898 -0.1827 | 0.000 | 0.191 | 0.177 | -0.184 | 0.000 | 0.000 | 0.122 |
| 123.8 | A′ | 0.0000 0.1717 -0.2516 | 0.000 | 0.152 | 0.327 | -0.223 | 0.000 | 0.000 | 0.160 |
| 128.2 | A′ | 0.0000 -0.2608 0.1770 | 0.000 | 0.327 | 0.151 | -0.222 | 0.000 | 0.000 | 0.159 |
| 130.7 | A″ | 0.6259 0.0000 0.0000 | 1.814 | 0.000 | 0.000 | 0.000 | 0.000 | 0.000 | 0.605 |
| 131.1 | A′ | 0.0000 0.0229 0.1094 | 0.000 | 0.002 | 0.055 | 0.012 | 0.000 | 0.000 | 0.019 |
| 134.1 | A′ | 0.0000 0.1574 -0.0857 | 0.000 | 0.109 | 0.032 | -0.059 | 0.000 | 0.000 | 0.047 |
| 136.6 | A″ | -0.4873 0.0000 0.0000 | 1.007 | 0.000 | 0.000 | 0.000 | 0.000 | 0.000 | 0.336 |
| 137.0 | A′ | 0.0000 0.2509 0.0213 | 0.000 | 0.265 | 0.002 | 0.022 | 0.000 | 0.000 | 0.089 |
| 144.9 | A′ | 0.0000 -0.0932 -0.0246 | 0.000 | 0.033 | 0.002 | 0.009 | 0.000 | 0.000 | 0.012 |
| 152.0 | A′ | 0.0000 -0.2196 -0.1213 | 0.000 | 0.165 | 0.050 | 0.091 | 0.000 | 0.000 | 0.072 |
| 156.7 | A′ | 0.0000 0.1881 -0.2993 | 0.000 | 0.114 | 0.289 | -0.181 | 0.000 | 0.000 | 0.134 |
| 158.2 | A′ | 0.0000 0.0336 0.2124 | 0.000 | 0.004 | 0.143 | 0.023 | 0.000 | 0.000 | 0.049 |
| 160.3 | A′ | 0.0000 -0.0541 0.1712 | 0.000 | 0.009 | 0.090 | -0.028 | 0.000 | 0.000 | 0.033 |
| 167.2 | A″ | -0.3226 0.0000 0.0000 | 0.294 | 0.000 | 0.000 | 0.000 | 0.000 | 0.000 | 0.098 |
| 169.0 | A′ | 0.0000 -0.0156 -0.1585 | 0.000 | 0.001 | 0.070 | 0.007 | 0.000 | 0.000 | 0.023 |
| 174.8 | A′ | 0.0000 0.0063 -0.2191 | 0.000 | 0.000 | 0.124 | -0.004 | 0.000 | 0.000 | 0.041 |
| 179.5 | A′ | 0.0000 -0.2399 0.0554 | 0.000 | 0.141 | 0.008 | -0.033 | 0.000 | 0.000 | 0.050 |
| 187.2 | A′ | 0.0000 0.1275 -0.2891 | 0.000 | 0.037 | 0.189 | -0.083 | 0.000 | 0.000 | 0.075 |
| 197.7 | A′ | 0.0000 -0.2215 -0.2834 | 0.000 | 0.099 | 0.163 | 0.127 | 0.000 | 0.000 | 0.087 |
| 206.2 | A′ | 0.0000 0.1210 0.0998 | 0.000 | 0.027 | 0.019 | 0.022 | 0.000 | 0.000 | 0.015 |
| 212.5 | A′ | 0.0000 0.1288 -0.1681 | 0.000 | 0.029 | 0.049 | -0.038 | 0.000 | 0.000 | 0.026 |
| 225.1 | A″ | -0.3439 0.0000 0.0000 | 0.184 | 0.000 | 0.000 | 0.000 | 0.000 | 0.000 | 0.061 |
| 226.6 | A′ | 0.0000 0.0812 -0.2106 | 0.000 | 0.010 | 0.068 | -0.026 | 0.000 | 0.000 | 0.026 |
| 251.3 | A′ | 0.0000 -0.2817 -0.0027 | 0.000 | 0.099 | 0.000 | 0.001 | 0.000 | 0.000 | 0.033 |

With ε∞, the static permittivity is:

```
12.921   0.000   0.000
 0.000   8.207   0.294
 0.000   0.294   7.785
```

Its principal values are 7.63, 8.36 and 12.92, with a mean of 9.64, of which the lattice gives 62%. It is the value at fixed cell shape, harmonic and at 0 K.

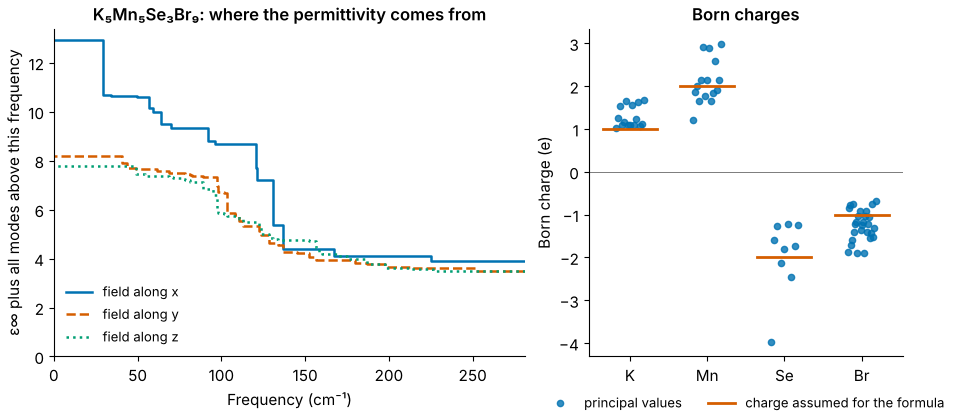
Left: the diagonal entries of the permittivity of polymorph S12 of K5Mn5Se3Br9, as ε∞ plus what each real polar mode adds, summed from the highest mode down, so that they reach the static values at zero frequency. Right: the three principal values of the Born charge of each site, by element.

### Longitudinal modes

A long longitudinal wave of polarisation carries its own field, which stiffens it. For a wave along the unit vector q, the dynamical matrix gains 4π(e²/4πε₀) (q·p)(q·p)′/(V q·ε∞·q) between any two polar modes. The table has the polar modes' frequencies in cm⁻¹, in order, without that field and for waves along each axis. A row needn't be one mode throughout, since the field mixes them.

| No field | q along x | q along y | q along z |
| --- | --- | --- | --- |
| 29.3 | 32.0 | 29.3 | 29.3 |
| 34.1 | 34.2 | 34.1 | 34.1 |
| 34.3 | 34.3 | 34.3 | 34.3 |
| 36.1 | 36.1 | 36.1 | 36.1 |
| 40.4 | 40.4 | 41.0 | 40.5 |
| 43.8 | 43.8 | 44.5 | 43.9 |
| 48.9 | 48.9 | 49.0 | 49.6 |
| 49.6 | 49.6 | 49.6 | 49.7 |
| 53.9 | 53.9 | 53.9 | 53.9 |
| 54.4 | 54.4 | 54.4 | 54.7 |
| 57.0 | 57.1 | 57.0 | 57.0 |
| 57.1 | 57.8 | 57.1 | 57.1 |
| 59.5 | 59.9 | 59.5 | 59.5 |
| 61.5 | 61.5 | 61.8 | 61.5 |
| 63.8 | 65.4 | 63.8 | 63.8 |
| 68.8 | 68.8 | 68.8 | 68.8 |
| 69.0 | 69.0 | 69.3 | 69.2 |
| 69.9 | 70.4 | 69.9 | 69.9 |
| 71.0 | 71.0 | 71.0 | 71.1 |
| 76.9 | 76.9 | 76.9 | 76.9 |
| 78.4 | 78.4 | 78.4 | 78.6 |
| 81.4 | 81.4 | 81.4 | 81.6 |
| 82.8 | 82.8 | 83.0 | 82.8 |
| 86.6 | 86.7 | 86.6 | 86.6 |
| 88.8 | 88.8 | 88.9 | 89.7 |
| 91.8 | 93.4 | 91.8 | 91.8 |
| 94.8 | 94.8 | 94.8 | 95.3 |
| 95.9 | 96.6 | 95.9 | 95.9 |
| 97.2 | 97.2 | 97.6 | 98.0 |
| 98.1 | 98.1 | 99.2 | 100.7 |
| 101.5 | 101.5 | 101.6 | 102.2 |
| 102.2 | 102.3 | 102.2 | 102.2 |
| 103.2 | 103.2 | 106.4 | 104.9 |
| 108.0 | 108.0 | 108.7 | 108.1 |
| 110.1 | 110.1 | 110.1 | 110.1 |
| 110.8 | 110.8 | 111.7 | 111.5 |
| 112.7 | 112.7 | 116.2 | 114.0 |
| 120.6 | 121.1 | 120.6 | 120.6 |
| 121.5 | 122.2 | 121.5 | 121.5 |
| 122.2 | 123.8 | 122.9 | 122.7 |
| 123.8 | 124.1 | 125.3 | 126.4 |
| 128.2 | 128.2 | 130.7 | 130.2 |
| 130.7 | 131.1 | 131.0 | 130.7 |
| 131.1 | 134.1 | 131.7 | 133.1 |
| 134.1 | 134.5 | 135.1 | 136.0 |
| 136.6 | 137.0 | 136.6 | 136.6 |
| 137.0 | 144.9 | 143.4 | 137.1 |
| 144.9 | 152.0 | 146.6 | 145.0 |
| 152.0 | 156.7 | 154.7 | 152.4 |
| 156.7 | 158.2 | 158.1 | 157.6 |
| 158.2 | 160.3 | 160.1 | 159.7 |
| 160.3 | 161.3 | 165.5 | 165.2 |
| 167.2 | 169.0 | 167.2 | 167.2 |
| 169.0 | 174.8 | 169.1 | 170.8 |
| 174.8 | 179.5 | 174.8 | 178.2 |
| 179.5 | 187.2 | 183.8 | 180.0 |
| 187.2 | 194.5 | 189.4 | 191.9 |
| 197.7 | 197.7 | 202.2 | 204.5 |
| 206.2 | 206.2 | 208.3 | 208.4 |
| 212.5 | 212.5 | 215.3 | 217.4 |
| 225.1 | 226.6 | 225.1 | 225.1 |
| 226.6 | 237.9 | 227.2 | 233.9 |
| 251.3 | 251.3 | 257.2 | 251.3 |

The Lyddane–Sachs–Teller relation checks the bookkeeping: the product of the squared frequencies with the field, over that without it, has to equal ε(0)/ε∞ along q. Along x the product is 3.311, and 12.921/3.902 = 3.311. Along y the product is 2.343, and 8.207/3.502 = 2.343. Along z the product is 2.226, and 7.785/3.497 = 2.226.

Over all directions the highest polar vibration reaches 257 cm⁻¹, against 251 without the field.

### Error bars

The response was calculated again on the same structure on a mesh of 4×2×2, to see how much rests on the k-points. That run returned:

```
ε∞ (high frequency):
     3.86468   -0.00001    0.00000
    -0.00001    3.50318   -0.05498
     0.00000   -0.05498    3.49766
Born effective charges (e):
site 0 (K):
     1.02719    0.00000    0.00000
     0.00000    1.32977   -0.14494
     0.00000   -0.10725    1.46839
site 1 (K):
     1.09359    0.00001    0.00000
     0.00001    1.64830    0.05195
     0.00000    0.00367    1.16394
site 2 (K):
     1.10364    0.00000    0.00000
     0.00000    1.11553    0.06749
     0.00000    0.08906    1.55602
site 3 (K):
     1.09154    0.00000    0.00000
     0.00000    1.24501    0.01280
     0.00000    0.03735    1.63605
site 4 (K):
     1.07915    0.00001    0.00000
     0.00001    1.67816    0.02980
     0.00000    0.01424    1.12415
site 5 (Mn):
     2.00687   -0.00001    0.00000
    -0.00001    1.33526    0.03905
     0.00001    0.45422    1.73545
site 6 (Mn):
     2.91928   -0.00002   -0.00001
    -0.00002    1.78499   -0.22336
    -0.00001   -0.19643    2.01464
site 7 (Mn):
     2.88522   -0.00001    0.00000
    -0.00001    2.14511   -0.00881
    -0.00001   -0.10810    1.78554
site 8 (Mn):
     2.57816   -0.00001    0.00000
    -0.00001    1.80616    0.03025
    -0.00001   -0.18976    1.69927
site 9 (Mn):
     2.99622   -0.00001   -0.00001
    -0.00001    2.03659   -0.09631
    -0.00001   -0.12809    2.02748
site 10 (Se):
    -3.96805    0.00004    0.00001
     0.00004   -1.42510    0.15014
     0.00001    0.17890   -1.42370
site 11 (Se):
    -2.12804    0.00001    0.00001
     0.00001   -1.35820    0.23372
     0.00001    0.26298   -1.66286
site 12 (Se):
    -1.73634    0.00000    0.00001
     0.00000   -1.84567    0.62300
     0.00001    0.60878   -1.84816
site 13 (Br):
    -0.84382   -0.00001   -0.00001
    -0.00001   -1.17637   -0.37601
    -0.00001   -0.68140   -1.47053
site 14 (Br):
    -1.58534    0.00000    0.00000
     0.00000   -1.65967   -0.27418
     0.00000   -0.14577   -0.78902
site 15 (Br):
    -1.17510    0.00000    0.00000
     0.00000   -1.32182    0.10663
     0.00000    0.06221   -1.29783
site 16 (Br):
    -0.91056    0.00000   -0.00001
     0.00000   -1.07324   -0.15248
    -0.00001   -0.17101   -1.87371
site 17 (Br):
    -1.16826    0.00000    0.00000
     0.00000   -1.25856    0.03250
     0.00000    0.04886   -1.33696
site 18 (Br):
    -0.90793   -0.00001    0.00000
    -0.00001   -1.88995   -0.15069
     0.00000   -0.06275   -1.05161
site 19 (Br):
    -1.40625    0.00000    0.00000
     0.00000   -1.16305   -0.05413
     0.00000   -0.09810   -1.09666
site 20 (Br):
    -1.43748    0.00001    0.00001
     0.00001   -1.11224    0.40305
     0.00001    0.38286   -1.20010
site 21 (Br):
    -1.51368    0.00001    0.00000
     0.00001   -0.84100   -0.29948
     0.00000   -0.25446   -1.15980
```

Its mean ε∞ is 3.6218, and its Born charges differ from those above by at most 0.003 e. Our DFT code warns that this run's mesh is coarse for a field.

The mean of ε∞ is 3.63 ± 0.02. Worked out again, it changes by 0.012 with the field's response from the other k-mesh.

The mean static permittivity is 9.64 ± 0.07. Worked out again, it changes by 0.063 with every frequency raised by 0.52%, as the tests moved the first frozen mode, with its noise added in quadrature; by 0.009 with the field's response from the other k-mesh. In quadrature those give 0.063.

By our DFT code's own warning the response is unsettled on its k-mesh, so the true error from the mesh may be several times these bars.

The error bars are numerical, and rounded up. They leave out the functional's own error, which is usually the larger, and all effects of temperature.


```
Our DFT code, HSE06 with spin, ε∞ and the Born charges: 22 atoms (Pm at rest), 4×2×2 k-points, 396 eV, 13 s on one NVIDIA H100 GPU
Our DFT code, HSE06 with spin, ε∞ and the Born charges on the finer mesh: 22 atoms (Pm at rest), 5×2×2 k-points, 396 eV, 14 s on one NVIDIA H100 GPU
```

### Limits

The static value is harmonic, at 0 K and fixed cell shape, and leaves out any conduction by ions or electrons.

## Piezoelectricity, polarisation and second harmonics: polymorph S12 of K5Mn5Se3Br9

### Strained cells

The point group m has no inversion centre, so a strain can polarise the crystal. The relaxed cell was strained in each of the six ways, in both senses, with the atoms held at their fractional places. Each cell gave its polarisation as a Berry phase, its stress and its forces, in r²SCAN+rVV10 with a Hubbard U of 2.8 eV on Mn in our DFT code, on a mesh of 7×3×2 k-points. Shears are engineering strains, and a positive stress is a tension. The phases are along the cell's three vectors, in cycles, and only their changes mean anything. For each cell our DFT code gave the axis, the mesh, and the electronic, ionic and total phases, and returned the stress in GPa, as xx, yy, zz, yz, xz and xy, and the forces in eV/Å:

```
strain xx +1%
b1 7×3×2 0.24999935 61.75000006 61.99999941
b2 7×3×2 -0.03563699 135.59471324 135.55907625
b3 7×3×2 0.07219171 105.35020204 105.42239375
stress 0.6340 0.2218 0.1801 -0.0053 0.0000 0.0000
K1 0.00000 -0.00642 0.00468
K2 0.00000 0.00255 -0.00421
K3 0.00000 -0.00860 -0.00680
K4 0.00000 0.01014 -0.00853
K5 0.00000 0.00090 0.00819
Mn1 0.00000 -0.09100 -0.00164
Mn2 0.00000 -0.00108 0.00318
Mn3 0.00000 0.01595 0.02428
Mn4 0.00000 0.02640 -0.00636
Mn5 0.00000 0.00362 -0.00174
Se1 0.00000 -0.00520 -0.01175
Se2 0.00000 0.10215 -0.02300
Se3 0.00000 -0.03191 -0.01875
Br1 0.00000 -0.00433 0.01233
Br2 0.00000 0.01825 0.00789
Br3 0.00000 0.00251 0.00334
Br4 0.00000 0.00332 0.01797
Br5 0.00000 0.00278 -0.00494
Br6 0.00000 -0.02358 -0.00775
Br7 0.00000 0.02879 0.02651
Br8 0.00000 -0.02714 0.03110
Br9 0.00000 -0.01805 -0.04389

strain xx -1%
b1 7×3×2 0.24999927 61.75000006 61.99999934
b2 7×3×2 -0.03660158 135.59470935 135.55810777
b3 7×3×2 0.07118185 105.35020053 105.42138238
stress -0.6705 -0.2374 -0.1898 0.0060 0.0000 0.0000
K1 0.00000 0.00769 -0.00527
K2 0.00000 -0.00306 0.00355
K3 0.00000 0.00850 0.00736
K4 0.00000 -0.01049 0.00951
K5 0.00000 -0.00131 -0.00832
Mn1 0.00000 0.09781 0.00028
Mn2 0.00000 0.00207 -0.00412
Mn3 0.00000 -0.01701 -0.02816
Mn4 0.00000 -0.02981 0.00697
Mn5 0.00000 -0.00262 0.00169
Se1 0.00000 0.00553 0.01350
Se2 0.00000 -0.10906 0.02409
Se3 0.00000 0.03682 0.02035
Br1 0.00000 0.00397 -0.01214
Br2 0.00000 -0.01927 -0.00875
Br3 0.00000 -0.00332 -0.00409
Br4 0.00000 -0.00382 -0.01770
Br5 0.00000 -0.00233 0.00537
Br6 0.00000 0.02277 0.00848
Br7 0.00000 -0.03208 -0.02738
Br8 0.00000 0.02874 -0.03263
Br9 0.00000 0.02028 0.04745

strain yy +1%
b1 7×3×2 0.24999968 61.75000006 61.99999974
b2 7×3×2 -0.03556104 135.59471289 135.55915184
b3 7×3×2 0.07146612 105.35020180 105.42166793
stress 0.2239 0.5779 0.2369 0.0113 0.0000 0.0000
K1 0.00000 -0.00469 -0.00121
K2 0.00000 0.00075 0.00393
K3 0.00000 -0.01120 -0.00103
K4 0.00000 0.00104 -0.00562
K5 0.00000 -0.00754 -0.00904
Mn1 0.00000 -0.00464 0.02747
Mn2 0.00000 0.00250 0.00100
Mn3 0.00000 -0.03757 -0.00848
Mn4 0.00000 0.01304 -0.00778
Mn5 0.00000 -0.00170 0.01312
Se1 0.00000 -0.00411 0.00004
Se2 0.00000 0.07797 -0.00768
Se3 0.00000 -0.01177 -0.00793
Br1 0.00000 -0.05618 -0.03473
Br2 0.00000 0.02291 0.00271
Br3 0.00000 -0.00182 0.00916
Br4 0.00000 0.01803 0.03046
Br5 0.00000 0.00672 -0.00956
Br6 0.00000 -0.03633 -0.01334
Br7 0.00000 0.05873 0.01834
Br8 0.00000 -0.02772 0.01714
Br9 0.00000 0.00359 -0.01694

strain yy -1%
b1 7×3×2 0.24999990 61.75000006 61.99999996
b2 7×3×2 -0.03666955 135.59470977 135.55804022
b3 7×3×2 0.07190386 105.35020072 105.42210458
stress -0.2353 -0.6167 -0.2493 -0.0152 0.0000 0.0000
K1 0.00000 0.00661 0.00095
K2 0.00000 -0.00206 -0.00447
K3 0.00000 0.01192 0.00041
K4 0.00000 -0.00126 0.00729
K5 0.00000 0.00881 0.00893
Mn1 0.00000 0.00122 -0.03221
Mn2 0.00000 -0.00313 -0.00152
Mn3 0.00000 0.04436 0.00718
Mn4 0.00000 -0.01439 0.00837
Mn5 0.00000 0.00554 -0.01360
Se1 0.00000 0.00656 0.00149
Se2 0.00000 -0.07697 0.00837
Se3 0.00000 0.00714 0.01021
Br1 0.00000 0.05822 0.03923
Br2 0.00000 -0.02393 -0.00344
Br3 0.00000 0.00183 -0.01083
Br4 0.00000 -0.02094 -0.03224
Br5 0.00000 -0.00774 0.01059
Br6 0.00000 0.03807 0.01399
Br7 0.00000 -0.06017 -0.01945
Br8 0.00000 0.02630 -0.01606
Br9 0.00000 -0.00597 0.01684

strain zz +1%
b1 7×3×2 0.24999994 61.75000006 62.00000000
b2 7×3×2 -0.03772206 135.59470501 135.55698296
b3 7×3×2 0.07229140 105.35020173 105.42249314
stress 0.1813 0.2363 0.5854 -0.0191 0.0000 0.0000
K1 0.00000 0.00441 -0.00265
K2 0.00000 0.00273 -0.00927
K3 0.00000 0.01514 0.01479
K4 0.00000 -0.00340 -0.00423
K5 0.00000 0.00184 0.01766
Mn1 0.00000 0.04455 -0.04011
Mn2 0.00000 0.00362 0.02099
Mn3 0.00000 0.00787 0.00037
Mn4 0.00000 -0.00374 0.06892
Mn5 0.00000 -0.00671 0.00788
Se1 0.00000 0.00742 -0.00654
Se2 0.00000 0.01175 -0.07935
Se3 0.00000 -0.02411 -0.00133
Br1 0.00000 -0.03040 -0.00111
Br2 0.00000 0.01568 0.01070
Br3 0.00000 0.00551 -0.00714
Br4 0.00000 0.00294 0.04886
Br5 0.00000 -0.01036 0.00572
Br6 0.00000 -0.03211 -0.02318
Br7 0.00000 0.01352 0.00094
Br8 0.00000 -0.00998 0.04215
Br9 0.00000 -0.01615 -0.06407

strain zz -1%
b1 7×3×2 0.24999994 61.75000006 62.00000000
b2 7×3×2 -0.03452771 135.59471772 135.56019001
b3 7×3×2 0.07102231 105.35020059 105.42122290
stress -0.1887 -0.2499 -0.6322 0.0229 0.0000 0.0000
K1 0.00000 -0.00388 0.00248
K2 0.00000 -0.00382 0.00925
K3 0.00000 -0.01624 -0.01744
K4 0.00000 0.00354 0.00621
K5 0.00000 -0.00168 -0.01884
Mn1 0.00000 -0.05079 0.04559
Mn2 0.00000 -0.00383 -0.02510
Mn3 0.00000 -0.00827 -0.00056
Mn4 0.00000 0.00501 -0.07625
Mn5 0.00000 0.00712 -0.01102
Se1 0.00000 -0.00850 0.00565
Se2 0.00000 -0.01170 0.08874
Se3 0.00000 0.02749 0.00358
Br1 0.00000 0.03178 0.00149
Br2 0.00000 -0.01562 -0.01077
Br3 0.00000 -0.00668 0.00814
Br4 0.00000 -0.00252 -0.05326
Br5 0.00000 0.01179 -0.00670
Br6 0.00000 0.03402 0.02579
Br7 0.00000 -0.01392 -0.00038
Br8 0.00000 0.00903 -0.04041
Br9 0.00000 0.01768 0.06381

strain yz +2%
b1 7×3×2 0.24999927 61.75000006 61.99999934
b2 7×3×2 -0.03559648 135.59471384 135.55911736
b3 7×3×2 0.06920691 105.35019013 105.41939704
stress -0.0159 0.0150 -0.0577 0.3999 0.0000 0.0000
K1 0.00000 -0.00459 0.00874
K2 0.00000 -0.00266 0.01241
K3 0.00000 0.01172 0.01908
K4 0.00000 -0.02242 0.00136
K5 0.00000 -0.00893 0.00268
Mn1 0.00000 0.06092 0.10503
Mn2 0.00000 0.00003 -0.02251
Mn3 0.00000 0.03421 0.02242
Mn4 0.00000 -0.01763 -0.02387
Mn5 0.00000 0.01088 0.00891
Se1 0.00000 -0.01299 0.00841
Se2 0.00000 -0.02097 0.02413
Se3 0.00000 0.00268 -0.05568
Br1 0.00000 -0.07959 -0.07020
Br2 0.00000 0.01204 0.02871
Br3 0.00000 0.02677 0.01431
Br4 0.00000 0.02136 -0.00371
Br5 0.00000 -0.02177 -0.02095
Br6 0.00000 -0.02216 -0.03446
Br7 0.00000 0.03693 0.03413
Br8 0.00000 0.03329 -0.02140
Br9 0.00000 -0.03713 -0.03753

strain yz -2%
b1 7×3×2 0.24999939 61.75000006 61.99999945
b2 7×3×2 -0.03656094 135.59470923 135.55814829
b3 7×3×2 0.07410463 105.35021261 105.42431724
stress 0.0068 -0.0381 0.0259 -0.3968 0.0000 0.0000
K1 0.00000 0.00617 -0.00906
K2 0.00000 0.00433 -0.01323
K3 0.00000 -0.01299 -0.01837
K4 0.00000 0.02113 -0.00167
K5 0.00000 0.00678 -0.00169
Mn1 0.00000 -0.07448 -0.10937
Mn2 0.00000 -0.00252 0.02219
Mn3 0.00000 -0.03495 -0.02138
Mn4 0.00000 0.01867 0.02126
Mn5 0.00000 -0.00960 -0.01213
Se1 0.00000 0.01071 -0.00522
Se2 0.00000 0.02428 -0.02171
Se3 0.00000 -0.00240 0.05371
Br1 0.00000 0.09002 0.07738
Br2 0.00000 -0.01155 -0.02842
Br3 0.00000 -0.02741 -0.01572
Br4 0.00000 -0.02284 -0.00003
Br5 0.00000 0.02263 0.02168
Br6 0.00000 0.02689 0.03772
Br7 0.00000 -0.03549 -0.03486
Br8 0.00000 -0.03456 0.02126
Br9 0.00000 0.03713 0.03766

strain xz +2%
b1 7×3×2 0.25235572 61.75000092 62.00235664
b2 7×3×2 -0.03611056 135.59471140 135.55860084
b3 7×3×2 0.07167072 105.35020135 105.42187207
stress -0.0076 -0.0081 -0.0156 0.0009 0.2941 -0.0247
K1 0.00618 0.00037 -0.00111
K2 -0.00385 -0.00133 0.00039
K3 -0.02012 -0.00144 0.00237
K4 -0.00638 0.00003 -0.00080
K5 0.01073 0.00007 -0.00154
Mn1 -0.01304 -0.00018 0.00047
Mn2 -0.00110 0.00016 -0.00041
Mn3 0.06689 -0.00103 -0.00197
Mn4 0.01767 -0.00100 -0.00047
Mn5 -0.01856 0.00110 0.00021
Se1 -0.01540 -0.00102 -0.00007
Se2 -0.05295 0.00068 0.00142
Se3 -0.02075 -0.00055 0.00195
Br1 0.02030 0.00069 -0.00140
Br2 0.00542 0.00049 -0.00002
Br3 0.00673 -0.00135 0.00143
Br4 0.02966 -0.00127 -0.00033
Br5 -0.00651 0.00183 -0.00093
Br6 -0.01419 0.00021 0.00010
Br7 0.03354 0.00052 -0.00142
Br8 0.03522 0.00106 -0.00215
Br9 -0.05947 0.00193 0.00428

strain xz -2%
b1 7×3×2 0.24764412 61.74999921 61.99764333
b2 7×3×2 -0.03611056 135.59471140 135.55860084
b3 7×3×2 0.07167078 105.35020135 105.42187214
stress -0.0076 -0.0081 -0.0156 0.0009 -0.2941 0.0247
K1 -0.00618 0.00037 -0.00112
K2 0.00385 -0.00133 0.00039
K3 0.02012 -0.00144 0.00237
K4 0.00638 0.00004 -0.00080
K5 -0.01073 0.00007 -0.00154
Mn1 0.01305 -0.00018 0.00046
Mn2 0.00109 0.00016 -0.00041
Mn3 -0.06689 -0.00102 -0.00197
Mn4 -0.01767 -0.00099 -0.00047
Mn5 0.01856 0.00110 0.00021
Se1 0.01540 -0.00102 -0.00007
Se2 0.05295 0.00068 0.00142
Se3 0.02075 -0.00055 0.00195
Br1 -0.02030 0.00069 -0.00140
Br2 -0.00542 0.00049 -0.00002
Br3 -0.00673 -0.00135 0.00143
Br4 -0.02966 -0.00127 -0.00033
Br5 0.00651 0.00183 -0.00093
Br6 0.01419 0.00021 0.00010
Br7 -0.03354 0.00052 -0.00142
Br8 -0.03522 0.00106 -0.00215
Br9 0.05947 0.00193 0.00429

strain xy +2%
b1 7×3×2 0.25560741 61.75001781 62.00562523
b2 7×3×2 -0.03614557 135.59471101 135.55856544
b3 7×3×2 0.07166362 105.35020113 105.42186475
stress -0.0182 -0.0208 -0.0097 0.0009 -0.0247 0.3695
K1 -0.00651 0.00153 -0.00010
K2 0.00022 0.00093 -0.00130
K3 -0.00674 0.00142 -0.00062
K4 0.00763 -0.00046 0.00205
K5 0.00593 -0.00080 0.00114
Mn1 -0.17553 0.00747 -0.00091
Mn2 -0.02662 0.00005 -0.00097
Mn3 0.03154 -0.00053 -0.00130
Mn4 0.07729 -0.00429 0.00154
Mn5 0.01426 0.00039 -0.00089
Se1 -0.01089 0.00193 0.00182
Se2 0.20086 -0.00840 0.00189
Se3 -0.07075 0.00619 0.00151
Br1 -0.00576 -0.00168 -0.00041
Br2 0.00689 -0.00185 -0.00122
Br3 0.00464 0.00020 -0.00231
Br4 0.01053 0.00055 -0.00060
Br5 -0.00233 -0.00150 0.00164
Br6 -0.03285 0.00056 0.00143
Br7 0.03446 -0.00410 -0.00188
Br8 -0.03053 0.00154 -0.00036
Br9 -0.02576 0.00085 -0.00013

strain xy -2%
b1 7×3×2 0.24439252 61.74998231 61.99437484
b2 7×3×2 -0.03614556 135.59471101 135.55856545
b3 7×3×2 0.07166370 105.35020113 105.42186483
stress -0.0182 -0.0208 -0.0097 0.0009 0.0247 -0.3695
K1 0.00651 0.00153 -0.00010
K2 -0.00022 0.00093 -0.00131
K3 0.00674 0.00142 -0.00062
K4 -0.00764 -0.00046 0.00205
K5 -0.00593 -0.00080 0.00114
Mn1 0.17552 0.00745 -0.00092
Mn2 0.02662 0.00005 -0.00097
Mn3 -0.03154 -0.00053 -0.00130
Mn4 -0.07730 -0.00429 0.00154
Mn5 -0.01426 0.00039 -0.00089
Se1 0.01089 0.00193 0.00182
Se2 -0.20086 -0.00839 0.00189
Se3 0.07075 0.00618 0.00151
Br1 0.00576 -0.00167 -0.00041
Br2 -0.00689 -0.00185 -0.00123
Br3 -0.00464 0.00020 -0.00231
Br4 -0.01053 0.00055 -0.00060
Br5 0.00233 -0.00149 0.00164
Br6 0.03285 0.00056 0.00144
Br7 -0.03446 -0.00410 -0.00188
Br8 0.03053 0.00154 -0.00036
Br9 0.02576 0.00085 -0.00014
```

A change of one cycle is a polarisation of one electron's charge times that vector over the volume. For the strain zz the phases change by 0.00000, -0.00321, 0.00127 over 2%. Multiplying by the unstrained vectors, dividing by 622.20 Å³ and by the strain, and taking 1 e/Å² as 16.022 C/m² gives 0.000, -0.049, 0.021 C/m² along x, y and z. Here and below a 3×6 matrix has the polarisation along x, y and z as rows and the strains xx, yy, zz, yz, xz and xy as columns. With the atoms held, and averaged over the symmetry, the piezoelectric tensor e in C/m² is:

```
 0.000   0.000   0.000   0.000   0.012   0.029
 0.017   0.017  -0.049   0.003   0.000   0.000
 0.016  -0.007   0.021  -0.040   0.000   0.000
```

Real atoms don't stay put. The strain's forces on them, Λ, shift them by Φ⁻¹Λ, where Φ is the force constants, and the Born charges turn those shifts into a polarisation. The shifts, in Å for a strain of 1, are the following for one atom of each site, along x, y and z:

| Site | xx | yy | zz | yz | xz | xy |
| --- | --- | --- | --- | --- | --- | --- |
| K1 | 0.00 -0.27 0.20 | 0.00 -0.70 -0.42 | 0.00 0.79 -0.20 | 0.00 0.23 0.19 | 0.81 0.00 0.00 | -0.44 0.00 0.00 |
| K2 | 0.00 0.20 0.28 | 0.00 0.42 0.04 | 0.00 0.11 -0.02 | 0.00 0.41 0.51 | -0.35 0.00 0.00 | -0.44 0.00 0.00 |
| K3 | 0.00 -0.61 0.06 | 0.00 -0.65 0.27 | 0.00 1.08 2.81 | 0.00 0.52 1.19 | -0.55 0.00 0.00 | -0.48 0.00 0.00 |
| K4 | 0.00 -0.23 -0.96 | 0.00 -0.45 -0.68 | 0.00 -0.80 -1.40 | 0.00 -0.89 -0.63 | 0.47 0.00 0.00 | 0.32 0.00 0.00 |
| K5 | 0.00 0.65 0.39 | 0.00 -0.89 -1.26 | 0.00 0.52 0.93 | 0.00 -0.62 0.61 | 0.85 0.00 0.00 | 0.96 0.00 0.00 |
| Mn1 | 0.00 -0.69 -0.15 | 0.00 0.44 0.41 | 0.00 1.37 -1.47 | 0.00 -0.39 0.50 | -3.11 0.00 0.00 | 0.85 0.00 0.00 |
| Mn2 | 0.00 0.38 0.08 | 0.00 0.93 0.05 | 0.00 -0.25 0.91 | 0.00 0.66 -0.29 | 0.60 0.00 0.00 | -0.10 0.00 0.00 |
| Mn3 | 0.00 0.21 -0.15 | 0.00 -1.78 0.11 | 0.00 0.22 -1.85 | 0.00 -0.17 -0.50 | 1.63 0.00 0.00 | 0.23 0.00 0.00 |
| Mn4 | 0.00 1.24 -0.70 | 0.00 0.50 0.03 | 0.00 -0.16 0.88 | 0.00 -0.24 0.05 | -1.16 0.00 0.00 | 1.68 0.00 0.00 |
| Mn5 | 0.00 -0.43 0.03 | 0.00 0.14 0.61 | 0.00 -0.30 -0.27 | 0.00 0.82 -0.57 | 0.80 0.00 0.00 | -1.57 0.00 0.00 |
| Se1 | 0.00 -0.17 -0.19 | 0.00 0.08 0.50 | 0.00 -0.27 -0.45 | 0.00 0.23 -0.56 | -0.37 0.00 0.00 | -1.05 0.00 0.00 |
| Se2 | 0.00 1.25 -0.36 | 0.00 1.54 0.27 | 0.00 0.78 -1.21 | 0.00 -0.49 0.13 | -3.14 0.00 0.00 | 2.36 0.00 0.00 |
| Se3 | 0.00 0.11 -0.20 | 0.00 -0.37 -0.01 | 0.00 0.00 -0.42 | 0.00 -0.25 -0.32 | -1.23 0.00 0.00 | 0.31 0.00 0.00 |
| Br1 | 0.00 -0.70 0.44 | 0.00 -0.83 0.35 | 0.00 -1.40 1.48 | 0.00 -1.11 -0.17 | 0.25 0.00 0.00 | -0.09 0.00 0.00 |
| Br2 | 0.00 0.51 0.51 | 0.00 0.79 -0.08 | 0.00 -0.19 0.59 | 0.00 -0.34 0.84 | -0.15 0.00 0.00 | 1.79 0.00 0.00 |
| Br3 | 0.00 0.15 0.08 | 0.00 -0.40 -0.33 | 0.00 0.18 -0.07 | 0.00 0.08 0.68 | 0.79 0.00 0.00 | 0.26 0.00 0.00 |
| Br4 | 0.00 -0.38 0.30 | 0.00 0.95 0.61 | 0.00 -0.45 1.41 | 0.00 1.03 -0.65 | 1.22 0.00 0.00 | -0.35 0.00 0.00 |
| Br5 | 0.00 -0.28 0.01 | 0.00 -0.08 -0.55 | 0.00 -0.26 0.51 | 0.00 -0.04 -0.11 | -0.05 0.00 0.00 | -0.45 0.00 0.00 |
| Br6 | 0.00 -0.43 -0.21 | 0.00 -0.58 -0.21 | 0.00 -0.54 -1.50 | 0.00 -0.16 -0.71 | -0.48 0.00 0.00 | -2.22 0.00 0.00 |
| Br7 | 0.00 0.54 0.99 | 0.00 1.86 0.36 | 0.00 -0.16 1.09 | 0.00 0.57 0.66 | 1.10 0.00 0.00 | 1.15 0.00 0.00 |
| Br8 | 0.00 -0.84 0.60 | 0.00 -0.71 0.42 | 0.00 -0.07 0.62 | 0.00 1.16 -0.27 | 1.91 0.00 0.00 | -2.35 0.00 0.00 |
| Br9 | 0.00 -0.22 -1.05 | 0.00 -0.22 -0.49 | 0.00 -0.21 -2.39 | 0.00 -1.00 -0.58 | 0.16 0.00 0.00 | -0.38 0.00 0.00 |

They add this to e, in C/m²:

```
 0.000   0.000   0.000   0.000   0.132   0.060
 0.045  -0.142   0.159   0.045   0.000   0.000
-0.074  -0.049   0.044   0.094   0.000   0.000
```

So the whole tensor is:

```
 0.000   0.000   0.000   0.000   0.144   0.089
 0.062  -0.126   0.111   0.048   0.000   0.000
-0.058  -0.056   0.065   0.055   0.000   0.000
```

Its largest entry has a size of 0.14 ± 0.01 C/m². Worked out again, it changes by 0.001 with every frequency raised by 0.52%, as the tests moved the first frozen mode, with its noise added in quadrature.

The same shifts lower the elastic constants by ΛᵀΦ⁻¹Λ/V, from a mean of 61.9 GPa for C₁₁, C₂₂ and C₃₃ with the atoms held to 47.0. At zero field, in GPa, they are:

```
53.9  15.7  14.5  -1.0   0.0   0.0
15.7  46.3  20.4  -0.7   0.0   0.0
14.5  20.4  40.8  -3.4   0.0   0.0
-1.0  -0.7  -3.4  14.1   0.0   0.0
 0.0   0.0   0.0   0.0   8.5  -0.9
 0.0   0.0   0.0   0.0  -0.9  10.1
```

The response to a stress is d = e C⁻¹, in pC/N:

```
 0.00   0.00   0.00   0.00  18.06  10.49
 1.39  -5.46   5.31   4.48   0.00   0.00
-1.30  -2.26   3.57   4.51   0.00   0.00
```

Over all directions, the largest longitudinal coefficient, the charge on two faces for a force across them, is 9.3 ± 0.2 pC/N, along (0.73, 0.33, 0.60). Worked out again, it changes by 0.16 with every frequency raised by 0.52%, as the tests moved the first frozen mode, with its noise added in quadrature; by 0.01 with the field's response from the other k-mesh. In quadrature those give 0.16. The strained cells' mesh, cutoff and step weren't tested, and aren't in these error bars. In Kelvin's form, which doubles the shear constants, the lowest eigenvalue of the elastic constants is 16.1 GPa.

The log of the vibrations tells of the spins and the U.

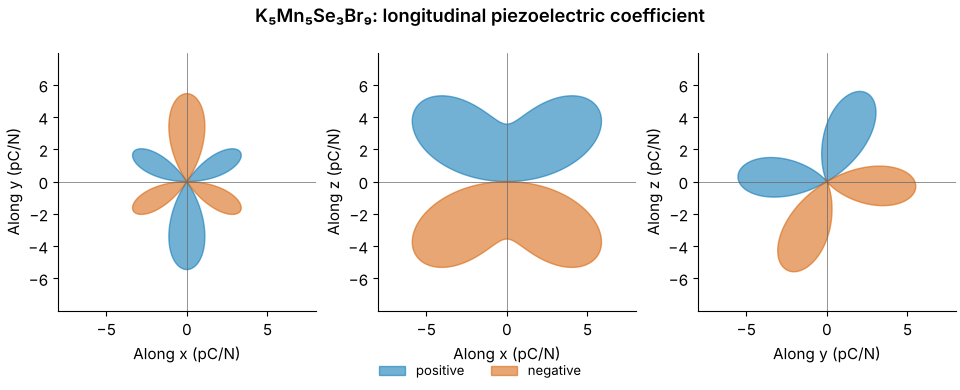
The longitudinal piezoelectric coefficient of polymorph S12 of K5Mn5Se3Br9 in the three Cartesian planes. The distance from the centre is its size along that direction, and the colour its sign. A plane that looks empty has almost none.

### Polarisation

The point group m is polar. A polarisation has a meaning only against a non-polar reference, and the nearest centrosymmetric arrangement that was found in this cell needs an atom to move by 2.79 Å, so none is given.

### Second harmonics

The second-harmonic coefficients weren't calculated, since third-order perturbation theory gave no estimate of its own error, as the finer k-mesh for that didn't fit in the GPU's memory.

The error bars are numerical, and rounded up. They leave out the functional's own error, which is usually the larger, and all effects of temperature.


These are this log's own runs. The modes and the unstrained crystal's tensors are from those of the earlier logs, whose wall times name their builds.

```
Our DFT code, r²SCAN+rVV10+U with spin, the stress and forces of a strained cell: 22 atoms (Pm at rest), 7×3×2 k-points, 528 eV, 7 s (median of 12 runs) on one NVIDIA H100 GPU
```

### Limits

All values are at 0 K, for a single domain.

## Infrared spectrum and reflectivity: polymorph S12 of K5Mn5Se3Br9

### The lines

A vibration absorbs infrared light if it moves charge. Its dipole p is the sum over the atoms of the Born charge times the mass-weighted eigenvector over the root of the mass. The modes are from r²SCAN+rVV10 with a Hubbard U of 2.8 eV on Mn and the Born charges from HSE06, both in our DFT code. A line's strength, averaged over directions, is 974.88 |p|² in km/mol of cells, with p in e/√amu. For the strongest, at 131 cm⁻¹ (A″), that is 974.88 × 0.39173 = 381.9 km/mol, and the cell holds one formula unit.

The log of the vibrations tells of the spins and the U.

| cm⁻¹ | µm | Symmetry | Strength (km/mol per formula unit) | Share of all (%) | Share along x, y, z (%) | Kinetic energy and motion |
| --- | --- | --- | --- | --- | --- | --- |
| 29.3 | 341.2 | A″ (∥ b) | 23.8 | 0.8 | 100 0 0 | Br 56%, Mn 39% |
| 34.1 | 293.4 | A″ (∥ b) | 0.416 | 0.0 | 100 0 0 | Br 53%, K 26% |
| 34.3 | 291.8 | A′ (⊥ b) | 0.139 | 0.0 | 0 100 0 | Br 62%, Se 18%, Mn 17% |
| 36.1 | 276.9 | A″ (∥ b) | 0.0465 | 0.0 | 100 0 0 | Br 45%, Mn 30%, Se 23% |
| 40.4 | 247.3 | A′ (⊥ b) | 5.84 | 0.2 | 0 98 2 | Br 59%, Se 17% |
| 43.8 | 228.1 | A′ (⊥ b) | 5.53 | 0.2 | 0 92 8 | Br 61%, K 25% |
| 48.9 | 204.5 | A′ (⊥ b) | 9.75 | 0.3 | 0 9 91 | Br 49%, K 22%, Mn 16% |
| 49.6 | 201.8 | A″ (∥ b) | 1.18 | 0.0 | 100 0 0 | Br 62%, K 17% |
| 53.9 | 185.5 | A″ (∥ b) | 0.0593 | 0.0 | 100 0 0 | Br 57%, Mn 24% |
| 54.4 | 183.9 | A′ (⊥ b) | 3.07 | 0.1 | 0 5 95 | Br 64%, K 26% |
| 57.0 | 175.5 | A″ (∥ b) | 18.7 | 0.6 | 100 0 0 | Br 69%, K 17% |
| 57.1 | 175.2 | A′ (⊥ b) | 0.0992 | 0.0 | 0 82 18 | Br 69%, K 16% |
| 59.5 | 168.0 | A″ (∥ b) | 6.18 | 0.2 | 100 0 0 | Br 65%, K 25% |
| 61.5 | 162.6 | A′ (⊥ b) | 4.67 | 0.2 | 0 89 11 | Br 51%, K 19%, Se 16% |
| 63.8 | 156.8 | A″ (∥ b) | 25.2 | 0.9 | 100 0 0 | Br 70%, K 21% |
| 68.8 | 145.4 | A″ (∥ b) | 0.293 | 0.0 | 100 0 0 | Se 49%, Mn 36% |
| 69.0 | 144.9 | A′ (⊥ b) | 8.31 | 0.3 | 0 60 40 | Br 65%, K 16% |
| 69.9 | 143.1 | A″ (∥ b) | 8.04 | 0.3 | 100 0 0 | Br 90% |
| 71.0 | 140.9 | A′ (⊥ b) | 2.87 | 0.1 | 0 25 75 | Br 64% |
| 76.9 | 130.1 | A′ (⊥ b) | 0.580 | 0.0 | 0 4 96 | Br 59%, Mn 27% |
| 78.4 | 127.6 | A′ (⊥ b) | 8.14 | 0.3 | 0 25 75 | Br 44%, K 35% |
| 81.4 | 122.9 | A′ (⊥ b) | 8.08 | 0.3 | 0 23 77 | Br 79% |
| 82.8 | 120.8 | A′ (⊥ b) | 6.41 | 0.2 | 0 98 2 | Br 80% |
| 86.6 | 115.4 | A″ (∥ b) | 0.986 | 0.0 | 100 0 0 | K 89% |
| 88.8 | 112.6 | A′ (⊥ b) | 29.8 | 1.0 | 0 11 89 | Br 67%, K 17% |
| 91.8 | 109.0 | A″ (∥ b) | 55.4 | 1.9 | 100 0 0 | K 63%, Br 21% |
| 94.8 | 105.5 | A′ (⊥ b) | 27.3 | 0.9 | 0 0 100 | Br 50%, K 23%, Mn 16% |
| 95.9 | 104.2 | A″ (∥ b) | 13.8 | 0.5 | 100 0 0 | Se 35%, Br 33%, K 20% |
| 97.2 | 102.8 | A′ (⊥ b) | 114 | 3.9 | 0 35 65 | Br 39%, K 27%, Se 17% |
| 98.1 | 101.9 | A′ (⊥ b) | 41.1 | 1.4 | 0 77 23 | K 49%, Br 48% |
| 101.5 | 98.5 | A′ (⊥ b) | 11.5 | 0.4 | 0 42 58 | Br 69% |
| 102.2 | 97.8 | A″ (∥ b) | 1.83 | 0.1 | 100 0 0 | K 70%, Br 29% |
| 103.2 | 96.9 | A′ (⊥ b) | 117 | 4.0 | 0 90 10 | Br 40%, K 39% |
| 108.0 | 92.6 | A′ (⊥ b) | 15.7 | 0.5 | 0 89 11 | Mn 45%, Br 36% |
| 110.1 | 90.8 | A″ (∥ b) | 0.0331 | 0.0 | 100 0 0 | K 64%, Br 36% |
| 110.8 | 90.2 | A′ (⊥ b) | 51.6 | 1.7 | 0 66 34 | K 46%, Br 43% |
| 112.7 | 88.7 | A′ (⊥ b) | 52.2 | 1.8 | 0 69 31 | Br 54%, K 34% |
| 120.6 | 82.9 | A″ (∥ b) | 172 | 5.8 | 100 0 0 | Br 37%, Mn 32%, K 30%; stretches Mn–Br |
| 121.5 | 82.3 | A″ (∥ b) | 91.6 | 3.1 | 100 0 0 | Br 37%, Mn 35%, K 28%; stretches Mn–Br |
| 122.2 | 81.8 | A′ (⊥ b) | 67.7 | 2.3 | 0 52 48 | Br 47%, K 27%, Mn 20% |
| 123.8 | 80.8 | A′ (⊥ b) | 90.4 | 3.1 | 0 32 68 | K 52%, Br 37% |
| 128.2 | 78.0 | A′ (⊥ b) | 96.8 | 3.3 | 0 68 32 | K 56%, Br 27% |
| 130.7 | 76.5 | A″ (∥ b) | 382 | 12.9 | 100 0 0 | Mn 53%, Se 23%, Br 23%; stretches Mn–Se and Mn–Br |
| 131.1 | 76.3 | A′ (⊥ b) | 12.2 | 0.4 | 0 4 96 | Br 35%, Mn 34%, K 25%; stretches Mn–Br |
| 134.1 | 74.6 | A′ (⊥ b) | 31.3 | 1.1 | 0 77 23 | K 58%, Br 18%, Mn 15% |
| 136.6 | 73.2 | A″ (∥ b) | 231 | 7.8 | 100 0 0 | Mn 55%, Br 44%; stretches Mn–Br |
| 137.0 | 73.0 | A′ (⊥ b) | 61.8 | 2.1 | 0 99 1 | K 48%, Br 28% |
| 144.9 | 69.0 | A′ (⊥ b) | 9.06 | 0.3 | 0 94 6 | K 51%, Se 19%, Br 16% |
| 152.0 | 65.8 | A′ (⊥ b) | 61.4 | 2.1 | 0 77 23 | Br 42%, Se 24%, K 23% |
| 156.7 | 63.8 | A′ (⊥ b) | 122 | 4.1 | 0 28 72 | K 40%, Br 32%, Se 16% |
| 158.2 | 63.2 | A′ (⊥ b) | 45.1 | 1.5 | 0 2 98 | K 41%, Se 31%, Br 21% |
| 160.3 | 62.4 | A′ (⊥ b) | 31.4 | 1.1 | 0 9 91 | K 40%, Br 37%, Se 16% |
| 167.2 | 59.8 | A″ (∥ b) | 101 | 3.4 | 100 0 0 | Mn 58%, Se 41%; stretches Mn–Se |
| 169.0 | 59.2 | A′ (⊥ b) | 24.7 | 0.8 | 0 1 99 | Mn 58%, Se 31%; stretches Mn–Se |
| 174.8 | 57.2 | A′ (⊥ b) | 46.9 | 1.6 | 0 0 100 | Mn 46%, Se 26%, Br 17%; stretches Mn–Se and Mn–Br |
| 179.5 | 55.7 | A′ (⊥ b) | 59.1 | 2.0 | 0 95 5 | Mn 58%, Br 17%, Se 16%; stretches Mn–Br |
| 187.2 | 53.4 | A′ (⊥ b) | 97.4 | 3.3 | 0 16 84 | Mn 66%; stretches Mn–Se and Mn–Br |
| 197.7 | 50.6 | A′ (⊥ b) | 126 | 4.3 | 0 38 62 | Mn 58%, Se 28%; stretches Mn–Se |
| 206.2 | 48.5 | A′ (⊥ b) | 24.0 | 0.8 | 0 60 40 | Mn 49%, Se 36%; stretches Mn–Se and Mn–Br |
| 212.5 | 47.1 | A′ (⊥ b) | 43.7 | 1.5 | 0 37 63 | Mn 66%, Se 22%; stretches Mn–Se and Mn–Br |
| 225.1 | 44.4 | A″ (∥ b) | 115 | 3.9 | 100 0 0 | Mn 57%, Se 43%; stretches Mn–Se |
| 226.6 | 44.1 | A′ (⊥ b) | 49.7 | 1.7 | 0 13 87 | Mn 56%, Se 34%; stretches Mn–Se |
| 251.3 | 39.8 | A′ (⊥ b) | 77.4 | 2.6 | 0 100 0 | Mn 67%, Se 21%; stretches Mn–Se and Mn–Br |

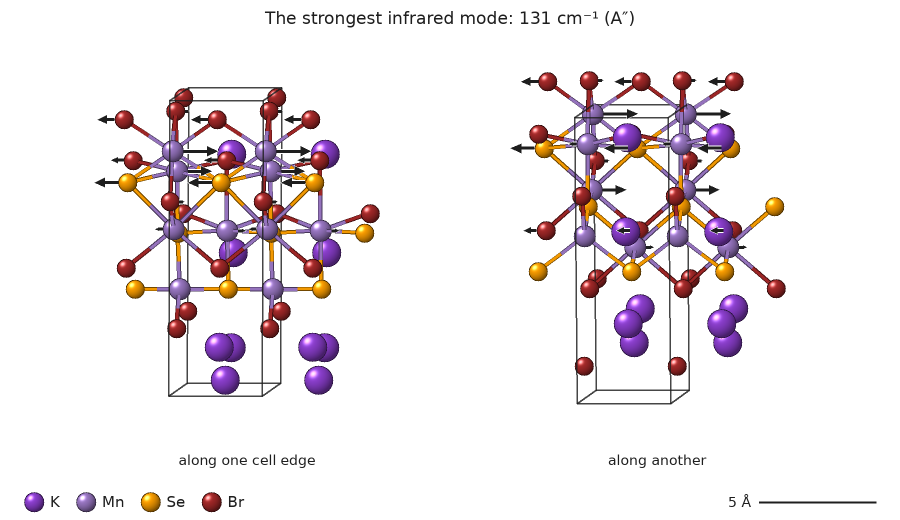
The strongest infrared mode of polymorph S12 of K5Mn5Se3Br9, at 131 cm⁻¹ (A″). Its kinetic energy and motion: Mn 53%, Se 23%, Br 23%; stretches Mn–Se and Mn–Br. The arrows give the atoms' displacements, much enlarged and seen along two edges of the cell. Those under 15% of the largest are left out.

### The spectrum

A line's oscillator tensor is S(αβ) = 4π(e²/4πε₀) p(α) p(β)/V, with e²/4πε₀ = 14.400 eV Å and V = 622.20 Å³, times 521.47² to put it in cm⁻². With ε∞, from the permittivity's run, in the last row:

| cm⁻¹ | S xx | yy | zz | yz | xz | xy |
| --- | --- | --- | --- | --- | --- | --- |
| 29.3 | 1934 | 0 | 0 | 0 | 0 | 0 |
| 34.1 | 34 | 0 | 0 | 0 | 0 | 0 |
| 34.3 | 0 | 11 | 0 | 0 | 0 | 0 |
| 36.1 | 4 | 0 | 0 | 0 | 0 | 0 |
| 40.4 | 0 | 463 | 11 | 71 | 0 | 0 |
| 43.8 | 0 | 414 | 34 | 119 | 0 | 0 |
| 48.9 | 0 | 71 | 720 | -226 | 0 | 0 |
| 49.6 | 96 | 0 | 0 | 0 | 0 | 0 |
| 53.9 | 5 | 0 | 0 | 0 | 0 | 0 |
| 54.4 | 0 | 12 | 237 | 53 | 0 | 0 |
| 57.0 | 1514 | 0 | 0 | 0 | 0 | 0 |
| 57.1 | 0 | 7 | 1 | 3 | 0 | 0 |
| 59.5 | 501 | 0 | 0 | 0 | 0 | 0 |
| 61.5 | 0 | 337 | 42 | 118 | 0 | 0 |
| 63.8 | 2047 | 0 | 0 | 0 | 0 | 0 |
| 68.8 | 24 | 0 | 0 | 0 | 0 | 0 |
| 69.0 | 0 | 405 | 269 | -330 | 0 | 0 |
| 69.9 | 652 | 0 | 0 | 0 | 0 | 0 |
| 71.0 | 0 | 58 | 175 | -101 | 0 | 0 |
| 76.9 | 0 | 2 | 45 | -9 | 0 | 0 |
| 78.4 | 0 | 165 | 496 | 286 | 0 | 0 |
| 81.4 | 0 | 150 | 505 | 275 | 0 | 0 |
| 82.8 | 0 | 507 | 13 | -81 | 0 | 0 |
| 86.6 | 80 | 0 | 0 | 0 | 0 | 0 |
| 88.8 | 0 | 263 | 2156 | 754 | 0 | 0 |
| 91.8 | 4497 | 0 | 0 | 0 | 0 | 0 |
| 94.8 | 0 | 2 | 2211 | 66 | 0 | 0 |
| 95.9 | 1117 | 0 | 0 | 0 | 0 | 0 |
| 97.2 | 0 | 3248 | 5976 | 4406 | 0 | 0 |
| 98.1 | 0 | 2551 | 780 | 1411 | 0 | 0 |
| 101.5 | 0 | 390 | 547 | 462 | 0 | 0 |
| 102.2 | 148 | 0 | 0 | 0 | 0 | 0 |
| 103.2 | 0 | 8566 | 961 | 2869 | 0 | 0 |
| 108.0 | 0 | 1131 | 140 | 397 | 0 | 0 |
| 110.1 | 3 | 0 | 0 | 0 | 0 | 0 |
| 110.8 | 0 | 2768 | 1420 | 1983 | 0 | 0 |
| 112.7 | 0 | 2916 | 1320 | -1962 | 0 | 0 |
| 120.6 | 13988 | 0 | 0 | 0 | 0 | 0 |
| 121.5 | 7429 | 0 | 0 | 0 | 0 | 0 |
| 122.2 | 0 | 2850 | 2640 | -2743 | 0 | 0 |
| 123.8 | 0 | 2332 | 5004 | -3416 | 0 | 0 |
| 128.2 | 0 | 5379 | 2478 | -3651 | 0 | 0 |
| 130.7 | 30980 | 0 | 0 | 0 | 0 | 0 |
| 131.1 | 0 | 41 | 946 | 198 | 0 | 0 |
| 134.1 | 0 | 1958 | 580 | -1066 | 0 | 0 |
| 136.6 | 18780 | 0 | 0 | 0 | 0 | 0 |
| 137.0 | 0 | 4980 | 36 | 422 | 0 | 0 |
| 144.9 | 0 | 687 | 48 | 181 | 0 | 0 |
| 152.0 | 0 | 3815 | 1163 | 2107 | 0 | 0 |
| 156.7 | 0 | 2797 | 7083 | -4451 | 0 | 0 |
| 158.2 | 0 | 89 | 3569 | 564 | 0 | 0 |
| 160.3 | 0 | 231 | 2318 | -732 | 0 | 0 |
| 167.2 | 8228 | 0 | 0 | 0 | 0 | 0 |
| 169.0 | 0 | 19 | 1986 | 195 | 0 | 0 |
| 174.8 | 0 | 3 | 3798 | -109 | 0 | 0 |
| 179.5 | 0 | 4550 | 243 | -1051 | 0 | 0 |
| 187.2 | 0 | 1286 | 6612 | -2916 | 0 | 0 |
| 197.7 | 0 | 3880 | 6353 | 4965 | 0 | 0 |
| 206.2 | 0 | 1158 | 788 | 956 | 0 | 0 |
| 212.5 | 0 | 1312 | 2234 | -1712 | 0 | 0 |
| 225.1 | 9351 | 0 | 0 | 0 | 0 | 0 |
| 226.6 | 0 | 521 | 3508 | -1352 | 0 | 0 |
| 251.3 | 0 | 6276 | 1 | 61 | 0 | 0 |
| ε∞ | 3.902 | 3.502 | 3.497 | -0.055 | 0.000 | 0.000 |

Each line is a damped oscillator, which adds S/(ω₀² − ω² − iγω) to ε∞. A harmonic calculation gives no γ, so for drawing and tabulating the curves it is set to 3 cm⁻¹ plus 2% of ω₀, which is a setting and not a result. The peaks' heights rest on that, and their areas don't. With the complex index N = √ε, the reflectivity at normal incidence is |(N − 1)/(N + 1)|² and the absorption coefficient is 4πω Im N, with ω in cm⁻¹. Where a line is strong enough for its longitudinal frequency to lie well above it compared with the damping, the real part of the permittivity along its polarisation is negative over much of the range between the two, so light of that polarisation is strongly reflected there (a reststrahlen band), with a peak reflectivity that depends on the assumed damping. The permittivity has off-diagonal entries, which mix the polarisations, so these curves from its diagonal are approximate.

| cm⁻¹ | ε xx (real, imaginary) | ε yy (real, imaginary) | ε zz (real, imaginary) | Reflectivity along x, y, z (%) | Mean absorption (cm⁻¹) |
| --- | --- | --- | --- | --- | --- |
| 4 | 12.97, 0.05 | 8.22, 0.01 | 7.79, 0.01 | 32.0 23.3 22.3 | 0.185 |
| 8 | 13.15, 0.12 | 8.25, 0.02 | 7.82, 0.02 | 32.2 23.4 22.4 | 0.791 |
| 12 | 13.47, 0.21 | 8.31, 0.04 | 7.86, 0.03 | 32.7 23.5 22.5 | 2.01 |
| 16 | 14.05, 0.36 | 8.39, 0.06 | 7.91, 0.04 | 33.5 23.7 22.6 | 4.38 |
| 20 | 15.10, 0.73 | 8.51, 0.08 | 7.99, 0.05 | 34.9 24.0 22.8 | 9.74 |
| 24 | 17.41, 2.01 | 8.68, 0.11 | 8.10, 0.07 | 37.8 24.3 23.0 | 27.4 |
| 28 | 20.60, 12.52 | 8.93, 0.17 | 8.24, 0.09 | 45.3 24.9 23.4 | 161 |
| 32 | 3.79, 5.78 | 9.35, 0.32 | 8.43, 0.13 | 26.2 25.7 23.8 | 178 |
| 36 | 7.66, 1.57 | 10.02, 0.76 | 8.71, 0.20 | 22.6 27.1 24.4 | 65.6 |
| 40 | 9.70, 0.82 | 10.12, 3.52 | 9.12, 0.40 | 26.5 28.9 25.3 | 124 |
| 44 | 11.13, 0.73 | 7.27, 3.26 | 9.69, 0.89 | 29.1 23.8 26.5 | 155 |
| 48 | 12.57, 1.15 | 7.38, 1.08 | 9.99, 3.40 | 31.5 21.7 28.6 | 179 |
| 52 | 14.01, 1.84 | 8.01, 0.56 | 7.47, 1.71 | 33.7 22.9 22.3 | 143 |
| 56 | 15.69, 6.77 | 8.77, 0.56 | 7.46, 1.15 | 38.2 24.6 21.9 | 268 |
| 60 | 10.86, 6.14 | 9.50, 1.26 | 8.37, 0.64 | 32.7 26.3 23.7 | 305 |
| 64 | 8.42, 8.85 | 8.95, 1.08 | 9.08, 0.66 | 34.6 25.1 25.3 | 447 |
| 68 | 8.05, 3.52 | 9.79, 1.69 | 9.92, 1.43 | 25.6 27.0 27.1 | 314 |
| 72 | 8.12, 2.19 | 9.30, 1.17 | 9.58, 1.46 | 24.2 25.9 26.5 | 244 |
| 76 | 10.10, 1.15 | 10.55, 1.09 | 10.98, 1.78 | 27.4 28.2 29.2 | 196 |
| 80 | 11.85, 1.13 | 11.42, 1.90 | 10.92, 2.97 | 30.4 29.9 29.8 | 298 |
| 84 | 13.85, 1.68 | 11.25, 2.33 | 11.79, 2.77 | 33.4 29.9 30.9 | 342 |
| 88 | 16.54, 3.96 | 13.18, 2.38 | 13.61, 6.58 | 37.5 32.8 36.0 | 618 |
| 92 | 12.30, 11.46 | 15.93, 3.58 | 13.12, 6.96 | 40.0 36.7 35.9 | 1109 |
| 96 | 9.04, 5.75 | 19.40, 11.15 | 11.00, 16.07 | 30.2 43.8 44.8 | 1687 |
| 100 | 11.16, 2.71 | 12.32, 14.26 | -0.02, 9.64 | 30.0 43.1 41.6 | 1845 |
| 104 | 13.94, 2.30 | 2.31, 18.79 | 1.79, 5.31 | 33.8 50.7 26.4 | 1992 |
| 108 | 17.23, 2.68 | 3.14, 10.28 | 4.99, 3.97 | 37.8 38.1 21.5 | 1405 |
| 112 | 21.73, 4.32 | 1.33, 11.63 | 4.75, 5.81 | 42.4 42.7 26.4 | 1836 |
| 116 | 28.94, 9.90 | 1.17, 5.63 | 5.54, 3.65 | 48.6 28.9 21.5 | 1536 |
| 120 | 27.96, 32.79 | 6.01, 6.50 | 9.12, 6.35 | 57.4 28.7 31.1 | 2484 |
| 124 | 8.79, 22.04 | 3.37, 10.18 | 2.91, 12.00 | 50.8 37.7 41.5 | 3544 |
| 128 | 22.12, 29.16 | 1.37, 11.07 | 0.21, 7.59 | 55.3 41.7 37.0 | 3659 |
| 132 | -8.40, 43.02 | 0.49, 7.14 | -0.23, 4.36 | 68.4 35.2 30.2 | 4674 |
| 136 | -13.66, 33.44 | -0.16, 9.26 | 1.07, 2.32 | 69.4 41.3 13.8 | 4571 |
| 140 | -22.69, 14.02 | -3.11, 4.89 | 2.93, 1.47 | 81.5 49.1 9.7 | 4396 |
| 144 | -14.83, 5.49 | -0.43, 3.11 | 4.69, 1.52 | 84.6 28.0 15.0 | 3376 |
| 148 | -9.79, 3.05 | 1.41, 3.19 | 6.63, 2.28 | 84.2 17.8 21.1 | 2865 |
| 152 | -6.47, 2.12 | 1.06, 5.87 | 8.43, 5.03 | 80.9 30.0 28.3 | 3167 |
| 156 | -3.94, 1.83 | -0.79, 5.03 | 7.12, 11.33 | 71.2 35.0 38.4 | 3606 |
| 160 | -1.61, 2.20 | -1.65, 2.64 | -1.35, 9.15 | 42.8 41.2 44.1 | 3564 |
| 164 | 0.53, 4.61 | -0.32, 1.30 | -0.54, 4.04 | 27.4 24.3 31.2 | 2654 |
| 168 | -4.36, 7.83 | 0.91, 0.99 | 1.60, 3.86 | 53.3 5.0 20.8 | 2944 |
| 172 | -5.27, 2.81 | 2.04, 1.16 | 1.98, 4.02 | 70.9 6.1 20.8 | 2795 |
| 176 | -3.56, 1.29 | 3.16, 2.31 | 0.71, 4.42 | 75.4 13.3 25.9 | 2878 |
| 180 | -2.37, 0.80 | 1.23, 4.31 | 1.64, 2.79 | 74.5 23.7 15.1 | 2813 |
| 184 | -1.52, 0.58 | 0.60, 2.28 | 3.40, 3.93 | 70.0 16.0 19.8 | 2421 |
| 188 | -0.85, 0.46 | 0.90, 2.00 | 0.62, 5.98 | 60.4 12.4 31.6 | 2676 |
| 192 | -0.29, 0.40 | 1.65, 1.57 | 0.60, 3.39 | 40.4 7.8 21.9 | 1913 |
| 196 | 0.20, 0.36 | 2.13, 2.83 | 1.53, 4.82 | 12.3 14.9 25.1 | 2051 |
| 200 | 0.65, 0.35 | 0.26, 2.49 | -1.49, 4.00 | 2.1 19.7 38.2 | 2485 |
| 204 | 1.09, 0.37 | 0.78, 1.58 | -0.60, 2.10 | 0.8 10.1 28.3 | 1755 |
| 208 | 1.55, 0.43 | 0.81, 1.45 | 0.12, 1.82 | 1.8 8.9 17.8 | 1520 |
| 212 | 2.08, 0.57 | 0.89, 1.39 | 0.28, 2.17 | 4.1 8.1 17.8 | 1588 |
| 216 | 2.77, 0.94 | 0.81, 0.80 | 0.05, 1.36 | 7.5 4.0 16.8 | 1352 |
| 220 | 3.64, 2.06 | 1.26, 0.49 | 0.83, 1.06 | 13.4 1.5 5.9 | 1149 |
| 224 | 2.67, 5.20 | 1.64, 0.51 | 1.34, 1.76 | 24.8 2.4 9.3 | 1987 |
| 228 | -1.37, 3.57 | 1.70, 0.53 | 0.03, 2.04 | 37.0 2.6 19.9 | 2688 |
| 232 | -0.88, 1.36 | 1.94, 0.36 | 0.01, 0.86 | 36.6 3.0 17.0 | 1844 |
| 236 | -0.13, 0.67 | 2.27, 0.36 | 0.47, 0.44 | 23.3 4.4 4.8 | 1039 |
| 240 | 0.37, 0.41 | 2.64, 0.47 | 0.82, 0.28 | 6.6 6.1 0.8 | 599 |
| 244 | 0.73, 0.28 | 3.11, 0.83 | 1.08, 0.20 | 1.2 8.5 0.3 | 503 |
| 248 | 1.00, 0.21 | 3.41, 1.97 | 1.28, 0.16 | 0.3 12.6 0.5 | 715 |
| 252 | 1.22, 0.17 | 1.41, 3.07 | 1.45, 0.13 | 0.4 17.2 0.9 | 1184 |
| 256 | 1.39, 0.14 | 0.54, 1.35 | 1.59, 0.11 | 0.8 10.3 1.4 | 834 |
| 260 | 1.54, 0.12 | 0.97, 0.59 | 1.71, 0.09 | 1.2 2.0 1.8 | 405 |
| 264 | 1.68, 0.10 | 1.32, 0.33 | 1.81, 0.08 | 1.7 1.0 2.2 | 233 |
| 268 | 1.79, 0.09 | 1.57, 0.21 | 1.90, 0.07 | 2.1 1.4 2.6 | 162 |
| 272 | 1.90, 0.08 | 1.75, 0.15 | 1.99, 0.06 | 2.5 2.0 2.9 | 124 |
| 276 | 1.99, 0.07 | 1.89, 0.12 | 2.06, 0.06 | 2.9 2.5 3.2 | 101 |
| 280 | 2.08, 0.06 | 2.00, 0.09 | 2.13, 0.05 | 3.3 3.0 3.5 | 86.0 |
| 284 | 2.15, 0.06 | 2.09, 0.08 | 2.19, 0.05 | 3.6 3.4 3.8 | 74.9 |
| 288 | 2.22, 0.05 | 2.18, 0.07 | 2.25, 0.04 | 3.9 3.7 4.0 | 66.4 |
| 292 | 2.29, 0.05 | 2.25, 0.06 | 2.30, 0.04 | 4.2 4.0 4.2 | 59.7 |
| 296 | 2.35, 0.05 | 2.31, 0.05 | 2.35, 0.04 | 4.4 4.3 4.4 | 54.3 |

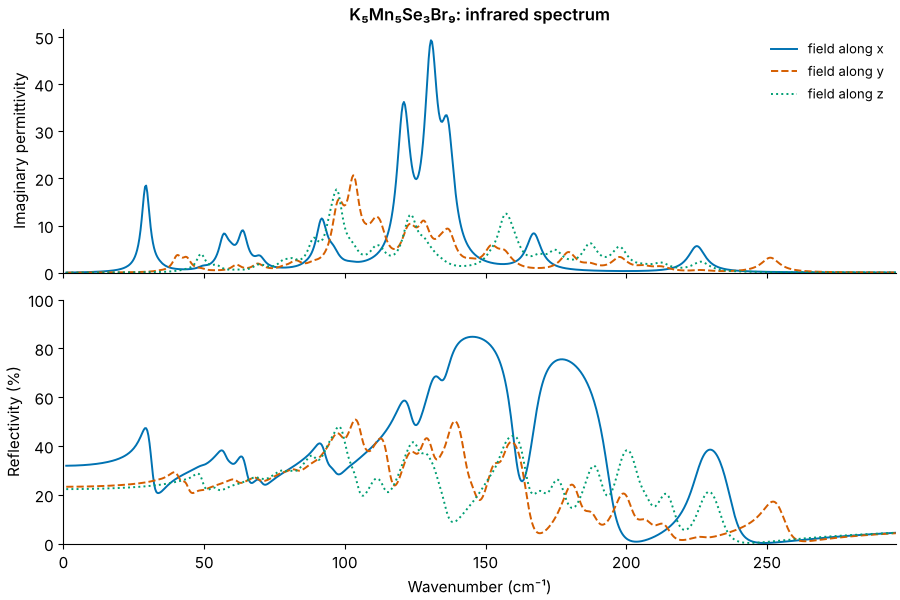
The imaginary permittivity (top) and the reflectivity at normal incidence (bottom) of polymorph S12 of K5Mn5Se3Br9, for light polarised along each Cartesian axis. Each line has an assumed width of 3 cm⁻¹ plus 2% of its frequency.

Without damping, the widest bands of negative permittivity are 167–194 cm⁻¹ along x; 157–165 cm⁻¹ along y; 227–234 cm⁻¹ along z (a break under 0.5 cm⁻¹ doesn't end one).

### Error bars

The whole strength is 2952 ± 1 km/mol per formula unit. Worked out again, it changes by 0.8 with the field's response from the other k-mesh.

The error bars are numerical, and rounded up. They leave out the functional's own error, which is usually the larger, and all effects of temperature.

### Limits

Widths are assumed. Overtones, combinations, free carriers and the shifts that a powder's grains cause are left out.

## Phonon polaritons: polymorph S12 of K5Mn5Se3Br9

The modes are from r²SCAN+rVV10 with a Hubbard U of 2.8 eV on Mn, and the response to a field from HSE06, in our DFT code. The log of the vibrations tells of the spins and the U.

Light and a polar vibration of the same frequency mix into a phonon polariton. Its wave vector is k = 2πν√ε(ν), where ε(ν) is ε∞ plus each mode's S/(ν₀² − ν²). The strengths S follow from the Born charges and the modes, and are printed in the log of the infrared spectrum.

With ε∞ of 3.902, 3.502 and 3.497 along x, y and z, and without damping, these give the following. A dash marks a negative permittivity, at which no wave travels. Only the diagonal is used, which is approximate in a crystal of this low symmetry.

| cm⁻¹ | ε xx | ε yy | ε zz | k/2π along x, y, z's fields (cm⁻¹) |
| --- | --- | --- | --- | --- |
| 5.4 | 13.02 | 8.23 | 7.80 | 19 15 15 |
| 10.4 | 13.33 | 8.28 | 7.84 | 38 30 29 |
| 15.4 | 13.96 | 8.38 | 7.90 | 58 45 43 |
| 20.4 | 15.37 | 8.53 | 8.00 | 80 60 58 |
| 25.4 | 20.27 | 8.76 | 8.14 | 114 75 72 |
| 30.4 | -18.05 | 9.18 | 8.35 | – 92 88 |
| 35.4 | 6.61 | 9.92 | 8.67 | 91 112 104 |
| 40.4 | 9.79 | 149.46 | 12.52 | 126 494 143 |
| 45.4 | 11.68 | 4.76 | 10.38 | 155 99 146 |
| 50.4 | 12.44 | 7.31 | 4.16 | 178 136 103 |
| 55.4 | 21.75 | 8.62 | 5.67 | 258 163 132 |
| 60.4 | 7.34 | 11.47 | 8.66 | 164 205 178 |
| 65.4 | 0.21 | 9.41 | 9.59 | 30 201 203 |
| 70.4 | -0.77 | 8.30 | 10.64 | – 203 230 |
| 75.4 | 9.68 | 10.51 | 11.34 | 235 244 254 |
| 80.4 | 12.10 | 12.74 | 13.01 | 280 287 290 |
| 85.4 | 15.50 | 11.49 | 13.95 | 336 289 319 |
| 90.4 | 30.64 | 14.32 | 7.39 | 500 342 246 |
| 95.4 | 17.40 | 28.01 | 5.41 | 398 505 222 |
| 100.4 | 11.31 | 15.72 | -2.02 | 338 398 – |
| 105.4 | 15.04 | -9.02 | 1.38 | 409 – 124 |
| 110.4 | 20.25 | 34.21 | 21.89 | 497 646 517 |
| 115.4 | 31.03 | -2.44 | 4.01 | 643 – 231 |
| 120.4 | 293.99 | 11.79 | 15.76 | 2064 413 478 |
| 125.4 | 13.26 | 1.02 | -8.03 | 457 127 – |
| 130.4 | 447.23 | -5.47 | 1.75 | 2758 – 173 |
| 135.4 | 32.98 | 4.11 | -1.03 | 778 275 – |
| 140.4 | -29.36 | -5.15 | 3.01 | – – 244 |
| 145.4 | -13.86 | -4.80 | 5.21 | – – 332 |
| 150.4 | -7.98 | 8.13 | 10.64 | – 429 491 |
| 155.4 | -4.32 | 3.86 | 25.64 | – 305 787 |
| 160.4 | -0.83 | -11.76 | -97.29 | – – – |
| 165.4 | 10.66 | -0.03 | 0.35 | 540 – 98 |
| 170.4 | -9.70 | 1.65 | -1.29 | – 219 – |
| 175.4 | -4.20 | 4.23 | -17.46 | – 361 – |
| 180.4 | -2.40 | -11.97 | 1.11 | – – 190 |
| 185.4 | -1.32 | 1.96 | 11.21 | – 259 621 |
| 190.4 | -0.53 | 0.84 | -2.50 | – 174 – |
| 195.4 | 0.12 | 5.15 | 6.27 | 66 444 489 |
| 200.4 | 0.69 | -1.89 | -5.17 | 167 – – |
| 205.4 | 1.27 | 3.92 | 1.66 | 231 407 265 |
| 210.4 | 1.93 | 1.75 | 2.08 | 292 278 303 |
| 215.4 | 2.92 | 0.07 | -1.12 | 368 55 – |
| 220.4 | 5.40 | 1.27 | 1.09 | 512 248 230 |
| 225.4 | -78.05 | 2.56 | 7.02 | – 360 597 |
| 230.4 | -2.56 | 1.67 | -1.18 | – 298 – |
| 235.4 | -0.48 | 2.24 | 0.26 | – 352 120 |
| 240.4 | 0.33 | 2.81 | 0.80 | 138 403 215 |
| 245.4 | 0.79 | 3.95 | 1.13 | 219 488 261 |
| 250.4 | 1.11 | 16.52 | 1.37 | 264 1018 293 |
| 255.4 | 1.36 | -0.96 | 1.56 | 297 – 319 |
| 260.4 | 1.55 | 0.78 | 1.71 | 324 230 341 |
| 265.4 | 1.71 | 1.35 | 1.84 | 347 308 360 |
| 270.4 | 1.85 | 1.65 | 1.95 | 368 347 378 |
| 275.4 | 1.97 | 1.85 | 2.05 | 387 375 394 |
| 280.4 | 2.08 | 2.00 | 2.13 | 404 397 410 |
| 285.4 | 2.18 | 2.12 | 2.21 | 421 415 424 |
| 290.4 | 2.26 | 2.21 | 2.28 | 437 432 439 |
| 295.4 | 2.34 | 2.30 | 2.34 | 452 448 452 |
| 300.4 | 2.41 | 2.37 | 2.40 | 467 462 465 |
| 305.4 | 2.48 | 2.43 | 2.45 | 481 476 478 |
| 310.4 | 2.54 | 2.49 | 2.50 | 495 489 491 |
| 315.4 | 2.60 | 2.54 | 2.55 | 509 502 503 |
| 320.4 | 2.65 | 2.58 | 2.59 | 522 515 515 |

Where some of the whole tensor's principal values are negative and others positive the crystal is hyperbolic, and guides light on cones. These are the ranges over which the number of negative values stays the same, leaving out those narrower than 3 cm⁻¹:

| From (cm⁻¹) | To (cm⁻¹) | Signs |
| --- | --- | --- |
| 103 | 107 | one principal value negative |
| 114 | 121 | one principal value negative |
| 137 | 143 | two negative |
| 147 | 152 | one principal value negative |
| 152 | 156 | two negative |
| 163 | 167 | one principal value negative |
| 171 | 175 | one principal value negative |
| 175 | 179 | two negative |
| 180 | 184 | two negative |
| 184 | 187 | one principal value negative |
| 187 | 194 | two negative |
| 194 | 198 | one principal value negative |
| 198 | 205 | one principal value negative |
| 206 | 212 | one principal value negative |
| 214 | 217 | one principal value negative |
| 227 | 234 | two negative |
| 234 | 238 | one principal value negative |
| 251 | 257 | one principal value negative |

A flat face binds a surface polariton near where ε rises through −1, and a small sphere resonates where it rises through −2. Taking each axis as if it were isotropic, and leaving out crossings that lie within 1 cm⁻¹ of a mode with strength along that axis:

| Axis | ε = −1 (cm⁻¹) | ε = −2 (cm⁻¹) |
| --- | --- | --- |
| x | 32, 65, 93, 124, 134, 160, 187, 233 | 32, 65, 93, 124, 134, 159, 182, 231 |
| y | 99, 106, 116, 125, 143, 146, 154, 163, 183, 189, 201, 208, 214, 255 | 106, 116, 125, 142, 154, 162, 182, 188, 200, 214, 254 |
| z | 101, 105, 114, 126, 133, 135, 165, 170, 178, 191, 204, 208, 216, 231 | 100, 104, 126, 130, 132, 164, 170, 177, 191, 202, 215, 229 |

With a break of under 0.5 cm⁻¹ taken as none, the widest band in which ε is under −1 is 136.6–160.2 cm⁻¹ along x, 156.7–163.3 cm⁻¹ along y and 197.7–203.5 cm⁻¹ along z. Such a band can end within 1 cm⁻¹ of a mode, and so at a crossing that the table leaves out.

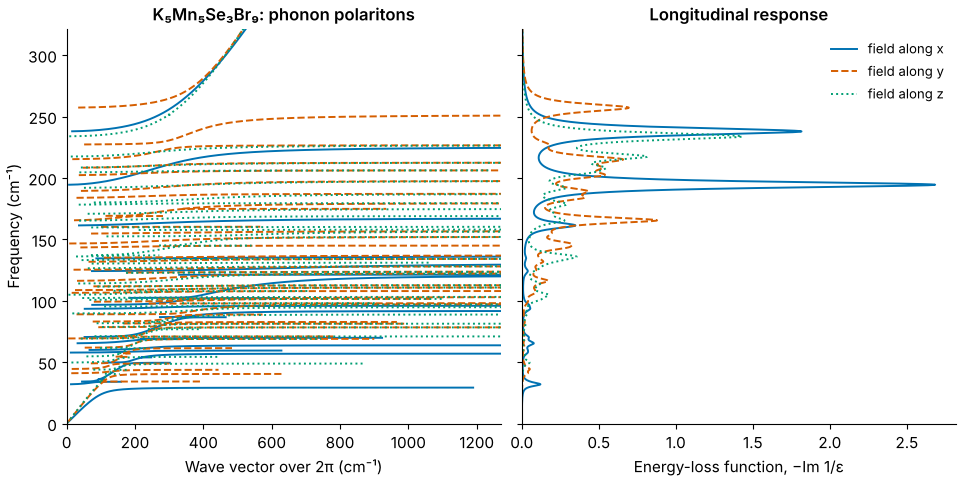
Left: the dispersion of light in polymorph S12 of K5Mn5Se3Br9, without damping, for a field along each Cartesian axis. No wave travels where a curve is missing. Right: the energy-loss function with the assumed widths, which peaks at the longitudinal frequencies.

The widest ranges over which it is hyperbolic without a break, on a grid with steps of 0.05 cm⁻¹, are 167–205, 132–158 and 111–127 cm⁻¹.

## Isotope shifts of the vibrations: polymorph S12 of K5Mn5Se3Br9

The modes are from r²SCAN+rVV10 with a Hubbard U of 2.8 eV on Mn, in our DFT code. The log of the vibrations tells of the spins and the U.

Changing an isotope changes the masses and leaves the force constants alone, so the shifts show which atoms each line belongs to. The dynamical matrix was built again from the force constants that were calculated for the vibrations at Γ, with each of the elements below in turn given another mass, and modes were paired by the overlap of their eigenvectors. A star marks a pair whose squared overlap is under 0.7, where the new mass mixes neighbouring modes and the shift means little. The masses are physical constants.

| Element | Usual mass (amu) | Substituted mass (amu) |
| --- | --- | --- |
| K | 39.098 | 40.962 |
| Se | 78.971 | 81.917 |
| Br | 79.904 | 80.916 |

| cm⁻¹ | Symmetry | K's share (%), and shift with ⁴¹K (cm⁻¹) | Se's share (%), and shift with ⁸²Se (cm⁻¹) | Br's share (%), and shift with ⁸¹Br (cm⁻¹) |
| --- | --- | --- | --- | --- |
| 29.3 | A″ | 0, 0.00 | 4, -0.02 | 56, -0.10 |
| 34.1 | A″ | 26, -0.21 | 8, -0.05 | 53, -0.11 |
| 34.3 | A′ | 3, -0.02 | 18, -0.12 | 62, -0.13 |
| 36.1 | A″ | 2, -0.01 | 23, -0.16 | 45, -0.10 |
| 40.4 | A′ | 10, -0.10 | 17, -0.13 | 59, -0.15 |
| 43.8 | A′ | 25, -0.26 | 8, -0.06 | 61, -0.17 |
| 48.9 | A′ | 22, -0.25 | 13, -0.12 | 49, -0.15 |
| 49.6 | A″ | 17, -0.21 | 9, -0.08 | 62, -0.19 |
| 53.9 | A″ | 11, -0.13 | 9, -0.09 | 57, -0.19 |
| 54.4 | A′ | 26, -0.34 | 2, -0.02 | 64, -0.22 |
| 57.0 | A″ | 17, -0.26 | 8, -0.09 | 69, -0.25 |
| 57.1 | A′ | 16, -0.22 | 5, -0.05 | 69, -0.25 |
| 59.5 | A″ | 25, -0.32 | 8, -0.08 | 65, -0.24 |
| 61.5 | A′ | 19, -0.28 | 16, -0.18 | 51, -0.20 |
| 63.8 | A″ | 21, -0.32 | 5, -0.06 | 70, -0.28 |
| 68.8 | A″ | 0, -0.01 | 49, -0.61 | 15, -0.06 |
| 69.0 | A′ | 16, -0.27 | 11, -0.15 | 65, -0.28 |
| 69.9 | A″ | 2, -0.04 | 0, 0.00 | 90, -0.39 |
| 71.0 | A′ | 14, -0.24 | 11, -0.14 | 64, -0.29 |
| 76.9 | A′ | 2, -0.03 | 12, -0.17 | 59, -0.29 |
| 78.4 | A′ | 35, -0.64 | 8, -0.12 | 44, -0.21 |
| 81.4 | A′ | 10, -0.20 | 2, -0.02 | 79, -0.40 |
| 82.8 | A′ | 10, -0.19 | 2, -0.03 | 80, -0.41 |
| 86.6 | A″ | 89, -1.78 | 2, -0.04 | 9, -0.05 |
| 88.8 | A′ | 17, -0.35 | 6, -0.09 | 67, -0.38 |
| 91.8 | A″ | 63, -1.40 | 13, -0.25 | 21, -0.12 |
| 94.8 | A′ | 23, -0.52 | 10, -0.18 | 50, -0.30 |
| 95.9 | A″ | 20, -0.35 | 35, -0.58 | 33, -0.20 |
| 97.2 | A′ | 27, -0.78 | 17, -0.32 | 39, -0.24 |
| 98.1 | A′ | 49, -0.94 | 1, -0.01 | 48, -0.30 |
| 101.5 | A′ | 15, -0.38 | 6, -0.11 | 69, -0.44 |
| 102.2 | A″ | 70, -1.64 | 1, -0.01 | 29, -0.18 |
| 103.2 | A′ | 39, -0.92 | 10, -0.19 | 40, -0.26 |
| 108.0 | A′ | 13, -0.32 | 6, -0.12 | 36, -0.25 |
| 110.1 | A″ | 64, -1.60 | 0, 0.00 | 36, -0.25 |
| 110.8 | A′ | 46, -1.12 | 2, -0.04 | 43, -0.30 |
| 112.7 | A′ | 34, -0.83 | 4, -0.08 | 54, -0.38 |
| 120.6 | A″ | 30, -1.32 | 0, -0.01 | 37, -0.28 |
| 121.5 | A″ | 28, -0.31 | 0, 0.00 | 37, -0.28 |
| 122.2 | A′ | 27, -1.19 | 7, -0.16 | 47, -0.37 |
| 123.8 | A′ | 52, -1.09 | 5, -0.11 | 37, -0.28 |
| 128.2 | A′ | 56, -1.65 | 9, -0.22 | 27, -0.22 |
| 130.7 | A″ | 1, -0.02 | 23, -0.54 | 23, -0.19 |
| 131.1 | A′ | 25, -0.92 | 6, -0.16 | 35, -0.28 |
| 134.1 | A′ | 58, -1.62 | 9, -0.23 | 18, -0.15 |
| 136.6 | A″ | 0, 0.00 | 1, -0.03 | 44, -0.37 |
| 137.0 | A′ | 48, -1.49 | 13, -0.32 | 28, -0.24 |
| 144.9 | A′ | 51, -1.82 | 19, -0.52 | 16, -0.14 |
| 152.0 | A′ | 23, -1.02 | 24, -0.73 | 42, -0.40 |
| 156.7 | A′ | 40, -1.36 | 16, -0.46 | 32, -0.31 |
| 158.2 | A′ | 41, -1.46 | 31, -0.81 | 21, -0.21 |
| 160.3 | A′ | 40, -1.23 | 16, -0.45 | 37, -0.36 |
| 167.2 | A″ | 0, 0.00 | 41, -1.24 | 1, -0.01 |
| 169.0 | A′ | 2, -0.06 | 31, -0.97 | 10, -0.10 |
| 174.8 | A′ | 12, -0.41 | 26, -0.84 | 17, -0.19 |
| 179.5 | A′ | 9, -0.37 | 16, -0.48 | 17, -0.18 |
| 187.2 | A′ | 6, -0.25 | 13, -0.42 | 15, -0.17 |
| 197.7 | A′ | 8, -0.33 | 28, -0.99 | 6, -0.08 |
| 206.2 | A′ | 4, -0.17 | 36, -1.41 | 11, -0.15 |
| 212.5 | A′ | 2, -0.10 | 22, -0.80 | 10, -0.13 |
| 225.1 | A″ | 0, 0.00 | 43, -1.74 | 0, 0.00 |
| 226.6 | A′ | 1, -0.03 | 34, -1.33 | 10, -0.13 |
| 251.3 | A′ | 1, -0.04 | 21, -0.91 | 12, -0.18 |

For a small change of mass, or a mode that the element dominates, and unless the mode mixes with a near one of its own symmetry, a shift is close to ω[√(1 − s(1 − m/m′)) − 1], where m and m′ are the two masses and s is the element's share of the kinetic energy. That is exact for a diatomic molecule, and for any mode to first order in the change of mass. For the mode at 145 cm⁻¹ (A′) with ⁴¹K that is 144.9 × [√(1 − 0.512 × 0.0455) − 1] = -1.70 cm⁻¹, against -1.82 from the whole matrix. The shifts are harmonic, and leave out the change of volume and the disorder of a mixture of isotopes.

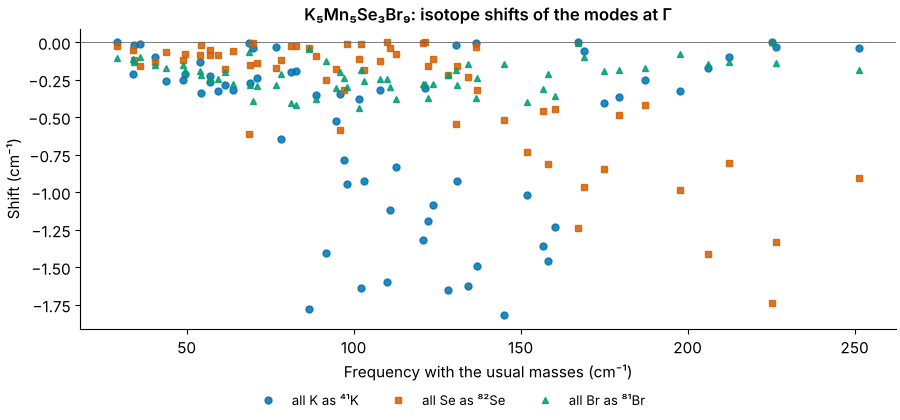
How far each real mode at Γ of polymorph S12 of K5Mn5Se3Br9 moves when all atoms of one element are given another isotope's mass.

## The vibrations under pressure: polymorph S12 of K5Mn5Se3Br9

The modes are from r²SCAN+rVV10 with a Hubbard U of 2.8 eV on Mn, in our DFT code. The log of the vibrations tells of the spins and the U.

Pressure shortens bonds and usually raises their frequencies, and a mode that falls instead may point to a coming distortion. The elastic constants and the atoms' shifts under strain, from strained cells, gave the cell and the atoms for a small pressure of each sign. Each of those cells then had its force constants calculated as the relaxed one had, by displacements of 0.015 Å in r²SCAN+rVV10 with a Hubbard U of 2.8 eV on Mn, in our DFT code.

### The squeezed cell

Its vectors, as rows in Å, are:

```
 3.9815  -0.0001   0.0000
 0.0002  12.3242  -0.0272
 0.0001   1.3859  12.5255
```

It returned this stress in GPa, positive in tension:

```
-0.3263   0.0000   0.0000
 0.0000  -0.3265   0.0003
 0.0000   0.0003  -0.3277
```

So its pressure is +0.3273 GPa from the relaxed cell's -0.0005, at a volume -1.20% from it. The largest force left on an atom is 1.4 meV/Å. Its displaced cells returned these forces in eV/Å, with the shifts in Å:

```
at rest
K1 0.00000 0.00053 0.00011
K2 0.00000 -0.00039 -0.00043
K3 0.00000 -0.00022 0.00000
K4 0.00000 -0.00016 -0.00015
K5 0.00000 0.00004 0.00020
Mn1 0.00000 -0.00040 -0.00023
Mn2 0.00000 0.00061 -0.00037
Mn3 0.00000 -0.00004 -0.00087
Mn4 0.00000 -0.00006 0.00028
Mn5 0.00000 0.00071 -0.00015
Se1 0.00000 -0.00039 0.00041
Se2 0.00000 0.00133 -0.00053
Se3 0.00000 0.00047 0.00053
Br1 0.00000 -0.00063 0.00000
Br2 0.00000 0.00050 0.00015
Br3 0.00000 -0.00030 -0.00034
Br4 0.00000 -0.00044 0.00123
Br5 0.00000 0.00029 0.00011
Br6 0.00000 -0.00123 -0.00026
Br7 0.00000 0.00010 -0.00004
Br8 0.00000 -0.00059 0.00125
Br9 0.00000 0.00028 -0.00088

K1 moved by 0.00461 0.01427 -0.00003
K1 -0.00608 -0.03995 -0.00150
K2 -0.00005 -0.00243 0.00130
K3 -0.00007 0.00439 0.00085
K4 -0.00005 0.00486 -0.00032
K5 -0.00007 -0.00161 0.00320
Mn1 0.00002 0.00260 -0.00165
Mn2 0.00000 0.00264 -0.00116
Mn3 0.00000 0.00156 -0.00031
Mn4 0.00002 0.00068 -0.00129
Mn5 -0.00006 0.00350 -0.00286
Se1 -0.00001 -0.00186 0.00114
Se2 -0.00046 0.00708 -0.00829
Se3 0.00001 -0.00156 0.00191
Br1 0.00000 -0.00288 -0.00012
Br2 0.00001 0.00141 0.00036
Br3 0.00338 0.01203 0.00654
Br4 0.00000 -0.00235 0.00163
Br5 0.00352 0.00921 0.00725
Br6 0.00000 -0.00078 0.00010
Br7 0.00001 -0.00101 -0.00048
Br8 -0.00015 0.00521 -0.00452
Br9 0.00001 -0.00072 -0.00176

K1 moved by -0.00461 -0.01427 0.00003
K1 0.00615 0.04129 0.00178
K2 0.00005 0.00165 -0.00217
K3 0.00006 -0.00479 -0.00081
K4 0.00005 -0.00523 0.00002
K5 0.00008 0.00169 -0.00280
Mn1 -0.00003 -0.00340 0.00117
Mn2 0.00000 -0.00141 0.00041
Mn3 0.00000 -0.00165 -0.00143
Mn4 -0.00003 -0.00079 0.00185
Mn5 0.00005 -0.00208 0.00257
Se1 0.00001 0.00106 -0.00033
Se2 0.00042 -0.00431 0.00696
Se3 -0.00001 0.00250 -0.00084
Br1 0.00000 0.00163 0.00012
Br2 -0.00001 -0.00041 -0.00006
Br3 -0.00368 -0.01301 -0.00760
Br4 0.00000 0.00148 0.00082
Br5 -0.00328 -0.00846 -0.00673
Br6 0.00000 -0.00169 -0.00063
Br7 -0.00001 0.00122 0.00039
Br8 0.00018 -0.00656 0.00730
Br9 -0.00001 0.00128 0.00001

K1 moved by 0.00000 0.00165 0.01491
K1 0.00000 -0.00608 -0.04693
K2 0.00000 0.00002 0.00472
K3 0.00000 0.00283 -0.00162
K4 0.00000 0.00152 -0.00232
K5 0.00000 0.00141 0.00522
Mn1 0.00000 -0.00346 0.00003
Mn2 0.00000 0.00097 0.00134
Mn3 0.00000 -0.00064 0.00135
Mn4 0.00000 -0.00043 0.00365
Mn5 0.00000 -0.00199 0.00358
Se1 0.00000 0.00042 -0.00137
Se2 0.00000 -0.00540 0.01095
Se3 0.00000 0.00171 -0.00241
Br1 0.00000 -0.00013 0.00151
Br2 0.00000 0.00023 -0.00160
Br3 0.00000 0.00820 0.00831
Br4 0.00000 0.00009 0.00155
Br5 0.00000 0.00879 0.01190
Br6 0.00000 -0.00102 -0.00246
Br7 0.00000 -0.00064 -0.00161
Br8 0.00000 -0.00611 0.00840
Br9 0.00000 -0.00029 -0.00218

K1 moved by 0.00000 -0.00165 -0.01491
K1 0.00000 0.00694 0.04713
K2 0.00000 -0.00080 -0.00553
K3 0.00000 -0.00327 0.00163
K4 0.00000 -0.00183 0.00203
K5 0.00000 -0.00137 -0.00487
Mn1 0.00000 0.00267 -0.00050
Mn2 0.00000 0.00026 -0.00208
Mn3 0.00000 0.00055 -0.00309
Mn4 0.00000 0.00033 -0.00309
Mn5 0.00000 0.00339 -0.00388
Se1 0.00000 -0.00121 0.00218
Se2 0.00000 0.00848 -0.01247
Se3 0.00000 -0.00077 0.00347
Br1 0.00000 -0.00113 -0.00152
Br2 0.00000 0.00077 0.00190
Br3 0.00000 -0.00909 -0.00911
Br4 0.00000 -0.00097 0.00091
Br5 0.00000 -0.00781 -0.01136
Br6 0.00000 -0.00144 0.00193
Br7 0.00000 0.00085 0.00153
Br8 0.00000 0.00462 -0.00563
Br9 0.00000 0.00085 0.00043

K2 moved by 0.00461 0.01427 -0.00003
K1 -0.00005 -0.00150 0.00073
K2 -0.00523 -0.02527 0.00164
K3 -0.00003 0.00157 -0.00161
K4 0.00000 0.00073 0.00025
K5 -0.00005 -0.00205 -0.00088
Mn1 0.00000 0.00024 -0.00020
Mn2 -0.00006 0.00686 0.00025
Mn3 -0.00001 0.00440 -0.00222
Mn4 0.00001 0.00228 0.00319
Mn5 0.00004 0.00749 -0.00030
Se1 -0.00002 -0.00409 0.00067
Se2 0.00000 0.00108 -0.00096
Se3 0.00001 -0.00187 0.00010
Br1 0.00000 -0.00152 -0.00003
Br2 0.00131 0.00289 0.00247
Br3 0.00000 0.00029 -0.00073
Br4 0.00001 -0.00307 0.00148
Br5 0.00254 0.00400 -0.00352
Br6 0.00139 0.00183 -0.00274
Br7 0.00003 0.00429 -0.00105
Br8 0.00008 0.00203 0.00362
Br9 0.00000 -0.00058 -0.00014

K2 moved by -0.00461 -0.01427 0.00003
K1 0.00005 0.00258 -0.00049
K2 0.00521 0.02450 -0.00256
K3 0.00002 -0.00202 0.00160
K4 0.00000 -0.00106 -0.00054
K5 0.00005 0.00214 0.00127
Mn1 0.00000 -0.00105 -0.00024
Mn2 0.00006 -0.00561 -0.00099
Mn3 0.00001 -0.00447 0.00049
Mn4 -0.00002 -0.00242 -0.00261
Mn5 -0.00005 -0.00611 0.00000
Se1 0.00003 0.00331 0.00014
Se2 0.00000 0.00160 -0.00010
Se3 -0.00001 0.00281 0.00094
Br1 0.00000 0.00027 0.00003
Br2 -0.00123 -0.00186 -0.00210
Br3 0.00000 -0.00089 0.00005
Br4 -0.00001 0.00219 0.00099
Br5 -0.00245 -0.00342 0.00366
Br6 -0.00153 -0.00455 0.00242
Br7 -0.00005 -0.00363 0.00097
Br8 -0.00007 -0.00345 -0.00129
Br9 0.00000 0.00114 -0.00161

K2 moved by 0.00000 0.00165 0.01491
K1 0.00000 0.00211 0.00508
K2 0.00000 -0.00124 -0.03223
K3 0.00000 -0.00329 0.00109
K4 0.00000 0.00022 0.00069
K5 0.00000 -0.00144 0.00434
Mn1 0.00000 0.00037 0.00112
Mn2 0.00000 0.00090 -0.00171
Mn3 0.00000 -0.00128 -0.00062
Mn4 0.00000 0.00575 0.00270
Mn5 0.00000 0.00216 -0.00636
Se1 0.00000 -0.00003 0.00217
Se2 0.00000 0.00082 -0.00388
Se3 0.00000 -0.00116 0.00056
Br1 0.00000 -0.00072 -0.00117
Br2 0.00000 0.00132 0.00648
Br3 0.00000 -0.00067 -0.00231
Br4 0.00000 -0.00113 0.00239
Br5 0.00000 -0.00238 0.01070
Br6 0.00000 -0.00202 0.00459
Br7 0.00000 0.00088 0.00192
Br8 0.00000 0.00039 0.00590
Br9 0.00000 0.00045 -0.00145

K2 moved by 0.00000 -0.00165 -0.01491
K1 0.00000 -0.00106 -0.00491
K2 0.00000 0.00026 0.03156
K3 0.00000 0.00287 -0.00109
K4 0.00000 -0.00055 -0.00098
K5 0.00000 0.00150 -0.00391
Mn1 0.00000 -0.00117 -0.00157
Mn2 0.00000 0.00032 0.00096
Mn3 0.00000 0.00121 -0.00113
Mn4 0.00000 -0.00583 -0.00213
Mn5 0.00000 -0.00073 0.00608
Se1 0.00000 -0.00076 -0.00136
Se2 0.00000 0.00184 0.00283
Se3 0.00000 0.00208 0.00051
Br1 0.00000 -0.00054 0.00116
Br2 0.00000 -0.00011 -0.00583
Br3 0.00000 0.00008 0.00162
Br4 0.00000 0.00026 0.00007
Br5 0.00000 0.00320 -0.01097
Br6 0.00000 -0.00053 -0.00508
Br7 0.00000 -0.00071 -0.00200
Br8 0.00000 -0.00174 -0.00350
Br9 0.00000 0.00011 -0.00029

K3 moved by 0.00461 0.01427 -0.00003
K1 -0.00006 0.00510 0.00252
K2 -0.00002 0.00139 -0.00358
K3 -0.00693 -0.03004 0.01041
K4 -0.00008 0.00387 -0.00244
K5 0.00000 0.00061 0.00017
Mn1 0.00010 -0.00466 -0.00058
Mn2 0.00004 -0.00206 0.00380
Mn3 0.00001 0.00001 -0.00056
Mn4 0.00002 -0.00127 0.00095
Mn5 -0.00002 0.00485 0.00165
Se1 -0.00002 -0.00066 -0.00128
Se2 0.00007 0.00298 -0.00295
Se3 0.00001 0.00210 0.00031
Br1 0.00317 0.00605 -0.00546
Br2 0.00002 0.00078 0.00023
Br3 0.00000 -0.00198 -0.00049
Br4 0.00099 0.00300 -0.00050
Br5 0.00284 0.01360 -0.00308
Br6 0.00000 -0.00259 0.00007
Br7 -0.00013 0.00190 -0.00010
Br8 0.00000 -0.00300 0.00165
Br9 0.00001 0.00004 -0.00073

K3 moved by -0.00461 -0.01427 0.00003
K1 0.00007 -0.00408 -0.00231
K2 0.00003 -0.00219 0.00273
K3 0.00699 0.02998 -0.01053
K4 0.00008 -0.00417 0.00212
K5 0.00000 -0.00054 0.00022
Mn1 -0.00011 0.00388 0.00015
Mn2 -0.00004 0.00326 -0.00453
Mn3 0.00000 -0.00010 -0.00117
Mn4 -0.00003 0.00116 -0.00041
Mn5 0.00002 -0.00342 -0.00195
Se1 0.00003 -0.00013 0.00209
Se2 -0.00007 -0.00033 0.00191
Se3 -0.00001 -0.00117 0.00076
Br1 -0.00302 -0.00729 0.00531
Br2 -0.00002 0.00022 0.00006
Br3 0.00000 0.00138 -0.00019
Br4 -0.00088 -0.00357 0.00308
Br5 -0.00315 -0.01368 0.00354
Br6 0.00000 0.00012 -0.00059
Br7 0.00013 -0.00169 -0.00006
Br8 0.00000 0.00182 0.00084
Br9 -0.00001 0.00053 -0.00103

K3 moved by 0.00000 0.00165 0.01491
K1 0.00000 0.00193 -0.00132
K2 0.00000 -0.00187 0.00047
K3 0.00000 0.00696 -0.03285
K4 0.00000 -0.00270 -0.00184
K5 0.00000 0.00038 0.00090
Mn1 0.00000 0.00139 0.00654
Mn2 0.00000 0.00508 0.00420
Mn3 0.00000 0.00002 0.00145
Mn4 0.00000 -0.00075 0.00575
Mn5 0.00000 0.00189 0.00095
Se1 0.00000 -0.00127 -0.00098
Se2 0.00000 -0.00023 -0.00495
Se3 0.00000 0.00105 -0.00412
Br1 0.00000 -0.00721 0.01165
Br2 0.00000 0.00058 -0.00173
Br3 0.00000 -0.00018 -0.00005
Br4 0.00000 0.00058 0.00352
Br5 0.00000 -0.00173 0.00319
Br6 0.00000 -0.00145 -0.00100
Br7 0.00000 -0.00171 0.01112
Br8 0.00000 -0.00098 0.00140
Br9 0.00000 0.00024 -0.00229

K3 moved by 0.00000 -0.00165 -0.01491
K1 0.00000 -0.00086 0.00157
K2 0.00000 0.00106 -0.00135
K3 0.00000 -0.00784 0.03241
K4 0.00000 0.00237 0.00156
K5 0.00000 -0.00031 -0.00050
Mn1 0.00000 -0.00218 -0.00704
Mn2 0.00000 -0.00380 -0.00492
Mn3 0.00000 -0.00009 -0.00319
Mn4 0.00000 0.00065 -0.00521
Mn5 0.00000 -0.00046 -0.00128
Se1 0.00000 0.00047 0.00180
Se2 0.00000 0.00292 0.00391
Se3 0.00000 -0.00013 0.00519
Br1 0.00000 0.00625 -0.01207
Br2 0.00000 0.00043 0.00203
Br3 0.00000 -0.00041 -0.00065
Br4 0.00000 -0.00140 -0.00103
Br5 0.00000 0.00238 -0.00300
Br6 0.00000 -0.00102 0.00048
Br7 0.00000 0.00188 -0.01033
Br8 0.00000 -0.00021 0.00111
Br9 0.00000 0.00032 0.00054

K4 moved by 0.00461 0.01427 -0.00003
K1 -0.00005 0.00560 0.00116
K2 0.00000 0.00050 -0.00017
K3 -0.00008 0.00378 -0.00284
K4 -0.00589 -0.03215 0.00591
K5 -0.00002 0.00128 -0.00282
Mn1 -0.00001 0.00421 0.00343
Mn2 -0.00001 0.00057 -0.00175
Mn3 -0.00005 -0.00105 -0.00070
Mn4 0.00000 0.00071 0.00045
Mn5 0.00001 -0.00400 0.00159
Se1 -0.00002 0.00104 0.00074
Se2 0.00000 -0.00168 -0.00103
Se3 0.00000 0.00055 -0.00050
Br1 0.00166 0.00540 0.00089
Br2 0.00000 -0.00045 0.00019
Br3 0.00320 0.01208 -0.00518
Br4 0.00109 0.00291 0.00119
Br5 0.00000 -0.00179 0.00010
Br6 0.00001 -0.00054 -0.00096
Br7 0.00000 -0.00025 0.00038
Br8 0.00010 0.00185 -0.00024
Br9 0.00005 0.00144 0.00018

K4 moved by -0.00461 -0.01427 0.00003
K1 0.00005 -0.00450 -0.00094
K2 0.00000 -0.00129 -0.00069
K3 0.00008 -0.00425 0.00289
K4 0.00583 0.03172 -0.00589
K5 0.00002 -0.00121 0.00321
Mn1 0.00001 -0.00503 -0.00389
Mn2 0.00001 0.00067 0.00098
Mn3 0.00006 0.00097 -0.00104
Mn4 0.00000 -0.00082 0.00010
Mn5 -0.00001 0.00540 -0.00189
Se1 0.00003 -0.00183 0.00007
Se2 -0.00001 0.00435 -0.00002
Se3 0.00000 0.00037 0.00158
Br1 -0.00184 -0.00713 -0.00105
Br2 0.00000 0.00145 0.00010
Br3 -0.00292 -0.01214 0.00417
Br4 -0.00114 -0.00380 0.00134
Br5 0.00000 0.00238 0.00011
Br6 -0.00001 -0.00192 0.00043
Br7 0.00000 0.00045 -0.00046
Br8 -0.00011 -0.00298 0.00279
Br9 -0.00005 -0.00087 -0.00189

K4 moved by 0.00000 0.00165 0.01491
K1 0.00000 0.00092 -0.00193
K2 0.00000 0.00013 0.00039
K3 0.00000 -0.00213 -0.00177
K4 0.00000 0.00231 -0.02080
K5 0.00000 -0.00158 0.00193
Mn1 0.00000 0.00071 0.00113
Mn2 0.00000 -0.00032 0.00449
Mn3 0.00000 0.00198 0.00591
Mn4 0.00000 0.00007 0.00153
Mn5 0.00000 0.00148 0.00613
Se1 0.00000 -0.00069 -0.00352
Se2 0.00000 0.00126 -0.00102
Se3 0.00000 0.00000 -0.00152
Br1 0.00000 0.00225 0.00203
Br2 0.00000 0.00049 -0.00054
Br3 0.00000 -0.00435 0.00407
Br4 0.00000 -0.00195 0.00336
Br5 0.00000 -0.00003 0.00077
Br6 0.00000 -0.00128 -0.00313
Br7 0.00000 0.00077 -0.00148
Br8 0.00000 0.00004 0.00108
Br9 0.00000 -0.00009 0.00291

K4 moved by 0.00000 -0.00165 -0.01491
K1 0.00000 0.00012 0.00213
K2 0.00000 -0.00091 -0.00126
K3 0.00000 0.00170 0.00176
K4 0.00000 -0.00253 0.02058
K5 0.00000 0.00167 -0.00152
Mn1 0.00000 -0.00151 -0.00156
Mn2 0.00000 0.00153 -0.00524
Mn3 0.00000 -0.00208 -0.00768
Mn4 0.00000 -0.00019 -0.00096
Mn5 0.00000 -0.00006 -0.00640
Se1 0.00000 -0.00009 0.00433
Se2 0.00000 0.00141 -0.00005
Se3 0.00000 0.00095 0.00257
Br1 0.00000 -0.00355 -0.00202
Br2 0.00000 0.00051 0.00082
Br3 0.00000 0.00378 -0.00473
Br4 0.00000 0.00094 -0.00062
Br5 0.00000 0.00061 -0.00055
Br6 0.00000 -0.00120 0.00261
Br7 0.00000 -0.00056 0.00140
Br8 0.00000 -0.00113 0.00154
Br9 0.00000 0.00059 -0.00518

K5 moved by 0.00461 0.01427 -0.00003
K1 -0.00008 -0.00114 0.00161
K2 -0.00005 -0.00249 -0.00161
K3 0.00000 0.00036 0.00027
K4 -0.00002 0.00109 -0.00184
K5 -0.00460 -0.02483 0.00818
Mn1 -0.00003 0.00345 -0.00066
Mn2 0.00000 0.00306 -0.00105
Mn3 0.00002 0.00558 0.00328
Mn4 -0.00003 0.00685 -0.00136
Mn5 -0.00002 0.00243 0.00102
Se1 -0.00002 -0.00220 -0.00021
Se2 0.00009 0.00160 0.00014
Se3 0.00001 -0.00402 0.00217
Br1 0.00001 -0.00314 -0.00058
Br2 0.00170 0.00515 -0.00420
Br3 0.00251 0.00274 -0.00274
Br4 0.00000 -0.00129 0.00109
Br5 0.00000 0.00073 -0.00002
Br6 0.00048 -0.00019 -0.00135
Br7 0.00001 -0.00136 0.00070
Br8 -0.00001 -0.00058 0.00092
Br9 0.00000 0.00823 -0.00376

K5 moved by -0.00461 -0.01427 0.00003
K1 0.00007 0.00217 -0.00139
K2 0.00005 0.00170 0.00076
K3 0.00000 -0.00079 -0.00026
K4 0.00002 -0.00140 0.00156
K5 0.00454 0.02511 -0.00766
Mn1 0.00002 -0.00423 0.00021
Mn2 0.00000 -0.00184 0.00029
Mn3 -0.00001 -0.00569 -0.00505
Mn4 0.00001 -0.00690 0.00187
Mn5 0.00002 -0.00099 -0.00133
Se1 0.00002 0.00140 0.00103
Se2 -0.00010 0.00127 -0.00112
Se3 -0.00001 0.00495 -0.00110
Br1 -0.00001 0.00188 0.00057
Br2 -0.00156 -0.00393 0.00430
Br3 -0.00258 -0.00333 0.00207
Br4 0.00000 0.00042 0.00138
Br5 0.00000 -0.00014 0.00023
Br6 -0.00051 -0.00231 0.00078
Br7 0.00000 0.00157 -0.00078
Br8 0.00001 -0.00060 0.00158
Br9 0.00002 -0.00830 0.00207

K5 moved by 0.00000 0.00165 0.01491
K1 0.00000 0.00350 0.00501
K2 0.00000 -0.00174 0.00366
K3 0.00000 -0.00018 0.00074
K4 0.00000 -0.00317 0.00174
K5 0.00000 0.00538 -0.02795
Mn1 0.00000 0.00069 -0.00138
Mn2 0.00000 0.00081 -0.00020
Mn3 0.00000 0.00320 -0.00366
Mn4 0.00000 -0.00368 -0.00351
Mn5 0.00000 0.00311 0.00409
Se1 0.00000 -0.00204 0.00021
Se2 0.00000 0.00116 0.00337
Se3 0.00000 0.00060 0.00283
Br1 0.00000 -0.00058 -0.00008
Br2 0.00000 -0.00136 0.00550
Br3 0.00000 -0.00252 0.01204
Br4 0.00000 -0.00030 -0.00036
Br5 0.00000 -0.00005 -0.00165
Br6 0.00000 -0.00368 0.00006
Br7 0.00000 0.00052 -0.00059
Br8 0.00000 -0.00049 -0.00131
Br9 0.00000 0.00083 0.00147

K5 moved by 0.00000 -0.00165 -0.01491
K1 0.00000 -0.00242 -0.00473
K2 0.00000 0.00097 -0.00456
K3 0.00000 -0.00026 -0.00073
K4 0.00000 0.00283 -0.00202
K5 0.00000 -0.00527 0.02793
Mn1 0.00000 -0.00149 0.00093
Mn2 0.00000 0.00041 -0.00055
Mn3 0.00000 -0.00329 0.00196
Mn4 0.00000 0.00354 0.00407
Mn5 0.00000 -0.00170 -0.00440
Se1 0.00000 0.00126 0.00060
Se2 0.00000 0.00157 -0.00440
Se3 0.00000 0.00033 -0.00177
Br1 0.00000 -0.00067 0.00008
Br2 0.00000 0.00249 -0.00525
Br3 0.00000 0.00173 -0.01212
Br4 0.00000 -0.00058 0.00282
Br5 0.00000 0.00063 0.00187
Br6 0.00000 0.00112 -0.00078
Br7 0.00000 -0.00031 0.00050
Br8 0.00000 -0.00069 0.00381
Br9 0.00000 -0.00021 -0.00324

Mn1 moved by 0.00461 0.01427 -0.00003
K1 0.00002 0.00352 -0.00315
K2 0.00000 0.00025 0.00023
K3 0.00010 -0.00449 0.00217
K4 -0.00001 0.00445 0.00041
K5 -0.00002 0.00388 0.00082
Mn1 -0.02692 -0.12060 -0.01974
Mn2 0.00021 0.00054 0.00011
Mn3 0.00005 -0.00013 -0.00416
Mn4 0.00128 -0.00956 0.01517
Mn5 -0.00005 0.00277 0.00064
Se1 0.00029 -0.00055 -0.00068
Se2 0.02563 0.06752 -0.00720
Se3 -0.00038 0.01421 -0.01637
Br1 -0.00014 0.04508 0.03219
Br2 -0.00020 0.00039 -0.00291
Br3 -0.00002 -0.00383 0.00048
Br4 -0.00002 -0.00176 -0.00187
Br5 0.00002 0.00161 0.00159
Br6 0.00001 -0.00296 0.00006
Br7 0.00014 0.00199 -0.00011
Br8 0.00000 -0.00159 0.00152
Br9 0.00000 -0.00073 0.00081

Mn1 moved by -0.00461 -0.01427 0.00003
K1 -0.00003 -0.00247 0.00338
K2 0.00000 -0.00104 -0.00110
K3 -0.00010 0.00405 -0.00217
K4 0.00001 -0.00477 -0.00069
K5 0.00002 -0.00381 -0.00042
Mn1 0.02980 0.11948 0.01742
Mn2 -0.00020 0.00069 -0.00084
Mn3 -0.00005 0.00003 0.00237
Mn4 -0.00133 0.00953 -0.01459
Mn5 0.00005 -0.00136 -0.00094
Se1 -0.00029 -0.00023 0.00149
Se2 -0.02823 -0.06631 0.00624
Se3 0.00032 -0.01343 0.01728
Br1 -0.00006 -0.04448 -0.03031
Br2 0.00021 0.00061 0.00321
Br3 0.00002 0.00324 -0.00118
Br4 0.00002 0.00089 0.00434
Br5 -0.00002 -0.00103 -0.00138
Br6 -0.00001 0.00050 -0.00057
Br7 -0.00014 -0.00179 0.00003
Br8 0.00000 0.00041 0.00097
Br9 0.00000 0.00129 -0.00254

Mn1 moved by 0.00000 0.00165 0.01491
K1 0.00000 -0.00061 0.00016
K2 0.00000 -0.00030 0.00099
K3 0.00000 -0.00107 0.00711
K4 0.00000 0.00420 0.00084
K5 0.00000 0.00003 -0.00083
Mn1 0.00000 -0.03580 -0.08983
Mn2 0.00000 -0.00014 0.00811
Mn3 0.00000 -0.00819 -0.00270
Mn4 0.00000 0.01200 0.00435
Mn5 0.00000 0.00025 0.00345
Se1 0.00000 0.00217 -0.00302
Se2 0.00000 0.00589 0.00997
Se3 0.00000 -0.01314 0.03812
Br1 0.00000 0.03620 0.02908
Br2 0.00000 -0.00069 0.00173
Br3 0.00000 -0.00142 0.00044
Br4 0.00000 -0.00164 -0.00377
Br5 0.00000 0.00202 -0.00232
Br6 0.00000 -0.00054 -0.00017
Br7 0.00000 -0.00094 -0.00372
Br8 0.00000 -0.00003 -0.00020
Br9 0.00000 0.00175 0.00222

Mn1 moved by 0.00000 -0.00165 -0.01491
K1 0.00000 0.00165 0.00005
K2 0.00000 -0.00050 -0.00185
K3 0.00000 0.00066 -0.00705
K4 0.00000 -0.00452 -0.00113
K5 0.00000 0.00005 0.00124
Mn1 0.00000 0.03113 0.09110
Mn2 0.00000 0.00137 -0.00881
Mn3 0.00000 0.00814 0.00094
Mn4 0.00000 -0.01222 -0.00396
Mn5 0.00000 0.00116 -0.00375
Se1 0.00000 -0.00295 0.00383
Se2 0.00000 -0.00245 -0.01100
Se3 0.00000 0.01522 -0.03975
Br1 0.00000 -0.03547 -0.02805
Br2 0.00000 0.00169 -0.00145
Br3 0.00000 0.00082 -0.00113
Br4 0.00000 0.00075 0.00624
Br5 0.00000 -0.00142 0.00252
Br6 0.00000 -0.00191 -0.00035
Br7 0.00000 0.00113 0.00364
Br8 0.00000 -0.00115 0.00269
Br9 0.00000 -0.00120 -0.00397

Mn2 moved by 0.00461 0.01427 -0.00003
K1 0.00000 0.00255 0.00022
K2 -0.00006 0.00584 -0.00084
K3 0.00004 -0.00287 0.00454
K4 -0.00001 -0.00021 -0.00103
K5 0.00000 0.00248 0.00012
Mn1 0.00020 -0.00047 -0.00097
Mn2 -0.00984 -0.08084 -0.00300
Mn3 0.00014 0.00032 0.01426
Mn4 0.00035 0.00043 -0.01220
Mn5 0.00011 0.01489 -0.00970
Se1 0.00370 0.02484 0.00315
Se2 0.00009 0.00179 0.00017
Se3 -0.00050 0.00833 -0.00080
Br1 -0.00002 0.00195 0.00153
Br2 -0.00009 -0.00209 0.00275
Br3 0.00000 -0.00154 0.00003
Br4 0.00005 0.00739 -0.00368
Br5 -0.00007 -0.00268 -0.00208
Br6 -0.00040 -0.00774 -0.00157
Br7 0.00606 0.03060 0.00911
Br8 0.00012 -0.00323 0.00378
Br9 0.00010 0.00026 -0.00378

Mn2 moved by -0.00461 -0.01427 0.00003
K1 0.00000 -0.00150 0.00000
K2 0.00006 -0.00663 -0.00002
K3 -0.00004 0.00245 -0.00453
K4 0.00001 -0.00012 0.00075
K5 0.00000 -0.00241 0.00028
Mn1 -0.00021 -0.00032 0.00050
Mn2 0.01008 0.08193 0.00256
Mn3 -0.00014 -0.00038 -0.01591
Mn4 -0.00037 -0.00051 0.01280
Mn5 -0.00014 -0.01324 0.00930
Se1 -0.00285 -0.02466 -0.00205
Se2 -0.00010 0.00087 -0.00123
Se3 0.00051 -0.00732 0.00158
Br1 0.00002 -0.00321 -0.00153
Br2 0.00009 0.00310 -0.00247
Br3 0.00000 0.00094 -0.00072
Br4 -0.00007 -0.00832 0.00614
Br5 0.00007 0.00327 0.00231
Br6 0.00040 0.00529 0.00105
Br7 -0.00709 -0.03157 -0.00954
Br8 -0.00012 0.00204 -0.00127
Br9 -0.00010 0.00031 0.00202

Mn2 moved by 0.00000 0.00165 0.01491
K1 0.00000 -0.00005 0.00193
K2 0.00000 0.00098 -0.00188
K3 0.00000 0.00381 0.00460
K4 0.00000 -0.00158 0.00476
K5 0.00000 -0.00038 0.00043
Mn1 0.00000 0.00012 0.00807
Mn2 0.00000 -0.01194 -0.07187
Mn3 0.00000 0.01096 0.00118
Mn4 0.00000 -0.01223 -0.00451
Mn5 0.00000 -0.00588 -0.01259
Se1 0.00000 0.00669 0.01086
Se2 0.00000 0.00445 -0.00443
Se3 0.00000 -0.00007 0.03554
Br1 0.00000 -0.00435 -0.00514
Br2 0.00000 0.00181 0.00295
Br3 0.00000 0.00094 -0.00204
Br4 0.00000 0.00210 0.01973
Br5 0.00000 -0.00105 -0.00087
Br6 0.00000 -0.00226 0.00045
Br7 0.00000 0.00887 0.01036
Br8 0.00000 0.00031 0.00388
Br9 0.00000 -0.00125 -0.00138

Mn2 moved by 0.00000 -0.00165 -0.01491
K1 0.00000 0.00111 -0.00170
K2 0.00000 -0.00175 0.00102
K3 0.00000 -0.00430 -0.00461
K4 0.00000 0.00126 -0.00507
K5 0.00000 0.00045 -0.00005
Mn1 0.00000 -0.00090 -0.00857
Mn2 0.00000 0.01294 0.06986
Mn3 0.00000 -0.01089 -0.00292
Mn4 0.00000 0.01200 0.00501
Mn5 0.00000 0.00727 0.01242
Se1 0.00000 -0.00764 -0.01021
Se2 0.00000 -0.00178 0.00338
Se3 0.00000 0.00063 -0.03170
Br1 0.00000 0.00310 0.00516
Br2 0.00000 -0.00079 -0.00263
Br3 0.00000 -0.00155 0.00135
Br4 0.00000 -0.00239 -0.01886
Br5 0.00000 0.00164 0.00107
Br6 0.00000 -0.00018 -0.00097
Br7 0.00000 -0.00852 -0.01023
Br8 0.00000 -0.00151 -0.00140
Br9 0.00000 0.00180 -0.00036

Mn3 moved by 0.00461 0.01427 -0.00003
K1 0.00000 0.00213 -0.00064
K2 -0.00001 0.00405 -0.00212
K3 0.00000 -0.00016 0.00005
K4 -0.00005 -0.00118 0.00188
K5 0.00002 0.00568 0.00270
Mn1 0.00005 -0.00050 -0.00800
Mn2 0.00015 0.00097 0.00999
Mn3 -0.01090 -0.06119 -0.01716
Mn4 -0.00036 0.00941 0.00160
Mn5 0.00024 -0.01043 -0.00556
Se1 0.00023 0.00832 0.00246
Se2 0.00009 -0.00184 0.00305
Se3 0.00038 0.03146 -0.00327
Br1 -0.00002 0.00235 0.00114
Br2 -0.00011 -0.00618 -0.00171
Br3 -0.00008 -0.00182 -0.00149
Br4 -0.00038 0.00053 0.00040
Br5 0.00000 -0.00102 0.00107
Br6 0.00010 0.00842 0.00410
Br7 0.00009 -0.00021 -0.00271
Br8 0.00005 0.00151 0.00192
Br9 0.01050 0.00971 0.01232

Mn3 moved by -0.00461 -0.01427 0.00003
K1 0.00000 -0.00107 0.00086
K2 0.00001 -0.00482 0.00124
K3 0.00000 -0.00027 -0.00004
K4 0.00005 0.00084 -0.00220
K5 -0.00001 -0.00559 -0.00227
Mn1 -0.00005 -0.00032 0.00760
Mn2 -0.00013 0.00029 -0.01085
Mn3 0.01038 0.06309 0.01541
Mn4 0.00036 -0.00957 -0.00104
Mn5 -0.00026 0.01173 0.00526
Se1 -0.00036 -0.00904 -0.00160
Se2 -0.00010 0.00451 -0.00412
Se3 -0.00028 -0.03309 0.00464
Br1 0.00002 -0.00363 -0.00116
Br2 0.00012 0.00715 0.00200
Br3 0.00008 0.00125 0.00080
Br4 0.00038 -0.00141 0.00204
Br5 0.00000 0.00161 -0.00085
Br6 -0.00012 -0.01005 -0.00503
Br7 -0.00009 0.00041 0.00265
Br8 -0.00005 -0.00267 0.00059
Br9 -0.00995 -0.00934 -0.01392

Mn3 moved by 0.00000 0.00165 0.01491
K1 0.00000 0.00131 0.00218
K2 0.00000 -0.00130 -0.00021
K3 0.00000 0.00011 0.00230
K4 0.00000 -0.00009 0.00686
K5 0.00000 0.00503 -0.00281
Mn1 0.00000 -0.00384 -0.00258
Mn2 0.00000 0.01634 0.00110
Mn3 0.00000 -0.02478 -0.08284
Mn4 0.00000 -0.00068 -0.00085
Mn5 0.00000 -0.00829 0.01389
Se1 0.00000 0.00208 0.01754
Se2 0.00000 0.00087 0.00092
Se3 0.00000 0.00366 0.00810
Br1 0.00000 0.00198 -0.00234
Br2 0.00000 0.00218 0.00174
Br3 0.00000 -0.00326 -0.00371
Br4 0.00000 -0.00224 -0.00536
Br5 0.00000 0.00057 -0.00120
Br6 0.00000 -0.00276 0.00810
Br7 0.00000 -0.00280 0.00144
Br8 0.00000 0.00158 -0.00182
Br9 0.00000 0.01435 0.03956

Mn3 moved by 0.00000 -0.00165 -0.01491
K1 0.00000 -0.00025 -0.00195
K2 0.00000 0.00051 -0.00065
K3 0.00000 -0.00055 -0.00228
K4 0.00000 -0.00023 -0.00716
K5 0.00000 -0.00496 0.00320
Mn1 0.00000 0.00301 0.00211
Mn2 0.00000 -0.01526 -0.00192
Mn3 0.00000 0.02398 0.08126
Mn4 0.00000 0.00058 0.00141
Mn5 0.00000 0.00980 -0.01443
Se1 0.00000 -0.00313 -0.01754
Se2 0.00000 0.00180 -0.00196
Se3 0.00000 -0.00238 -0.00708
Br1 0.00000 -0.00321 0.00232
Br2 0.00000 -0.00119 -0.00145
Br3 0.00000 0.00265 0.00302
Br4 0.00000 0.00137 0.00782
Br5 0.00000 0.00002 0.00141
Br6 0.00000 0.00035 -0.00863
Br7 0.00000 0.00302 -0.00153
Br8 0.00000 -0.00278 0.00432
Br9 0.00000 -0.01314 -0.04028

Mn4 moved by 0.00461 0.01427 -0.00003
K1 0.00002 0.00127 -0.00034
K2 0.00002 0.00196 0.00484
K3 0.00002 -0.00144 -0.00054
K4 0.00000 0.00060 -0.00010
K5 -0.00002 0.00687 -0.00400
Mn1 0.00132 -0.00999 0.01239
Mn2 0.00037 0.00108 -0.01203
Mn3 -0.00035 0.00942 -0.00252
Mn4 -0.01792 -0.07671 0.00433
Mn5 0.00004 0.00450 -0.00095
Se1 -0.00029 -0.00366 0.00310
Se2 0.00103 0.01551 -0.01326
Se3 0.01409 0.04019 0.00167
Br1 0.00005 0.00086 -0.00085
Br2 0.00151 0.01668 0.00436
Br3 0.00000 -0.00145 0.00077
Br4 0.00000 -0.00013 0.00231
Br5 0.00002 0.00101 -0.00043
Br6 0.00004 -0.00690 -0.00113
Br7 0.00016 0.00511 0.00212
Br8 0.00002 -0.00219 0.00199
Br9 -0.00012 -0.00257 -0.00171

Mn4 moved by -0.00461 -0.01427 0.00003
K1 -0.00002 -0.00021 0.00057
K2 -0.00002 -0.00276 -0.00573
K3 -0.00002 0.00100 0.00055
K4 0.00000 -0.00093 -0.00019
K5 0.00002 -0.00687 0.00442
Mn1 -0.00129 0.00911 -0.01289
Mn2 -0.00036 0.00013 0.01124
Mn3 0.00036 -0.00954 0.00079
Mn4 0.01689 0.07594 -0.00338
Mn5 -0.00004 -0.00309 0.00064
Se1 0.00030 0.00288 -0.00229
Se2 -0.00098 -0.01268 0.01210
Se3 -0.01261 -0.03777 -0.00056
Br1 -0.00005 -0.00211 0.00083
Br2 -0.00206 -0.01649 -0.00441
Br3 0.00000 0.00085 -0.00146
Br4 0.00000 -0.00074 0.00015
Br5 -0.00002 -0.00043 0.00065
Br6 -0.00004 0.00445 0.00061
Br7 -0.00016 -0.00491 -0.00213
Br8 -0.00002 0.00101 0.00051
Br9 0.00013 0.00315 -0.00004

Mn4 moved by 0.00000 0.00165 0.01491
K1 0.00000 -0.00102 0.00361
K2 0.00000 0.00289 0.00227
K3 0.00000 0.00036 0.00532
K4 0.00000 0.00012 0.00108
K5 0.00000 -0.00086 -0.00391
Mn1 0.00000 0.01410 0.00373
Mn2 0.00000 -0.01231 -0.00500
Mn3 0.00000 0.00241 -0.00233
Mn4 0.00000 -0.00434 -0.07108
Mn5 0.00000 0.00062 0.00029
Se1 0.00000 -0.00021 0.00303
Se2 0.00000 -0.01140 0.04516
Se3 0.00000 0.00097 0.01452
Br1 0.00000 -0.00515 -0.00270
Br2 0.00000 0.00767 0.00940
Br3 0.00000 0.00138 -0.00039
Br4 0.00000 0.00202 -0.00101
Br5 0.00000 -0.00077 -0.00386
Br6 0.00000 -0.00275 -0.00035
Br7 0.00000 0.00628 0.00132
Br8 0.00000 -0.00044 0.00053
Br9 0.00000 0.00047 0.00037

Mn4 moved by 0.00000 -0.00165 -0.01491
K1 0.00000 0.00208 -0.00339
K2 0.00000 -0.00372 -0.00311
K3 0.00000 -0.00080 -0.00535
K4 0.00000 -0.00044 -0.00138
K5 0.00000 0.00094 0.00427
Mn1 0.00000 -0.01480 -0.00407
Mn2 0.00000 0.01371 0.00432
Mn3 0.00000 -0.00253 0.00062
Mn4 0.00000 0.00552 0.06886
Mn5 0.00000 0.00082 -0.00057
Se1 0.00000 -0.00061 -0.00225
Se2 0.00000 0.01314 -0.04317
Se3 0.00000 -0.00045 -0.01346
Br1 0.00000 0.00387 0.00269
Br2 0.00000 -0.00674 -0.00900
Br3 0.00000 -0.00197 -0.00029
Br4 0.00000 -0.00293 0.00348
Br5 0.00000 0.00138 0.00409
Br6 0.00000 0.00026 -0.00018
Br7 0.00000 -0.00610 -0.00197
Br8 0.00000 -0.00075 0.00196
Br9 0.00000 0.00010 -0.00212

Mn5 moved by 0.00461 0.01427 -0.00003
K1 -0.00005 0.00331 -0.00278
K2 0.00005 0.00642 0.00021
K3 -0.00002 0.00391 0.00067
K4 0.00001 -0.00485 0.00110
K5 -0.00002 0.00175 0.00231
Mn1 -0.00005 0.00166 -0.00091
Mn2 0.00014 0.01458 -0.00811
Mn3 0.00025 -0.01114 -0.00835
Mn4 0.00004 0.00375 -0.00023
Mn5 -0.01090 -0.06779 0.01747
Se1 0.00355 0.01604 -0.00749
Se2 -0.00003 -0.00107 0.00036
Se3 -0.00035 -0.00293 0.00355
Br1 -0.00001 -0.00199 -0.00190
Br2 -0.00002 -0.00297 -0.00034
Br3 -0.00003 0.00055 0.00113
Br4 0.00011 0.01134 0.00922
Br5 -0.00003 -0.00374 0.00123
Br6 0.00006 0.01575 0.00405
Br7 0.00008 -0.00278 0.00105
Br8 0.00718 0.01686 -0.01255
Br9 0.00004 0.00336 0.00034

Mn5 moved by -0.00461 -0.01427 0.00003
K1 0.00006 -0.00227 0.00301
K2 -0.00004 -0.00718 -0.00107
K3 0.00002 -0.00436 -0.00066
K4 -0.00001 0.00455 -0.00139
K5 0.00002 -0.00167 -0.00190
Mn1 0.00005 -0.00247 0.00044
Mn2 -0.00011 -0.01356 0.00753
Mn3 -0.00025 0.01104 0.00657
Mn4 -0.00004 -0.00385 0.00080
Mn5 0.01078 0.06982 -0.01784
Se1 -0.00417 -0.01697 0.00874
Se2 0.00003 0.00374 -0.00141
Se3 0.00035 0.00385 -0.00248
Br1 0.00001 0.00074 0.00191
Br2 0.00002 0.00397 0.00062
Br3 0.00003 -0.00115 -0.00182
Br4 -0.00007 -0.01301 -0.00742
Br5 0.00003 0.00432 -0.00100
Br6 -0.00010 -0.01780 -0.00392
Br7 -0.00008 0.00299 -0.00114
Br8 -0.00647 -0.01794 0.01455
Br9 -0.00004 -0.00279 -0.00209

Mn5 moved by 0.00000 0.00165 0.01491
K1 0.00000 -0.00198 0.00383
K2 0.00000 0.00021 -0.00657
K3 0.00000 0.00213 0.00099
K4 0.00000 0.00113 0.00605
K5 0.00000 0.00147 0.00455
Mn1 0.00000 0.00066 0.00320
Mn2 0.00000 -0.00768 -0.01269
Mn3 0.00000 -0.00701 0.01315
Mn4 0.00000 -0.00044 0.00074
Mn5 0.00000 0.01076 -0.07639
Se1 0.00000 -0.00766 0.01961
Se2 0.00000 0.00186 -0.00348
Se3 0.00000 0.00363 -0.00310
Br1 0.00000 -0.00228 -0.00307
Br2 0.00000 -0.00182 -0.00020
Br3 0.00000 0.00024 -0.00481
Br4 0.00000 0.00152 0.01665
Br5 0.00000 0.00204 0.00086
Br6 0.00000 0.01350 0.01743
Br7 0.00000 0.00174 0.00360
Br8 0.00000 -0.01260 0.02381
Br9 0.00000 0.00057 -0.00417

Mn5 moved by 0.00000 -0.00165 -0.01491
K1 0.00000 0.00304 -0.00359
K2 0.00000 -0.00101 0.00568
K3 0.00000 -0.00259 -0.00098
K4 0.00000 -0.00145 -0.00637
K5 0.00000 -0.00139 -0.00415
Mn1 0.00000 -0.00147 -0.00367
Mn2 0.00000 0.00898 0.01194
Mn3 0.00000 0.00678 -0.01470
Mn4 0.00000 0.00034 -0.00018
Mn5 0.00000 -0.00986 0.07527
Se1 0.00000 0.00651 -0.01873
Se2 0.00000 0.00081 0.00243
Se3 0.00000 -0.00271 0.00418
Br1 0.00000 0.00103 0.00307
Br2 0.00000 0.00281 0.00048
Br3 0.00000 -0.00085 0.00412
Br4 0.00000 -0.00302 -0.01454
Br5 0.00000 -0.00144 -0.00065
Br6 0.00000 -0.01486 -0.01685
Br7 0.00000 -0.00153 -0.00370
Br8 0.00000 0.01190 -0.02147
Br9 0.00000 0.00000 0.00241

Se1 moved by 0.00461 0.01427 -0.00003
K1 -0.00001 -0.00093 0.00106
K2 -0.00002 -0.00408 0.00032
K3 -0.00002 -0.00048 -0.00079
K4 -0.00003 0.00127 -0.00058
K5 -0.00002 -0.00176 -0.00118
Mn1 0.00029 -0.00056 0.00225
Mn2 0.00285 0.02493 0.00357
Mn3 0.00036 0.00857 0.00065
Mn4 -0.00029 -0.00334 0.00083
Mn5 0.00417 0.01723 -0.00906
Se1 -0.01367 -0.08646 0.00526
Se2 0.00019 0.00310 -0.00181
Se3 0.00297 0.00762 -0.01162
Br1 -0.00004 -0.00145 -0.00029
Br2 -0.00009 0.00351 0.00040
Br3 -0.00002 0.00003 -0.00058
Br4 0.00290 -0.00474 0.00775
Br5 -0.00002 0.00200 0.00017
Br6 0.00326 0.01793 0.00546
Br7 -0.00075 0.01318 0.00212
Br8 -0.00108 0.00484 -0.00783
Br9 -0.00092 -0.00039 0.00393

Se1 moved by -0.00461 -0.01427 0.00003
K1 0.00001 0.00199 -0.00083
K2 0.00002 0.00331 -0.00118
K3 0.00002 0.00004 0.00081
K4 0.00003 -0.00160 0.00030
K5 0.00002 0.00185 0.00158
Mn1 -0.00030 -0.00025 -0.00270
Mn2 -0.00370 -0.02458 -0.00463
Mn3 -0.00022 -0.00878 -0.00233
Mn4 0.00029 0.00322 -0.00027
Mn5 -0.00355 -0.01577 0.00824
Se1 0.01377 0.08657 -0.00370
Se2 -0.00020 -0.00043 0.00076
Se3 -0.00305 -0.00674 0.01284
Br1 0.00004 0.00020 0.00028
Br2 0.00009 -0.00251 -0.00010
Br3 0.00002 -0.00063 -0.00012
Br4 -0.00293 0.00391 -0.00535
Br5 0.00002 -0.00142 0.00004
Br6 -0.00312 -0.02003 -0.00586
Br7 0.00080 -0.01326 -0.00226
Br8 0.00104 -0.00599 0.01024
Br9 0.00090 0.00092 -0.00573

Se1 moved by 0.00000 0.00165 0.01491
K1 0.00000 0.00112 -0.00164
K2 0.00000 -0.00055 0.00139
K3 0.00000 -0.00201 -0.00129
K4 0.00000 0.00034 -0.00417
K5 0.00000 -0.00082 -0.00008
Mn1 0.00000 -0.00157 -0.00324
Mn2 0.00000 0.00623 0.01045
Mn3 0.00000 0.00323 0.01696
Mn4 0.00000 0.00238 0.00268
Mn5 0.00000 -0.00560 0.01895
Se1 0.00000 -0.00626 -0.08393
Se2 0.00000 0.00046 0.00155
Se3 0.00000 -0.01247 0.00737
Br1 0.00000 0.00079 0.00270
Br2 0.00000 0.00009 -0.00073
Br3 0.00000 -0.00004 0.00164
Br4 0.00000 0.00653 0.01895
Br5 0.00000 0.00015 0.00038
Br6 0.00000 0.00640 -0.00530
Br7 0.00000 0.00552 -0.00257
Br8 0.00000 -0.00903 0.00782
Br9 0.00000 0.00510 0.01213

Se1 moved by 0.00000 -0.00165 -0.01491
K1 0.00000 -0.00007 0.00186
K2 0.00000 -0.00026 -0.00225
K3 0.00000 0.00157 0.00128
K4 0.00000 -0.00067 0.00386
K5 0.00000 0.00089 0.00048
Mn1 0.00000 0.00075 0.00279
Mn2 0.00000 -0.00496 -0.01097
Mn3 0.00000 -0.00309 -0.01800
Mn4 0.00000 -0.00250 -0.00210
Mn5 0.00000 0.00746 -0.01926
Se1 0.00000 0.00475 0.08390
Se2 0.00000 0.00220 -0.00260
Se3 0.00000 0.01326 -0.00629
Br1 0.00000 -0.00205 -0.00270
Br2 0.00000 0.00092 0.00102
Br3 0.00000 -0.00055 -0.00232
Br4 0.00000 -0.00755 -0.01680
Br5 0.00000 0.00045 -0.00016
Br6 0.00000 -0.00882 0.00470
Br7 0.00000 -0.00526 0.00251
Br8 0.00000 0.00796 -0.00539
Br9 0.00000 -0.00442 -0.01356

Se2 moved by 0.00461 0.01427 -0.00003
K1 -0.00042 0.00618 -0.00706
K2 0.00000 -0.00066 -0.00089
K3 0.00007 0.00144 -0.00167
K4 0.00001 -0.00317 0.00011
K5 0.00010 0.00010 -0.00007
Mn1 0.02822 0.06723 -0.00372
Mn2 0.00010 0.00108 0.00255
Mn3 0.00010 -0.00321 -0.00097
Mn4 0.00099 0.01393 -0.01311
Mn5 -0.00003 -0.00169 0.00062
Se1 0.00020 0.00136 -0.00062
Se2 -0.03271 -0.09641 0.02754
Se3 0.00107 0.00388 -0.01036
Br1 0.00071 0.00558 0.00365
Br2 0.00136 0.00021 0.00608
Br3 0.00015 0.00358 -0.00178
Br4 0.00000 0.00018 0.00162
Br5 0.00004 -0.00102 -0.00074
Br6 0.00000 0.00050 0.00007
Br7 0.00002 -0.00133 -0.00081
Br8 0.00000 0.00063 0.00015
Br9 0.00001 0.00162 -0.00059

Se2 moved by -0.00461 -0.01427 0.00003
K1 0.00046 -0.00521 0.00753
K2 0.00000 -0.00013 0.00002
K3 -0.00007 -0.00188 0.00169
K4 -0.00001 0.00285 -0.00041
K5 -0.00009 -0.00023 0.00038
Mn1 -0.02564 -0.06661 0.00315
Mn2 -0.00009 0.00015 -0.00333
Mn3 -0.00009 0.00316 -0.00077
Mn4 -0.00103 -0.01426 0.01367
Mn5 0.00003 0.00313 -0.00093
Se1 -0.00019 -0.00217 0.00145
Se2 0.03007 0.09808 -0.02862
Se3 -0.00103 -0.00295 0.01137
Br1 -0.00069 -0.00679 -0.00363
Br2 -0.00139 0.00084 -0.00581
Br3 -0.00016 -0.00422 0.00111
Br4 0.00000 -0.00106 0.00085
Br5 -0.00004 0.00162 0.00097
Br6 0.00000 -0.00297 -0.00059
Br7 -0.00002 0.00154 0.00074
Br8 0.00000 -0.00182 0.00236
Br9 -0.00001 -0.00107 -0.00117

Se2 moved by 0.00000 0.00165 0.01491
K1 0.00000 -0.00696 0.01207
K2 0.00000 -0.00088 -0.00379
K3 0.00000 -0.00259 -0.00434
K4 0.00000 -0.00104 -0.00054
K5 0.00000 0.00069 0.00398
Mn1 0.00000 0.00003 0.01059
Mn2 0.00000 0.00139 -0.00403
Mn3 0.00000 0.00334 0.00014
Mn4 0.00000 -0.01105 0.04282
Mn5 0.00000 0.00135 -0.00312
Se1 0.00000 -0.00153 0.00251
Se2 0.00000 0.01930 -0.08200
Se3 0.00000 -0.00987 0.00510
Br1 0.00000 0.00646 0.00127
Br2 0.00000 0.00616 0.00949
Br3 0.00000 -0.00149 -0.00163
Br4 0.00000 -0.00019 0.00380
Br5 0.00000 -0.00020 0.00434
Br6 0.00000 -0.00057 0.00028
Br7 0.00000 -0.00022 0.00253
Br8 0.00000 -0.00167 0.00305
Br9 0.00000 -0.00047 -0.00251

Se2 moved by 0.00000 -0.00165 -0.01491
K1 0.00000 0.00760 -0.01142
K2 0.00000 0.00009 0.00292
K3 0.00000 0.00212 0.00434
K4 0.00000 0.00072 0.00025
K5 0.00000 -0.00068 -0.00359
Mn1 0.00000 -0.00145 -0.01115
Mn2 0.00000 -0.00017 0.00326
Mn3 0.00000 -0.00342 -0.00189
Mn4 0.00000 0.01202 -0.04535
Mn5 0.00000 0.00008 0.00281
Se1 0.00000 0.00073 -0.00169
Se2 0.00000 -0.01654 0.08387
Se3 0.00000 0.01087 -0.00401
Br1 0.00000 -0.00773 -0.00131
Br2 0.00000 -0.00526 -0.00936
Br3 0.00000 0.00089 0.00093
Br4 0.00000 -0.00069 -0.00134
Br5 0.00000 0.00078 -0.00410
Br6 0.00000 -0.00191 -0.00080
Br7 0.00000 0.00043 -0.00259
Br8 0.00000 0.00048 -0.00055
Br9 0.00000 0.00103 0.00076

Se3 moved by 0.00461 0.01427 -0.00003
K1 0.00001 -0.00151 0.00154
K2 0.00001 -0.00275 -0.00172
K3 0.00001 0.00142 0.00039
K4 0.00000 -0.00007 -0.00061
K5 0.00001 -0.00446 0.00082
Mn1 -0.00034 0.01353 -0.01534
Mn2 -0.00052 0.00847 -0.00152
Mn3 0.00026 0.03351 -0.00172
Mn4 0.01261 0.03819 -0.00337
Mn5 -0.00035 -0.00268 0.00328
Se1 0.00304 0.00681 -0.01279
Se2 0.00103 0.00475 -0.01083
Se3 -0.01732 -0.11827 0.03083
Br1 -0.00009 -0.00397 -0.00014
Br2 -0.00047 0.01681 0.00404
Br3 0.00002 0.00202 -0.00038
Br4 0.00010 -0.00283 -0.00106
Br5 0.00002 0.00086 -0.00041
Br6 0.00007 0.00359 -0.00001
Br7 0.00107 -0.00246 0.00707
Br8 -0.00010 0.00138 -0.00070
Br9 0.00092 0.00767 0.00266

Se3 moved by -0.00461 -0.01427 0.00003
K1 -0.00001 0.00256 -0.00130
K2 -0.00001 0.00194 0.00086
K3 -0.00001 -0.00185 -0.00039
K4 0.00000 -0.00025 0.00031
K5 -0.00001 0.00451 -0.00043
Mn1 0.00036 -0.01411 0.01500
Mn2 0.00049 -0.00718 0.00101
Mn3 -0.00040 -0.03106 -0.00033
Mn4 -0.01409 -0.03976 0.00395
Mn5 0.00035 0.00410 -0.00356
Se1 -0.00297 -0.00754 0.01345
Se2 -0.00107 -0.00208 0.00981
Se3 0.01884 0.11805 -0.02972
Br1 0.00009 0.00269 0.00012
Br2 0.00051 -0.01616 -0.00382
Br3 -0.00002 -0.00260 -0.00030
Br4 -0.00009 0.00193 0.00351
Br5 -0.00002 -0.00027 0.00063
Br6 -0.00007 -0.00606 -0.00050
Br7 -0.00109 0.00269 -0.00711
Br8 0.00010 -0.00256 0.00318
Br9 -0.00088 -0.00698 -0.00435

Se3 moved by 0.00000 0.00165 0.01491
K1 0.00000 0.00172 -0.00282
K2 0.00000 -0.00110 -0.00051
K3 0.00000 -0.00027 -0.00457
K4 0.00000 -0.00125 -0.00212
K5 0.00000 0.00123 0.00238
Mn1 0.00000 -0.01692 0.04026
Mn2 0.00000 0.00055 0.03185
Mn3 0.00000 -0.00055 0.00709
Mn4 0.00000 0.00579 0.01376
Mn5 0.00000 0.00346 -0.00375
Se1 0.00000 -0.01228 0.00714
Se2 0.00000 -0.00963 0.00408
Se3 0.00000 0.01862 -0.11575
Br1 0.00000 0.00323 0.00807
Br2 0.00000 0.00348 -0.00287
Br3 0.00000 -0.00125 0.00047
Br4 0.00000 -0.00044 0.00535
Br5 0.00000 0.00073 0.00284
Br6 0.00000 -0.00325 -0.00219
Br7 0.00000 0.00675 0.01070
Br8 0.00000 -0.00194 0.00314
Br9 0.00000 0.00334 -0.00251

Se3 moved by 0.00000 -0.00165 -0.01491
K1 0.00000 -0.00066 0.00305
K2 0.00000 0.00032 -0.00036
K3 0.00000 -0.00016 0.00459
K4 0.00000 0.00091 0.00184
K5 0.00000 -0.00116 -0.00198
Mn1 0.00000 0.01489 -0.03799
Mn2 0.00000 0.00109 -0.03538
Mn3 0.00000 0.00021 -0.00884
Mn4 0.00000 -0.00561 -0.01312
Mn5 0.00000 -0.00204 0.00344
Se1 0.00000 0.01157 -0.00632
Se2 0.00000 0.01225 -0.00516
Se3 0.00000 -0.01684 0.11684
Br1 0.00000 -0.00447 -0.00797
Br2 0.00000 -0.00247 0.00318
Br3 0.00000 0.00065 -0.00116
Br4 0.00000 -0.00043 -0.00287
Br5 0.00000 -0.00015 -0.00263
Br6 0.00000 0.00079 0.00168
Br7 0.00000 -0.00668 -0.01097
Br8 0.00000 0.00075 -0.00064
Br9 0.00000 -0.00276 0.00076

Br1 moved by 0.00461 0.01427 -0.00003
K1 0.00000 -0.00173 0.00084
K2 0.00000 -0.00130 -0.00041
K3 0.00302 0.00645 -0.00711
K4 0.00184 0.00633 0.00201
K5 0.00001 -0.00248 0.00052
Mn1 0.00006 0.04344 0.02808
Mn2 -0.00002 0.00319 -0.00422
Mn3 -0.00002 0.00296 0.00129
Mn4 0.00005 0.00142 -0.00420
Mn5 -0.00001 -0.00065 -0.00158
Se1 -0.00004 -0.00122 0.00186
Se2 0.00069 0.00751 0.00556
Se3 -0.00009 -0.00285 0.00460
Br1 -0.00589 -0.06758 -0.03265
Br2 0.00003 0.00117 0.00149
Br3 0.00003 0.00285 -0.00143
Br4 -0.00022 0.00088 0.00997
Br5 0.00003 0.00125 -0.00097
Br6 0.00001 -0.00024 -0.00077
Br7 -0.00002 -0.00086 0.00074
Br8 -0.00001 0.00012 0.00167
Br9 0.00054 0.00135 -0.00528

Br1 moved by -0.00461 -0.01427 0.00003
K1 0.00000 0.00277 -0.00062
K2 0.00000 0.00050 -0.00045
K3 -0.00316 -0.00685 0.00729
K4 -0.00166 -0.00619 -0.00216
K5 -0.00001 0.00254 -0.00012
Mn1 0.00016 -0.04609 -0.03052
Mn2 0.00001 -0.00196 0.00344
Mn3 0.00004 -0.00301 -0.00304
Mn4 -0.00006 -0.00153 0.00477
Mn5 0.00001 0.00205 0.00128
Se1 0.00004 0.00042 -0.00104
Se2 -0.00072 -0.00487 -0.00666
Se3 0.00009 0.00378 -0.00347
Br1 0.00567 0.06774 0.03428
Br2 -0.00004 -0.00016 -0.00119
Br3 -0.00003 -0.00341 0.00074
Br4 0.00022 -0.00179 -0.00744
Br5 -0.00002 -0.00063 0.00119
Br6 -0.00001 -0.00223 0.00024
Br7 0.00002 0.00106 -0.00082
Br8 0.00000 -0.00131 0.00084
Br9 -0.00051 -0.00077 0.00347

Br1 moved by 0.00000 0.00165 0.01491
K1 0.00000 0.00015 0.00173
K2 0.00000 -0.00053 -0.00159
K3 0.00000 -0.00520 0.01185
K4 0.00000 0.00160 0.00201
K5 0.00000 -0.00086 0.00022
Mn1 0.00000 0.03648 0.02760
Mn2 0.00000 0.00250 -0.00615
Mn3 0.00000 0.00149 -0.00310
Mn4 0.00000 -0.00076 -0.00285
Mn5 0.00000 -0.00146 -0.00317
Se1 0.00000 -0.00078 0.00332
Se2 0.00000 0.00585 0.00106
Se3 0.00000 -0.00005 0.00898
Br1 0.00000 -0.04251 -0.06230
Br2 0.00000 0.00106 0.00121
Br3 0.00000 0.00113 -0.00158
Br4 0.00000 0.00627 0.01563
Br5 0.00000 -0.00136 0.00051
Br6 0.00000 -0.00094 0.00065
Br7 0.00000 0.00015 0.00245
Br8 0.00000 -0.00022 0.00177
Br9 0.00000 -0.00199 0.00176

Br1 moved by 0.00000 -0.00165 -0.01491
K1 0.00000 0.00091 -0.00150
K2 0.00000 -0.00026 0.00072
K3 0.00000 0.00448 -0.01146
K4 0.00000 -0.00187 -0.00231
K5 0.00000 0.00093 0.00017
Mn1 0.00000 -0.03924 -0.02908
Mn2 0.00000 -0.00128 0.00539
Mn3 0.00000 -0.00158 0.00130
Mn4 0.00000 0.00068 0.00340
Mn5 0.00000 0.00282 0.00287
Se1 0.00000 0.00000 -0.00248
Se2 0.00000 -0.00319 -0.00209
Se3 0.00000 0.00095 -0.00802
Br1 0.00000 0.04328 0.06272
Br2 0.00000 -0.00005 -0.00091
Br3 0.00000 -0.00172 0.00089
Br4 0.00000 -0.00693 -0.01278
Br5 0.00000 0.00196 -0.00029
Br6 0.00000 -0.00152 -0.00117
Br7 0.00000 0.00005 -0.00254
Br8 0.00000 -0.00095 0.00073
Br9 0.00000 0.00261 -0.00354

Br2 moved by 0.00461 0.01427 -0.00003
K1 0.00001 0.00143 -0.00024
K2 0.00123 0.00195 -0.00007
K3 0.00002 0.00006 0.00005
K4 0.00000 -0.00111 -0.00005
K5 0.00156 0.00448 -0.00205
Mn1 -0.00021 -0.00049 -0.00136
Mn2 -0.00009 -0.00196 0.00115
Mn3 -0.00012 -0.00669 0.00147
Mn4 0.00206 0.01694 0.00553
Mn5 -0.00002 -0.00276 -0.00197
Se1 -0.00009 0.00260 -0.00033
Se2 0.00139 0.00100 0.00495
Se3 -0.00051 0.01712 0.00160
Br1 0.00004 0.00002 0.00045
Br2 -0.00662 -0.05426 -0.00670
Br3 0.00003 0.00002 -0.00160
Br4 0.00004 0.00062 0.00096
Br5 0.00003 -0.00075 0.00128
Br6 -0.00033 0.01374 0.00388
Br7 0.00162 0.00558 -0.00779
Br8 -0.00001 0.00018 0.00152
Br9 -0.00004 0.00228 -0.00066

Br2 moved by -0.00461 -0.01427 0.00003
K1 -0.00001 -0.00039 0.00047
K2 -0.00131 -0.00279 -0.00089
K3 -0.00002 -0.00049 -0.00004
K4 0.00000 0.00079 -0.00024
K5 -0.00171 -0.00461 0.00267
Mn1 0.00020 -0.00028 0.00090
Mn2 0.00009 0.00324 -0.00190
Mn3 0.00012 0.00661 -0.00321
Mn4 -0.00151 -0.01623 -0.00457
Mn5 0.00002 0.00419 0.00170
Se1 0.00009 -0.00342 0.00113
Se2 -0.00137 0.00164 -0.00601
Se3 0.00048 -0.01583 -0.00047
Br1 -0.00003 -0.00130 -0.00046
Br2 0.00619 0.05465 0.00663
Br3 -0.00003 -0.00061 0.00092
Br4 -0.00003 -0.00150 0.00150
Br5 -0.00003 0.00134 -0.00106
Br6 0.00035 -0.01658 -0.00453
Br7 -0.00155 -0.00534 0.00758
Br8 0.00001 -0.00135 0.00097
Br9 0.00004 -0.00171 -0.00108

Br2 moved by 0.00000 0.00165 0.01491
K1 0.00000 0.00085 -0.00170
K2 0.00000 0.00218 0.00535
K3 0.00000 -0.00011 -0.00188
K4 0.00000 -0.00023 -0.00082
K5 0.00000 -0.00394 0.00580
Mn1 0.00000 -0.00360 0.00161
Mn2 0.00000 0.00304 0.00227
Mn3 0.00000 -0.00273 0.00120
Mn4 0.00000 0.00653 0.00950
Mn5 0.00000 -0.00019 -0.00065
Se1 0.00000 0.00021 -0.00057
Se2 0.00000 0.00759 0.00892
Se3 0.00000 0.00643 -0.00284
Br1 0.00000 0.00085 0.00095
Br2 0.00000 -0.01280 -0.03513
Br3 0.00000 -0.00076 0.00039
Br4 0.00000 -0.00102 0.00210
Br5 0.00000 -0.00012 0.00255
Br6 0.00000 0.00505 -0.00072
Br7 0.00000 -0.00754 0.00356
Br8 0.00000 -0.00015 0.00165
Br9 0.00000 0.00046 -0.00155

Br2 moved by 0.00000 -0.00165 -0.01491
K1 0.00000 0.00021 0.00193
K2 0.00000 -0.00317 -0.00653
K3 0.00000 -0.00034 0.00189
K4 0.00000 -0.00010 0.00053
K5 0.00000 0.00386 -0.00539
Mn1 0.00000 0.00281 -0.00201
Mn2 0.00000 -0.00182 -0.00305
Mn3 0.00000 0.00268 -0.00296
Mn4 0.00000 -0.00649 -0.00905
Mn5 0.00000 0.00162 0.00034
Se1 0.00000 -0.00100 0.00140
Se2 0.00000 -0.00480 -0.00981
Se3 0.00000 -0.00557 0.00389
Br1 0.00000 -0.00211 -0.00096
Br2 0.00000 0.01385 0.03566
Br3 0.00000 0.00017 -0.00109
Br4 0.00000 0.00015 0.00036
Br5 0.00000 0.00072 -0.00235
Br6 0.00000 -0.00756 0.00023
Br7 0.00000 0.00786 -0.00367
Br8 0.00000 -0.00104 0.00084
Br9 0.00000 0.00009 -0.00020

Br3 moved by 0.00461 0.01427 -0.00003
K1 0.00368 0.01324 0.00718
K2 0.00000 0.00020 -0.00085
K3 0.00000 -0.00190 0.00030
K4 0.00292 0.01169 -0.00523
K5 0.00258 0.00306 -0.00221
Mn1 -0.00003 -0.00394 -0.00091
Mn2 0.00000 -0.00063 0.00096
Mn3 -0.00007 -0.00159 -0.00352
Mn4 0.00000 -0.00120 0.00201
Mn5 -0.00003 0.00155 0.00029
Se1 -0.00002 -0.00006 0.00061
Se2 0.00016 0.00525 -0.00210
Se3 0.00002 0.00277 -0.00064
Br1 0.00003 0.00251 0.00102
Br2 0.00003 0.00081 -0.00033
Br3 -0.01022 -0.03379 -0.00197
Br4 0.00001 0.00020 -0.00034
Br5 0.00008 0.00151 0.00155
Br6 0.00001 -0.00216 0.00005
Br7 0.00000 0.00094 -0.00025
Br8 0.00023 -0.00158 0.00104
Br9 0.00060 0.00313 0.00339

Br3 moved by -0.00461 -0.01427 0.00003
K1 -0.00339 -0.01180 -0.00657
K2 0.00000 -0.00098 -0.00001
K3 0.00000 0.00146 -0.00029
K4 -0.00320 -0.01253 0.00525
K5 -0.00251 -0.00301 0.00257
Mn1 0.00002 0.00314 0.00046
Mn2 0.00000 0.00185 -0.00171
Mn3 0.00008 0.00149 0.00178
Mn4 -0.00001 0.00110 -0.00145
Mn5 0.00003 -0.00015 -0.00059
Se1 0.00002 -0.00072 0.00020
Se2 -0.00015 -0.00256 0.00104
Se3 -0.00002 -0.00184 0.00169
Br1 -0.00003 -0.00377 -0.00103
Br2 -0.00003 0.00018 0.00063
Br3 0.01016 0.03339 0.00069
Br4 -0.00001 -0.00107 0.00281
Br5 -0.00007 -0.00092 -0.00132
Br6 -0.00001 -0.00030 -0.00057
Br7 0.00000 -0.00074 0.00017
Br8 -0.00023 0.00041 0.00145
Br9 -0.00064 -0.00260 -0.00520

Br3 moved by 0.00000 0.00165 0.01491
K1 0.00000 0.00953 0.00884
K2 0.00000 -0.00074 -0.00239
K3 0.00000 -0.00057 0.00036
K4 0.00000 -0.00365 0.00417
K5 0.00000 -0.00200 0.01199
Mn1 0.00000 0.00006 0.00038
Mn2 0.00000 0.00085 -0.00196
Mn3 0.00000 -0.00142 -0.00441
Mn4 0.00000 0.00097 0.00029
Mn5 0.00000 0.00235 -0.00473
Se1 0.00000 -0.00060 0.00244
Se2 0.00000 0.00027 -0.00182
Se3 0.00000 0.00069 0.00122
Br1 0.00000 -0.00140 -0.00099
Br2 0.00000 -0.00077 0.00098
Br3 0.00000 -0.00584 -0.03025
Br4 0.00000 -0.00131 0.00256
Br5 0.00000 0.00168 0.00119
Br6 0.00000 -0.00042 0.00267
Br7 0.00000 -0.00004 0.00096
Br8 0.00000 -0.00167 0.00574
Br9 0.00000 0.00404 0.00280

Br3 moved by 0.00000 -0.00165 -0.01491
K1 0.00000 -0.00816 -0.00853
K2 0.00000 -0.00005 0.00154
K3 0.00000 0.00013 -0.00034
K4 0.00000 0.00329 -0.00450
K5 0.00000 0.00226 -0.01217
Mn1 0.00000 -0.00086 -0.00084
Mn2 0.00000 0.00037 0.00121
Mn3 0.00000 0.00134 0.00267
Mn4 0.00000 -0.00109 0.00025
Mn5 0.00000 -0.00091 0.00443
Se1 0.00000 -0.00020 -0.00162
Se2 0.00000 0.00239 0.00078
Se3 0.00000 0.00024 -0.00015
Br1 0.00000 0.00015 0.00098
Br2 0.00000 0.00179 -0.00068
Br3 0.00000 0.00484 0.03009
Br4 0.00000 0.00044 -0.00011
Br5 0.00000 -0.00109 -0.00098
Br6 0.00000 -0.00205 -0.00319
Br7 0.00000 0.00025 -0.00104
Br8 0.00000 0.00048 -0.00319
Br9 0.00000 -0.00353 -0.00458

Br4 moved by 0.00461 0.01427 -0.00003
K1 0.00000 -0.00139 0.00084
K2 0.00001 -0.00302 -0.00082
K3 0.00088 0.00292 0.00053
K4 0.00114 0.00320 -0.00194
K5 0.00000 -0.00082 0.00043
Mn1 -0.00002 -0.00173 -0.00121
Mn2 0.00007 0.00847 0.00092
Mn3 -0.00038 0.00093 -0.00268
Mn4 -0.00001 0.00024 0.00261
Mn5 0.00006 0.01330 0.00099
Se1 0.00294 -0.00475 0.00755
Se2 0.00000 0.00196 -0.00036
Se3 0.00010 -0.00190 0.00078
Br1 -0.00021 0.00073 0.00613
Br2 0.00003 0.00156 -0.00053
Br3 0.00001 0.00034 -0.00126
Br4 -0.00625 -0.03529 -0.00859
Br5 0.00002 0.00316 -0.00014
Br6 0.00008 -0.00078 0.00127
Br7 0.00072 0.00407 -0.00655
Br8 0.00087 0.00881 0.00225
Br9 -0.00007 0.00000 -0.00021

Br4 moved by -0.00461 -0.01427 0.00003
K1 0.00000 0.00245 -0.00060
K2 -0.00001 0.00224 -0.00006
K3 -0.00099 -0.00366 -0.00064
K4 -0.00109 -0.00350 0.00157
K5 0.00000 0.00089 -0.00003
Mn1 0.00002 0.00091 0.00076
Mn2 -0.00006 -0.00726 -0.00156
Mn3 0.00038 -0.00101 0.00096
Mn4 0.00000 -0.00037 -0.00207
Mn5 -0.00012 -0.01101 -0.00062
Se1 -0.00289 0.00389 -0.00681
Se2 -0.00001 0.00072 -0.00070
Se3 -0.00009 0.00285 0.00028
Br1 0.00022 -0.00194 -0.00616
Br2 -0.00004 -0.00056 0.00083
Br3 -0.00001 -0.00094 0.00056
Br4 0.00628 0.03373 0.01043
Br5 -0.00002 -0.00258 0.00036
Br6 -0.00008 -0.00171 -0.00179
Br7 -0.00076 -0.00392 0.00656
Br8 -0.00081 -0.00976 0.00027
Br9 0.00007 0.00055 -0.00156

Br4 moved by 0.00000 0.00165 0.01491
K1 0.00000 0.00073 0.00046
K2 0.00000 -0.00044 0.00066
K3 0.00000 -0.00174 0.00253
K4 0.00000 0.00021 0.00151
K5 0.00000 -0.00022 -0.00134
Mn1 0.00000 -0.00380 -0.00499
Mn2 0.00000 -0.00387 0.02047
Mn3 0.00000 -0.00080 -0.00758
Mn4 0.00000 0.00111 -0.00181
Mn5 0.00000 0.01120 0.01479
Se1 0.00000 0.00606 0.01853
Se2 0.00000 0.00181 0.00201
Se3 0.00000 -0.00219 0.00492
Br1 0.00000 0.00854 0.01372
Br2 0.00000 0.00035 0.00096
Br3 0.00000 -0.00186 0.00107
Br4 0.00000 -0.01451 -0.06678
Br5 0.00000 0.00139 -0.00115
Br6 0.00000 0.00116 -0.00024
Br7 0.00000 -0.00508 0.00160
Br8 0.00000 0.00074 -0.00203
Br9 0.00000 0.00123 0.00272

Br4 moved by 0.00000 -0.00165 -0.01491
K1 0.00000 0.00033 -0.00025
K2 0.00000 -0.00035 -0.00151
K3 0.00000 0.00123 -0.00256
K4 0.00000 -0.00041 -0.00208
K5 0.00000 0.00029 0.00175
Mn1 0.00000 0.00302 0.00454
Mn2 0.00000 0.00449 -0.01954
Mn3 0.00000 0.00072 0.00583
Mn4 0.00000 -0.00121 0.00240
Mn5 0.00000 -0.00905 -0.01466
Se1 0.00000 -0.00671 -0.01737
Se2 0.00000 0.00085 -0.00307
Se3 0.00000 0.00312 -0.00389
Br1 0.00000 -0.01003 -0.01410
Br2 0.00000 0.00066 -0.00068
Br3 0.00000 0.00128 -0.00175
Br4 0.00000 0.01361 0.06760
Br5 0.00000 -0.00080 0.00137
Br6 0.00000 -0.00361 -0.00031
Br7 0.00000 0.00525 -0.00172
Br8 0.00000 -0.00199 0.00451
Br9 0.00000 -0.00066 -0.00446

Br5 moved by 0.00461 0.01427 -0.00003
K1 0.00328 0.00929 0.00690
K2 0.00245 0.00332 -0.00349
K3 0.00314 0.01375 -0.00359
K4 0.00000 -0.00225 -0.00022
K5 0.00000 0.00047 -0.00017
Mn1 0.00002 0.00093 0.00128
Mn2 -0.00007 -0.00235 -0.00134
Mn3 0.00001 -0.00136 -0.00045
Mn4 0.00002 0.00067 -0.00083
Mn5 -0.00003 -0.00332 0.00195
Se1 -0.00002 0.00131 0.00008
Se2 0.00004 0.00001 -0.00085
Se3 0.00002 0.00103 0.00089
Br1 0.00003 0.00032 -0.00170
Br2 0.00003 -0.00055 -0.00015
Br3 0.00007 0.00092 0.00085
Br4 0.00002 0.00243 0.00197
Br5 -0.00986 -0.03193 -0.00180
Br6 0.00002 -0.00025 -0.00132
Br7 0.00055 0.00302 0.00356
Br8 0.00027 0.00372 -0.00052
Br9 0.00000 0.00084 -0.00102

Br5 moved by -0.00461 -0.01427 0.00003
K1 -0.00351 -0.00839 -0.00699
K2 -0.00254 -0.00410 0.00271
K3 -0.00285 -0.01354 0.00338
K4 0.00000 0.00192 -0.00007
K5 0.00000 -0.00040 0.00057
Mn1 -0.00002 -0.00171 -0.00173
Mn2 0.00006 0.00358 0.00058
Mn3 0.00000 0.00127 -0.00129
Mn4 -0.00002 -0.00077 0.00138
Mn5 0.00003 0.00474 -0.00227
Se1 0.00002 -0.00211 0.00074
Se2 -0.00004 0.00265 -0.00019
Se3 -0.00002 -0.00010 0.00018
Br1 -0.00003 -0.00157 0.00168
Br2 -0.00003 0.00155 0.00044
Br3 -0.00008 -0.00151 -0.00154
Br4 -0.00002 -0.00331 0.00050
Br5 0.00988 0.03203 0.00241
Br6 -0.00002 -0.00220 0.00079
Br7 -0.00052 -0.00279 -0.00359
Br8 -0.00029 -0.00496 0.00304
Br9 0.00000 -0.00028 -0.00073

Br5 moved by 0.00000 0.00165 0.01491
K1 0.00000 0.00868 0.01158
K2 0.00000 -0.00381 0.01070
K3 0.00000 -0.00212 0.00310
K4 0.00000 -0.00041 0.00050
K5 0.00000 -0.00005 -0.00159
Mn1 0.00000 0.00129 -0.00264
Mn2 0.00000 -0.00203 -0.00120
Mn3 0.00000 0.00080 -0.00224
Mn4 0.00000 -0.00055 -0.00376
Mn5 0.00000 0.00141 0.00073
Se1 0.00000 -0.00013 0.00062
Se2 0.00000 0.00030 0.00375
Se3 0.00000 0.00000 0.00336
Br1 0.00000 -0.00164 0.00033
Br2 0.00000 0.00161 0.00243
Br3 0.00000 0.00134 0.00071
Br4 0.00000 -0.00037 0.00008
Br5 0.00000 -0.00535 -0.03058
Br6 0.00000 -0.00274 0.00065
Br7 0.00000 0.00445 0.00322
Br8 0.00000 -0.00110 0.00011
Br9 0.00000 0.00042 0.00013

Br5 moved by 0.00000 -0.00165 -0.01491
K1 0.00000 -0.00803 -0.01167
K2 0.00000 0.00278 -0.01108
K3 0.00000 0.00163 -0.00305
K4 0.00000 0.00008 -0.00080
K5 0.00000 0.00012 0.00198
Mn1 0.00000 -0.00211 0.00219
Mn2 0.00000 0.00325 0.00046
Mn3 0.00000 -0.00089 0.00050
Mn4 0.00000 0.00043 0.00432
Mn5 0.00000 0.00001 -0.00101
Se1 0.00000 -0.00066 0.00018
Se2 0.00000 0.00237 -0.00482
Se3 0.00000 0.00094 -0.00230
Br1 0.00000 0.00039 -0.00033
Br2 0.00000 -0.00060 -0.00213
Br3 0.00000 -0.00194 -0.00140
Br4 0.00000 -0.00051 0.00237
Br5 0.00000 0.00657 0.03054
Br6 0.00000 0.00026 -0.00118
Br7 0.00000 -0.00418 -0.00326
Br8 0.00000 -0.00006 0.00237
Br9 0.00000 0.00014 -0.00188

Br6 moved by 0.00461 0.01427 -0.00003
K1 0.00000 0.00099 0.00027
K2 0.00153 0.00294 -0.00161
K3 0.00000 -0.00157 -0.00005
K4 0.00001 0.00053 -0.00025
K5 0.00051 0.00112 -0.00219
Mn1 0.00001 -0.00214 0.00061
Mn2 -0.00039 -0.00589 -0.00065
Mn3 0.00014 0.00872 -0.00316
Mn4 0.00004 -0.00574 -0.00054
Mn5 0.00013 0.01724 0.01115
Se1 0.00311 0.01840 0.00554
Se2 0.00000 0.00307 -0.00007
Se3 0.00007 0.00530 -0.00192
Br1 0.00001 0.00037 0.00016
Br2 -0.00035 0.01586 0.00457
Br3 0.00001 -0.00123 0.00053
Br4 0.00008 0.00004 0.00345
Br5 0.00002 0.00126 -0.00144
Br6 -0.00642 -0.06029 -0.01110
Br7 -0.00007 0.00355 -0.00026
Br8 0.00075 -0.00321 0.00285
Br9 0.00083 0.00070 -0.00586

Br6 moved by -0.00461 -0.01427 0.00003
K1 0.00000 0.00008 -0.00005
K2 -0.00139 -0.00346 0.00055
K3 0.00000 0.00113 0.00006
K4 -0.00001 -0.00086 -0.00004
K5 -0.00048 -0.00100 0.00264
Mn1 -0.00002 0.00132 -0.00108
Mn2 0.00040 0.00713 -0.00009
Mn3 -0.00008 -0.00973 0.00191
Mn4 -0.00004 0.00561 0.00109
Mn5 -0.00004 -0.01634 -0.01220
Se1 -0.00327 -0.01956 -0.00486
Se2 0.00000 -0.00040 -0.00097
Se3 -0.00007 -0.00433 0.00300
Br1 -0.00001 -0.00162 -0.00017
Br2 0.00032 -0.01446 -0.00415
Br3 -0.00001 0.00063 -0.00122
Br4 -0.00008 -0.00089 -0.00101
Br5 -0.00002 -0.00068 0.00165
Br6 0.00633 0.05883 0.01093
Br7 0.00007 -0.00335 0.00017
Br8 -0.00075 0.00205 -0.00030
Br9 -0.00085 -0.00011 0.00414

Br6 moved by 0.00000 0.00165 0.01491
K1 0.00000 0.00095 -0.00211
K2 0.00000 -0.00265 0.00455
K3 0.00000 -0.00003 -0.00078
K4 0.00000 -0.00081 -0.00295
K5 0.00000 -0.00091 0.00056
Mn1 0.00000 -0.00027 -0.00007
Mn2 0.00000 -0.00152 0.00045
Mn3 0.00000 0.00575 0.00672
Mn4 0.00000 -0.00162 0.00020
Mn5 0.00000 0.00629 0.01728
Se1 0.00000 0.00775 -0.00461
Se2 0.00000 0.00188 0.00002
Se3 0.00000 0.00127 -0.00173
Br1 0.00000 -0.00104 0.00099
Br2 0.00000 0.00664 -0.00034
Br3 0.00000 -0.00008 0.00265
Br4 0.00000 0.00122 0.00137
Br5 0.00000 -0.00069 0.00097
Br6 0.00000 -0.01916 -0.03645
Br7 0.00000 0.00089 -0.00105
Br8 0.00000 0.00135 0.00991
Br9 0.00000 -0.00520 0.00441

Br6 moved by 0.00000 -0.00165 -0.01491
K1 0.00000 0.00009 0.00233
K2 0.00000 0.00197 -0.00546
K3 0.00000 -0.00040 0.00078
K4 0.00000 0.00050 0.00266
K5 0.00000 0.00107 0.00003
Mn1 0.00000 -0.00053 -0.00037
Mn2 0.00000 0.00271 -0.00120
Mn3 0.00000 -0.00596 -0.00837
Mn4 0.00000 0.00151 0.00036
Mn5 0.00000 -0.00600 -0.01877
Se1 0.00000 -0.00844 0.00550
Se2 0.00000 0.00080 -0.00109
Se3 0.00000 -0.00034 0.00277
Br1 0.00000 -0.00022 -0.00099
Br2 0.00000 -0.00564 0.00058
Br3 0.00000 -0.00052 -0.00333
Br4 0.00000 -0.00209 0.00113
Br5 0.00000 0.00128 -0.00075
Br6 0.00000 0.01780 0.03692
Br7 0.00000 -0.00067 0.00097
Br8 0.00000 -0.00257 -0.00761
Br9 0.00000 0.00566 -0.00608

Br7 moved by 0.00461 0.01427 -0.00003
K1 0.00001 -0.00058 -0.00047
K2 0.00005 0.00335 -0.00012
K3 -0.00013 0.00156 -0.00190
K4 0.00000 -0.00051 0.00053
K5 0.00000 -0.00143 0.00075
Mn1 0.00014 0.00147 -0.00141
Mn2 0.00708 0.03227 0.00468
Mn3 0.00009 -0.00033 -0.00363
Mn4 0.00015 0.00492 0.00564
Mn5 0.00008 -0.00215 0.00173
Se1 -0.00079 0.01298 0.00415
Se2 0.00002 -0.00008 -0.00069
Se3 0.00109 -0.00212 0.00720
Br1 -0.00002 -0.00159 0.00015
Br2 0.00155 0.00594 -0.00776
Br3 0.00000 0.00054 -0.00058
Br4 0.00076 0.00359 -0.00419
Br5 0.00052 0.00318 0.00387
Br6 -0.00007 0.00221 0.00011
Br7 -0.01059 -0.06481 -0.00858
Br8 0.00002 0.00094 0.00053
Br9 0.00003 0.00069 -0.00002

Br7 moved by -0.00461 -0.01427 0.00003
K1 -0.00001 0.00165 0.00070
K2 -0.00003 -0.00457 -0.00076
K3 0.00013 -0.00202 0.00198
K4 0.00000 0.00019 -0.00083
K5 -0.00001 0.00151 -0.00037
Mn1 -0.00014 -0.00230 0.00097
Mn2 -0.00608 -0.02988 -0.00506
Mn3 -0.00008 0.00029 0.00188
Mn4 -0.00016 -0.00511 -0.00510
Mn5 -0.00008 0.00361 -0.00202
Se1 0.00076 -0.01347 -0.00325
Se2 -0.00002 0.00278 -0.00038
Se3 -0.00107 0.00303 -0.00618
Br1 0.00002 0.00033 -0.00016
Br2 -0.00162 -0.00499 0.00821
Br3 0.00000 -0.00114 -0.00011
Br4 -0.00072 -0.00442 0.00659
Br5 -0.00054 -0.00263 -0.00373
Br6 0.00007 -0.00469 -0.00063
Br7 0.00963 0.06411 0.00801
Br8 -0.00002 -0.00214 0.00197
Br9 -0.00003 -0.00013 -0.00173

Br7 moved by 0.00000 0.00165 0.01491
K1 0.00000 -0.00005 -0.00147
K2 0.00000 -0.00097 0.00168
K3 0.00000 0.00000 0.01008
K4 0.00000 0.00023 -0.00156
K5 0.00000 0.00064 -0.00036
Mn1 0.00000 -0.00026 -0.00404
Mn2 0.00000 0.01397 0.00932
Mn3 0.00000 -0.00289 0.00063
Mn4 0.00000 0.00273 0.00261
Mn5 0.00000 0.00154 0.00358
Se1 0.00000 0.00339 -0.00198
Se2 0.00000 0.00036 0.00210
Se3 0.00000 0.00769 0.01140
Br1 0.00000 0.00009 0.00241
Br2 0.00000 -0.00695 0.00374
Br3 0.00000 -0.00042 0.00065
Br4 0.00000 -0.00680 0.00304
Br5 0.00000 0.00433 0.00335
Br6 0.00000 -0.00107 -0.00120
Br7 0.00000 -0.01610 -0.04369
Br8 0.00000 -0.00047 0.00034
Br9 0.00000 0.00101 -0.00063

Br7 moved by 0.00000 -0.00165 -0.01491
K1 0.00000 0.00112 0.00170
K2 0.00000 0.00022 -0.00255
K3 0.00000 -0.00043 -0.01093
K4 0.00000 -0.00056 0.00126
K5 0.00000 -0.00057 0.00076
Mn1 0.00000 -0.00053 0.00358
Mn2 0.00000 -0.01273 -0.01024
Mn3 0.00000 0.00278 -0.00232
Mn4 0.00000 -0.00287 -0.00143
Mn5 0.00000 -0.00010 -0.00390
Se1 0.00000 -0.00423 0.00275
Se2 0.00000 0.00230 -0.00316
Se3 0.00000 -0.00658 -0.01017
Br1 0.00000 -0.00134 -0.00243
Br2 0.00000 0.00783 -0.00342
Br3 0.00000 -0.00018 -0.00134
Br4 0.00000 0.00596 -0.00054
Br5 0.00000 -0.00382 -0.00318
Br6 0.00000 -0.00141 0.00067
Br7 0.00000 0.01630 0.04387
Br8 0.00000 -0.00072 0.00216
Br9 0.00000 -0.00044 -0.00113

Br8 moved by 0.00461 0.01427 -0.00003
K1 -0.00018 0.00649 -0.00582
K2 0.00007 0.00245 0.00035
K3 0.00000 -0.00264 -0.00010
K4 0.00011 0.00223 0.00010
K5 -0.00001 0.00005 0.00030
Mn1 -0.00001 -0.00140 0.00043
Mn2 0.00012 -0.00204 0.00078
Mn3 0.00005 0.00205 0.00100
Mn4 0.00002 -0.00166 0.00060
Mn5 0.00648 0.01805 -0.01357
Se1 -0.00104 0.00500 -0.00829
Se2 0.00000 0.00256 -0.00170
Se3 -0.00010 0.00244 -0.00098
Br1 0.00000 0.00009 0.00026
Br2 -0.00001 0.00127 0.00049
Br3 0.00023 -0.00130 -0.00127
Br4 0.00082 0.00875 0.00152
Br5 0.00029 0.00468 -0.00087
Br6 0.00075 -0.00388 0.00186
Br7 0.00002 0.00165 -0.00009
Br8 -0.00764 -0.04438 0.02646
Br9 0.00005 -0.00045 -0.00145

Br8 moved by -0.00461 -0.01427 0.00003
K1 0.00015 -0.00528 0.00578
K2 -0.00008 -0.00301 -0.00106
K3 0.00000 0.00219 0.00011
K4 -0.00010 -0.00261 -0.00048
K5 0.00001 0.00003 0.00010
Mn1 0.00000 0.00059 -0.00088
Mn2 -0.00012 0.00324 -0.00153
Mn3 -0.00005 -0.00214 -0.00272
Mn4 -0.00002 0.00154 -0.00005
Mn5 -0.00718 -0.01676 0.01385
Se1 0.00108 -0.00582 0.00921
Se2 0.00000 0.00011 0.00064
Se3 0.00010 -0.00150 0.00204
Br1 0.00001 -0.00134 -0.00027
Br2 0.00001 -0.00026 -0.00019
Br3 -0.00023 0.00069 0.00058
Br4 -0.00087 -0.00982 0.00094
Br5 -0.00027 -0.00401 0.00107
Br6 -0.00075 0.00138 -0.00243
Br7 -0.00002 -0.00143 0.00001
Br8 0.00838 0.04319 -0.02440
Br9 -0.00005 0.00102 -0.00031

Br8 moved by 0.00000 0.00165 0.01491
K1 0.00000 -0.00481 0.00702
K2 0.00000 0.00259 0.00411
K3 0.00000 -0.00007 0.00009
K4 0.00000 -0.00151 -0.00023
K5 0.00000 -0.00032 -0.00230
Mn1 0.00000 -0.00024 -0.00162
Mn2 0.00000 0.00294 0.00212
Mn3 0.00000 0.00089 -0.00379
Mn4 0.00000 0.00053 -0.00048
Mn5 0.00000 -0.01166 0.02256
Se1 0.00000 -0.00925 0.00707
Se2 0.00000 0.00033 0.00126
Se3 0.00000 -0.00132 0.00246
Br1 0.00000 -0.00011 0.00050
Br2 0.00000 0.00088 0.00056
Br3 0.00000 -0.00061 0.00400
Br4 0.00000 0.00169 -0.00210
Br5 0.00000 -0.00107 -0.00092
Br6 0.00000 0.00014 0.00865
Br7 0.00000 -0.00047 -0.00087
Br8 0.00000 0.02089 -0.04896
Br9 0.00000 0.00056 0.00090

Br8 moved by 0.00000 -0.00165 -0.01491
K1 0.00000 0.00616 -0.00705
K2 0.00000 -0.00319 -0.00489
K3 0.00000 -0.00037 -0.00009
K4 0.00000 0.00111 -0.00018
K5 0.00000 0.00039 0.00272
Mn1 0.00000 -0.00057 0.00118
Mn2 0.00000 -0.00173 -0.00285
Mn3 0.00000 -0.00097 0.00208
Mn4 0.00000 -0.00064 0.00105
Mn5 0.00000 0.01252 -0.02268
Se1 0.00000 0.00834 -0.00620
Se2 0.00000 0.00235 -0.00233
Se3 0.00000 0.00226 -0.00141
Br1 0.00000 -0.00115 -0.00051
Br2 0.00000 0.00012 -0.00027
Br3 0.00000 0.00002 -0.00477
Br4 0.00000 -0.00250 0.00460
Br5 0.00000 0.00165 0.00116
Br6 0.00000 -0.00258 -0.00901
Br7 0.00000 0.00069 0.00079
Br8 0.00000 -0.02188 0.05136
Br9 0.00000 0.00000 -0.00267

Br9 moved by 0.00461 0.01427 -0.00003
K1 0.00001 -0.00047 -0.00032
K2 0.00000 -0.00125 -0.00017
K3 0.00001 -0.00047 0.00000
K4 0.00005 0.00099 -0.00063
K5 -0.00002 0.00861 -0.00025
Mn1 0.00000 -0.00142 0.00129
Mn2 0.00010 0.00058 -0.00182
Mn3 0.00996 0.00956 0.01103
Mn4 -0.00013 -0.00292 0.00077
Mn5 0.00004 0.00379 -0.00022
Se1 -0.00090 -0.00103 0.00503
Se2 0.00001 0.00268 -0.00139
Se3 0.00088 0.00774 0.00262
Br1 0.00051 0.00043 -0.00230
Br2 -0.00004 0.00250 0.00010
Br3 0.00064 0.00259 0.00299
Br4 -0.00007 -0.00071 0.00216
Br5 0.00000 0.00085 0.00018
Br6 0.00085 -0.00083 -0.00554
Br7 0.00003 0.00052 0.00060
Br8 0.00005 -0.00133 0.00160
Br9 -0.01199 -0.03039 -0.01569

Br9 moved by -0.00461 -0.01427 0.00003
K1 -0.00001 0.00153 0.00054
K2 0.00000 0.00046 -0.00069
K3 -0.00001 0.00002 0.00001
K4 -0.00005 -0.00131 0.00029
K5 -0.00001 -0.00792 0.00060
Mn1 0.00000 0.00060 -0.00175
Mn2 -0.00010 0.00062 0.00108
Mn3 -0.01049 -0.00948 -0.01301
Mn4 0.00012 0.00280 -0.00022
Mn5 -0.00004 -0.00235 -0.00009
Se1 0.00092 0.00028 -0.00418
Se2 -0.00001 0.00000 0.00034
Se3 -0.00092 -0.00691 -0.00161
Br1 -0.00054 -0.00170 0.00234
Br2 0.00004 -0.00149 0.00019
Br3 -0.00061 -0.00313 -0.00361
Br4 0.00007 -0.00016 0.00031
Br5 0.00000 -0.00026 0.00004
Br6 -0.00083 -0.00165 0.00497
Br7 -0.00003 -0.00030 -0.00069
Br8 -0.00005 0.00014 0.00090
Br9 0.01255 0.03023 0.01424

Br9 moved by 0.00000 0.00165 0.01491
K1 0.00000 -0.00052 -0.00115
K2 0.00000 0.00027 -0.00107
K3 0.00000 -0.00009 -0.00143
K4 0.00000 0.00109 0.00396
K5 0.00000 -0.00207 0.00287
Mn1 0.00000 0.00125 0.00287
Mn2 0.00000 -0.00242 -0.00074
Mn3 0.00000 0.01451 0.03840
Mn4 0.00000 -0.00127 0.00168
Mn5 0.00000 0.00232 -0.00361
Se1 0.00000 0.00454 0.01308
Se2 0.00000 0.00179 -0.00231
Se3 0.00000 0.00500 -0.00127
Br1 0.00000 -0.00512 0.00290
Br2 0.00000 0.00095 -0.00056
Br3 0.00000 0.00458 0.00325
Br4 0.00000 0.00024 0.00486
Br5 0.00000 0.00020 0.00114
Br6 0.00000 -0.00636 0.00494
Br7 0.00000 0.00104 0.00019
Br8 0.00000 -0.00127 0.00315
Br9 0.00000 -0.01867 -0.07115

Br9 moved by 0.00000 -0.00165 -0.01491
K1 0.00000 0.00156 0.00136
K2 0.00000 -0.00106 0.00020
K3 0.00000 -0.00034 0.00143
K4 0.00000 -0.00136 -0.00378
K5 0.00000 0.00210 -0.00242
Mn1 0.00000 -0.00203 -0.00328
Mn2 0.00000 0.00365 -0.00005
Mn3 0.00000 -0.01529 -0.04118
Mn4 0.00000 0.00114 -0.00111
Mn5 0.00000 -0.00092 0.00326
Se1 0.00000 -0.00545 -0.01256
Se2 0.00000 0.00088 0.00122
Se3 0.00000 -0.00402 0.00233
Br1 0.00000 0.00377 -0.00287
Br2 0.00000 0.00005 0.00085
Br3 0.00000 -0.00507 -0.00389
Br4 0.00000 -0.00112 -0.00238
Br5 0.00000 0.00038 -0.00091
Br6 0.00000 0.00397 -0.00549
Br7 0.00000 -0.00084 -0.00026
Br8 0.00000 0.00008 -0.00063
Br9 0.00000 0.01992 0.07016
```

### The stretched cell

Its vectors, as rows in Å, are:

```
 4.0101  -0.0001   0.0000
 0.0002  12.4115  -0.0076
 0.0001   1.4159  12.6509
```

It returned this stress in GPa, positive in tension:

```
0.3100  0.0000  0.0000
0.0000  0.3094  0.0004
0.0000  0.0004  0.3084
```

So its pressure is -0.3088 GPa from the relaxed cell's -0.0005, at a volume +1.20% from it. The largest force left on an atom is 1.3 meV/Å. Its displaced cells returned these forces in eV/Å, with the shifts in Å:

```
at rest
K1 0.00000 0.00053 0.00010
K2 0.00000 -0.00042 -0.00043
K3 0.00000 -0.00022 -0.00007
K4 0.00000 -0.00014 -0.00006
K5 0.00000 0.00007 0.00016
Mn1 0.00000 -0.00051 -0.00018
Mn2 0.00000 0.00055 -0.00043
Mn3 0.00000 0.00003 -0.00088
Mn4 0.00000 -0.00003 0.00022
Mn5 0.00000 0.00072 -0.00014
Se1 0.00000 -0.00036 0.00040
Se2 0.00000 0.00124 -0.00037
Se3 0.00000 0.00044 0.00058
Br1 0.00000 -0.00053 -0.00001
Br2 0.00000 0.00047 0.00013
Br3 0.00000 -0.00031 -0.00035
Br4 0.00000 -0.00040 0.00111
Br5 0.00000 0.00030 0.00011
Br6 0.00000 -0.00117 -0.00022
Br7 0.00000 0.00011 -0.00004
Br8 0.00000 -0.00060 0.00120
Br9 0.00000 0.00023 -0.00084

K1 moved by 0.00461 0.01427 -0.00001
K1 -0.00553 -0.03587 -0.00245
K2 -0.00004 -0.00242 0.00130
K3 -0.00006 0.00425 0.00078
K4 -0.00004 0.00478 -0.00024
K5 -0.00007 -0.00157 0.00315
Mn1 0.00003 0.00240 -0.00156
Mn2 0.00000 0.00255 -0.00122
Mn3 0.00000 0.00163 -0.00033
Mn4 0.00002 0.00066 -0.00138
Mn5 -0.00006 0.00346 -0.00282
Se1 -0.00001 -0.00182 0.00115
Se2 -0.00036 0.00617 -0.00653
Se3 0.00001 -0.00160 0.00198
Br1 0.00000 -0.00277 -0.00010
Br2 0.00001 0.00140 0.00032
Br3 0.00303 0.01084 0.00559
Br4 0.00000 -0.00229 0.00151
Br5 0.00314 0.00845 0.00622
Br6 0.00000 -0.00071 0.00015
Br7 0.00001 -0.00100 -0.00047
Br8 -0.00009 0.00427 -0.00331
Br9 0.00001 -0.00079 -0.00173

K1 moved by -0.00461 -0.01427 0.00001
K1 0.00559 0.03719 0.00271
K2 0.00004 0.00158 -0.00217
K3 0.00006 -0.00465 -0.00089
K4 0.00005 -0.00510 0.00011
K5 0.00007 0.00171 -0.00283
Mn1 -0.00002 -0.00341 0.00117
Mn2 0.00000 -0.00145 0.00037
Mn3 0.00000 -0.00158 -0.00143
Mn4 -0.00003 -0.00073 0.00183
Mn5 0.00005 -0.00203 0.00254
Se1 0.00001 0.00110 -0.00034
Se2 0.00033 -0.00358 0.00554
Se3 -0.00001 0.00249 -0.00081
Br1 0.00000 0.00171 0.00009
Br2 -0.00001 -0.00047 -0.00005
Br3 -0.00330 -0.01182 -0.00663
Br4 0.00000 0.00150 0.00071
Br5 -0.00293 -0.00769 -0.00571
Br6 0.00000 -0.00163 -0.00058
Br7 -0.00001 0.00122 0.00039
Br8 0.00011 -0.00562 0.00595
Br9 -0.00001 0.00124 0.00005

K1 moved by 0.00000 0.00167 0.01491
K1 0.00000 -0.00654 -0.04187
K2 0.00000 -0.00004 0.00458
K3 0.00000 0.00285 -0.00161
K4 0.00000 0.00158 -0.00217
K5 0.00000 0.00138 0.00506
Mn1 0.00000 -0.00353 0.00003
Mn2 0.00000 0.00087 0.00129
Mn3 0.00000 -0.00060 0.00134
Mn4 0.00000 -0.00038 0.00359
Mn5 0.00000 -0.00196 0.00356
Se1 0.00000 0.00048 -0.00139
Se2 0.00000 -0.00400 0.00915
Se3 0.00000 0.00173 -0.00239
Br1 0.00000 -0.00008 0.00155
Br2 0.00000 0.00020 -0.00162
Br3 0.00000 0.00707 0.00768
Br4 0.00000 0.00012 0.00141
Br5 0.00000 0.00764 0.01083
Br6 0.00000 -0.00093 -0.00239
Br7 0.00000 -0.00064 -0.00162
Br8 0.00000 -0.00488 0.00716
Br9 0.00000 -0.00035 -0.00216

K1 moved by 0.00000 -0.00167 -0.01491
K1 0.00000 0.00743 0.04203
K2 0.00000 -0.00079 -0.00539
K3 0.00000 -0.00328 0.00147
K4 0.00000 -0.00185 0.00205
K5 0.00000 -0.00128 -0.00479
Mn1 0.00000 0.00252 -0.00040
Mn2 0.00000 0.00023 -0.00214
Mn3 0.00000 0.00065 -0.00309
Mn4 0.00000 0.00033 -0.00314
Mn5 0.00000 0.00338 -0.00383
Se1 0.00000 -0.00120 0.00220
Se2 0.00000 0.00685 -0.01030
Se3 0.00000 -0.00084 0.00355
Br1 0.00000 -0.00099 -0.00157
Br2 0.00000 0.00073 0.00188
Br3 0.00000 -0.00796 -0.00849
Br4 0.00000 -0.00091 0.00081
Br5 0.00000 -0.00668 -0.01030
Br6 0.00000 -0.00139 0.00196
Br7 0.00000 0.00085 0.00155
Br8 0.00000 0.00341 -0.00451
Br9 0.00000 0.00080 0.00047

K2 moved by 0.00461 0.01427 -0.00001
K1 -0.00004 -0.00146 0.00068
K2 -0.00466 -0.02246 0.00177
K3 -0.00003 0.00157 -0.00167
K4 0.00000 0.00073 0.00032
K5 -0.00005 -0.00199 -0.00087
Mn1 0.00000 0.00012 -0.00016
Mn2 -0.00006 0.00674 0.00017
Mn3 -0.00001 0.00448 -0.00224
Mn4 0.00002 0.00228 0.00305
Mn5 0.00004 0.00737 -0.00027
Se1 -0.00003 -0.00406 0.00066
Se2 0.00000 0.00097 -0.00080
Se3 0.00001 -0.00190 0.00017
Br1 0.00000 -0.00140 -0.00003
Br2 0.00108 0.00268 0.00187
Br3 0.00000 0.00028 -0.00073
Br4 0.00001 -0.00300 0.00135
Br5 0.00229 0.00393 -0.00291
Br6 0.00126 0.00128 -0.00222
Br7 0.00005 0.00321 -0.00104
Br8 0.00009 0.00130 0.00303
Br9 0.00000 -0.00063 -0.00011

K2 moved by -0.00461 -0.01427 0.00001
K1 0.00004 0.00254 -0.00048
K2 0.00464 0.02165 -0.00269
K3 0.00002 -0.00201 0.00152
K4 0.00000 -0.00101 -0.00044
K5 0.00005 0.00214 0.00118
Mn1 0.00000 -0.00114 -0.00019
Mn2 0.00005 -0.00561 -0.00101
Mn3 0.00001 -0.00442 0.00048
Mn4 -0.00003 -0.00237 -0.00258
Mn5 -0.00005 -0.00598 -0.00001
Se1 0.00002 0.00334 0.00014
Se2 0.00000 0.00153 0.00005
Se3 -0.00001 0.00278 0.00098
Br1 0.00000 0.00035 0.00001
Br2 -0.00102 -0.00171 -0.00153
Br3 0.00000 -0.00090 0.00003
Br4 -0.00001 0.00221 0.00088
Br5 -0.00221 -0.00333 0.00307
Br6 -0.00138 -0.00385 0.00197
Br7 -0.00006 -0.00259 0.00098
Br8 -0.00009 -0.00271 -0.00077
Br9 0.00000 0.00109 -0.00158

K2 moved by 0.00000 0.00167 0.01491
K1 0.00000 0.00211 0.00492
K2 0.00000 -0.00078 -0.02913
K3 0.00000 -0.00334 0.00096
K4 0.00000 0.00022 0.00076
K5 0.00000 -0.00141 0.00419
Mn1 0.00000 0.00030 0.00118
Mn2 0.00000 0.00088 -0.00176
Mn3 0.00000 -0.00115 -0.00066
Mn4 0.00000 0.00571 0.00259
Mn5 0.00000 0.00214 -0.00629
Se1 0.00000 -0.00004 0.00214
Se2 0.00000 0.00072 -0.00369
Se3 0.00000 -0.00117 0.00061
Br1 0.00000 -0.00062 -0.00121
Br2 0.00000 0.00060 0.00532
Br3 0.00000 -0.00067 -0.00229
Br4 0.00000 -0.00107 0.00229
Br5 0.00000 -0.00183 0.00962
Br6 0.00000 -0.00150 0.00440
Br7 0.00000 0.00080 0.00199
Br8 0.00000 -0.00028 0.00545
Br9 0.00000 0.00040 -0.00139

K2 moved by 0.00000 -0.00167 -0.01491
K1 0.00000 -0.00106 -0.00478
K2 0.00000 -0.00024 0.02847
K3 0.00000 0.00292 -0.00110
K4 0.00000 -0.00050 -0.00088
K5 0.00000 0.00152 -0.00384
Mn1 0.00000 -0.00130 -0.00153
Mn2 0.00000 0.00022 0.00090
Mn3 0.00000 0.00122 -0.00111
Mn4 0.00000 -0.00575 -0.00214
Mn5 0.00000 -0.00070 0.00602
Se1 0.00000 -0.00069 -0.00134
Se2 0.00000 0.00176 0.00295
Se3 0.00000 0.00204 0.00056
Br1 0.00000 -0.00043 0.00119
Br2 0.00000 0.00051 -0.00474
Br3 0.00000 0.00006 0.00158
Br4 0.00000 0.00028 -0.00007
Br5 0.00000 0.00265 -0.00986
Br6 0.00000 -0.00091 -0.00480
Br7 0.00000 -0.00061 -0.00206
Br8 0.00000 -0.00105 -0.00314
Br9 0.00000 0.00006 -0.00028

K3 moved by 0.00461 0.01427 -0.00001
K1 -0.00005 0.00496 0.00253
K2 -0.00002 0.00137 -0.00362
K3 -0.00634 -0.02793 0.00919
K4 -0.00006 0.00374 -0.00236
K5 0.00000 0.00061 0.00013
Mn1 0.00011 -0.00452 -0.00060
Mn2 0.00001 -0.00204 0.00374
Mn3 0.00005 0.00013 -0.00050
Mn4 0.00001 -0.00121 0.00090
Mn5 -0.00002 0.00487 0.00166
Se1 -0.00002 -0.00064 -0.00127
Se2 0.00006 0.00287 -0.00271
Se3 0.00001 0.00202 0.00033
Br1 0.00290 0.00570 -0.00462
Br2 0.00002 0.00076 0.00025
Br3 0.00001 -0.00194 -0.00051
Br4 0.00090 0.00247 -0.00090
Br5 0.00260 0.01248 -0.00251
Br6 0.00000 -0.00254 0.00011
Br7 -0.00011 0.00196 -0.00002
Br8 -0.00001 -0.00302 0.00163
Br9 0.00001 -0.00002 -0.00071

K3 moved by -0.00461 -0.01427 0.00001
K1 0.00006 -0.00394 -0.00235
K2 0.00003 -0.00221 0.00278
K3 0.00638 0.02785 -0.00945
K4 0.00007 -0.00398 0.00220
K5 0.00000 -0.00048 0.00018
Mn1 -0.00008 0.00357 0.00028
Mn2 -0.00004 0.00312 -0.00456
Mn3 0.00000 -0.00005 -0.00122
Mn4 -0.00002 0.00115 -0.00045
Mn5 0.00002 -0.00343 -0.00192
Se1 0.00002 -0.00008 0.00207
Se2 -0.00006 -0.00041 0.00197
Se3 -0.00001 -0.00114 0.00084
Br1 -0.00276 -0.00676 0.00450
Br2 -0.00002 0.00017 0.00002
Br3 0.00000 0.00135 -0.00019
Br4 -0.00080 -0.00297 0.00323
Br5 -0.00289 -0.01252 0.00297
Br6 0.00000 0.00020 -0.00055
Br7 0.00010 -0.00174 -0.00013
Br8 0.00000 0.00183 0.00077
Br9 -0.00001 0.00047 -0.00097

K3 moved by 0.00000 0.00167 0.01491
K1 0.00000 0.00192 -0.00125
K2 0.00000 -0.00188 0.00040
K3 0.00000 0.00603 -0.03069
K4 0.00000 -0.00272 -0.00168
K5 0.00000 0.00038 0.00086
Mn1 0.00000 0.00135 0.00641
Mn2 0.00000 0.00498 0.00405
Mn3 0.00000 0.00011 0.00142
Mn4 0.00000 -0.00073 0.00565
Mn5 0.00000 0.00191 0.00093
Se1 0.00000 -0.00125 -0.00096
Se2 0.00000 -0.00021 -0.00475
Se3 0.00000 0.00100 -0.00404
Br1 0.00000 -0.00639 0.01063
Br2 0.00000 0.00055 -0.00170
Br3 0.00000 -0.00017 -0.00009
Br4 0.00000 0.00028 0.00334
Br5 0.00000 -0.00132 0.00330
Br6 0.00000 -0.00139 -0.00093
Br7 0.00000 -0.00162 0.01002
Br8 0.00000 -0.00101 0.00136
Br9 0.00000 0.00018 -0.00226

K3 moved by 0.00000 -0.00167 -0.01491
K1 0.00000 -0.00086 0.00146
K2 0.00000 0.00103 -0.00128
K3 0.00000 -0.00688 0.03014
K4 0.00000 0.00244 0.00157
K5 0.00000 -0.00026 -0.00054
Mn1 0.00000 -0.00234 -0.00681
Mn2 0.00000 -0.00383 -0.00488
Mn3 0.00000 -0.00005 -0.00317
Mn4 0.00000 0.00067 -0.00523
Mn5 0.00000 -0.00048 -0.00124
Se1 0.00000 0.00051 0.00178
Se2 0.00000 0.00271 0.00403
Se3 0.00000 -0.00012 0.00521
Br1 0.00000 0.00561 -0.01105
Br2 0.00000 0.00039 0.00197
Br3 0.00000 -0.00044 -0.00062
Br4 0.00000 -0.00103 -0.00108
Br5 0.00000 0.00197 -0.00309
Br6 0.00000 -0.00095 0.00050
Br7 0.00000 0.00181 -0.00928
Br8 0.00000 -0.00019 0.00104
Br9 0.00000 0.00027 0.00058

K4 moved by 0.00461 0.01427 -0.00001
K1 -0.00005 0.00549 0.00119
K2 0.00000 0.00045 -0.00018
K3 -0.00007 0.00362 -0.00295
K4 -0.00522 -0.02938 0.00562
K5 -0.00002 0.00133 -0.00290
Mn1 -0.00001 0.00407 0.00360
Mn2 -0.00002 0.00048 -0.00172
Mn3 -0.00005 -0.00097 -0.00071
Mn4 0.00000 0.00072 0.00043
Mn5 0.00000 -0.00384 0.00156
Se1 -0.00003 0.00103 0.00071
Se2 0.00000 -0.00177 -0.00092
Se3 0.00000 0.00054 -0.00046
Br1 0.00150 0.00462 0.00039
Br2 0.00000 -0.00050 0.00018
Br3 0.00292 0.01098 -0.00443
Br4 0.00085 0.00273 0.00172
Br5 0.00000 -0.00176 0.00010
Br6 0.00001 -0.00048 -0.00090
Br7 0.00000 -0.00022 0.00037
Br8 0.00011 0.00142 -0.00076
Br9 0.00008 0.00147 0.00006

K4 moved by -0.00461 -0.01427 0.00001
K1 0.00005 -0.00439 -0.00100
K2 0.00000 -0.00129 -0.00067
K3 0.00008 -0.00409 0.00285
K4 0.00516 0.02901 -0.00544
K5 0.00002 -0.00119 0.00320
Mn1 0.00001 -0.00510 -0.00397
Mn2 0.00002 0.00063 0.00085
Mn3 0.00005 0.00103 -0.00105
Mn4 0.00000 -0.00079 0.00001
Mn5 -0.00001 0.00526 -0.00184
Se1 0.00003 -0.00176 0.00010
Se2 0.00000 0.00426 0.00018
Se3 0.00000 0.00034 0.00163
Br1 -0.00167 -0.00612 -0.00054
Br2 0.00000 0.00144 0.00008
Br3 -0.00265 -0.01108 0.00343
Br4 -0.00089 -0.00354 0.00056
Br5 0.00000 0.00237 0.00012
Br6 -0.00001 -0.00185 0.00046
Br7 0.00000 0.00043 -0.00045
Br8 -0.00011 -0.00257 0.00320
Br9 -0.00008 -0.00101 -0.00171

K4 moved by 0.00000 0.00167 0.01491
K1 0.00000 0.00092 -0.00187
K2 0.00000 0.00008 0.00037
K3 0.00000 -0.00214 -0.00178
K4 0.00000 0.00226 -0.01701
K5 0.00000 -0.00154 0.00183
Mn1 0.00000 0.00057 0.00115
Mn2 0.00000 -0.00036 0.00443
Mn3 0.00000 0.00205 0.00581
Mn4 0.00000 0.00009 0.00145
Mn5 0.00000 0.00150 0.00594
Se1 0.00000 -0.00069 -0.00350
Se2 0.00000 0.00117 -0.00087
Se3 0.00000 -0.00003 -0.00145
Br1 0.00000 0.00183 0.00202
Br2 0.00000 0.00047 -0.00054
Br3 0.00000 -0.00370 0.00390
Br4 0.00000 -0.00123 0.00187
Br5 0.00000 0.00000 0.00076
Br6 0.00000 -0.00121 -0.00304
Br7 0.00000 0.00076 -0.00147
Br8 0.00000 -0.00051 0.00041
Br9 0.00000 -0.00031 0.00163

K4 moved by 0.00000 -0.00167 -0.01491
K1 0.00000 0.00013 0.00205
K2 0.00000 -0.00092 -0.00123
K3 0.00000 0.00171 0.00162
K4 0.00000 -0.00244 0.01697
K5 0.00000 0.00169 -0.00150
Mn1 0.00000 -0.00158 -0.00148
Mn2 0.00000 0.00145 -0.00528
Mn3 0.00000 -0.00201 -0.00760
Mn4 0.00000 -0.00017 -0.00099
Mn5 0.00000 -0.00007 -0.00619
Se1 0.00000 -0.00003 0.00430
Se2 0.00000 0.00131 0.00011
Se3 0.00000 0.00093 0.00261
Br1 0.00000 -0.00292 -0.00202
Br2 0.00000 0.00047 0.00080
Br3 0.00000 0.00310 -0.00457
Br4 0.00000 0.00032 0.00060
Br5 0.00000 0.00060 -0.00052
Br6 0.00000 -0.00113 0.00261
Br7 0.00000 -0.00055 0.00139
Br8 0.00000 -0.00062 0.00209
Br9 0.00000 0.00072 -0.00376

K5 moved by 0.00461 0.01427 -0.00001
K1 -0.00007 -0.00112 0.00154
K2 -0.00005 -0.00249 -0.00160
K3 0.00000 0.00033 0.00018
K4 -0.00002 0.00113 -0.00175
K5 -0.00413 -0.02200 0.00780
Mn1 -0.00002 0.00326 -0.00062
Mn2 0.00000 0.00299 -0.00110
Mn3 0.00001 0.00554 0.00325
Mn4 -0.00002 0.00675 -0.00136
Mn5 -0.00003 0.00243 0.00101
Se1 -0.00002 -0.00217 -0.00021
Se2 0.00011 0.00082 0.00004
Se3 0.00001 -0.00404 0.00223
Br1 0.00001 -0.00299 -0.00062
Br2 0.00155 0.00459 -0.00369
Br3 0.00229 0.00281 -0.00238
Br4 0.00000 -0.00125 0.00097
Br5 0.00000 0.00073 0.00001
Br6 0.00035 -0.00035 -0.00172
Br7 0.00000 -0.00136 0.00070
Br8 -0.00001 -0.00060 0.00087
Br9 0.00003 0.00697 -0.00354

K5 moved by -0.00461 -0.01427 0.00001
K1 0.00007 0.00216 -0.00136
K2 0.00005 0.00164 0.00075
K3 0.00000 -0.00076 -0.00031
K4 0.00002 -0.00139 0.00164
K5 0.00406 0.02233 -0.00736
Mn1 0.00003 -0.00425 0.00026
Mn2 0.00000 -0.00189 0.00024
Mn3 -0.00001 -0.00551 -0.00504
Mn4 0.00001 -0.00677 0.00177
Mn5 0.00002 -0.00098 -0.00130
Se1 0.00002 0.00144 0.00103
Se2 -0.00011 0.00183 -0.00072
Se3 -0.00001 0.00492 -0.00105
Br1 -0.00001 0.00193 0.00059
Br2 -0.00141 -0.00346 0.00377
Br3 -0.00235 -0.00342 0.00170
Br4 0.00000 0.00045 0.00126
Br5 0.00000 -0.00013 0.00022
Br6 -0.00037 -0.00203 0.00126
Br7 0.00000 0.00158 -0.00077
Br8 0.00001 -0.00060 0.00153
Br9 0.00000 -0.00709 0.00191

K5 moved by 0.00000 0.00167 0.01491
K1 0.00000 0.00347 0.00487
K2 0.00000 -0.00172 0.00355
K3 0.00000 -0.00018 0.00066
K4 0.00000 -0.00318 0.00177
K5 0.00000 0.00539 -0.02530
Mn1 0.00000 0.00055 -0.00136
Mn2 0.00000 0.00074 -0.00025
Mn3 0.00000 0.00318 -0.00354
Mn4 0.00000 -0.00362 -0.00354
Mn5 0.00000 0.00310 0.00405
Se1 0.00000 -0.00197 0.00021
Se2 0.00000 0.00063 0.00339
Se3 0.00000 0.00055 0.00287
Br1 0.00000 -0.00045 -0.00009
Br2 0.00000 -0.00088 0.00519
Br3 0.00000 -0.00214 0.01082
Br4 0.00000 -0.00027 -0.00048
Br5 0.00000 -0.00005 -0.00163
Br6 0.00000 -0.00410 -0.00075
Br7 0.00000 0.00053 -0.00058
Br8 0.00000 -0.00048 -0.00135
Br9 0.00000 0.00089 0.00151

K5 moved by 0.00000 -0.00167 -0.01491
K1 0.00000 -0.00239 -0.00462
K2 0.00000 0.00090 -0.00445
K3 0.00000 -0.00025 -0.00080
K4 0.00000 0.00289 -0.00188
K5 0.00000 -0.00523 0.02521
Mn1 0.00000 -0.00156 0.00100
Mn2 0.00000 0.00035 -0.00060
Mn3 0.00000 -0.00314 0.00181
Mn4 0.00000 0.00353 0.00398
Mn5 0.00000 -0.00168 -0.00434
Se1 0.00000 0.00125 0.00059
Se2 0.00000 0.00191 -0.00411
Se3 0.00000 0.00033 -0.00171
Br1 0.00000 -0.00061 0.00008
Br2 0.00000 0.00193 -0.00497
Br3 0.00000 0.00135 -0.01095
Br4 0.00000 -0.00053 0.00271
Br5 0.00000 0.00064 0.00186
Br6 0.00000 0.00170 0.00016
Br7 0.00000 -0.00031 0.00050
Br8 0.00000 -0.00071 0.00375
Br9 0.00000 -0.00038 -0.00321

Mn1 moved by 0.00461 0.01427 -0.00001
K1 0.00002 0.00343 -0.00312
K2 0.00000 0.00021 0.00026
K3 0.00008 -0.00428 0.00215
K4 -0.00001 0.00444 0.00046
K5 -0.00003 0.00382 0.00075
Mn1 -0.02627 -0.11433 -0.01926
Mn2 0.00021 0.00056 0.00006
Mn3 0.00005 -0.00016 -0.00411
Mn4 0.00122 -0.00933 0.01500
Mn5 -0.00005 0.00271 0.00066
Se1 0.00029 -0.00048 -0.00067
Se2 0.02490 0.06504 -0.00689
Se3 -0.00032 0.01379 -0.01490
Br1 -0.00001 0.04142 0.03024
Br2 -0.00020 0.00029 -0.00293
Br3 -0.00002 -0.00379 0.00046
Br4 -0.00002 -0.00172 -0.00194
Br5 0.00002 0.00165 0.00153
Br6 0.00001 -0.00285 0.00009
Br7 0.00014 0.00194 -0.00013
Br8 0.00000 -0.00156 0.00146
Br9 -0.00001 -0.00079 0.00084

Mn1 moved by -0.00461 -0.01427 0.00001
K1 -0.00002 -0.00237 0.00332
K2 0.00000 -0.00105 -0.00113
K3 -0.00008 0.00384 -0.00229
K4 0.00001 -0.00472 -0.00057
K5 0.00003 -0.00370 -0.00044
Mn1 0.02906 0.11312 0.01712
Mn2 -0.00020 0.00055 -0.00089
Mn3 -0.00005 0.00021 0.00230
Mn4 -0.00126 0.00933 -0.01453
Mn5 0.00005 -0.00129 -0.00094
Se1 -0.00029 -0.00023 0.00148
Se2 -0.02742 -0.06394 0.00623
Se3 0.00026 -0.01305 0.01593
Br1 -0.00016 -0.04081 -0.02848
Br2 0.00020 0.00064 0.00320
Br3 0.00002 0.00318 -0.00116
Br4 0.00002 0.00093 0.00417
Br5 -0.00002 -0.00104 -0.00130
Br6 -0.00001 0.00053 -0.00052
Br7 -0.00014 -0.00173 0.00006
Br8 0.00000 0.00036 0.00094
Br9 0.00001 0.00124 -0.00250

Mn1 moved by 0.00000 0.00167 0.01491
K1 0.00000 -0.00056 0.00008
K2 0.00000 -0.00033 0.00101
K3 0.00000 -0.00114 0.00688
K4 0.00000 0.00436 0.00087
K5 0.00000 0.00005 -0.00089
Mn1 0.00000 -0.03470 -0.08697
Mn2 0.00000 -0.00027 0.00820
Mn3 0.00000 -0.00807 -0.00262
Mn4 0.00000 0.01190 0.00389
Mn5 0.00000 0.00026 0.00351
Se1 0.00000 0.00223 -0.00306
Se2 0.00000 0.00584 0.01067
Se3 0.00000 -0.01203 0.03572
Br1 0.00000 0.03402 0.02890
Br2 0.00000 -0.00076 0.00165
Br3 0.00000 -0.00147 0.00045
Br4 0.00000 -0.00165 -0.00405
Br5 0.00000 0.00203 -0.00230
Br6 0.00000 -0.00043 -0.00015
Br7 0.00000 -0.00096 -0.00375
Br8 0.00000 -0.00002 -0.00026
Br9 0.00000 0.00172 0.00222

Mn1 moved by 0.00000 -0.00167 -0.01491
K1 0.00000 0.00161 0.00009
K2 0.00000 -0.00052 -0.00186
K3 0.00000 0.00074 -0.00697
K4 0.00000 -0.00463 -0.00098
K5 0.00000 0.00009 0.00122
Mn1 0.00000 0.02996 0.08814
Mn2 0.00000 0.00137 -0.00900
Mn3 0.00000 0.00816 0.00084
Mn4 0.00000 -0.01207 -0.00360
Mn5 0.00000 0.00117 -0.00379
Se1 0.00000 -0.00294 0.00386
Se2 0.00000 -0.00262 -0.01139
Se3 0.00000 0.01399 -0.03716
Br1 0.00000 -0.03311 -0.02780
Br2 0.00000 0.00170 -0.00141
Br3 0.00000 0.00085 -0.00115
Br4 0.00000 0.00085 0.00629
Br5 0.00000 -0.00141 0.00251
Br6 0.00000 -0.00189 -0.00028
Br7 0.00000 0.00116 0.00368
Br8 0.00000 -0.00117 0.00266
Br9 0.00000 -0.00127 -0.00390

Mn2 moved by 0.00461 0.01427 -0.00001
K1 0.00000 0.00253 0.00018
K2 -0.00006 0.00575 -0.00081
K3 0.00004 -0.00279 0.00443
K4 -0.00002 -0.00022 -0.00091
K5 0.00000 0.00250 0.00007
Mn1 0.00021 -0.00050 -0.00098
Mn2 -0.00893 -0.07801 -0.00318
Mn3 0.00015 0.00043 0.01434
Mn4 0.00033 0.00037 -0.01208
Mn5 0.00014 0.01463 -0.00969
Se1 0.00320 0.02366 0.00275
Se2 0.00010 0.00168 0.00033
Se3 -0.00044 0.00850 -0.00053
Br1 -0.00002 0.00195 0.00145
Br2 -0.00009 -0.00213 0.00274
Br3 0.00000 -0.00152 0.00002
Br4 0.00010 0.00749 -0.00311
Br5 -0.00006 -0.00261 -0.00202
Br6 -0.00040 -0.00767 -0.00151
Br7 0.00551 0.02895 0.00854
Br8 0.00012 -0.00320 0.00372
Br9 0.00011 0.00021 -0.00375

Mn2 moved by -0.00461 -0.01427 0.00001
K1 0.00000 -0.00147 0.00001
K2 0.00006 -0.00660 -0.00006
K3 -0.00004 0.00237 -0.00457
K4 0.00002 -0.00007 0.00080
K5 0.00000 -0.00237 0.00025
Mn1 -0.00020 -0.00050 0.00060
Mn2 0.00916 0.07897 0.00260
Mn3 -0.00016 -0.00034 -0.01601
Mn4 -0.00035 -0.00041 0.01257
Mn5 -0.00017 -0.01298 0.00931
Se1 -0.00239 -0.02346 -0.00167
Se2 -0.00010 0.00079 -0.00108
Se3 0.00045 -0.00755 0.00143
Br1 0.00002 -0.00301 -0.00146
Br2 0.00009 0.00307 -0.00249
Br3 0.00000 0.00091 -0.00072
Br4 -0.00012 -0.00833 0.00533
Br5 0.00006 0.00322 0.00226
Br6 0.00040 0.00536 0.00107
Br7 -0.00648 -0.02985 -0.00894
Br8 -0.00012 0.00200 -0.00132
Br9 -0.00010 0.00025 0.00206

Mn2 moved by 0.00000 0.00167 0.01491
K1 0.00000 -0.00006 0.00192
K2 0.00000 0.00093 -0.00187
K3 0.00000 0.00379 0.00443
K4 0.00000 -0.00148 0.00483
K5 0.00000 -0.00035 0.00040
Mn1 0.00000 0.00000 0.00825
Mn2 0.00000 -0.01176 -0.06863
Mn3 0.00000 0.01112 0.00112
Mn4 0.00000 -0.01199 -0.00462
Mn5 0.00000 -0.00584 -0.01254
Se1 0.00000 0.00616 0.01105
Se2 0.00000 0.00437 -0.00431
Se3 0.00000 -0.00001 0.03341
Br1 0.00000 -0.00419 -0.00519
Br2 0.00000 0.00182 0.00290
Br3 0.00000 0.00093 -0.00202
Br4 0.00000 0.00269 0.01815
Br5 0.00000 -0.00104 -0.00087
Br6 0.00000 -0.00221 0.00052
Br7 0.00000 0.00814 0.01055
Br8 0.00000 0.00030 0.00384
Br9 0.00000 -0.00130 -0.00129

Mn2 moved by 0.00000 -0.00167 -0.01491
K1 0.00000 0.00112 -0.00172
K2 0.00000 -0.00175 0.00101
K3 0.00000 -0.00427 -0.00458
K4 0.00000 0.00121 -0.00497
K5 0.00000 0.00048 -0.00009
Mn1 0.00000 -0.00100 -0.00865
Mn2 0.00000 0.01267 0.06656
Mn3 0.00000 -0.01090 -0.00288
Mn4 0.00000 0.01181 0.00501
Mn5 0.00000 0.00724 0.01239
Se1 0.00000 -0.00704 -0.01040
Se2 0.00000 -0.00188 0.00356
Se3 0.00000 0.00053 -0.02958
Br1 0.00000 0.00314 0.00520
Br2 0.00000 -0.00086 -0.00261
Br3 0.00000 -0.00156 0.00133
Br4 0.00000 -0.00294 -0.01744
Br5 0.00000 0.00165 0.00108
Br6 0.00000 -0.00010 -0.00094
Br7 0.00000 -0.00779 -0.01043
Br8 0.00000 -0.00152 -0.00146
Br9 0.00000 0.00175 -0.00038

Mn3 moved by 0.00461 0.01427 -0.00001
K1 0.00000 0.00213 -0.00068
K2 -0.00001 0.00404 -0.00207
K3 0.00000 -0.00014 0.00000
K4 -0.00005 -0.00114 0.00198
K5 0.00001 0.00559 0.00258
Mn1 0.00005 -0.00070 -0.00791
Mn2 0.00016 0.00095 0.01001
Mn3 -0.00982 -0.05814 -0.01697
Mn4 -0.00036 0.00935 0.00151
Mn5 0.00027 -0.01045 -0.00545
Se1 -0.00017 0.00853 0.00211
Se2 0.00010 -0.00190 0.00327
Se3 0.00046 0.02929 -0.00310
Br1 -0.00002 0.00237 0.00116
Br2 -0.00011 -0.00619 -0.00170
Br3 -0.00007 -0.00185 -0.00148
Br4 -0.00038 0.00056 0.00025
Br5 0.00000 -0.00100 0.00108
Br6 0.00014 0.00743 0.00472
Br7 0.00009 -0.00018 -0.00274
Br8 0.00005 0.00152 0.00189
Br9 0.00965 0.00992 0.01154

Mn3 moved by -0.00461 -0.01427 0.00001
K1 0.00000 -0.00108 0.00087
K2 0.00001 -0.00486 0.00119
K3 0.00000 -0.00029 -0.00014
K4 0.00005 0.00086 -0.00212
K5 -0.00001 -0.00545 -0.00223
Mn1 -0.00005 -0.00032 0.00760
Mn2 -0.00014 0.00019 -0.01098
Mn3 0.00931 0.06011 0.01517
Mn4 0.00037 -0.00947 -0.00106
Mn5 -0.00029 0.01176 0.00517
Se1 0.00005 -0.00920 -0.00126
Se2 -0.00010 0.00440 -0.00403
Se3 -0.00037 -0.03086 0.00456
Br1 0.00002 -0.00345 -0.00119
Br2 0.00011 0.00709 0.00196
Br3 0.00007 0.00126 0.00078
Br4 0.00038 -0.00137 0.00196
Br5 0.00000 0.00160 -0.00084
Br6 -0.00015 -0.00897 -0.00553
Br7 -0.00009 0.00039 0.00268
Br8 -0.00006 -0.00270 0.00053
Br9 -0.00912 -0.00964 -0.01307

Mn3 moved by 0.00000 0.00167 0.01491
K1 0.00000 0.00129 0.00216
K2 0.00000 -0.00132 -0.00023
K3 0.00000 0.00015 0.00220
K4 0.00000 -0.00007 0.00686
K5 0.00000 0.00503 -0.00272
Mn1 0.00000 -0.00389 -0.00245
Mn2 0.00000 0.01637 0.00099
Mn3 0.00000 -0.02406 -0.07968
Mn4 0.00000 -0.00069 -0.00087
Mn5 0.00000 -0.00823 0.01359
Se1 0.00000 0.00174 0.01649
Se2 0.00000 0.00078 0.00104
Se3 0.00000 0.00361 0.00849
Br1 0.00000 0.00197 -0.00240
Br2 0.00000 0.00207 0.00172
Br3 0.00000 -0.00320 -0.00367
Br4 0.00000 -0.00223 -0.00545
Br5 0.00000 0.00058 -0.00117
Br6 0.00000 -0.00208 0.00806
Br7 0.00000 -0.00280 0.00149
Br8 0.00000 0.00158 -0.00182
Br9 0.00000 0.01341 0.03740

Mn3 moved by 0.00000 -0.00167 -0.01491
K1 0.00000 -0.00023 -0.00196
K2 0.00000 0.00048 -0.00062
K3 0.00000 -0.00059 -0.00233
K4 0.00000 -0.00020 -0.00699
K5 0.00000 -0.00491 0.00303
Mn1 0.00000 0.00285 0.00207
Mn2 0.00000 -0.01542 -0.00191
Mn3 0.00000 0.02344 0.07810
Mn4 0.00000 0.00063 0.00132
Mn5 0.00000 0.00974 -0.01411
Se1 0.00000 -0.00271 -0.01647
Se2 0.00000 0.00171 -0.00177
Se3 0.00000 -0.00240 -0.00737
Br1 0.00000 -0.00300 0.00237
Br2 0.00000 -0.00114 -0.00146
Br3 0.00000 0.00258 0.00297
Br4 0.00000 0.00144 0.00767
Br5 0.00000 0.00003 0.00140
Br6 0.00000 -0.00020 -0.00850
Br7 0.00000 0.00303 -0.00157
Br8 0.00000 -0.00279 0.00423
Br9 0.00000 -0.01234 -0.03809

Mn4 moved by 0.00461 0.01427 -0.00001
K1 0.00002 0.00123 -0.00032
K2 0.00002 0.00190 0.00478
K3 0.00002 -0.00140 -0.00060
K4 0.00000 0.00061 -0.00002
K5 -0.00002 0.00679 -0.00400
Mn1 0.00126 -0.00987 0.01232
Mn2 0.00035 0.00093 -0.01188
Mn3 -0.00036 0.00942 -0.00256
Mn4 -0.01673 -0.07281 0.00474
Mn5 0.00004 0.00447 -0.00095
Se1 -0.00030 -0.00360 0.00314
Se2 0.00105 0.01523 -0.01270
Se3 0.01351 0.03831 0.00142
Br1 0.00005 0.00096 -0.00081
Br2 0.00095 0.01482 0.00361
Br3 0.00000 -0.00144 0.00077
Br4 0.00000 -0.00007 0.00223
Br5 0.00002 0.00098 -0.00045
Br6 0.00004 -0.00684 -0.00110
Br7 0.00018 0.00518 0.00213
Br8 0.00002 -0.00218 0.00195
Br9 -0.00013 -0.00264 -0.00168

Mn4 moved by -0.00461 -0.01427 0.00001
K1 -0.00002 -0.00017 0.00052
K2 -0.00002 -0.00275 -0.00567
K3 -0.00002 0.00096 0.00047
K4 0.00000 -0.00089 -0.00010
K5 0.00002 -0.00673 0.00435
Mn1 -0.00122 0.00879 -0.01272
Mn2 -0.00034 0.00015 0.01099
Mn3 0.00037 -0.00940 0.00081
Mn4 0.01569 0.07209 -0.00390
Mn5 -0.00005 -0.00304 0.00066
Se1 0.00031 0.00288 -0.00233
Se2 -0.00100 -0.01259 0.01183
Se3 -0.01209 -0.03601 -0.00023
Br1 -0.00005 -0.00202 0.00079
Br2 -0.00144 -0.01464 -0.00366
Br3 0.00000 0.00082 -0.00148
Br4 0.00000 -0.00072 -0.00001
Br5 -0.00002 -0.00038 0.00068
Br6 -0.00004 0.00452 0.00068
Br7 -0.00018 -0.00498 -0.00213
Br8 -0.00002 0.00098 0.00045
Br9 0.00013 0.00311 0.00000

Mn4 moved by 0.00000 0.00167 0.01491
K1 0.00000 -0.00106 0.00360
K2 0.00000 0.00278 0.00223
K3 0.00000 0.00034 0.00522
K4 0.00000 0.00018 0.00114
K5 0.00000 -0.00078 -0.00392
Mn1 0.00000 0.01387 0.00336
Mn2 0.00000 -0.01220 -0.00510
Mn3 0.00000 0.00245 -0.00231
Mn4 0.00000 -0.00339 -0.07000
Mn5 0.00000 0.00062 0.00029
Se1 0.00000 -0.00013 0.00300
Se2 0.00000 -0.01114 0.04504
Se3 0.00000 0.00073 0.01494
Br1 0.00000 -0.00502 -0.00282
Br2 0.00000 0.00652 0.00937
Br3 0.00000 0.00134 -0.00036
Br4 0.00000 0.00203 -0.00115
Br5 0.00000 -0.00075 -0.00380
Br6 0.00000 -0.00267 -0.00032
Br7 0.00000 0.00629 0.00073
Br8 0.00000 -0.00044 0.00049
Br9 0.00000 0.00041 0.00040

Mn4 moved by 0.00000 -0.00167 -0.01491
K1 0.00000 0.00212 -0.00341
K2 0.00000 -0.00366 -0.00307
K3 0.00000 -0.00078 -0.00539
K4 0.00000 -0.00045 -0.00127
K5 0.00000 0.00092 0.00421
Mn1 0.00000 -0.01479 -0.00361
Mn2 0.00000 0.01347 0.00432
Mn3 0.00000 -0.00244 0.00058
Mn4 0.00000 0.00457 0.06769
Mn5 0.00000 0.00083 -0.00055
Se1 0.00000 -0.00062 -0.00223
Se2 0.00000 0.01273 -0.04274
Se3 0.00000 -0.00024 -0.01378
Br1 0.00000 0.00394 0.00280
Br2 0.00000 -0.00565 -0.00901
Br3 0.00000 -0.00195 -0.00033
Br4 0.00000 -0.00287 0.00338
Br5 0.00000 0.00138 0.00405
Br6 0.00000 0.00031 -0.00013
Br7 0.00000 -0.00610 -0.00134
Br8 0.00000 -0.00076 0.00191
Br9 0.00000 0.00006 -0.00207

Mn5 moved by 0.00461 0.01427 -0.00001
K1 -0.00006 0.00327 -0.00277
K2 0.00005 0.00627 0.00019
K3 -0.00002 0.00393 0.00061
K4 0.00001 -0.00468 0.00120
K5 -0.00002 0.00177 0.00225
Mn1 -0.00005 0.00149 -0.00085
Mn2 0.00017 0.01426 -0.00814
Mn3 0.00028 -0.01108 -0.00827
Mn4 0.00004 0.00373 -0.00029
Mn5 -0.00975 -0.06519 0.01639
Se1 0.00277 0.01526 -0.00631
Se2 -0.00003 -0.00114 0.00051
Se3 -0.00035 -0.00293 0.00364
Br1 -0.00001 -0.00186 -0.00187
Br2 -0.00002 -0.00303 -0.00036
Br3 -0.00003 0.00053 0.00108
Br4 0.00015 0.01050 0.00834
Br5 -0.00003 -0.00370 0.00122
Br6 0.00010 0.01558 0.00362
Br7 0.00008 -0.00272 0.00107
Br8 0.00669 0.01641 -0.01161
Br9 0.00005 0.00333 0.00037

Mn5 moved by -0.00461 -0.01427 0.00001
K1 0.00006 -0.00223 0.00297
K2 -0.00004 -0.00708 -0.00105
K3 0.00002 -0.00437 -0.00075
K4 -0.00001 0.00442 -0.00132
K5 0.00002 -0.00164 -0.00193
Mn1 0.00005 -0.00251 0.00048
Mn2 -0.00014 -0.01335 0.00746
Mn3 -0.00028 0.01112 0.00647
Mn4 -0.00005 -0.00378 0.00075
Mn5 0.00962 0.06720 -0.01676
Se1 -0.00335 -0.01612 0.00753
Se2 0.00003 0.00362 -0.00126
Se3 0.00035 0.00378 -0.00246
Br1 0.00001 0.00081 0.00186
Br2 0.00002 0.00397 0.00062
Br3 0.00003 -0.00115 -0.00179
Br4 -0.00011 -0.01207 -0.00675
Br5 0.00003 0.00430 -0.00097
Br6 -0.00014 -0.01750 -0.00342
Br7 -0.00008 0.00294 -0.00115
Br8 -0.00601 -0.01750 0.01353
Br9 -0.00005 -0.00287 -0.00206

Mn5 moved by 0.00000 0.00167 0.01491
K1 0.00000 -0.00195 0.00378
K2 0.00000 0.00022 -0.00651
K3 0.00000 0.00212 0.00088
K4 0.00000 0.00111 0.00594
K5 0.00000 0.00148 0.00446
Mn1 0.00000 0.00056 0.00329
Mn2 0.00000 -0.00773 -0.01269
Mn3 0.00000 -0.00688 0.01282
Mn4 0.00000 -0.00043 0.00068
Mn5 0.00000 0.00997 -0.07353
Se1 0.00000 -0.00643 0.01868
Se2 0.00000 0.00177 -0.00332
Se3 0.00000 0.00362 -0.00303
Br1 0.00000 -0.00218 -0.00310
Br2 0.00000 -0.00180 -0.00022
Br3 0.00000 0.00021 -0.00473
Br4 0.00000 0.00076 0.01605
Br5 0.00000 0.00201 0.00089
Br6 0.00000 0.01292 0.01706
Br7 0.00000 0.00176 0.00362
Br8 0.00000 -0.01163 0.02305
Br9 0.00000 0.00053 -0.00406

Mn5 moved by 0.00000 -0.00167 -0.01491
K1 0.00000 0.00300 -0.00357
K2 0.00000 -0.00107 0.00562
K3 0.00000 -0.00257 -0.00102
K4 0.00000 -0.00139 -0.00608
K5 0.00000 -0.00134 -0.00414
Mn1 0.00000 -0.00158 -0.00366
Mn2 0.00000 0.00890 0.01184
Mn3 0.00000 0.00679 -0.01439
Mn4 0.00000 0.00038 -0.00023
Mn5 0.00000 -0.00907 0.07242
Se1 0.00000 0.00537 -0.01780
Se2 0.00000 0.00071 0.00257
Se3 0.00000 -0.00275 0.00421
Br1 0.00000 0.00113 0.00309
Br2 0.00000 0.00272 0.00048
Br3 0.00000 -0.00084 0.00403
Br4 0.00000 -0.00215 -0.01417
Br5 0.00000 -0.00140 -0.00066
Br6 0.00000 -0.01416 -0.01640
Br7 0.00000 -0.00154 -0.00370
Br8 0.00000 0.01090 -0.02080
Br9 0.00000 -0.00006 0.00237

Se1 moved by 0.00461 0.01427 -0.00001
K1 -0.00001 -0.00093 0.00107
K2 -0.00002 -0.00411 0.00029
K3 -0.00002 -0.00049 -0.00088
K4 -0.00003 0.00125 -0.00053
K5 -0.00002 -0.00173 -0.00118
Mn1 0.00029 -0.00063 0.00232
Mn2 0.00238 0.02370 0.00311
Mn3 -0.00004 0.00883 0.00027
Mn4 -0.00030 -0.00328 0.00082
Mn5 0.00335 0.01643 -0.00780
Se1 -0.01174 -0.08347 0.00463
Se2 0.00020 0.00298 -0.00167
Se3 0.00292 0.00716 -0.01119
Br1 -0.00004 -0.00134 -0.00030
Br2 -0.00009 0.00344 0.00037
Br3 -0.00002 0.00002 -0.00058
Br4 0.00285 -0.00467 0.00750
Br5 -0.00002 0.00199 0.00017
Br6 0.00320 0.01744 0.00527
Br7 -0.00079 0.01315 0.00212
Br8 -0.00109 0.00472 -0.00774
Br9 -0.00095 -0.00046 0.00396

Se1 moved by -0.00461 -0.01427 0.00001
K1 0.00001 0.00199 -0.00087
K2 0.00003 0.00329 -0.00115
K3 0.00002 0.00006 0.00075
K4 0.00003 -0.00154 0.00042
K5 0.00002 0.00187 0.00150
Mn1 -0.00029 -0.00039 -0.00267
Mn2 -0.00320 -0.02343 -0.00425
Mn3 0.00017 -0.00890 -0.00198
Mn4 0.00030 0.00320 -0.00037
Mn5 -0.00278 -0.01495 0.00703
Se1 0.01184 0.08361 -0.00312
Se2 -0.00020 -0.00050 0.00093
Se3 -0.00300 -0.00633 0.01251
Br1 0.00004 0.00029 0.00028
Br2 0.00009 -0.00250 -0.00010
Br3 0.00002 -0.00065 -0.00013
Br4 -0.00289 0.00391 -0.00534
Br5 0.00002 -0.00140 0.00005
Br6 -0.00307 -0.01943 -0.00558
Br7 0.00083 -0.01322 -0.00226
Br8 0.00106 -0.00589 0.01005
Br9 0.00093 0.00088 -0.00569

Se1 moved by 0.00000 0.00167 0.01491
K1 0.00000 0.00114 -0.00167
K2 0.00000 -0.00058 0.00137
K3 0.00000 -0.00200 -0.00134
K4 0.00000 0.00034 -0.00406
K5 0.00000 -0.00080 -0.00011
Mn1 0.00000 -0.00165 -0.00322
Mn2 0.00000 0.00563 0.01058
Mn3 0.00000 0.00294 0.01587
Mn4 0.00000 0.00244 0.00260
Mn5 0.00000 -0.00445 0.01803
Se1 0.00000 -0.00647 -0.08078
Se2 0.00000 0.00038 0.00171
Se3 0.00000 -0.01212 0.00706
Br1 0.00000 0.00086 0.00269
Br2 0.00000 0.00002 -0.00075
Br3 0.00000 -0.00006 0.00161
Br4 0.00000 0.00644 0.01832
Br5 0.00000 0.00016 0.00038
Br6 0.00000 0.00618 -0.00529
Br7 0.00000 0.00548 -0.00263
Br8 0.00000 -0.00895 0.00765
Br9 0.00000 0.00507 0.01202

Se1 moved by 0.00000 -0.00167 -0.01491
K1 0.00000 -0.00008 0.00186
K2 0.00000 -0.00027 -0.00222
K3 0.00000 0.00156 0.00119
K4 0.00000 -0.00062 0.00392
K5 0.00000 0.00092 0.00043
Mn1 0.00000 0.00063 0.00287
Mn2 0.00000 -0.00450 -0.01121
Mn3 0.00000 -0.00267 -0.01696
Mn4 0.00000 -0.00252 -0.00213
Mn5 0.00000 0.00631 -0.01832
Se1 0.00000 0.00506 0.08078
Se2 0.00000 0.00211 -0.00245
Se3 0.00000 0.01287 -0.00589
Br1 0.00000 -0.00192 -0.00270
Br2 0.00000 0.00092 0.00101
Br3 0.00000 -0.00055 -0.00230
Br4 0.00000 -0.00738 -0.01639
Br5 0.00000 0.00045 -0.00015
Br6 0.00000 -0.00847 0.00479
Br7 0.00000 -0.00521 0.00258
Br8 0.00000 0.00786 -0.00531
Br9 0.00000 -0.00450 -0.01339

Se2 moved by 0.00461 0.01427 -0.00001
K1 -0.00032 0.00537 -0.00554
K2 0.00000 -0.00070 -0.00090
K3 0.00006 0.00142 -0.00164
K4 0.00000 -0.00315 0.00021
K5 0.00011 -0.00052 -0.00043
Mn1 0.02742 0.06465 -0.00340
Mn2 0.00010 0.00100 0.00251
Mn3 0.00010 -0.00311 -0.00098
Mn4 0.00101 0.01377 -0.01277
Mn5 -0.00003 -0.00166 0.00062
Se1 0.00020 0.00137 -0.00061
Se2 -0.03198 -0.09199 0.02565
Se3 0.00108 0.00376 -0.01034
Br1 0.00072 0.00555 0.00380
Br2 0.00133 0.00015 0.00595
Br3 0.00014 0.00346 -0.00172
Br4 0.00000 0.00021 0.00149
Br5 0.00004 -0.00100 -0.00074
Br6 0.00000 0.00058 0.00010
Br7 0.00002 -0.00133 -0.00080
Br8 0.00000 0.00060 0.00011
Br9 0.00001 0.00157 -0.00054

Se2 moved by -0.00461 -0.01427 0.00001
K1 0.00036 -0.00438 0.00595
K2 0.00000 -0.00014 0.00003
K3 -0.00006 -0.00186 0.00152
K4 0.00000 0.00288 -0.00033
K5 -0.00011 0.00049 0.00068
Mn1 -0.02490 -0.06432 0.00295
Mn2 -0.00010 0.00011 -0.00338
Mn3 -0.00010 0.00320 -0.00078
Mn4 -0.00104 -0.01405 0.01323
Mn5 0.00003 0.00310 -0.00092
Se1 -0.00020 -0.00211 0.00144
Se2 0.02942 0.09353 -0.02643
Se3 -0.00104 -0.00289 0.01145
Br1 -0.00070 -0.00655 -0.00378
Br2 -0.00135 0.00082 -0.00571
Br3 -0.00014 -0.00412 0.00103
Br4 0.00000 -0.00101 0.00074
Br5 -0.00004 0.00161 0.00098
Br6 0.00000 -0.00292 -0.00054
Br7 -0.00002 0.00155 0.00074
Br8 0.00000 -0.00180 0.00230
Br9 -0.00001 -0.00112 -0.00114

Se2 moved by 0.00000 0.00167 0.01491
K1 0.00000 -0.00538 0.01004
K2 0.00000 -0.00090 -0.00376
K3 0.00000 -0.00248 -0.00437
K4 0.00000 -0.00106 -0.00045
K5 0.00000 0.00037 0.00379
Mn1 0.00000 -0.00011 0.01120
Mn2 0.00000 0.00134 -0.00411
Mn3 0.00000 0.00347 0.00009
Mn4 0.00000 -0.01068 0.04249
Mn5 0.00000 0.00137 -0.00311
Se1 0.00000 -0.00152 0.00252
Se2 0.00000 0.01758 -0.07957
Se3 0.00000 -0.00993 0.00520
Br1 0.00000 0.00660 0.00138
Br2 0.00000 0.00606 0.00894
Br3 0.00000 -0.00150 -0.00164
Br4 0.00000 -0.00012 0.00374
Br5 0.00000 -0.00014 0.00426
Br6 0.00000 -0.00055 0.00033
Br7 0.00000 -0.00020 0.00251
Br8 0.00000 -0.00167 0.00299
Br9 0.00000 -0.00055 -0.00247

Se2 moved by 0.00000 -0.00167 -0.01491
K1 0.00000 0.00607 -0.00948
K2 0.00000 0.00006 0.00289
K3 0.00000 0.00202 0.00423
K4 0.00000 0.00079 0.00033
K5 0.00000 -0.00030 -0.00349
Mn1 0.00000 -0.00149 -0.01166
Mn2 0.00000 -0.00024 0.00324
Mn3 0.00000 -0.00341 -0.00185
Mn4 0.00000 0.01167 -0.04512
Mn5 0.00000 0.00008 0.00281
Se1 0.00000 0.00079 -0.00170
Se2 0.00000 -0.01507 0.08178
Se3 0.00000 0.01088 -0.00400
Br1 0.00000 -0.00767 -0.00144
Br2 0.00000 -0.00522 -0.00883
Br3 0.00000 0.00088 0.00093
Br4 0.00000 -0.00068 -0.00152
Br5 0.00000 0.00074 -0.00401
Br6 0.00000 -0.00179 -0.00076
Br7 0.00000 0.00042 -0.00256
Br8 0.00000 0.00047 -0.00058
Br9 0.00000 0.00100 0.00079

Se3 moved by 0.00461 0.01427 -0.00001
K1 0.00001 -0.00153 0.00156
K2 0.00001 -0.00277 -0.00171
K3 0.00001 0.00137 0.00029
K4 0.00000 -0.00004 -0.00054
K5 0.00001 -0.00442 0.00076
Mn1 -0.00027 0.01302 -0.01410
Mn2 -0.00046 0.00860 -0.00149
Mn3 0.00035 0.03132 -0.00153
Mn4 0.01209 0.03642 -0.00346
Mn5 -0.00036 -0.00264 0.00330
Se1 0.00299 0.00641 -0.01239
Se2 0.00104 0.00457 -0.01069
Se3 -0.01694 -0.11284 0.02944
Br1 -0.00008 -0.00385 -0.00025
Br2 -0.00047 0.01642 0.00389
Br3 0.00002 0.00198 -0.00039
Br4 0.00009 -0.00281 -0.00122
Br5 0.00002 0.00086 -0.00040
Br6 0.00006 0.00359 0.00000
Br7 0.00106 -0.00250 0.00705
Br8 -0.00010 0.00135 -0.00074
Br9 0.00091 0.00749 0.00263

Se3 moved by -0.00461 -0.01427 0.00001
K1 -0.00001 0.00257 -0.00136
K2 -0.00001 0.00191 0.00085
K3 -0.00001 -0.00180 -0.00043
K4 0.00000 -0.00024 0.00041
K5 -0.00001 0.00453 -0.00045
Mn1 0.00031 -0.01382 0.01384
Mn2 0.00043 -0.00745 0.00086
Mn3 -0.00048 -0.02884 -0.00054
Mn4 -0.01351 -0.03789 0.00394
Mn5 0.00035 0.00407 -0.00356
Se1 -0.00292 -0.00708 0.01305
Se2 -0.00108 -0.00208 0.00998
Se3 0.01841 0.11262 -0.02822
Br1 0.00008 0.00277 0.00023
Br2 0.00051 -0.01582 -0.00369
Br3 -0.00002 -0.00257 -0.00030
Br4 -0.00009 0.00199 0.00343
Br5 -0.00002 -0.00025 0.00063
Br6 -0.00006 -0.00592 -0.00043
Br7 -0.00108 0.00274 -0.00708
Br8 0.00010 -0.00254 0.00313
Br9 -0.00087 -0.00691 -0.00425

Se3 moved by 0.00000 0.00167 0.01491
K1 0.00000 0.00174 -0.00287
K2 0.00000 -0.00111 -0.00051
K3 0.00000 -0.00030 -0.00462
K4 0.00000 -0.00122 -0.00202
K5 0.00000 0.00125 0.00232
Mn1 0.00000 -0.01561 0.03774
Mn2 0.00000 0.00068 0.02971
Mn3 0.00000 -0.00057 0.00744
Mn4 0.00000 0.00531 0.01409
Mn5 0.00000 0.00351 -0.00372
Se1 0.00000 -0.01191 0.00678
Se2 0.00000 -0.00977 0.00428
Se3 0.00000 0.01772 -0.11082
Br1 0.00000 0.00315 0.00771
Br2 0.00000 0.00332 -0.00295
Br3 0.00000 -0.00126 0.00045
Br4 0.00000 -0.00041 0.00522
Br5 0.00000 0.00072 0.00281
Br6 0.00000 -0.00323 -0.00214
Br7 0.00000 0.00672 0.01060
Br8 0.00000 -0.00196 0.00308
Br9 0.00000 0.00320 -0.00258

Se3 moved by 0.00000 -0.00167 -0.01491
K1 0.00000 -0.00069 0.00307
K2 0.00000 0.00028 -0.00035
K3 0.00000 -0.00013 0.00449
K4 0.00000 0.00094 0.00191
K5 0.00000 -0.00113 -0.00201
Mn1 0.00000 0.01343 -0.03547
Mn2 0.00000 0.00083 -0.03323
Mn3 0.00000 0.00039 -0.00920
Mn4 0.00000 -0.00511 -0.01357
Mn5 0.00000 -0.00208 0.00343
Se1 0.00000 0.01126 -0.00597
Se2 0.00000 0.01220 -0.00505
Se3 0.00000 -0.01605 0.11201
Br1 0.00000 -0.00419 -0.00763
Br2 0.00000 -0.00238 0.00323
Br3 0.00000 0.00065 -0.00115
Br4 0.00000 -0.00039 -0.00298
Br5 0.00000 -0.00012 -0.00259
Br6 0.00000 0.00090 0.00172
Br7 0.00000 -0.00664 -0.01086
Br8 0.00000 0.00076 -0.00068
Br9 0.00000 -0.00273 0.00089

Br1 moved by 0.00461 0.01427 -0.00001
K1 0.00000 -0.00172 0.00078
K2 0.00000 -0.00130 -0.00042
K3 0.00276 0.00602 -0.00644
K4 0.00167 0.00545 0.00168
K5 0.00001 -0.00240 0.00051
Mn1 0.00017 0.03977 0.02642
Mn2 -0.00002 0.00304 -0.00422
Mn3 -0.00002 0.00295 0.00118
Mn4 0.00005 0.00145 -0.00423
Mn5 -0.00001 -0.00061 -0.00158
Se1 -0.00004 -0.00118 0.00182
Se2 0.00069 0.00728 0.00575
Se3 -0.00008 -0.00287 0.00449
Br1 -0.00551 -0.06198 -0.03107
Br2 0.00003 0.00115 0.00146
Br3 0.00003 0.00286 -0.00142
Br4 -0.00019 0.00085 0.00929
Br5 0.00002 0.00124 -0.00097
Br6 0.00001 -0.00020 -0.00068
Br7 -0.00002 -0.00083 0.00075
Br8 0.00000 0.00010 0.00162
Br9 0.00044 0.00095 -0.00473

Br1 moved by -0.00461 -0.01427 0.00001
K1 0.00000 0.00276 -0.00059
K2 0.00000 0.00045 -0.00044
K3 -0.00289 -0.00644 0.00647
K4 -0.00150 -0.00530 -0.00167
K5 -0.00001 0.00252 -0.00019
Mn1 0.00002 -0.04246 -0.02863
Mn2 0.00002 -0.00192 0.00335
Mn3 0.00002 -0.00287 -0.00293
Mn4 -0.00006 -0.00153 0.00468
Mn5 0.00001 0.00205 0.00129
Se1 0.00004 0.00045 -0.00101
Se2 -0.00072 -0.00483 -0.00655
Se3 0.00008 0.00374 -0.00327
Br1 0.00531 0.06220 0.03260
Br2 -0.00004 -0.00021 -0.00120
Br3 -0.00003 -0.00344 0.00071
Br4 0.00018 -0.00168 -0.00700
Br5 -0.00002 -0.00062 0.00120
Br6 -0.00001 -0.00213 0.00025
Br7 0.00002 0.00104 -0.00083
Br8 0.00000 -0.00130 0.00078
Br9 -0.00042 -0.00048 0.00300

Br1 moved by 0.00000 0.00167 0.01491
K1 0.00000 0.00017 0.00175
K2 0.00000 -0.00055 -0.00163
K3 0.00000 -0.00440 0.01075
K4 0.00000 0.00099 0.00209
K5 0.00000 -0.00085 0.00018
Mn1 0.00000 0.03399 0.02741
Mn2 0.00000 0.00236 -0.00623
Mn3 0.00000 0.00159 -0.00318
Mn4 0.00000 -0.00069 -0.00302
Mn5 0.00000 -0.00141 -0.00319
Se1 0.00000 -0.00076 0.00331
Se2 0.00000 0.00590 0.00133
Se3 0.00000 -0.00021 0.00868
Br1 0.00000 -0.04006 -0.05904
Br2 0.00000 0.00105 0.00124
Br3 0.00000 0.00113 -0.00159
Br4 0.00000 0.00576 0.01429
Br5 0.00000 -0.00142 0.00053
Br6 0.00000 -0.00089 0.00070
Br7 0.00000 0.00017 0.00251
Br8 0.00000 -0.00025 0.00174
Br9 0.00000 -0.00164 0.00137

Br1 moved by 0.00000 -0.00167 -0.01491
K1 0.00000 0.00089 -0.00155
K2 0.00000 -0.00029 0.00077
K3 0.00000 0.00368 -0.01050
K4 0.00000 -0.00123 -0.00222
K5 0.00000 0.00099 0.00013
Mn1 0.00000 -0.03697 -0.02886
Mn2 0.00000 -0.00125 0.00538
Mn3 0.00000 -0.00155 0.00138
Mn4 0.00000 0.00064 0.00345
Mn5 0.00000 0.00281 0.00290
Se1 0.00000 0.00004 -0.00248
Se2 0.00000 -0.00343 -0.00205
Se3 0.00000 0.00106 -0.00761
Br1 0.00000 0.04103 0.05953
Br2 0.00000 -0.00011 -0.00096
Br3 0.00000 -0.00175 0.00089
Br4 0.00000 -0.00637 -0.01174
Br5 0.00000 0.00202 -0.00030
Br6 0.00000 -0.00144 -0.00113
Br7 0.00000 0.00004 -0.00259
Br8 0.00000 -0.00095 0.00065
Br9 0.00000 0.00214 -0.00307

Br2 moved by 0.00461 0.01427 -0.00001
K1 0.00001 0.00145 -0.00026
K2 0.00102 0.00175 -0.00068
K3 0.00002 0.00008 -0.00002
K4 0.00000 -0.00111 0.00005
K5 0.00141 0.00399 -0.00154
Mn1 -0.00020 -0.00066 -0.00134
Mn2 -0.00009 -0.00202 0.00115
Mn3 -0.00011 -0.00661 0.00140
Mn4 0.00145 0.01509 0.00458
Mn5 -0.00002 -0.00278 -0.00190
Se1 -0.00009 0.00259 -0.00037
Se2 0.00135 0.00089 0.00505
Se3 -0.00050 0.01673 0.00155
Br1 0.00004 0.00014 0.00047
Br2 -0.00558 -0.04958 -0.00570
Br3 0.00002 0.00002 -0.00165
Br4 0.00003 0.00065 0.00082
Br5 0.00002 -0.00072 0.00128
Br6 -0.00028 0.01239 0.00365
Br7 0.00154 0.00527 -0.00739
Br8 -0.00001 0.00018 0.00146
Br9 -0.00004 0.00227 -0.00060

Br2 moved by -0.00461 -0.01427 0.00001
K1 -0.00001 -0.00041 0.00045
K2 -0.00108 -0.00263 -0.00026
K3 -0.00001 -0.00051 -0.00011
K4 0.00000 0.00083 -0.00017
K5 -0.00155 -0.00406 0.00206
Mn1 0.00020 -0.00031 0.00098
Mn2 0.00008 0.00317 -0.00199
Mn3 0.00011 0.00667 -0.00316
Mn4 -0.00095 -0.01438 -0.00377
Mn5 0.00002 0.00422 0.00164
Se1 0.00009 -0.00334 0.00116
Se2 -0.00133 0.00156 -0.00581
Se3 0.00047 -0.01550 -0.00032
Br1 -0.00004 -0.00121 -0.00049
Br2 0.00520 0.04990 0.00563
Br3 -0.00003 -0.00063 0.00095
Br4 -0.00003 -0.00145 0.00139
Br5 -0.00002 0.00133 -0.00105
Br6 0.00030 -0.01505 -0.00420
Br7 -0.00147 -0.00502 0.00720
Br8 0.00001 -0.00137 0.00093
Br9 0.00004 -0.00180 -0.00107

Br2 moved by 0.00000 0.00167 0.01491
K1 0.00000 0.00083 -0.00171
K2 0.00000 0.00153 0.00424
K3 0.00000 -0.00007 -0.00191
K4 0.00000 -0.00020 -0.00072
K5 0.00000 -0.00342 0.00547
Mn1 0.00000 -0.00372 0.00160
Mn2 0.00000 0.00297 0.00219
Mn3 0.00000 -0.00264 0.00118
Mn4 0.00000 0.00556 0.00943
Mn5 0.00000 -0.00020 -0.00065
Se1 0.00000 0.00022 -0.00059
Se2 0.00000 0.00735 0.00854
Se3 0.00000 0.00625 -0.00285
Br1 0.00000 0.00094 0.00099
Br2 0.00000 -0.01127 -0.03280
Br3 0.00000 -0.00078 0.00040
Br4 0.00000 -0.00096 0.00198
Br5 0.00000 -0.00008 0.00254
Br6 0.00000 0.00465 -0.00062
Br7 0.00000 -0.00720 0.00322
Br8 0.00000 -0.00016 0.00161
Br9 0.00000 0.00040 -0.00152

Br2 moved by 0.00000 -0.00167 -0.01491
K1 0.00000 0.00023 0.00192
K2 0.00000 -0.00254 -0.00538
K3 0.00000 -0.00037 0.00178
K4 0.00000 -0.00008 0.00060
K5 0.00000 0.00342 -0.00514
Mn1 0.00000 0.00272 -0.00191
Mn2 0.00000 -0.00188 -0.00307
Mn3 0.00000 0.00274 -0.00296
Mn4 0.00000 -0.00548 -0.00907
Mn5 0.00000 0.00165 0.00036
Se1 0.00000 -0.00096 0.00141
Se2 0.00000 -0.00476 -0.00914
Se3 0.00000 -0.00544 0.00400
Br1 0.00000 -0.00199 -0.00101
Br2 0.00000 0.01223 0.03328
Br3 0.00000 0.00017 -0.00111
Br4 0.00000 0.00017 0.00024
Br5 0.00000 0.00069 -0.00233
Br6 0.00000 -0.00703 0.00022
Br7 0.00000 0.00752 -0.00331
Br8 0.00000 -0.00105 0.00079
Br9 0.00000 0.00004 -0.00016

Br3 moved by 0.00461 0.01427 -0.00001
K1 0.00330 0.01203 0.00619
K2 0.00000 0.00017 -0.00085
K3 0.00000 -0.00187 0.00024
K4 0.00265 0.01064 -0.00441
K5 0.00235 0.00317 -0.00188
Mn1 -0.00002 -0.00399 -0.00089
Mn2 0.00000 -0.00066 0.00090
Mn3 -0.00007 -0.00154 -0.00347
Mn4 0.00000 -0.00116 0.00193
Mn5 -0.00003 0.00154 0.00027
Se1 -0.00002 -0.00002 0.00060
Se2 0.00015 0.00504 -0.00194
Se3 0.00002 0.00272 -0.00059
Br1 0.00003 0.00262 0.00102
Br2 0.00003 0.00078 -0.00036
Br3 -0.00921 -0.03119 -0.00180
Br4 0.00001 0.00022 -0.00046
Br5 0.00007 0.00151 0.00154
Br6 0.00001 -0.00208 0.00011
Br7 0.00000 0.00093 -0.00025
Br8 0.00021 -0.00159 0.00103
Br9 0.00052 0.00273 0.00308

Br3 moved by -0.00461 -0.01427 0.00001
K1 -0.00303 -0.01062 -0.00565
K2 0.00000 -0.00100 -0.00002
K3 0.00000 0.00144 -0.00038
K4 -0.00292 -0.01142 0.00458
K5 -0.00229 -0.00306 0.00217
Mn1 0.00002 0.00298 0.00054
Mn2 0.00000 0.00176 -0.00176
Mn3 0.00007 0.00158 0.00171
Mn4 -0.00001 0.00110 -0.00148
Mn5 0.00002 -0.00013 -0.00055
Se1 0.00002 -0.00069 0.00020
Se2 -0.00014 -0.00254 0.00119
Se3 -0.00002 -0.00183 0.00175
Br1 -0.00003 -0.00368 -0.00104
Br2 -0.00003 0.00014 0.00063
Br3 0.00917 0.03076 0.00055
Br4 -0.00001 -0.00101 0.00270
Br5 -0.00006 -0.00091 -0.00131
Br6 -0.00001 -0.00025 -0.00054
Br7 0.00000 -0.00071 0.00018
Br8 -0.00021 0.00040 0.00135
Br9 -0.00055 -0.00230 -0.00481

Br3 moved by 0.00000 0.00167 0.01491
K1 0.00000 0.00838 0.00821
K2 0.00000 -0.00075 -0.00237
K3 0.00000 -0.00058 0.00026
K4 0.00000 -0.00297 0.00409
K5 0.00000 -0.00161 0.01077
Mn1 0.00000 -0.00007 0.00043
Mn2 0.00000 0.00080 -0.00199
Mn3 0.00000 -0.00133 -0.00437
Mn4 0.00000 0.00100 0.00027
Mn5 0.00000 0.00232 -0.00465
Se1 0.00000 -0.00056 0.00241
Se2 0.00000 0.00024 -0.00167
Se3 0.00000 0.00066 0.00126
Br1 0.00000 -0.00127 -0.00100
Br2 0.00000 -0.00084 0.00098
Br3 0.00000 -0.00537 -0.02791
Br4 0.00000 -0.00126 0.00244
Br5 0.00000 0.00168 0.00121
Br6 0.00000 -0.00038 0.00267
Br7 0.00000 -0.00004 0.00095
Br8 0.00000 -0.00168 0.00549
Br9 0.00000 0.00363 0.00253

Br3 moved by 0.00000 -0.00167 -0.01491
K1 0.00000 -0.00703 -0.00793
K2 0.00000 -0.00009 0.00151
K3 0.00000 0.00014 -0.00039
K4 0.00000 0.00266 -0.00425
K5 0.00000 0.00191 -0.01100
Mn1 0.00000 -0.00095 -0.00080
Mn2 0.00000 0.00030 0.00114
Mn3 0.00000 0.00140 0.00261
Mn4 0.00000 -0.00108 0.00016
Mn5 0.00000 -0.00086 0.00436
Se1 0.00000 -0.00017 -0.00160
Se2 0.00000 0.00223 0.00094
Se3 0.00000 0.00022 -0.00008
Br1 0.00000 0.00022 0.00098
Br2 0.00000 0.00179 -0.00072
Br3 0.00000 0.00437 0.02769
Br4 0.00000 0.00046 -0.00023
Br5 0.00000 -0.00107 -0.00099
Br6 0.00000 -0.00197 -0.00310
Br7 0.00000 0.00026 -0.00103
Br8 0.00000 0.00048 -0.00304
Br9 0.00000 -0.00322 -0.00424

Br4 moved by 0.00461 0.01427 -0.00001
K1 0.00001 -0.00137 0.00081
K2 0.00001 -0.00302 -0.00079
K3 0.00080 0.00236 0.00020
K4 0.00089 0.00301 -0.00118
K5 0.00000 -0.00079 0.00038
Mn1 -0.00002 -0.00184 -0.00122
Mn2 0.00012 0.00845 0.00143
Mn3 -0.00038 0.00099 -0.00273
Mn4 -0.00001 0.00029 0.00253
Mn5 0.00010 0.01242 0.00030
Se1 0.00289 -0.00469 0.00746
Se2 0.00000 0.00186 -0.00018
Se3 0.00009 -0.00195 0.00084
Br1 -0.00018 0.00075 0.00564
Br2 0.00003 0.00152 -0.00052
Br3 0.00001 0.00030 -0.00125
Br4 -0.00594 -0.03305 -0.00845
Br5 0.00002 0.00318 -0.00012
Br6 0.00008 -0.00071 0.00131
Br7 0.00070 0.00383 -0.00644
Br8 0.00085 0.00849 0.00216
Br9 -0.00007 -0.00004 -0.00015

Br4 moved by -0.00461 -0.01427 0.00001
K1 0.00000 0.00242 -0.00060
K2 -0.00001 0.00219 -0.00008
K3 -0.00090 -0.00308 -0.00044
K4 -0.00084 -0.00326 0.00100
K5 0.00000 0.00092 -0.00006
Mn1 0.00002 0.00081 0.00087
Mn2 -0.00011 -0.00737 -0.00217
Mn3 0.00038 -0.00093 0.00100
Mn4 0.00000 -0.00037 -0.00210
Mn5 -0.00016 -0.01015 0.00006
Se1 -0.00285 0.00389 -0.00672
Se2 0.00000 0.00064 -0.00057
Se3 -0.00009 0.00285 0.00032
Br1 0.00019 -0.00177 -0.00568
Br2 -0.00003 -0.00058 0.00079
Br3 -0.00001 -0.00093 0.00054
Br4 0.00597 0.03159 0.01008
Br5 -0.00002 -0.00258 0.00035
Br6 -0.00008 -0.00165 -0.00173
Br7 -0.00074 -0.00366 0.00646
Br8 -0.00079 -0.00947 0.00026
Br9 0.00007 0.00049 -0.00154

Br4 moved by 0.00000 0.00167 0.01491
K1 0.00000 0.00073 0.00043
K2 0.00000 -0.00048 0.00069
K3 0.00000 -0.00209 0.00240
K4 0.00000 0.00088 0.00026
K5 0.00000 -0.00019 -0.00139
Mn1 0.00000 -0.00385 -0.00511
Mn2 0.00000 -0.00322 0.01888
Mn3 0.00000 -0.00076 -0.00756
Mn4 0.00000 0.00117 -0.00188
Mn5 0.00000 0.01027 0.01431
Se1 0.00000 0.00591 0.01800
Se2 0.00000 0.00170 0.00224
Se3 0.00000 -0.00227 0.00496
Br1 0.00000 0.00803 0.01255
Br2 0.00000 0.00030 0.00095
Br3 0.00000 -0.00188 0.00107
Br4 0.00000 -0.01390 -0.06149
Br5 0.00000 0.00143 -0.00113
Br6 0.00000 0.00126 -0.00024
Br7 0.00000 -0.00496 0.00146
Br8 0.00000 0.00071 -0.00213
Br9 0.00000 0.00119 0.00275

Br4 moved by 0.00000 -0.00167 -0.01491
K1 0.00000 0.00033 -0.00025
K2 0.00000 -0.00036 -0.00154
K3 0.00000 0.00159 -0.00258
K4 0.00000 -0.00106 -0.00062
K5 0.00000 0.00032 0.00172
Mn1 0.00000 0.00286 0.00476
Mn2 0.00000 0.00375 -0.01812
Mn3 0.00000 0.00081 0.00579
Mn4 0.00000 -0.00124 0.00236
Mn5 0.00000 -0.00814 -0.01417
Se1 0.00000 -0.00651 -0.01687
Se2 0.00000 0.00078 -0.00299
Se3 0.00000 0.00314 -0.00384
Br1 0.00000 -0.00930 -0.01290
Br2 0.00000 0.00064 -0.00070
Br3 0.00000 0.00128 -0.00176
Br4 0.00000 0.01307 0.06208
Br5 0.00000 -0.00083 0.00137
Br6 0.00000 -0.00358 -0.00022
Br7 0.00000 0.00514 -0.00158
Br8 0.00000 -0.00197 0.00451
Br9 0.00000 -0.00073 -0.00443

Br5 moved by 0.00461 0.01427 -0.00001
K1 0.00293 0.00853 0.00591
K2 0.00221 0.00322 -0.00294
K3 0.00289 0.01260 -0.00315
K4 0.00002 -0.00219 -0.00013
K5 0.00000 0.00050 -0.00022
Mn1 0.00005 0.00089 0.00135
Mn2 -0.00009 -0.00236 -0.00138
Mn3 0.00004 -0.00125 -0.00044
Mn4 0.00001 0.00065 -0.00086
Mn5 -0.00003 -0.00329 0.00195
Se1 -0.00002 0.00133 0.00008
Se2 0.00004 -0.00007 -0.00064
Se3 0.00002 0.00099 0.00093
Br1 0.00003 0.00040 -0.00174
Br2 0.00002 -0.00056 -0.00013
Br3 0.00008 0.00093 0.00083
Br4 0.00003 0.00249 0.00188
Br5 -0.00890 -0.02958 -0.00155
Br6 0.00001 -0.00018 -0.00127
Br7 0.00046 0.00272 0.00324
Br8 0.00026 0.00359 -0.00057
Br9 0.00000 0.00078 -0.00099

Br5 moved by -0.00461 -0.01427 0.00001
K1 -0.00314 -0.00761 -0.00599
K2 -0.00229 -0.00404 0.00216
K3 -0.00261 -0.01241 0.00281
K4 0.00000 0.00192 0.00000
K5 0.00000 -0.00037 0.00054
Mn1 -0.00002 -0.00184 -0.00168
Mn2 0.00006 0.00347 0.00053
Mn3 0.00000 0.00133 -0.00129
Mn4 -0.00002 -0.00071 0.00131
Mn5 0.00003 0.00472 -0.00223
Se1 0.00002 -0.00206 0.00074
Se2 -0.00004 0.00254 -0.00009
Se3 -0.00002 -0.00012 0.00025
Br1 -0.00002 -0.00146 0.00174
Br2 -0.00002 0.00149 0.00039
Br3 -0.00007 -0.00151 -0.00153
Br4 -0.00002 -0.00327 0.00036
Br5 0.00891 0.02973 0.00215
Br6 -0.00001 -0.00214 0.00084
Br7 -0.00044 -0.00249 -0.00327
Br8 -0.00028 -0.00484 0.00299
Br9 0.00000 -0.00032 -0.00070

Br5 moved by 0.00000 0.00167 0.01491
K1 0.00000 0.00752 0.01051
K2 0.00000 -0.00322 0.00959
K3 0.00000 -0.00164 0.00312
K4 0.00000 -0.00039 0.00057
K5 0.00000 0.00000 -0.00162
Mn1 0.00000 0.00112 -0.00257
Mn2 0.00000 -0.00203 -0.00126
Mn3 0.00000 0.00088 -0.00223
Mn4 0.00000 -0.00055 -0.00376
Mn5 0.00000 0.00139 0.00076
Se1 0.00000 -0.00010 0.00062
Se2 0.00000 0.00019 0.00382
Se3 0.00000 -0.00003 0.00338
Br1 0.00000 -0.00154 0.00034
Br2 0.00000 0.00157 0.00241
Br3 0.00000 0.00132 0.00072
Br4 0.00000 -0.00031 -0.00003
Br5 0.00000 -0.00483 -0.02809
Br6 0.00000 -0.00271 0.00067
Br7 0.00000 0.00406 0.00288
Br8 0.00000 -0.00105 0.00003
Br9 0.00000 0.00036 0.00015

Br5 moved by 0.00000 -0.00167 -0.01491
K1 0.00000 -0.00684 -0.01061
K2 0.00000 0.00216 -0.01000
K3 0.00000 0.00116 -0.00322
K4 0.00000 0.00012 -0.00070
K5 0.00000 0.00013 0.00193
Mn1 0.00000 -0.00215 0.00221
Mn2 0.00000 0.00313 0.00042
Mn3 0.00000 -0.00082 0.00047
Mn4 0.00000 0.00047 0.00421
Mn5 0.00000 0.00004 -0.00102
Se1 0.00000 -0.00062 0.00018
Se2 0.00000 0.00230 -0.00458
Se3 0.00000 0.00092 -0.00222
Br1 0.00000 0.00050 -0.00034
Br2 0.00000 -0.00063 -0.00214
Br3 0.00000 -0.00194 -0.00142
Br4 0.00000 -0.00050 0.00224
Br5 0.00000 0.00602 0.02809
Br6 0.00000 0.00037 -0.00111
Br7 0.00000 -0.00379 -0.00293
Br8 0.00000 -0.00013 0.00235
Br9 0.00000 0.00009 -0.00183

Br6 moved by 0.00461 0.01427 -0.00001
K1 0.00001 0.00100 0.00027
K2 0.00138 0.00228 -0.00109
K3 0.00000 -0.00159 -0.00012
K4 0.00001 0.00054 -0.00017
K5 0.00037 0.00093 -0.00269
Mn1 0.00001 -0.00220 0.00070
Mn2 -0.00039 -0.00596 -0.00071
Mn3 0.00017 0.00779 -0.00248
Mn4 0.00003 -0.00572 -0.00057
Mn5 0.00016 0.01700 0.01058
Se1 0.00306 0.01790 0.00530
Se2 0.00000 0.00299 0.00003
Se3 0.00006 0.00521 -0.00193
Br1 0.00001 0.00044 0.00015
Br2 -0.00031 0.01436 0.00424
Br3 0.00001 -0.00122 0.00051
Br4 0.00007 0.00009 0.00337
Br5 0.00002 0.00128 -0.00147
Br6 -0.00617 -0.05591 -0.01078
Br7 -0.00007 0.00357 -0.00023
Br8 0.00075 -0.00328 0.00280
Br9 0.00081 0.00052 -0.00571

Br6 moved by -0.00461 -0.01427 0.00001
K1 0.00000 0.00008 -0.00008
K2 -0.00126 -0.00286 0.00005
K3 0.00000 0.00115 -0.00001
K4 -0.00001 -0.00083 0.00005
K5 -0.00035 -0.00075 0.00305
Mn1 -0.00001 0.00118 -0.00107
Mn2 0.00040 0.00707 -0.00014
Mn3 -0.00012 -0.00861 0.00117
Mn4 -0.00004 0.00563 0.00101
Mn5 -0.00008 -0.01609 -0.01161
Se1 -0.00321 -0.01898 -0.00461
Se2 0.00000 -0.00051 -0.00077
Se3 -0.00006 -0.00429 0.00310
Br1 -0.00001 -0.00149 -0.00016
Br2 0.00028 -0.01308 -0.00387
Br3 -0.00001 0.00060 -0.00121
Br4 -0.00008 -0.00086 -0.00116
Br5 -0.00001 -0.00068 0.00169
Br6 0.00609 0.05459 0.01072
Br7 0.00007 -0.00336 0.00015
Br8 -0.00076 0.00211 -0.00035
Br9 -0.00084 -0.00003 0.00405

Br6 moved by 0.00000 0.00167 0.01491
K1 0.00000 0.00095 -0.00210
K2 0.00000 -0.00226 0.00433
K3 0.00000 -0.00004 -0.00083
K4 0.00000 -0.00076 -0.00282
K5 0.00000 -0.00136 -0.00038
Mn1 0.00000 -0.00038 -0.00004
Mn2 0.00000 -0.00157 0.00042
Mn3 0.00000 0.00629 0.00663
Mn4 0.00000 -0.00163 0.00014
Mn5 0.00000 0.00579 0.01689
Se1 0.00000 0.00751 -0.00466
Se2 0.00000 0.00179 0.00018
Se3 0.00000 0.00122 -0.00168
Br1 0.00000 -0.00090 0.00098
Br2 0.00000 0.00617 -0.00029
Br3 0.00000 -0.00007 0.00260
Br4 0.00000 0.00124 0.00121
Br5 0.00000 -0.00068 0.00095
Br6 0.00000 -0.01833 -0.03444
Br7 0.00000 0.00090 -0.00104
Br8 0.00000 0.00132 0.00973
Br9 0.00000 -0.00520 0.00423

Br6 moved by 0.00000 -0.00167 -0.01491
K1 0.00000 0.00009 0.00229
K2 0.00000 0.00152 -0.00523
K3 0.00000 -0.00040 0.00069
K4 0.00000 0.00050 0.00270
K5 0.00000 0.00156 0.00085
Mn1 0.00000 -0.00063 -0.00031
Mn2 0.00000 0.00264 -0.00127
Mn3 0.00000 -0.00635 -0.00829
Mn4 0.00000 0.00156 0.00031
Mn5 0.00000 -0.00546 -0.01834
Se1 0.00000 -0.00813 0.00554
Se2 0.00000 0.00071 -0.00094
Se3 0.00000 -0.00034 0.00282
Br1 0.00000 -0.00016 -0.00100
Br2 0.00000 -0.00524 0.00052
Br3 0.00000 -0.00055 -0.00329
Br4 0.00000 -0.00204 0.00105
Br5 0.00000 0.00129 -0.00071
Br6 0.00000 0.01710 0.03501
Br7 0.00000 -0.00066 0.00097
Br8 0.00000 -0.00255 -0.00753
Br9 0.00000 0.00555 -0.00584

Br7 moved by 0.00461 0.01427 -0.00001
K1 0.00001 -0.00058 -0.00048
K2 0.00007 0.00229 -0.00009
K3 -0.00010 0.00162 -0.00188
K4 -0.00001 -0.00046 0.00060
K5 0.00000 -0.00140 0.00072
Mn1 0.00014 0.00132 -0.00139
Mn2 0.00647 0.03051 0.00409
Mn3 0.00009 -0.00024 -0.00365
Mn4 0.00018 0.00501 0.00558
Mn5 0.00008 -0.00210 0.00176
Se1 -0.00083 0.01297 0.00409
Se2 0.00002 -0.00018 -0.00052
Se3 0.00109 -0.00219 0.00725
Br1 -0.00002 -0.00147 0.00015
Br2 0.00147 0.00559 -0.00741
Br3 0.00000 0.00051 -0.00059
Br4 0.00073 0.00337 -0.00418
Br5 0.00045 0.00289 0.00354
Br6 -0.00007 0.00230 0.00015
Br7 -0.00983 -0.06131 -0.00821
Br8 0.00002 0.00092 0.00046
Br9 0.00003 0.00063 0.00002

Br7 moved by -0.00461 -0.01427 0.00001
K1 -0.00001 0.00164 0.00069
K2 -0.00005 -0.00351 -0.00079
K3 0.00010 -0.00208 0.00182
K4 0.00000 0.00019 -0.00073
K5 0.00000 0.00153 -0.00041
Mn1 -0.00014 -0.00235 0.00105
Mn2 -0.00552 -0.02829 -0.00459
Mn3 -0.00009 0.00033 0.00188
Mn4 -0.00019 -0.00516 -0.00515
Mn5 -0.00008 0.00356 -0.00203
Se1 0.00079 -0.01340 -0.00320
Se2 -0.00002 0.00269 -0.00024
Se3 -0.00106 0.00305 -0.00612
Br1 0.00002 0.00041 -0.00017
Br2 -0.00154 -0.00470 0.00783
Br3 0.00000 -0.00113 -0.00011
Br4 -0.00070 -0.00412 0.00634
Br5 -0.00046 -0.00232 -0.00338
Br6 0.00007 -0.00464 -0.00057
Br7 0.00892 0.06061 0.00767
Br8 -0.00002 -0.00213 0.00195
Br9 -0.00003 -0.00019 -0.00171

Br7 moved by 0.00000 0.00167 0.01491
K1 0.00000 -0.00005 -0.00151
K2 0.00000 -0.00112 0.00175
K3 0.00000 0.00006 0.00896
K4 0.00000 0.00025 -0.00147
K5 0.00000 0.00067 -0.00040
Mn1 0.00000 -0.00039 -0.00403
Mn2 0.00000 0.01312 0.00948
Mn3 0.00000 -0.00284 0.00067
Mn4 0.00000 0.00277 0.00194
Mn5 0.00000 0.00156 0.00360
Se1 0.00000 0.00344 -0.00205
Se2 0.00000 0.00027 0.00223
Se3 0.00000 0.00761 0.01135
Br1 0.00000 0.00020 0.00246
Br2 0.00000 -0.00661 0.00337
Br3 0.00000 -0.00044 0.00064
Br4 0.00000 -0.00668 0.00279
Br5 0.00000 0.00398 0.00302
Br6 0.00000 -0.00097 -0.00116
Br7 0.00000 -0.01533 -0.04130
Br8 0.00000 -0.00047 0.00028
Br9 0.00000 0.00096 -0.00062

Br7 moved by 0.00000 -0.00167 -0.01491
K1 0.00000 0.00111 0.00170
K2 0.00000 0.00031 -0.00261
K3 0.00000 -0.00050 -0.00990
K4 0.00000 -0.00053 0.00134
K5 0.00000 -0.00053 0.00072
Mn1 0.00000 -0.00062 0.00366
Mn2 0.00000 -0.01200 -0.01048
Mn3 0.00000 0.00288 -0.00238
Mn4 0.00000 -0.00287 -0.00089
Mn5 0.00000 -0.00011 -0.00391
Se1 0.00000 -0.00421 0.00282
Se2 0.00000 0.00221 -0.00298
Se3 0.00000 -0.00655 -0.01002
Br1 0.00000 -0.00124 -0.00248
Br2 0.00000 0.00743 -0.00308
Br3 0.00000 -0.00018 -0.00134
Br4 0.00000 0.00591 -0.00053
Br5 0.00000 -0.00343 -0.00284
Br6 0.00000 -0.00138 0.00072
Br7 0.00000 0.01554 0.04145
Br8 0.00000 -0.00074 0.00212
Br9 0.00000 -0.00050 -0.00107

Br8 moved by 0.00461 0.01427 -0.00001
K1 -0.00011 0.00554 -0.00454
K2 0.00009 0.00168 -0.00022
K3 0.00000 -0.00265 -0.00019
K4 0.00011 0.00183 -0.00026
K5 -0.00001 0.00007 0.00027
Mn1 0.00000 -0.00147 0.00048
Mn2 0.00012 -0.00206 0.00073
Mn3 0.00006 0.00213 0.00099
Mn4 0.00002 -0.00162 0.00056
Mn5 0.00601 0.01761 -0.01256
Se1 -0.00106 0.00493 -0.00819
Se2 0.00000 0.00245 -0.00154
Se3 -0.00010 0.00239 -0.00094
Br1 0.00000 0.00018 0.00025
Br2 -0.00001 0.00124 0.00047
Br3 0.00021 -0.00131 -0.00127
Br4 0.00079 0.00850 0.00139
Br5 0.00028 0.00455 -0.00081
Br6 0.00076 -0.00388 0.00191
Br7 0.00002 0.00164 -0.00008
Br8 -0.00720 -0.04124 0.02499
Br9 0.00005 -0.00052 -0.00143

Br8 moved by -0.00461 -0.01427 0.00001
K1 0.00009 -0.00435 0.00451
K2 -0.00010 -0.00232 -0.00051
K3 0.00000 0.00220 0.00006
K4 -0.00011 -0.00215 0.00007
K5 0.00001 0.00006 0.00005
Mn1 0.00001 0.00045 -0.00084
Mn2 -0.00012 0.00314 -0.00159
Mn3 -0.00005 -0.00209 -0.00273
Mn4 -0.00002 0.00154 -0.00011
Mn5 -0.00668 -0.01630 0.01284
Se1 0.00109 -0.00568 0.00909
Se2 0.00000 0.00005 0.00078
Se3 0.00010 -0.00150 0.00210
Br1 0.00000 -0.00123 -0.00027
Br2 0.00001 -0.00031 -0.00020
Br3 -0.00021 0.00068 0.00057
Br4 -0.00084 -0.00947 0.00083
Br5 -0.00026 -0.00387 0.00102
Br6 -0.00075 0.00151 -0.00239
Br7 -0.00002 -0.00141 0.00001
Br8 0.00791 0.04007 -0.02304
Br9 -0.00005 0.00098 -0.00026

Br8 moved by 0.00000 0.00167 0.01491
K1 0.00000 -0.00360 0.00583
K2 0.00000 0.00188 0.00370
K3 0.00000 -0.00006 0.00002
K4 0.00000 -0.00200 -0.00073
K5 0.00000 -0.00028 -0.00233
Mn1 0.00000 -0.00035 -0.00159
Mn2 0.00000 0.00287 0.00207
Mn3 0.00000 0.00099 -0.00375
Mn4 0.00000 0.00056 -0.00053
Mn5 0.00000 -0.01068 0.02186
Se1 0.00000 -0.00909 0.00694
Se2 0.00000 0.00025 0.00140
Se3 0.00000 -0.00134 0.00250
Br1 0.00000 -0.00001 0.00052
Br2 0.00000 0.00084 0.00055
Br3 0.00000 -0.00059 0.00379
Br4 0.00000 0.00167 -0.00227
Br5 0.00000 -0.00107 -0.00093
Br6 0.00000 0.00018 0.00856
Br7 0.00000 -0.00049 -0.00088
Br8 0.00000 0.01980 -0.04562
Br9 0.00000 0.00051 0.00091

Br8 moved by 0.00000 -0.00167 -0.01491
K1 0.00000 0.00491 -0.00587
K2 0.00000 -0.00255 -0.00448
K3 0.00000 -0.00038 -0.00017
K4 0.00000 0.00167 0.00052
K5 0.00000 0.00041 0.00267
Mn1 0.00000 -0.00067 0.00124
Mn2 0.00000 -0.00179 -0.00291
Mn3 0.00000 -0.00093 0.00202
Mn4 0.00000 -0.00063 0.00098
Mn5 0.00000 0.01158 -0.02196
Se1 0.00000 0.00825 -0.00608
Se2 0.00000 0.00225 -0.00216
Se3 0.00000 0.00224 -0.00135
Br1 0.00000 -0.00105 -0.00053
Br2 0.00000 0.00010 -0.00029
Br3 0.00000 -0.00002 -0.00456
Br4 0.00000 -0.00241 0.00453
Br5 0.00000 0.00167 0.00118
Br6 0.00000 -0.00249 -0.00884
Br7 0.00000 0.00071 0.00080
Br8 0.00000 -0.02079 0.04787
Br9 0.00000 -0.00006 -0.00261

Br9 moved by 0.00461 0.01427 -0.00001
K1 0.00001 -0.00049 -0.00034
K2 0.00000 -0.00128 -0.00017
K3 0.00001 -0.00046 -0.00008
K4 0.00008 0.00111 -0.00071
K5 0.00000 0.00738 -0.00004
Mn1 0.00000 -0.00153 0.00136
Mn2 0.00010 0.00052 -0.00188
Mn3 0.00913 0.00988 0.01021
Mn4 -0.00013 -0.00291 0.00071
Mn5 0.00004 0.00383 -0.00021
Se1 -0.00093 -0.00102 0.00507
Se2 0.00001 0.00259 -0.00126
Se3 0.00087 0.00759 0.00259
Br1 0.00042 0.00018 -0.00188
Br2 -0.00004 0.00251 0.00008
Br3 0.00055 0.00223 0.00267
Br4 -0.00007 -0.00066 0.00207
Br5 0.00000 0.00085 0.00018
Br6 0.00084 -0.00090 -0.00542
Br7 0.00003 0.00052 0.00062
Br8 0.00005 -0.00135 0.00155
Br9 -0.01097 -0.02860 -0.01510

Br9 moved by -0.00461 -0.01427 0.00001
K1 -0.00001 0.00154 0.00053
K2 0.00000 0.00044 -0.00069
K3 -0.00001 0.00002 -0.00005
K4 -0.00008 -0.00138 0.00055
K5 -0.00003 -0.00669 0.00032
Mn1 0.00001 0.00050 -0.00173
Mn2 -0.00011 0.00056 0.00104
Mn3 -0.00964 -0.00968 -0.01221
Mn4 0.00013 0.00284 -0.00027
Mn5 -0.00005 -0.00237 -0.00009
Se1 0.00094 0.00032 -0.00423
Se2 -0.00001 -0.00010 0.00052
Se3 -0.00091 -0.00681 -0.00148
Br1 -0.00044 -0.00125 0.00190
Br2 0.00004 -0.00156 0.00019
Br3 -0.00052 -0.00280 -0.00331
Br4 0.00007 -0.00014 0.00017
Br5 0.00000 -0.00025 0.00005
Br6 -0.00081 -0.00145 0.00494
Br7 -0.00003 -0.00030 -0.00070
Br8 -0.00005 0.00014 0.00085
Br9 0.01150 0.02839 0.01371

Br9 moved by 0.00000 0.00167 0.01491
K1 0.00000 -0.00053 -0.00117
K2 0.00000 0.00025 -0.00105
K3 0.00000 -0.00011 -0.00151
K4 0.00000 0.00095 0.00266
K5 0.00000 -0.00197 0.00284
Mn1 0.00000 0.00113 0.00289
Mn2 0.00000 -0.00249 -0.00073
Mn3 0.00000 0.01372 0.03625
Mn4 0.00000 -0.00126 0.00162
Mn5 0.00000 0.00233 -0.00353
Se1 0.00000 0.00455 0.01294
Se2 0.00000 0.00171 -0.00215
Se3 0.00000 0.00489 -0.00132
Br1 0.00000 -0.00452 0.00246
Br2 0.00000 0.00095 -0.00058
Br3 0.00000 0.00416 0.00294
Br4 0.00000 0.00030 0.00474
Br5 0.00000 0.00021 0.00113
Br6 0.00000 -0.00620 0.00477
Br7 0.00000 0.00106 0.00017
Br8 0.00000 -0.00129 0.00308
Br9 0.00000 -0.01786 -0.06644

Br9 moved by 0.00000 -0.00167 -0.01491
K1 0.00000 0.00157 0.00136
K2 0.00000 -0.00108 0.00017
K3 0.00000 -0.00032 0.00136
K4 0.00000 -0.00118 -0.00237
K5 0.00000 0.00206 -0.00248
Mn1 0.00000 -0.00213 -0.00320
Mn2 0.00000 0.00359 -0.00016
Mn3 0.00000 -0.01433 -0.03899
Mn4 0.00000 0.00117 -0.00116
Mn5 0.00000 -0.00092 0.00320
Se1 0.00000 -0.00539 -0.01242
Se2 0.00000 0.00077 0.00138
Se3 0.00000 -0.00397 0.00248
Br1 0.00000 0.00338 -0.00244
Br2 0.00000 -0.00001 0.00085
Br3 0.00000 -0.00468 -0.00360
Br4 0.00000 -0.00110 -0.00250
Br5 0.00000 0.00039 -0.00089
Br6 0.00000 0.00393 -0.00523
Br7 0.00000 -0.00084 -0.00023
Br8 0.00000 0.00010 -0.00066
Br9 0.00000 0.01898 0.06555
```

### The modes' shifts

Each relaxed mode's eigenvector was applied to the two cells' dynamical matrices, which gives its frequency in each to first order and keeps the modes paired. The bulk modulus from the two cells is 0.6361/0.02400 = 26.5 GPa. For the highest mode the slope is (254.24 − 248.25)/0.6361 = 9.42 cm⁻¹ per GPa, and its Grüneisen parameter, the modulus times the slope over the frequency, is 26.5 × 9.42/251.3 = 0.99. An error bar is half the difference between the slopes from squeezing and from stretching, so it holds both the noise and the curvature.

| cm⁻¹ | Symmetry | Squeezed | Stretched | Slope (cm⁻¹ per GPa) | Grüneisen parameter | Kinetic energy and motion |
| --- | --- | --- | --- | --- | --- | --- |
| 29.31 | A″ | 31.33 | 27.22 | 6.46 ± 0.31 | 5.84 | Br 56%, Mn 39% |
| 34.08 | A″ | 34.72 | 33.49 | 1.94 ± 0.03 | 1.51 | Br 53%, K 26% |
| 34.26 | A′ | 35.56 | 33.06 | 3.92 ± 0.04 | 3.03 | Br 62%, Se 18%, Mn 17% |
| 36.11 | A″ | 36.67 | 35.56 | 1.74 ± 0.03 | 1.28 | Br 45%, Mn 30%, Se 23% |
| 40.44 | A′ | 41.80 | 39.18 | 4.13 ± 0.04 | 2.71 | Br 59%, Se 17% |
| 43.84 | A′ | 44.70 | 43.05 | 2.59 ± 0.05 | 1.56 | Br 61%, K 25% |
| 48.89 | A′ | 49.38 | 48.44 | 1.48 ± 0.02 | 0.80 | Br 49%, K 22%, Mn 16% |
| 49.55 | A″ | 50.59 | 48.55 | 3.21 ± 0.05 | 1.72 | Br 62%, K 17% |
| 53.91 | A″ | 54.70 | 53.17 | 2.40 ± 0.01 | 1.18 | Br 57%, Mn 24% |
| 54.36 | A′ | 55.17 | 53.62 | 2.44 ± 0.02 | 1.19 | Br 64%, K 26% |
| 56.97 | A″ | 58.73 | 55.24 | 5.48 ± 0.10 | 2.55 | Br 69%, K 17% |
| 57.09 | A′ | 58.03 | 56.20 | 2.87 ± 0.01 | 1.33 | Br 69%, K 16% |
| 59.51 | A″ | 61.31 | 57.74 | 5.61 ± 0.11 | 2.50 | Br 65%, K 25% |
| 61.50 | A′ | 62.71 | 60.36 | 3.70 ± 0.01 | 1.60 | Br 51%, K 19%, Se 16% |
| 63.77 | A″ | 65.42 | 62.15 | 5.13 ± 0.12 | 2.13 | Br 70%, K 21% |
| 68.79 | A″ | 69.03 | 68.57 | 0.72 ± 0.02 | 0.28 | Se 49%, Mn 36% |
| 69.01 | A′ | 70.87 | 67.24 | 5.70 ± 0.03 | 2.19 | Br 65%, K 16% |
| 69.87 | A″ | 70.92 | 68.85 | 3.26 ± 0.06 | 1.23 | Br 90% |
| 70.97 | A′ | 72.47 | 69.55 | 4.59 ± 0.03 | 1.71 | Br 64% |
| 76.88 | A′ | 78.41 | 75.39 | 4.75 ± 0.09 | 1.64 | Br 59%, Mn 27% |
| 78.36 | A′ | 79.93 | 76.84 | 4.87 ± 0.05 | 1.65 | Br 44%, K 35% |
| 81.36 | A′ | 82.95 | 79.81 | 4.93 ± 0.07 | 1.61 | Br 79% |
| 82.77 | A′ | 84.37 | 81.21 | 4.97 ± 0.07 | 1.59 | Br 80% |
| 86.63 | A″ | 89.11 | 84.22 | 7.68 ± 0.12 | 2.35 | K 89% |
| 88.84 | A′ | 90.84 | 86.93 | 6.15 ± 0.04 | 1.83 | Br 67%, K 17% |
| 91.78 | A″ | 94.52 | 89.06 | 8.58 ± 0.21 | 2.48 | K 63%, Br 21% |
| 94.80 | A′ | 96.27 | 93.41 | 4.48 ± 0.02 | 1.25 | Br 50%, K 23%, Mn 16% |
| 95.94 | A″ | 97.90 | 93.99 | 6.15 ± 0.16 | 1.70 | Se 35%, Br 33%, K 20% |
| 97.24 | A′ | 99.35 | 95.19 | 6.53 ± 0.11 | 1.78 | Br 39%, K 27%, Se 17% |
| 98.13 | A′ | 101.25 | 95.11 | 9.65 ± 0.14 | 2.61 | K 49%, Br 48% |
| 101.54 | A′ | 102.94 | 100.18 | 4.33 ± 0.08 | 1.13 | Br 69% |
| 102.25 | A″ | 105.03 | 99.49 | 8.71 ± 0.21 | 2.26 | K 70%, Br 29% |
| 103.19 | A′ | 105.42 | 101.02 | 6.92 ± 0.10 | 1.78 | Br 40%, K 39% |
| 107.96 | A′ | 109.96 | 106.01 | 6.21 ± 0.11 | 1.52 | Mn 45%, Br 36% |
| 110.13 | A″ | 112.79 | 107.52 | 8.29 ± 0.17 | 1.99 | K 64%, Br 36% |
| 110.82 | A′ | 112.81 | 108.84 | 6.25 ± 0.15 | 1.49 | K 46%, Br 43% |
| 112.73 | A′ | 115.51 | 110.02 | 8.64 ± 0.15 | 2.03 | Br 54%, K 34% |
| 120.64 | A″ | 123.51 | 117.77 | 9.03 ± 0.25 | 1.98 | Br 37%, Mn 32%, K 30%; stretches Mn–Br |
| 121.47 | A″ | 124.35 | 118.60 | 9.05 ± 0.26 | 1.97 | Br 37%, Mn 35%, K 28%; stretches Mn–Br |
| 122.22 | A′ | 124.67 | 119.84 | 7.58 ± 0.13 | 1.64 | Br 47%, K 27%, Mn 20% |
| 123.77 | A′ | 126.78 | 120.82 | 9.37 ± 0.20 | 2.01 | K 52%, Br 37% |
| 128.18 | A′ | 131.31 | 125.10 | 9.76 ± 0.21 | 2.02 | K 56%, Br 27% |
| 130.67 | A″ | 134.30 | 127.00 | 11.48 ± 0.40 | 2.33 | Mn 53%, Se 23%, Br 23%; stretches Mn–Se and Mn–Br |
| 131.06 | A′ | 133.42 | 128.73 | 7.38 ± 0.17 | 1.49 | Br 35%, Mn 34%, K 25%; stretches Mn–Br |
| 134.12 | A′ | 137.14 | 131.14 | 9.44 ± 0.19 | 1.87 | K 58%, Br 18%, Mn 15% |
| 136.56 | A″ | 139.86 | 133.25 | 10.38 ± 0.33 | 2.01 | Mn 55%, Br 44%; stretches Mn–Br |
| 136.99 | A′ | 140.42 | 133.64 | 10.66 ± 0.19 | 2.06 | K 48%, Br 28% |
| 144.94 | A′ | 147.58 | 142.33 | 8.25 ± 0.17 | 1.51 | K 51%, Se 19%, Br 16% |
| 152.04 | A′ | 154.25 | 149.88 | 6.86 ± 0.13 | 1.20 | Br 42%, Se 24%, K 23% |
| 156.67 | A′ | 159.84 | 153.56 | 9.88 ± 0.18 | 1.67 | K 40%, Br 32%, Se 16% |
| 158.15 | A′ | 160.79 | 155.56 | 8.22 ± 0.17 | 1.38 | K 41%, Se 31%, Br 21% |
| 160.32 | A′ | 163.32 | 157.39 | 9.32 ± 0.17 | 1.54 | K 40%, Br 37%, Se 16% |
| 167.19 | A″ | 169.33 | 165.06 | 6.72 ± 0.19 | 1.07 | Mn 58%, Se 41%; stretches Mn–Se |
| 169.03 | A′ | 170.70 | 167.38 | 5.22 ± 0.13 | 0.82 | Mn 58%, Se 31%; stretches Mn–Se |
| 174.83 | A′ | 177.39 | 172.30 | 8.00 ± 0.19 | 1.21 | Mn 46%, Se 26%, Br 17%; stretches Mn–Se and Mn–Br |
| 179.49 | A′ | 181.31 | 177.71 | 5.66 ± 0.13 | 0.84 | Mn 58%, Br 17%, Se 16%; stretches Mn–Br |
| 187.15 | A′ | 189.37 | 184.97 | 6.92 ± 0.15 | 0.98 | Mn 66%; stretches Mn–Se and Mn–Br |
| 197.69 | A′ | 199.76 | 195.65 | 6.47 ± 0.14 | 0.87 | Mn 58%, Se 28%; stretches Mn–Se |
| 206.23 | A′ | 208.06 | 204.42 | 5.72 ± 0.15 | 0.74 | Mn 49%, Se 36%; stretches Mn–Se and Mn–Br |
| 212.47 | A′ | 214.68 | 210.28 | 6.92 ± 0.17 | 0.86 | Mn 66%, Se 22%; stretches Mn–Se and Mn–Br |
| 225.14 | A″ | 226.61 | 223.64 | 4.67 ± 0.17 | 0.55 | Mn 57%, Se 43%; stretches Mn–Se |
| 226.58 | A′ | 228.75 | 224.41 | 6.82 ± 0.21 | 0.80 | Mn 56%, Se 34%; stretches Mn–Se |
| 251.26 | A′ | 254.24 | 248.25 | 9.42 ± 0.31 | 0.99 | Mn 67%, Se 21%; stretches Mn–Se and Mn–Br |

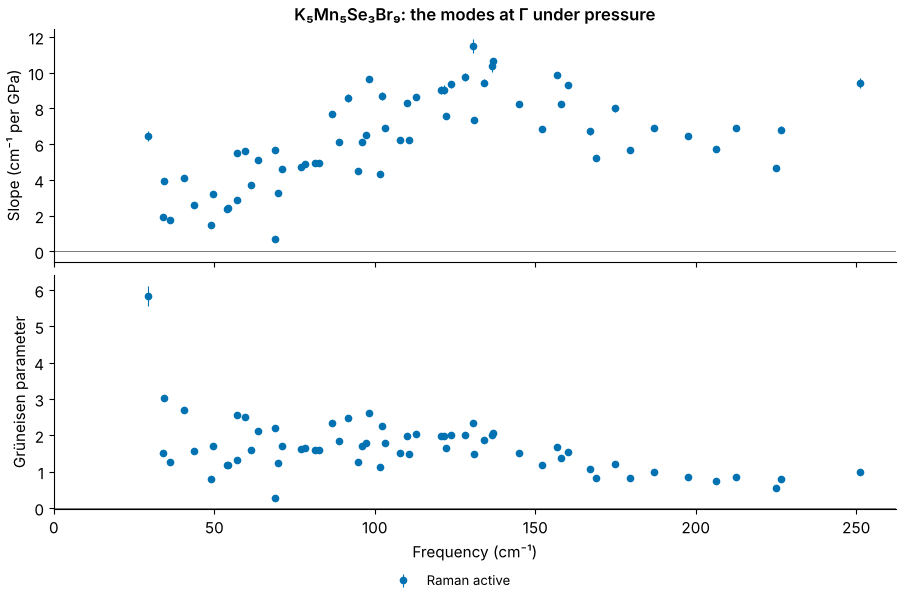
The slope with pressure (top) and the Grüneisen parameter (bottom) of each mode at Γ of polymorph S12 of K5Mn5Se3Br9. An error bar is half the difference between the slopes from squeezing and from stretching.

The error bars are numerical, and rounded up. They leave out the functional's own error, which is usually the larger, and all effects of temperature.


```
Our DFT code, r²SCAN+rVV10+U with spin, the forces in the squeezed cell: 22 atoms (Pm at rest), 6×2×2 k-points, 528 eV, 5 s (median of 89 runs) on one NVIDIA H100 GPU
Our DFT code, r²SCAN+rVV10+U with spin, the forces in the stretched cell: 22 atoms (Pm at rest), 6×2×2 k-points, 528 eV, 5 s (median of 89 runs) on one NVIDIA H100 GPU
```

## Thermal expansion and heat capacity of polymorph S12

The phonons here are calculated in the learned interatomic potential that was used for the structure search.

A harmonic crystal doesn't expand. A real one does because its frequencies change with strain, so that straining it can lower the phonons' free energy at the cost of some elastic energy. Two routes are taken. The first expands to first order about the static structure, which gives every direction. The second finds the least of the free energy over several volumes, which also gives the bulk modulus against temperature, but it keeps the static shape of the cell at each volume. Neither includes the change of frequency that the phonons' own amplitudes bring.

### Polymorph S12

The structure (Pm, 22 atoms) was taken from DFT and relaxed again in the learned potential, since phonons need a structure at rest in the forces that are used. Its volume went from 28.115 to 27.937 Å³ per atom, a change of −0.6%, and the furthest that an atom moved within the cell was 0.044 Å. The conventional cell is then a = 12.315, b = 3.975 and c = 12.634 Å, with α = 90.0°, β = 96.4° and γ = 90.0°.

The force constants come from moving each of the 22 atoms of the primitive cell by ±0.02 Å along three axes, in a supercell of 1562 atoms whose shortest repeat is 37.8 Å. On a mesh of 20×6×6 wave vectors, which avoids Γ, the frequencies reach 7.68 THz and average 3.37 THz. The lowest is 0.17 THz, so none is imaginary.

The mesh's modes are spread as follows, per atom of the crystal. Each mode is divided among the elements by their shares of its kinetic energy.

| Frequency (THz) | All | K | Mn | Se | Br |
| --- | --- | --- | --- | --- | --- |
| 0.00 to 0.26 | 0.0010 | 0.0001 | 0.0002 | 0.0002 | 0.0005 |
| 0.26 to 0.51 | 0.0067 | 0.0008 | 0.0014 | 0.0012 | 0.0033 |
| 0.51 to 0.77 | 0.0167 | 0.0018 | 0.0034 | 0.0030 | 0.0085 |
| 0.77 to 1.02 | 0.0431 | 0.0040 | 0.0090 | 0.0065 | 0.0236 |
| 1.02 to 1.28 | 0.0778 | 0.0098 | 0.0134 | 0.0111 | 0.0434 |
| 1.28 to 1.54 | 0.1274 | 0.0262 | 0.0165 | 0.0142 | 0.0706 |
| 1.54 to 1.79 | 0.1847 | 0.0359 | 0.0251 | 0.0161 | 0.1076 |
| 1.79 to 2.05 | 0.1992 | 0.0318 | 0.0254 | 0.0172 | 0.1249 |
| 2.05 to 2.30 | 0.2063 | 0.0293 | 0.0289 | 0.0219 | 0.1262 |
| 2.30 to 2.56 | 0.2057 | 0.0364 | 0.0289 | 0.0165 | 0.1240 |
| 2.56 to 2.82 | 0.1822 | 0.0434 | 0.0285 | 0.0153 | 0.0951 |
| 2.82 to 3.07 | 0.2269 | 0.0530 | 0.0379 | 0.0203 | 0.1156 |
| 3.07 to 3.33 | 0.1590 | 0.0481 | 0.0272 | 0.0125 | 0.0711 |
| 3.33 to 3.58 | 0.1330 | 0.0619 | 0.0159 | 0.0080 | 0.0471 |
| 3.58 to 3.84 | 0.1712 | 0.0796 | 0.0270 | 0.0118 | 0.0528 |
| 3.84 to 4.10 | 0.1576 | 0.0686 | 0.0284 | 0.0171 | 0.0435 |
| 4.10 to 4.35 | 0.1497 | 0.0622 | 0.0313 | 0.0148 | 0.0415 |
| 4.35 to 4.61 | 0.1154 | 0.0492 | 0.0199 | 0.0176 | 0.0287 |
| 4.61 to 4.86 | 0.1104 | 0.0197 | 0.0308 | 0.0318 | 0.0281 |
| 4.86 to 5.12 | 0.1104 | 0.0100 | 0.0450 | 0.0371 | 0.0184 |
| 5.12 to 5.37 | 0.1067 | 0.0039 | 0.0576 | 0.0217 | 0.0235 |
| 5.37 to 5.63 | 0.0543 | 0.0021 | 0.0293 | 0.0148 | 0.0080 |
| 5.63 to 5.89 | 0.0577 | 0.0017 | 0.0373 | 0.0116 | 0.0071 |
| 5.89 to 6.14 | 0.0408 | 0.0011 | 0.0227 | 0.0128 | 0.0042 |
| 6.14 to 6.40 | 0.0191 | 0.0006 | 0.0117 | 0.0047 | 0.0021 |
| 6.40 to 6.65 | 0.0330 | 0.0002 | 0.0156 | 0.0159 | 0.0013 |
| 6.65 to 6.91 | 0.0164 | 0.0001 | 0.0084 | 0.0073 | 0.0006 |
| 6.91 to 7.17 | 0.0249 | 0.0002 | 0.0152 | 0.0077 | 0.0019 |
| 7.17 to 7.42 | 0.0486 | 0.0002 | 0.0302 | 0.0156 | 0.0026 |
| 7.42 to 7.68 | 0.0144 | 0.0001 | 0.0096 | 0.0030 | 0.0017 |

#### Heat capacity and entropy

With x = hν/kT, a mode adds k·x²eˣ/(eˣ − 1)² to the heat capacity, k[x/(eˣ − 1) − ln(1 − e⁻ˣ)] to the entropy, and hν/2 + kT ln(1 − e⁻ˣ) to the free energy. These are averaged over the mesh, and given per atom. The mean square frequency is 13.64 THz², which corresponds to a Debye temperature of (h/k)·√(5⟨ν²⟩/3) = 229 K.

| T (K) | Free energy (meV) | Energy (meV) | Entropy (k) | Cv (k) | Cv (J/(g K)) |
| --- | --- | --- | --- | --- | --- |
| 0 | 20.88 | 20.88 | 0.0000 | 0.0000 | 0.0000 |
| 30 | 20.64 | 21.49 | 0.3292 | 0.7346 | 0.0942 |
| 40 | 20.24 | 22.29 | 0.5958 | 1.1307 | 0.1450 |
| 50 | 19.60 | 23.42 | 0.8857 | 1.4697 | 0.1885 |
| 75 | 16.91 | 27.28 | 1.6036 | 2.0550 | 0.2636 |
| 100 | 12.75 | 32.09 | 2.2441 | 2.3823 | 0.3055 |
| 125 | 7.30 | 37.44 | 2.7979 | 2.5721 | 0.3299 |
| 150 | 0.75 | 43.12 | 3.2780 | 2.6888 | 0.3449 |
| 200 | −15.15 | 55.01 | 4.0713 | 2.8163 | 0.3612 |
| 250 | −34.11 | 67.30 | 4.7073 | 2.8796 | 0.3693 |
| 300 | −55.56 | 79.79 | 5.2357 | 2.9153 | 0.3739 |
| 350 | −79.12 | 92.40 | 5.6869 | 2.9373 | 0.3767 |
| 400 | −104.49 | 105.09 | 6.0801 | 2.9517 | 0.3786 |
| 450 | −131.45 | 117.83 | 6.4284 | 2.9617 | 0.3799 |
| 500 | −159.83 | 130.61 | 6.7408 | 2.9689 | 0.3808 |
| 600 | −220.33 | 156.24 | 7.2831 | 2.9783 | 0.3820 |
| 700 | −285.12 | 181.93 | 7.7426 | 2.9841 | 0.3827 |
| 800 | −353.59 | 207.66 | 8.1414 | 2.9878 | 0.3832 |
| 900 | −425.30 | 233.42 | 8.4934 | 2.9903 | 0.3835 |
| 1000 | −499.87 | 259.20 | 8.8086 | 2.9922 | 0.3838 |

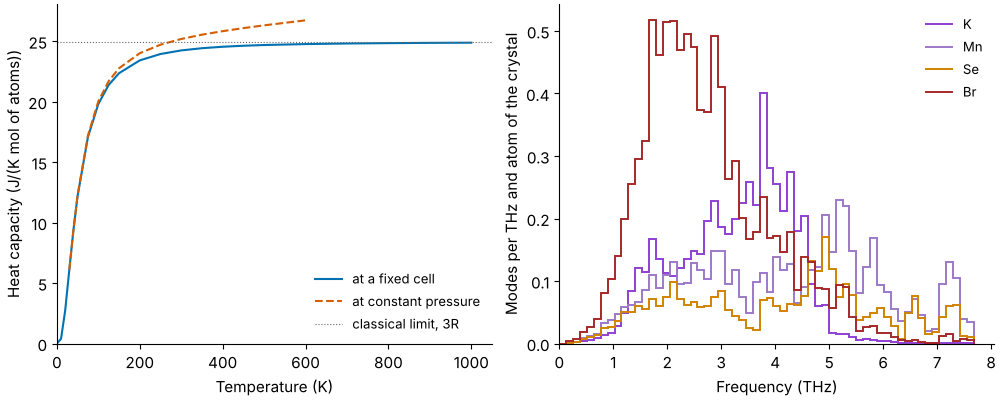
The lattice's heat capacity in S12 (left), and the density of the phonons from which it comes, divided among the elements by their shares of each mode's kinetic energy (right). The curve at constant pressure ends before the strain from warming passes 1.7% in the mean or 3% in one direction.

#### Stiffness

The cell was strained by ±0.6% in each of the six Voigt directions, with shears as engineering strains, and its atoms were relaxed each time. x, y and z are the Cartesian axes in which the conventional cell's unit vectors are a = (0.000, 1.000, 0.000), b = (1.000, 0.000, 0.000), c = (0.000, −0.112, −0.994). Stresses are in GPa, and positive in tension.

| Strain | xx | yy | zz | yz | xz | xy | Energy (meV/atom) | Largest shift (Å) |
| --- | --- | --- | --- | --- | --- | --- | --- | --- |
| +xx | 0.318 | 0.094 | 0.082 | −0.006 | 0.000 | 0.000 | 0.170 | 0.008 |
| −xx | −0.329 | −0.097 | −0.085 | 0.006 | 0.000 | 0.000 | 0.174 | 0.008 |
| +yy | 0.092 | 0.271 | 0.121 | −0.006 | 0.000 | 0.000 | 0.146 | 0.012 |
| −yy | −0.097 | −0.287 | −0.125 | 0.006 | 0.000 | 0.000 | 0.151 | 0.011 |
| +zz | 0.080 | 0.121 | 0.236 | −0.020 | 0.000 | 0.000 | 0.127 | 0.019 |
| −zz | −0.086 | −0.126 | −0.249 | 0.021 | 0.000 | 0.000 | 0.132 | 0.019 |
| +yz | −0.006 | −0.007 | −0.021 | 0.084 | 0.000 | 0.000 | 0.047 | 0.008 |
| −yz | 0.005 | 0.005 | 0.019 | −0.084 | 0.000 | 0.000 | 0.046 | 0.008 |
| +xz | −0.001 | −0.001 | −0.001 | 0.000 | 0.052 | −0.007 | 0.030 | 0.017 |
| −xz | −0.001 | −0.001 | −0.001 | 0.000 | −0.052 | 0.007 | 0.030 | 0.017 |
| +xy | −0.001 | −0.001 | −0.001 | 0.000 | −0.007 | 0.061 | 0.034 | 0.014 |
| −xy | −0.001 | −0.001 | −0.001 | 0.000 | 0.007 | −0.061 | 0.034 | 0.014 |

Each column of the stiffness is the difference between two such stresses over 0.012. So C₁₁ = (0.318 − (−0.329))/0.012 = 53.9 GPa. Making the matrix symmetric and giving it the relaxed structure's symmetry changes no entry by more than 0.1 GPa.

| C (GPa) | xx | yy | zz | yz | xz | xy |
| --- | --- | --- | --- | --- | --- | --- |
| xx | 53.9 | 15.8 | 13.9 | −1.0 | 0.0 | 0.0 |
| yy | 15.8 | 46.5 | 20.5 | −1.0 | 0.0 | 0.0 |
| zz | 13.9 | 20.5 | 40.4 | −3.4 | 0.0 | 0.0 |
| yz | −1.0 | −1.0 | −3.4 | 14.0 | 0.0 | 0.0 |
| xz | 0.0 | 0.0 | 0.0 | 0.0 | 8.7 | −1.1 |
| xy | 0.0 | 0.0 | 0.0 | 0.0 | −1.1 | 10.1 |

Its least eigenvalue is 8.1 GPa, so it resists every strain. Its inverse is the compliance S, and one over the sum of S's upper left nine entries is the static bulk modulus under even pressure, 26.3 GPa.

#### Grüneisen parameters

The force constants were calculated again in each of the twelve strained cells. A mode with eigenvector e and angular frequency ω then has γᵢ = −⟨e|∂D/∂εᵢ|e⟩/(2ω²) = −∂ln ω/∂εᵢ, where D is the dynamical matrix, and its volume parameter is the mean of γ along x, y and z. The optical modes at Γ are these. Each tensor is given the relaxed structure's symmetry, since a supercell can have less. Modes within 0.005 THz share their mean. No separate long-range electric term is added to the phonons, so the splitting of longitudinal from transverse optical modes is missing at Γ and rough near it.

| Mode | THz | Mostly | γ xx | γ yy | γ zz | γ volume |
| --- | --- | --- | --- | --- | --- | --- |
| 4 | 0.91 | Br 57% | 14.99 | −2.95 | 3.54 | 5.19 |
| 5 | 0.99 | Br 67% | 2.59 | 3.55 | 4.05 | 3.39 |
| 6 | 1.02 | Br 56% | 1.73 | 2.83 | 1.73 | 2.10 |
| 7 | 1.10 | Br 43% | 1.78 | 1.04 | 1.12 | 1.31 |
| 8 | 1.20 | Br 54% | 0.63 | 4.36 | 2.78 | 2.59 |
| 9 | 1.30 | Br 61% | 0.82 | 2.51 | 0.91 | 1.41 |
| 10 | 1.48 | Br 50% | 0.53 | 2.09 | 0.18 | 0.93 |
| 11 | 1.49 | Br 58% | 1.55 | 2.41 | 1.01 | 1.66 |
| 12 | 1.63 | Br 57% | 1.76 | 1.53 | 1.51 | 1.60 |
| 13 | 1.64 | Br 61% | 0.55 | 0.88 | 1.82 | 1.08 |
| 14 | 1.71 | Br 64% | 2.69 | 1.41 | 2.40 | 2.17 |
| 15 | 1.72 | Br 68% | 1.03 | 1.49 | 1.43 | 1.31 |
| 16 | 1.80 | Br 63% | 4.22 | 3.64 | 0.89 | 2.92 |
| 17 | 1.85 | Br 50% | 0.39 | 1.37 | 2.61 | 1.46 |
| 18 | 1.95 | Br 71% | 2.58 | 2.41 | 1.88 | 2.29 |
| 19 | 2.01 | Se 42% | 0.01 | 0.57 | −0.22 | 0.12 |
| 20 | 2.07 | Br 61% | 0.91 | 2.33 | 2.31 | 1.85 |
| 21 | 2.10 | Br 90% | 1.15 | 1.49 | 1.30 | 1.31 |
| 22 | 2.14 | Br 64% | 1.14 | 3.30 | 1.85 | 2.09 |
| 23 | 2.34 | Br 40% | 0.72 | 1.16 | 3.06 | 1.65 |
| 24 | 2.35 | Br 60% | 0.38 | 2.65 | 1.83 | 1.62 |
| 25 | 2.46 | Br 77% | 1.26 | 2.03 | 1.09 | 1.46 |
| 26 | 2.49 | Br 79% | 1.32 | 1.49 | 1.93 | 1.58 |
| 27 | 2.62 | K 90% | 2.18 | 2.93 | 2.45 | 2.52 |
| 28 | 2.65 | Br 64% | 1.73 | 1.58 | 2.33 | 1.88 |
| 29 | 2.77 | K 72% | 2.64 | 2.61 | 2.47 | 2.58 |
| 30 | 2.85 | Br 50% | 0.72 | 1.31 | 1.73 | 1.25 |
| 31 | 2.91 | Br 47% | 0.77 | 2.21 | 1.35 | 1.44 |
| 32 | 2.93 | Se 42% | 2.52 | 1.65 | 1.08 | 1.75 |
| 33 | 2.93 | K 52% | 1.60 | 4.09 | 2.17 | 2.62 |
| 34 | 3.08 | Br 39% | 1.22 | 2.55 | 1.44 | 1.74 |
| 35 | 3.09 | K 68% | 1.89 | 2.93 | 2.06 | 2.30 |
| 36 | 3.09 | Br 71% | 0.90 | 1.65 | 1.30 | 1.28 |
| 37 | 3.24 | Mn 48% | 0.29 | 3.69 | 1.13 | 1.70 |
| 38 | 3.35 | Br 56% | 1.21 | 3.06 | 1.50 | 1.92 |
| 39 | 3.36 | K 64% | 1.63 | 2.60 | 2.14 | 2.12 |
| 40 | 3.39 | K 45% | 1.70 | 2.51 | 1.35 | 1.85 |
| 41 | 3.66 | Mn 55% | 3.80 | 2.12 | 0.49 | 2.14 |
| 42 | 3.68 | Br 54% | 0.90 | 1.71 | 1.76 | 1.46 |
| 43 | 3.69 | K 50% | 2.03 | 2.49 | 1.85 | 2.12 |
| 44 | 3.74 | K 62% | 2.45 | 2.27 | 2.07 | 2.26 |
| 45 | 3.89 | K 52% | 1.83 | 2.50 | 1.94 | 2.09 |
| 46 | 3.97 | Mn 54% | 4.57 | 2.23 | 1.31 | 2.70 |
| 47 | 3.99 | Br 35% | 0.78 | 1.90 | 1.70 | 1.46 |
| 48 | 4.06 | K 49% | 1.34 | 2.07 | 2.20 | 1.87 |
| 49 | 4.11 | Mn 55% | 3.24 | 0.46 | 2.14 | 1.95 |
| 50 | 4.13 | K 60% | 1.83 | 2.44 | 2.48 | 2.25 |
| 51 | 4.38 | K 45% | 1.38 | 1.52 | 1.75 | 1.55 |
| 52 | 4.60 | Br 42% | 1.47 | 1.29 | 0.84 | 1.20 |
| 53 | 4.74 | K 36% | 1.17 | 1.87 | 2.40 | 1.82 |
| 54 | 4.81 | K 35% | 1.46 | 1.24 | 1.36 | 1.35 |
| 55 | 4.87 | K 53% | 1.56 | 1.62 | 1.22 | 1.47 |
| 56 | 4.93 | Mn 57% | 1.55 | 1.80 | 0.29 | 1.21 |
| 57 | 5.04 | Mn 53% | 0.79 | 0.98 | 0.96 | 0.91 |
| 58 | 5.26 | Mn 42% | 1.40 | 0.99 | 1.09 | 1.16 |
| 59 | 5.46 | Mn 58% | 0.70 | 1.47 | 0.52 | 0.90 |
| 60 | 5.65 | Mn 66% | 1.61 | 0.82 | 0.49 | 0.97 |
| 61 | 5.98 | Mn 58% | 0.91 | 0.54 | 0.95 | 0.80 |
| 62 | 6.17 | Mn 48% | 0.43 | 0.71 | 1.16 | 0.77 |
| 63 | 6.38 | Mn 68% | 1.26 | 0.70 | 0.79 | 0.92 |
| 64 | 6.79 | Mn 55% | 0.47 | 0.65 | 0.82 | 0.65 |
| 65 | 6.80 | Mn 57% | 0.47 | 0.65 | 0.82 | 0.65 |
| 66 | 7.55 | Mn 68% | 1.21 | 0.52 | 1.11 | 0.95 |

Over the whole mesh, with the branches numbered by frequency at each wave vector:

| Branch | Range (THz) | Mean γ | Its standard deviation | Heat capacity at 300 K (k) | Mostly |
| --- | --- | --- | --- | --- | --- |
| 1 | 0.17 to 1.46 | 1.77 | 0.45 | 0.998 | Br 47% |
| 2 | 0.22 to 1.57 | 1.90 | 0.33 | 0.997 | Br 52% |
| 3 | 0.34 to 1.70 | 1.99 | 0.46 | 0.997 | Br 60% |
| 4 | 0.77 to 1.73 | 2.23 | 0.75 | 0.996 | Br 56% |
| 5 | 0.88 to 1.75 | 1.98 | 0.61 | 0.996 | Br 57% |
| 6 | 0.97 to 1.79 | 1.66 | 0.53 | 0.995 | Br 57% |
| 7 | 1.10 to 1.82 | 1.39 | 0.51 | 0.995 | Br 60% |
| 8 | 1.12 to 1.85 | 1.33 | 0.40 | 0.994 | Br 62% |
| 9 | 1.25 to 1.92 | 1.39 | 0.30 | 0.994 | Br 60% |
| 10 | 1.28 to 1.97 | 1.29 | 0.25 | 0.994 | Br 60% |
| 11 | 1.39 to 2.02 | 1.33 | 0.24 | 0.993 | Br 62% |
| 12 | 1.56 to 2.10 | 1.24 | 0.24 | 0.993 | Br 59% |
| 13 | 1.61 to 2.16 | 1.27 | 0.29 | 0.992 | Br 61% |
| 14 | 1.67 to 2.22 | 1.37 | 0.42 | 0.991 | Br 61% |
| 15 | 1.74 to 2.28 | 1.48 | 0.23 | 0.991 | Br 59% |
| 16 | 1.79 to 2.34 | 1.52 | 0.31 | 0.990 | Br 64% |
| 17 | 1.86 to 2.38 | 1.50 | 0.27 | 0.990 | Br 67% |
| 18 | 1.94 to 2.40 | 1.50 | 0.26 | 0.990 | Br 63% |
| 19 | 1.97 to 2.44 | 1.48 | 0.32 | 0.989 | Br 61% |
| 20 | 2.02 to 2.49 | 1.51 | 0.27 | 0.989 | Br 59% |
| 21 | 2.05 to 2.53 | 1.43 | 0.29 | 0.988 | Br 60% |
| 22 | 2.11 to 2.58 | 1.49 | 0.23 | 0.988 | Br 58% |
| 23 | 2.19 to 2.63 | 1.50 | 0.26 | 0.987 | Br 55% |
| 24 | 2.25 to 2.70 | 1.49 | 0.23 | 0.986 | Br 56% |
| 25 | 2.39 to 2.77 | 1.66 | 0.26 | 0.986 | Br 58% |
| 26 | 2.45 to 2.82 | 1.71 | 0.32 | 0.985 | Br 54% |
| 27 | 2.57 to 2.88 | 1.54 | 0.39 | 0.984 | Br 53% |
| 28 | 2.63 to 2.93 | 1.63 | 0.27 | 0.983 | Br 51% |
| 29 | 2.75 to 2.97 | 1.65 | 0.34 | 0.983 | Br 50% |
| 30 | 2.79 to 3.02 | 1.55 | 0.33 | 0.982 | Br 53% |
| 31 | 2.89 to 3.06 | 1.44 | 0.34 | 0.982 | Br 52% |
| 32 | 2.91 to 3.13 | 1.60 | 0.36 | 0.981 | Br 50% |
| 33 | 2.94 to 3.19 | 1.79 | 0.29 | 0.980 | Br 46% |
| 34 | 2.99 to 3.30 | 1.80 | 0.30 | 0.979 | Br 46% |
| 35 | 3.02 to 3.36 | 1.84 | 0.26 | 0.978 | Br 45% |
| 36 | 3.10 to 3.43 | 1.92 | 0.23 | 0.977 | K 42% |
| 37 | 3.17 to 3.56 | 1.90 | 0.20 | 0.976 | Br 37% |
| 38 | 3.29 to 3.65 | 2.10 | 0.20 | 0.975 | K 43% |
| 39 | 3.35 to 3.78 | 1.80 | 0.25 | 0.973 | K 48% |
| 40 | 3.40 to 3.81 | 1.89 | 0.22 | 0.972 | K 54% |
| 41 | 3.51 to 3.84 | 1.89 | 0.21 | 0.971 | K 45% |
| 42 | 3.64 to 3.88 | 1.89 | 0.24 | 0.970 | K 38% |
| 43 | 3.69 to 3.96 | 1.81 | 0.38 | 0.970 | K 42% |
| 44 | 3.74 to 4.03 | 1.90 | 0.29 | 0.968 | K 53% |
| 45 | 3.86 to 4.08 | 1.90 | 0.31 | 0.967 | K 47% |
| 46 | 3.93 to 4.16 | 1.81 | 0.24 | 0.966 | K 38% |
| 47 | 3.99 to 4.23 | 1.83 | 0.19 | 0.964 | K 47% |
| 48 | 4.07 to 4.29 | 1.77 | 0.18 | 0.963 | K 33% |
| 49 | 4.13 to 4.37 | 1.92 | 0.23 | 0.962 | K 42% |
| 50 | 4.16 to 4.48 | 1.80 | 0.18 | 0.960 | K 45% |
| 51 | 4.36 to 4.64 | 1.46 | 0.15 | 0.958 | K 41% |
| 52 | 4.46 to 4.68 | 1.50 | 0.23 | 0.957 | K 36% |
| 53 | 4.55 to 4.78 | 1.58 | 0.30 | 0.955 | K 35% |
| 54 | 4.70 to 4.84 | 1.31 | 0.15 | 0.953 | Mn 31% |
| 55 | 4.77 to 4.93 | 1.26 | 0.14 | 0.951 | Mn 37% |
| 56 | 4.89 to 5.09 | 1.22 | 0.14 | 0.949 | Mn 45% |
| 57 | 4.97 to 5.20 | 1.15 | 0.13 | 0.947 | Mn 49% |
| 58 | 5.07 to 5.30 | 1.17 | 0.16 | 0.945 | Mn 50% |
| 59 | 5.21 to 5.47 | 1.15 | 0.15 | 0.942 | Mn 55% |
| 60 | 5.26 to 5.84 | 1.15 | 0.15 | 0.939 | Mn 55% |
| 61 | 5.41 to 6.06 | 0.97 | 0.17 | 0.934 | Mn 55% |
| 62 | 5.62 to 6.29 | 0.95 | 0.12 | 0.930 | Mn 67% |
| 63 | 5.81 to 6.42 | 0.81 | 0.04 | 0.926 | Mn 55% |
| 64 | 6.44 to 6.79 | 0.89 | 0.12 | 0.912 | Se 48% |
| 65 | 6.84 to 7.21 | 0.81 | 0.17 | 0.899 | Mn 62% |
| 66 | 7.21 to 7.68 | 0.73 | 0.17 | 0.891 | Mn 63% |

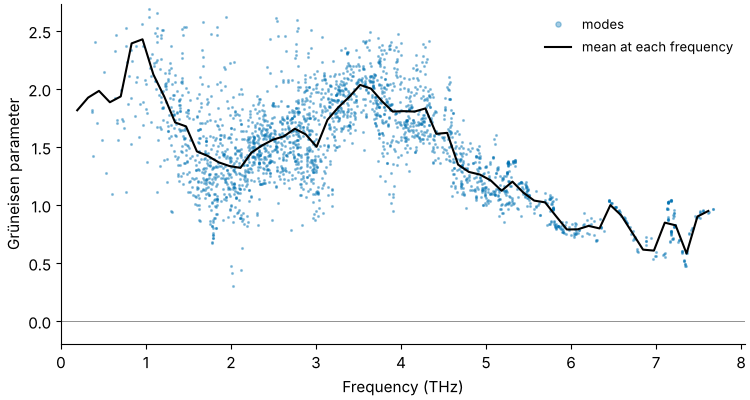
The volume Grüneisen parameters of 2,500 modes of S12 picked at random from the mesh, of which 16 lie outside the plot. A positive one softens as the crystal swells. Modes with a negative one hold 0.0% of the heat capacity at 300 K.

#### Expansion to first order

Warming at a fixed cell builds up a thermal pressure, positive in compression, whose slope with temperature is Σ c·γᵢ/V over the modes, where c is a mode's heat capacity. Letting the cell yield turns that into α = S·Σ c·γ/V. At 300 K, Cv = 2.9153 k per atom and V = 27.937 Å³ per atom, so Cv/V = 1.4408 MPa/K.

| Direction | γ, weighted by heat capacity | Thermal pressure's slope (MPa/K) | α (10⁻⁶/K) |
| --- | --- | --- | --- |
| xx | 1.531 | 2.206 | 24.84 |
| yy | 1.687 | 2.431 | 32.51 |
| zz | 1.409 | 2.029 | 26.24 |
| yz | 0.018 | 0.026 | 12.18 |
| xz | 0.000 | 0.000 | 0.00 |
| xy | 0.000 | 0.000 | 0.01 |

The first three add up to a volume coefficient of 83.6×10⁻⁶/K, and the shears are engineering strains. The tensor's principal values are 22.5, 24.8, 36.2×10⁻⁶/K. Zero-point motion alone swells the static cell by 0.65% in volume. The heat capacity at constant pressure adds T·V·α·C·α, which is 0.1137 k per atom at 300 K.

| T (K) | γ = αBV/Cv | α along a (10⁻⁶/K) | along b | along c | α volume | Volume over the static one (%) | Cp (J/(K mol of atoms)) |
| --- | --- | --- | --- | --- | --- | --- | --- |
| 30 | 1.649 | 8.40 | 6.35 | 9.03 | 22.74 | 0.674 | 6.115 |
| 40 | 1.623 | 13.31 | 9.66 | 12.75 | 34.47 | 0.702 | 9.423 |
| 50 | 1.607 | 17.42 | 12.56 | 15.74 | 44.36 | 0.742 | 12.265 |
| 75 | 1.578 | 24.04 | 17.62 | 20.66 | 60.88 | 0.876 | 17.212 |
| 100 | 1.559 | 27.44 | 20.41 | 23.34 | 69.75 | 1.040 | 20.028 |
| 125 | 1.548 | 29.31 | 22.01 | 24.89 | 74.76 | 1.221 | 21.702 |
| 150 | 1.541 | 30.43 | 22.98 | 25.84 | 77.80 | 1.412 | 22.766 |
| 200 | 1.533 | 31.61 | 24.03 | 26.87 | 81.07 | 1.811 | 24.009 |
| 250 | 1.529 | 32.19 | 24.54 | 27.39 | 82.68 | 2.220 | 24.714 |
| 300 | 1.527 | 32.51 | 24.84 | 27.68 | 83.58 | 2.636 | 25.185 |
| 350 | 1.525 | 32.70 | 25.01 | 27.86 | 84.14 | 3.056 | 25.540 |
| 400 | 1.524 | 32.83 | 25.13 | 27.97 | 84.50 | 3.477 | 25.831 |
| 450 | 1.524 | 32.92 | 25.21 | 28.06 | 84.75 | 3.900 | 26.083 |
| 500 | 1.523 | 32.98 | 25.27 | 28.11 | 84.93 | 4.325 | 26.312 |
| 600 | 1.523 | 33.07 | 25.35 | 28.19 | 85.17 | 5.175 | 26.727 |

Under 30 K the mesh is too coarse for the few modes that count. By 700 K the strain from warming has passed 1.7% in the mean or 3% in one direction, and a theory of first order gives no value.

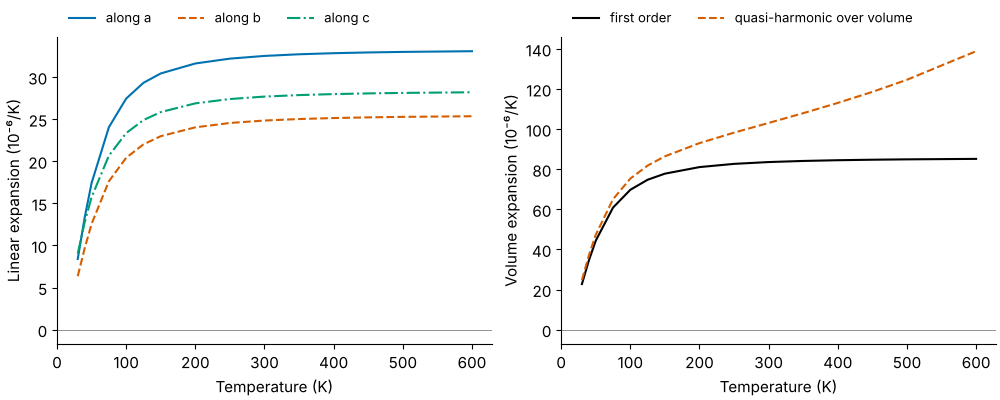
The coefficients of thermal expansion of S12, along the conventional cell's axes to first order (left) and of its volume (right). The first-order curves end before the strain from warming passes 1.7% in the mean or 3% in one direction. The quasi-harmonic curve ends where its least free energy leaves the volumes in the fit, or at 1,000 K.

#### The quasi-harmonic approximation over volume

At each of these volumes the cell's shape and the atoms were relaxed in the static potential, and the phonons were calculated again. Energies are in meV per atom, the static one being measured from the static minimum.

| Change (%) | Volume (Å³/atom) | Static energy | Static pressure (GPa) | Lowest mode (THz) | Mean (THz) | Phonons' free energy at 0 K | 300 K | 600 K | 900 K | In the fit |
| --- | --- | --- | --- | --- | --- | --- | --- | --- | --- | --- |
| −3.5 | 26.959 | 3.03 | 1.031 | 0.19 | 3.539 | 21.95 | −51.40 | −212.16 | −413.10 | yes |
| −2.0 | 27.378 | 0.96 | 0.561 | 0.19 | 3.463 | 21.48 | −53.19 | −215.66 | −418.32 | yes |
| −1.0 | 27.657 | 0.23 | 0.272 | 0.18 | 3.413 | 21.17 | −54.39 | −218.02 | −421.85 | yes |
| 0.0 | 27.937 | 0.00 | 0.000 | 0.17 | 3.365 | 20.88 | −55.56 | −220.33 | −425.30 | yes |
| 1.0 | 28.216 | 0.23 | −0.255 | 0.17 | 3.317 | 20.58 | −56.79 | −222.74 | −428.90 | yes |
| 2.0 | 28.496 | 0.88 | −0.493 | 0.17 | 3.270 | 20.29 | −58.01 | −225.14 | −432.49 | yes |
| 3.5 | 28.915 | 2.60 | −0.819 | 0.16 | 3.202 | 19.86 | −59.86 | −228.77 | −437.92 | yes |
| 5.0 | 29.334 | 5.14 | −1.110 | 0.15 | 3.138 | 19.46 | −61.69 | −232.37 | −443.30 | yes |
| 7.0 | 29.892 | 9.60 | −1.440 | 0.14 | 3.059 | 18.98 | −64.15 | −237.22 | −450.57 | yes |
| 9.5 | 30.591 | 16.55 | −1.715 | 0.12 | 2.988 | 18.54 | −66.55 | −241.97 | −457.67 | no |

Modes that are imaginary or under 0.1 THz are left out of the sums, and take their entropy with them. So the fit uses the longest run of volumes round the static one in which a real lowest mode keeps a third of its frequency, the share that is left out changes by under 0.05%, the cell relaxed, and the results lie on smooth curves.

The static energy is fitted by a third-order Birch–Murnaghan curve, which gives the calculated pressures within 0.02 GPa, and the phonons' free energy by a parabola, which misses it at 300 K by at most 0.024 meV per atom. Their sum F is least at the equilibrium volume. There B = V·∂²F/∂V², α = (∂s/∂V)/B with s the entropy, and Cp = Cv + T·V·B·α².

| T (K) | Volume (Å³/atom) | B (GPa) | α volume (10⁻⁶/K) | The same to first order | Cp (J/(K mol of atoms)) |
| --- | --- | --- | --- | --- | --- |
| 0 | 28.1177 | 25.7 | 0.0 | 0.0 | 0.000 |
| 50 | 28.1456 | 25.4 | 47.3 | 44.4 | 12.420 |
| 75 | 28.1852 | 25.0 | 65.1 | 60.9 | 17.363 |
| 100 | 28.2351 | 24.7 | 75.3 | 69.8 | 20.169 |
| 125 | 28.2908 | 24.3 | 81.8 | 74.8 | 21.839 |
| 150 | 28.3509 | 24.0 | 86.4 | 77.8 | 22.908 |
| 200 | 28.4785 | 23.2 | 93.0 | 81.1 | 24.178 |
| 250 | 28.6149 | 22.5 | 98.2 | 82.7 | 24.937 |
| 300 | 28.7594 | 21.7 | 103.1 | 83.6 | 25.488 |
| 350 | 28.9112 | 20.9 | 108.0 | 84.1 | 25.950 |
| 400 | 29.0718 | 20.1 | 113.1 | 84.5 | 26.380 |
| 450 | 29.2405 | 19.3 | 118.6 | 84.8 | 26.807 |
| 500 | 29.4187 | 18.4 | 124.6 | 84.9 | 27.252 |
| 600 | 29.8081 | 16.7 | 138.9 | 85.2 | 28.258 |

By 700 K the least free energy has left the volumes in the fit, and no value is given.

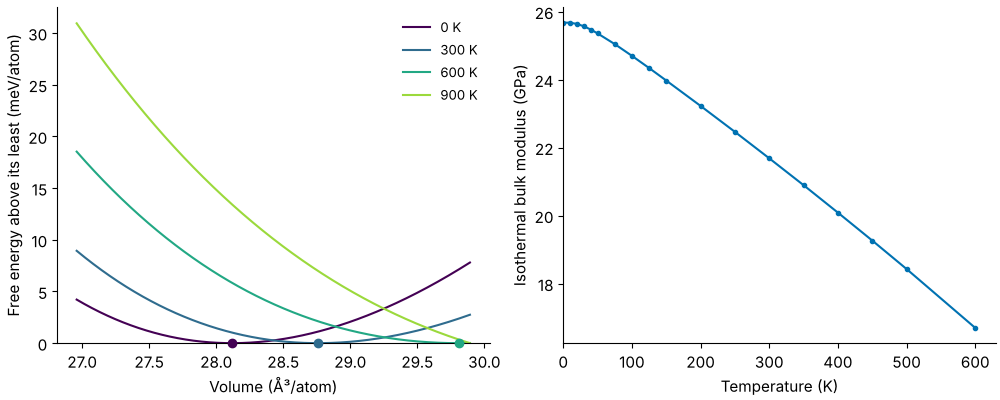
The fitted quasi-harmonic free energy of S12 against volume, each curve measured from its own lowest value, with a dot on each minimum that lies inside the range (left). The bulk modulus is the curvature at the minimum (right).

#### Error bars

The first-order calculation was repeated with a supercell of 616 atoms, a mesh of 14×4×4 and strains of ±1.0%. Its lowest mode is 0.26 THz. At 300 K the two runs give the following.

| Run | α along a (10⁻⁶/K) | along b | along c | α volume | γ = αBV/Cv | Static B (GPa) | Cp (J/(K mol of atoms)) | Entropy (J/(K mol of atoms)) |
| --- | --- | --- | --- | --- | --- | --- | --- | --- |
| Main | 32.51 | 24.84 | 27.68 | 83.58 | 1.53 | 26.32 | 25.19 | 43.53 |
| Repeated | 32.11 | 24.92 | 27.88 | 83.38 | 1.52 | 26.31 | 25.18 | 43.53 |

The fit over volume was repeated without an outer volume.

| Fit | B (GPa) | α volume (10⁻⁶/K) |
| --- | --- | --- |
| All volumes | 21.68 | 103.10 |
| Without the smallest | 21.71 | 102.96 |
| Without the largest | 21.80 | 102.81 |

The potential was tested against r²SCAN+rVV10 (with 3 of the cell's spins up and 2 down, and U = 1.60 eV on Mn, from the calculation of U on polymorph F1) in a cell of 22 atoms of S12, at rest and with every atom moved at random by about 0.06 Å along each axis, one way and then the opposite way. The part of the forces that changes sign is harmonic, and the part that keeps its sign is anharmonic.

| Part | DFT's rms force (eV/Å) | The potential's over DFT's, by least squares | Rms miss |
| --- | --- | --- | --- |
| Harmonic | 0.2031 | 0.99 | 3% |
| Anharmonic | 0.0308 | 1.00 | 8% |

DFT's energies can be held against its forces F, which give the energy's slope −Σ F·u along the displacements u.

| Point | Free energy (eV) | Slope (eV) |
| --- | --- | --- |
| At rest | −310.3055 | 0.0073 |
| Moved one way | −310.0334 | 0.5377 |
| Moved the opposite way | −310.0414 | −0.5459 |

The two moved cells' energies differ by 0.0080 eV. By Simpson's rule, which weighs the slopes by 4/3, 1/3 and 1/3, they should differ by 0.0070 eV. The mismatch is 0.4% of their mean change from rest, 0.268 eV.

Scaling each set of constants to match DFT gives a further row. The expansion goes as the cubic constants over the square of the harmonic ones, γ as their plain ratio, B as the harmonic ones, and the entropy as −1.5R times their logarithm.

| Value | Source | Arithmetic | Change |
| --- | --- | --- | --- |
| Volume expansion, first order (10⁻⁶/K) | supercell, mesh and strain | 83.38 − 83.58 | −0.20 |
| Volume expansion, first order (10⁻⁶/K) | the two theories | 103.10 − 83.58 | 19.52 |
| Volume expansion, first order (10⁻⁶/K) | the overall force ratio to DFT | 83.58 × (0.99²/1.00 − 1) | −1.66 |
| Volume expansion, quasi-harmonic over volume (10⁻⁶/K) | the two theories | 83.58 − 103.10 | −19.52 |
| Volume expansion, quasi-harmonic over volume (10⁻⁶/K) | the fit's range | 102.81 − 103.10 | −0.29 |
| Volume expansion, quasi-harmonic over volume (10⁻⁶/K) | the overall force ratio to DFT | 103.10 × (0.99²/1.00 − 1) | −2.05 |
| Grüneisen parameter, αBV/Cv | supercell, mesh and strain | 1.52 − 1.53 | −0.01 |
| Grüneisen parameter, αBV/Cv | the two theories | 19.52 × 0.0183, which is BV/Cv in 10⁶ K | 0.36 |
| Grüneisen parameter, αBV/Cv | the overall force ratio to DFT | 1.53 × (0.99/1.00 − 1) | −0.02 |
| Cp (J/(K mol of atoms)) | supercell, mesh and strain | 25.18 − 25.19 | −0.01 |
| Cp (J/(K mol of atoms)) | the expansion's bar | 2 × 19.59/83.58 × 0.95, which is Cp − Cv | 0.45 |
| Vibrational entropy (J/(K mol of atoms)) | supercell, mesh and strain | 43.53 − 43.53 | 0.00 |
| Vibrational entropy (J/(K mol of atoms)) | the overall force ratio to DFT | 1.5R × ln 0.99 | −0.13 |
| Static bulk modulus (GPa) | supercell, mesh and strain | 26.31 − 26.32 | −0.01 |
| Static bulk modulus (GPa) | the overall force ratio to DFT | 26.32 × (1/0.99 − 1) | 0.27 |
| Bulk modulus, quasi-harmonic over volume (GPa) | the fit's range | 21.80 − 21.68 | 0.12 |
| Bulk modulus, quasi-harmonic over volume (GPa) | the overall force ratio to DFT | 21.68 × (1/0.99 − 1) | 0.22 |

A value's bar is the root of the sum of the squares of its changes, and at least one in the last place that is printed.

### The polymorph's values

| At 300 K | Value | Error bar | The bar covers |
| --- | --- | --- | --- |
| Volume expansion, first order (10⁻⁶/K) | 83.6 | ±19.6 | supercell, mesh and strain; the two theories; the overall force ratio to DFT |
| Volume expansion, quasi-harmonic over volume (10⁻⁶/K) | 103.1 | ±19.6 | the two theories; the fit's range; the overall force ratio to DFT |
| Grüneisen parameter, αBV/Cv | 1.53 | ±0.36 | supercell, mesh and strain; the two theories; the overall force ratio to DFT |
| Cp (J/(K mol of atoms)) | 25.19 | ±0.45 | supercell, mesh and strain; the expansion's bar |
| Vibrational entropy (J/(K mol of atoms)) | 43.53 | ±0.13 | supercell, mesh and strain; the overall force ratio to DFT |
| Static bulk modulus (GPa) | 26.3 | ±0.3 | supercell, mesh and strain; the overall force ratio to DFT |
| Bulk modulus, quasi-harmonic over volume (GPa) | 21.7 | ±0.3 | the fit's range; the overall force ratio to DFT |
| Cp (J/(g K)) | 0.388 | ±0.007 | supercell, mesh and strain; the expansion's bar |
| Debye temperature of the hot limit, from the mean square frequency (K) | 229 | not calculated | nothing |

The linear expansion of S12 at 300 K, to first order and in 10⁻⁶/K, is:

| Run | Along a | Along b | Along c | Least principal value | Middle | Greatest |
| --- | --- | --- | --- | --- | --- | --- |
| Main | 32.5 | 24.8 | 27.7 | 22.5 | 24.8 | 36.2 |
| Repeated with other settings | 32.1 | 24.9 | 27.9 | 22.1 | 24.9 | 36.4 |

As a test, six supercells were drawn from the harmonic phonons' own distribution of displacements, with zero-point motion. This is the rms force that the harmonic constants miss in them, as a share of the whole, at the first of 100, 300 and 600 K where it passes 40%. The test's supercell is smaller than the phonons', and has harmonic constants of its own. A large share need not shift an element's mean frequency much.

| T (K) | All atoms of S12 | K | Mn | Se | Br |
| --- | --- | --- | --- | --- | --- |
| 300 | 36% | 41% | 36% | 34% | 36% |
| 600 | 49% | 50% | 49% | 49% | 48% |

No bar covers anharmonicity beyond the quasi-harmonic level or the functional's error. The test against DFT enters only as overall ratios of the forces in a fixed cell, and strains nothing, so the potential's error can be far over these bars, most of all in the bulk modulus. The potential has no spins, so magnetic order, its heat capacity and its coupling to the lattice are left out. In S12 49% of the rms force at 600 K isn't harmonic, so its values at that temperature and above are rough. For K in S12 41% of the rms force isn't harmonic at 300 K, so that element's motion is rough from there. No separate long-range electric term is added to the phonons, so the splitting of longitudinal from transverse optical modes is missing at Γ and rough near it. Values above room temperature assume that the phase survives.

## Thermal conductivity of the lattice of polymorph S12

The phonons here are calculated in the learned interatomic potential that was used for the structure search.

Phonons carry heat in two ways. Each mode travels as a particle until it is scattered, which gives κ = Σ c·v·v·τ/V from its heat capacity c, group velocity v and lifetime τ. Where branches lie closer together than their widths, heat also passes between them like a wave. That second part, the coherence, comes from the terms of the Green–Kubo formula that join two different branches at one wave vector, each weighted by a Lorentzian of their difference in frequency with the sum of their widths. It is negligible in simple crystals, but its share grows with temperature, and it can dominate in large or soft cells. Both need the modes' widths, and so the cubic part of the energy.

### Polymorph S12

The structure (22 atoms in the primitive cell) is at rest in the potential, and its harmonic constants come from a supercell of 1562 atoms.

#### How anharmonic it is

Six supercells were drawn at each temperature from the harmonic phonons' own distribution of displacements, with zero-point motion and without modes under 0.3 THz. The measure is the rms of the force that the harmonic constants miss, over the rms of the whole force. The test's supercell is smaller than the phonons', and has harmonic constants of its own. Perturbation theory is taken here to be rough where that passes 0.4.

| T (K) | All atoms | K | Mn | Se | Br |
| --- | --- | --- | --- | --- | --- |
| 100 | 0.226 | 0.236 | 0.228 | 0.198 | 0.243 |
| 300 | 0.362 | 0.409 | 0.360 | 0.342 | 0.357 |
| 600 | 0.487 | 0.496 | 0.486 | 0.490 | 0.483 |

#### Third-order force constants

Each atom of the primitive cell was moved by ±0.03 Å along each axis, together with each atom within 6.80 Å of it, in a supercell of 88 atoms. That took 38,736 supercells. From the force F on a third atom, Φ = −[F(+,+) − F(+,−) − F(−,+) + F(−,−)]/(4h²), where h is the step. The constants were kept for the 31,546 ordered sets of three atoms, the first in the primitive cell, that all lie within that range of one another. They should not depend on the order of the three, and averaging over the orders changed them by 1.73%. They should also sum to zero over any one atom, since moving the whole crystal costs nothing. The cut-off breaks that rule slightly, and restoring it changed them by 0.88%.

#### Widths

A mode decays into two others, or merges with one, at a rate given by the golden rule, and its width is that rate over 2π. The sum runs over a mesh of 280 wave vectors, of which 88 are distinct, with tetrahedra for the conservation of energy. Natural isotopes add a width that doesn't depend on temperature. Widths here are full widths in THz, and a lifetime is τ = 1/(2π × width). These are the optical modes at Γ. The rule fails for a mode that is wider than its frequency, and overstates the isotopes' width in a flat branch. No separate long-range electric term is added to the phonons, so the splitting of longitudinal from transverse optical modes is missing at Γ and rough near it.

| Mode | THz | Width at 100 K | 300 K | 600 K | From isotopes | Lifetime at 300 K (ps) |
| --- | --- | --- | --- | --- | --- | --- |
| 4 | 0.91 | 0.0446 | 0.1511 | 0.3060 | 0.0000 | 1.05 |
| 5 | 0.99 | 0.0275 | 0.0918 | 0.1855 | 0.0001 | 1.73 |
| 6 | 1.02 | 0.0196 | 0.0673 | 0.1363 | 0.0000 | 2.37 |
| 7 | 1.10 | 0.0195 | 0.0726 | 0.1484 | 0.0000 | 2.19 |
| 8 | 1.20 | 0.0225 | 0.0743 | 0.1500 | 0.0001 | 2.14 |
| 9 | 1.30 | 0.0143 | 0.0468 | 0.0944 | 0.0002 | 3.39 |
| 10 | 1.48 | 0.0183 | 0.0630 | 0.1276 | 0.0002 | 2.52 |
| 11 | 1.49 | 0.0293 | 0.1022 | 0.2074 | 0.0002 | 1.56 |
| 12 | 1.63 | 0.0272 | 0.0972 | 0.1979 | 0.0002 | 1.63 |
| 13 | 1.64 | 0.0219 | 0.0736 | 0.1488 | 0.0003 | 2.16 |
| 14 | 1.71 | 0.0381 | 0.1319 | 0.2677 | 0.0002 | 1.20 |
| 15 | 1.72 | 0.0191 | 0.0642 | 0.1298 | 0.0004 | 2.47 |
| 16 | 1.80 | 0.0570 | 0.1983 | 0.4026 | 0.0002 | 0.802 |
| 17 | 1.85 | 0.0200 | 0.0683 | 0.1384 | 0.0003 | 2.32 |
| 18 | 1.95 | 0.0497 | 0.1710 | 0.3468 | 0.0003 | 0.929 |
| 19 | 2.01 | 0.0178 | 0.0614 | 0.1245 | 0.0006 | 2.57 |
| 20 | 2.07 | 0.0280 | 0.0921 | 0.1859 | 0.0005 | 1.72 |
| 21 | 2.10 | 0.0308 | 0.1036 | 0.2096 | 0.0009 | 1.52 |
| 22 | 2.14 | 0.0579 | 0.2002 | 0.4063 | 0.0004 | 0.793 |
| 23 | 2.34 | 0.0397 | 0.1320 | 0.2668 | 0.0005 | 1.20 |
| 24 | 2.35 | 0.0420 | 0.1458 | 0.2961 | 0.0005 | 1.09 |
| 25 | 2.46 | 0.0339 | 0.1122 | 0.2266 | 0.0008 | 1.41 |
| 26 | 2.49 | 0.0284 | 0.0926 | 0.1869 | 0.0009 | 1.70 |
| 27 | 2.62 | 0.0706 | 0.2295 | 0.4628 | 0.0010 | 0.691 |
| 28 | 2.65 | 0.0332 | 0.1048 | 0.2107 | 0.0006 | 1.51 |
| 29 | 2.77 | 0.0655 | 0.2155 | 0.4350 | 0.0009 | 0.735 |
| 30 | 2.85 | 0.0461 | 0.1424 | 0.2858 | 0.0011 | 1.11 |
| 31 | 2.91 | 0.0585 | 0.1912 | 0.3859 | 0.0011 | 0.828 |
| 32 | 2.93 | 0.0518 | 0.1739 | 0.3520 | 0.0062 | 0.884 |
| 33 | 2.93 | 0.0562 | 0.1738 | 0.3489 | 0.0022 | 0.904 |
| 34 | 3.08 | 0.0445 | 0.1399 | 0.2812 | 0.0013 | 1.13 |
| 35 | 3.09 | 0.0552 | 0.1717 | 0.3447 | 0.0009 | 0.922 |
| 36 | 3.09 | 0.0412 | 0.1282 | 0.2576 | 0.0007 | 1.23 |
| 37 | 3.24 | 0.0912 | 0.2989 | 0.6035 | 0.0007 | 0.531 |
| 38 | 3.35 | 0.0513 | 0.1539 | 0.3079 | 0.0008 | 1.03 |
| 39 | 3.36 | 0.0487 | 0.1481 | 0.2967 | 0.0004 | 1.07 |
| 40 | 3.39 | 0.0792 | 0.2394 | 0.4795 | 0.0031 | 0.656 |
| 41 | 3.66 | 0.0738 | 0.2369 | 0.4773 | 0.0007 | 0.670 |
| 42 | 3.68 | 0.0508 | 0.1531 | 0.3065 | 0.0007 | 1.03 |
| 43 | 3.69 | 0.0515 | 0.1579 | 0.3166 | 0.0018 | 0.997 |
| 44 | 3.74 | 0.0768 | 0.2229 | 0.4444 | 0.0039 | 0.702 |
| 45 | 3.89 | 0.0943 | 0.2758 | 0.5503 | 0.0021 | 0.573 |
| 46 | 3.97 | 0.1691 | 0.5376 | 1.0821 | 0.0047 | 0.294 |
| 47 | 3.99 | 0.1033 | 0.3091 | 0.6184 | 0.0010 | 0.513 |
| 48 | 4.06 | 0.0848 | 0.2520 | 0.5038 | 0.0016 | 0.628 |
| 49 | 4.11 | 0.0960 | 0.2884 | 0.5771 | 0.0028 | 0.547 |
| 50 | 4.13 | 0.1108 | 0.3190 | 0.6355 | 0.0013 | 0.497 |
| 51 | 4.38 | 0.0750 | 0.2158 | 0.4301 | 0.0037 | 0.725 |
| 52 | 4.60 | 0.0472 | 0.1341 | 0.2667 | 0.0034 | 1.16 |
| 53 | 4.74 | 0.0900 | 0.2541 | 0.5053 | 0.0021 | 0.621 |
| 54 | 4.81 | 0.1054 | 0.2954 | 0.5868 | 0.0056 | 0.529 |
| 55 | 4.87 | 0.0766 | 0.2146 | 0.4263 | 0.0031 | 0.731 |
| 56 | 4.93 | 0.0910 | 0.2574 | 0.5118 | 0.0103 | 0.595 |
| 57 | 5.04 | 0.0622 | 0.1806 | 0.3602 | 0.0032 | 0.866 |
| 58 | 5.26 | 0.1373 | 0.3794 | 0.7526 | 0.0018 | 0.417 |
| 59 | 5.46 | 0.2738 | 0.7421 | 1.4688 | 0.0005 | 0.214 |
| 60 | 5.65 | 0.2440 | 0.6591 | 1.3041 | 0.0004 | 0.241 |
| 61 | 5.98 | 0.1247 | 0.3340 | 0.6603 | 0.0016 | 0.474 |
| 62 | 6.17 | 0.1472 | 0.3905 | 0.7709 | 0.0036 | 0.404 |
| 63 | 6.38 | 0.1446 | 0.3814 | 0.7525 | 0.0002 | 0.417 |
| 64 | 6.79 | 0.0987 | 0.2563 | 0.5047 | 0.0008 | 0.619 |
| 65 | 6.80 | 0.0310 | 0.0824 | 0.1628 | 0.0000 | 1.93 |
| 66 | 7.55 | 0.0478 | 0.1205 | 0.2364 | 0.0030 | 1.29 |

Over the whole mesh at 300 K, with the branches numbered by frequency and the means weighted by heat capacity:

| Branch | Mean THz | Heat capacity (kJ/(m³ K)) | Mean speed (km/s) | Mean width (THz) | Particle conductivity (mW/(m K)) |
| --- | --- | --- | --- | --- | --- |
| 1 | 1.03 | 22.3 | 0.935 | 0.0624 | 39.0 |
| 2 | 1.11 | 22.3 | 1.026 | 0.0709 | 59.8 |
| 3 | 1.24 | 22.3 | 0.950 | 0.0819 | 48.9 |
| 4 | 1.33 | 22.4 | 0.709 | 0.0813 | 10.7 |
| 5 | 1.41 | 22.4 | 0.724 | 0.0835 | 12.3 |
| 6 | 1.48 | 22.4 | 0.689 | 0.0748 | 11.2 |
| 7 | 1.54 | 22.3 | 0.588 | 0.0754 | 7.8 |
| 8 | 1.60 | 22.3 | 0.584 | 0.0736 | 8.0 |
| 9 | 1.65 | 22.3 | 0.571 | 0.0761 | 6.9 |
| 10 | 1.71 | 22.3 | 0.590 | 0.0762 | 7.9 |
| 11 | 1.79 | 22.3 | 0.561 | 0.0774 | 7.8 |
| 12 | 1.86 | 22.3 | 0.464 | 0.0797 | 4.7 |
| 13 | 1.92 | 22.3 | 0.455 | 0.0846 | 4.3 |
| 14 | 2.00 | 22.3 | 0.470 | 0.0963 | 3.9 |
| 15 | 2.06 | 22.3 | 0.437 | 0.0959 | 3.1 |
| 16 | 2.11 | 22.3 | 0.419 | 0.1026 | 2.5 |
| 17 | 2.16 | 22.2 | 0.459 | 0.1046 | 3.1 |
| 18 | 2.22 | 22.2 | 0.391 | 0.1123 | 2.2 |
| 19 | 2.27 | 22.2 | 0.383 | 0.1114 | 2.1 |
| 20 | 2.32 | 22.2 | 0.459 | 0.1198 | 3.1 |
| 21 | 2.36 | 22.2 | 0.428 | 0.1181 | 2.9 |
| 22 | 2.42 | 22.2 | 0.412 | 0.1277 | 2.4 |
| 23 | 2.48 | 22.2 | 0.445 | 0.1291 | 3.3 |
| 24 | 2.54 | 22.2 | 0.398 | 0.1297 | 2.2 |
| 25 | 2.61 | 22.1 | 0.392 | 0.1350 | 2.2 |
| 26 | 2.68 | 22.1 | 0.386 | 0.1443 | 1.8 |
| 27 | 2.74 | 22.1 | 0.329 | 0.1441 | 1.6 |
| 28 | 2.80 | 22.1 | 0.294 | 0.1525 | 1.0 |
| 29 | 2.86 | 22.1 | 0.267 | 0.1659 | 0.7 |
| 30 | 2.91 | 22.1 | 0.280 | 0.1572 | 0.8 |
| 31 | 2.96 | 22.0 | 0.233 | 0.1477 | 0.6 |
| 32 | 3.01 | 22.0 | 0.289 | 0.1470 | 1.3 |
| 33 | 3.08 | 22.0 | 0.265 | 0.1718 | 0.7 |
| 34 | 3.16 | 22.0 | 0.334 | 0.1774 | 1.0 |
| 35 | 3.22 | 22.0 | 0.378 | 0.1998 | 1.2 |
| 36 | 3.30 | 21.9 | 0.351 | 0.2086 | 0.9 |
| 37 | 3.38 | 21.9 | 0.376 | 0.2365 | 0.9 |
| 38 | 3.46 | 21.9 | 0.379 | 0.2143 | 1.3 |
| 39 | 3.56 | 21.9 | 0.365 | 0.1963 | 1.1 |
| 40 | 3.62 | 21.8 | 0.360 | 0.1900 | 1.1 |
| 41 | 3.71 | 21.8 | 0.333 | 0.2095 | 1.0 |
| 42 | 3.76 | 21.8 | 0.290 | 0.2065 | 0.7 |
| 43 | 3.82 | 21.8 | 0.291 | 0.2129 | 0.7 |
| 44 | 3.88 | 21.8 | 0.335 | 0.2278 | 0.8 |
| 45 | 3.98 | 21.7 | 0.289 | 0.2594 | 0.7 |
| 46 | 4.04 | 21.7 | 0.294 | 0.2540 | 0.6 |
| 47 | 4.13 | 21.7 | 0.315 | 0.2197 | 0.7 |
| 48 | 4.20 | 21.6 | 0.347 | 0.2366 | 0.8 |
| 49 | 4.28 | 21.6 | 0.369 | 0.2529 | 0.8 |
| 50 | 4.36 | 21.6 | 0.348 | 0.2480 | 0.8 |
| 51 | 4.48 | 21.5 | 0.438 | 0.2626 | 1.2 |
| 52 | 4.57 | 21.5 | 0.280 | 0.2515 | 0.5 |
| 53 | 4.65 | 21.5 | 0.291 | 0.2835 | 0.4 |
| 54 | 4.76 | 21.4 | 0.244 | 0.3036 | 0.3 |
| 55 | 4.86 | 21.4 | 0.323 | 0.3379 | 0.4 |
| 56 | 4.95 | 21.3 | 0.279 | 0.3875 | 0.4 |
| 57 | 5.08 | 21.3 | 0.390 | 0.3175 | 1.0 |
| 58 | 5.18 | 21.2 | 0.346 | 0.3585 | 0.5 |
| 59 | 5.31 | 21.2 | 0.346 | 0.4290 | 0.5 |
| 60 | 5.46 | 21.1 | 0.561 | 0.4417 | 1.1 |
| 61 | 5.66 | 21.0 | 0.579 | 0.3768 | 1.5 |
| 62 | 5.87 | 20.9 | 0.586 | 0.4122 | 1.8 |
| 63 | 6.04 | 20.8 | 0.458 | 0.3932 | 0.8 |
| 64 | 6.60 | 20.5 | 0.273 | 0.2872 | 0.4 |
| 65 | 7.11 | 20.2 | 0.350 | 0.1127 | 2.0 |
| 66 | 7.39 | 20.0 | 0.336 | 0.0995 | 1.6 |

The heat capacity comes to 1.44 MJ/(m³ K), and the last column to 0.300 W/(m K). The mean mode moves at 0.43 km/s and has a width of 0.19 THz, against a mean spacing between branches of 7.68/66 = 0.12 THz. Weighted by the particle conductivity, the median speed is 1.23 km/s, the median lifetime 2.6 ps and the median mean free path 3.0 nm.

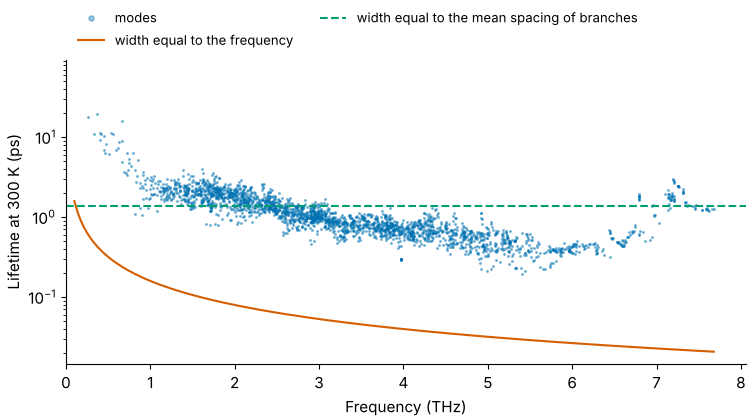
The lifetimes at 300 K of 2,500 modes of S12, picked at random from the mesh's distinct wave vectors. Modes below the dashed line overlap their neighbours, as do some above it where branches crowd. Below the solid line a mode would hardly oscillate, and none of those drawn lies there.

#### The conductivity

Conductivities are in W/(m K). x, y and z are the Cartesian axes in which the conventional cell's unit vectors are a = (0.000, 1.000, 0.000), b = (1.000, 0.000, 0.000), c = (0.000, −0.112, −0.994).

| T (K) | xx | yy | zz | yz | xz | xy | Mean as particles | Mean between branches | Mean in total | Width ÷ frequency, capped at 100%, mean by heat capacity |
| --- | --- | --- | --- | --- | --- | --- | --- | --- | --- | --- |
| 50 | 4.636 | 1.444 | 0.999 | −0.104 | −0.001 | −0.001 | 2.294 | 0.066 | 2.360 | 0.7% |
| 100 | 2.146 | 0.678 | 0.494 | −0.054 | 0.000 | 0.000 | 0.947 | 0.158 | 1.106 | 1.8% |
| 150 | 1.521 | 0.518 | 0.395 | −0.045 | 0.000 | 0.000 | 0.611 | 0.201 | 0.811 | 2.7% |
| 200 | 1.221 | 0.449 | 0.355 | −0.040 | 0.000 | 0.000 | 0.453 | 0.222 | 0.675 | 3.7% |
| 300 | 0.920 | 0.386 | 0.321 | −0.035 | 0.000 | 0.000 | 0.300 | 0.242 | 0.542 | 5.5% |
| 400 | 0.764 | 0.356 | 0.306 | −0.032 | 0.000 | 0.000 | 0.225 | 0.251 | 0.475 | 7.4% |
| 500 | 0.667 | 0.338 | 0.298 | −0.030 | 0.000 | 0.000 | 0.180 | 0.255 | 0.434 | 9.2% |
| 600 | 0.601 | 0.326 | 0.292 | −0.028 | 0.000 | 0.000 | 0.150 | 0.256 | 0.406 | 11.1% |
| 750 | 0.532 | 0.312 | 0.286 | −0.025 | 0.000 | 0.000 | 0.120 | 0.257 | 0.377 | 13.8% |
| 900 | 0.483 | 0.302 | 0.281 | −0.023 | 0.000 | 0.000 | 0.100 | 0.256 | 0.355 | 16.6% |

At 300 K the principal values are 0.306, 0.402 and 0.920, and the terms between branches give 45% of the mean. From 300 to 600 K the mean goes as T to the power −0.42, where particles with a classical heat capacity would give −1. The value at 50 K hangs on few modes, and is the least sure.

With the heat capacity C, the mean conductivity gives the diffusivity κ/C, which sets how fast a change of temperature spreads, and the effusivity √(κC), which sets how much heat a surface takes up.

| T (K) | κ (W/(m K)) | C (MJ/(m³ K)) | Diffusivity (mm²/s) | Effusivity (W √s/(m² K)) |
| --- | --- | --- | --- | --- |
| 100 | 1.11 | 1.18 | 0.940 | 1140 |
| 300 | 0.542 | 1.44 | 0.376 | 880 |
| 600 | 0.406 | 1.47 | 0.276 | 770 |

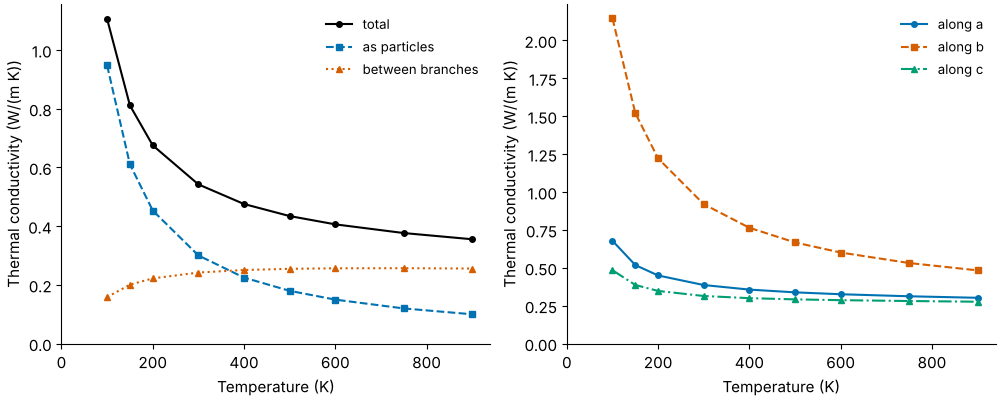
The lattice's thermal conductivity of S12, from the first run (on a mesh, with Lorentzian lines), as the mean over directions with its two parts (left), and in total along the conventional cell's axes (right).

#### Which phonons carry it

| Frequency (THz) | Particle conductivity at 300 K (mW/(m K)) |
| --- | --- |
| 0.00 to 0.38 | 17.4 |
| 0.38 to 0.77 | 78.7 |
| 0.77 to 1.15 | 50.5 |
| 1.15 to 1.54 | 50.7 |
| 1.54 to 1.92 | 32.7 |
| 1.92 to 2.30 | 19.9 |
| 2.30 to 2.69 | 13.8 |
| 2.69 to 3.07 | 7.1 |
| 3.07 to 3.46 | 5.2 |
| 3.46 to 3.84 | 4.7 |
| 3.84 to 4.22 | 3.7 |
| 4.22 to 4.61 | 3.3 |
| 4.61 to 4.99 | 1.4 |
| 4.99 to 5.38 | 2.2 |
| 5.38 to 5.76 | 2.2 |
| 5.76 to 6.14 | 2.3 |
| 6.14 to 6.53 | 0.7 |
| 6.53 to 6.91 | 0.4 |
| 6.91 to 7.30 | 2.2 |
| 7.30 to 7.68 | 1.3 |

| Mean free path up to (nm) | Share of the particle conductivity |
| --- | --- |
| 0.12 | 0.3% |
| 0.24 | 2.0% |
| 0.48 | 7.6% |
| 0.96 | 18.0% |
| 1.9 | 36.6% |
| 3.9 | 55.4% |
| 7.7 | 62.9% |
| 15 | 73.6% |
| 31 | 91.6% |

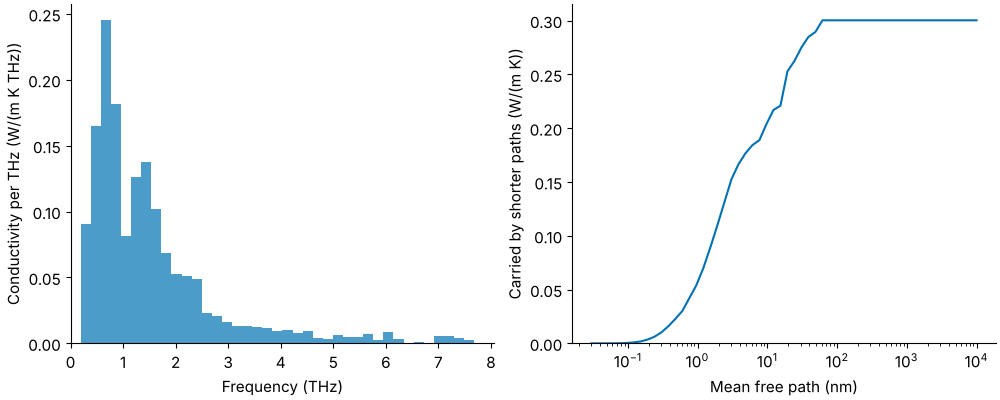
Which phonons of S12 carry the particle part of the conductivity at 300 K, by frequency (left) and accumulated over mean free path (right). Half of it comes from under 1.2 THz, and half from paths shorter than 3.0 nm.

Walls a distance L apart add a rate of about v/L to each mode. This is the mean conductivity with them, taking the terms between branches as unchanged, beside that of an isotopically pure crystal.

| T (K) | Large crystal | L = 10 nm | L = 30 nm | L = 100 nm | L = 1,000 nm | No isotopes |
| --- | --- | --- | --- | --- | --- | --- |
| 100 | 1.11 | 0.570 | 0.746 | 0.913 | 1.07 | 1.11 |
| 300 | 0.542 | 0.440 | 0.486 | 0.518 | 0.539 | 0.543 |
| 600 | 0.406 | 0.371 | 0.389 | 0.400 | 0.405 | 0.406 |

#### Convergence

At 300 K, as means over directions in W/(m K):

| Run | Wave vectors | Range of the constants (Å) | As particles | Between branches | Total |
| --- | --- | --- | --- | --- | --- |
| Main | 280 | 6.80 | 0.300 | 0.242 | 0.542 |
| Coarser mesh | 132 | 6.80 | 0.275 | 0.242 | 0.518 |
| Coarser mesh and shorter range | 132 | 5.57 | 0.278 | 0.242 | 0.520 |

The bar below also uses the test against r²SCAN+rVV10 that was made for the thermal expansion, in which the potential's harmonic forces were 0.99 times DFT's, and its anharmonic ones 1.00 times.

The runs' differences give an error bar on the mean at 300 K. Where the finer mesh gives more, what a mesh misses is taken to go as its spacing. The particle part goes as the harmonic constants to the power 3.5, over the square of the cubic ones, and the coherence roughly as the root of the harmonic ones. Scaling each set to match DFT's forces gives the last two rows.

| Source | Arithmetic | Change (W/(m K)) |
| --- | --- | --- |
| Mesh, carried on to an endless one | (0.542 − 0.518)/(∛(280/132) − 1) | 0.084 |
| Range of the constants | 0.520 − 0.518 | 0.002 |
| The potential against DFT, in the particle part | 0.300 × (1.00²/0.99^3.5 − 1) | 0.011 |
| The potential against DFT, in the coherence | 0.242 × (1/√0.99 − 1) | 0.001 |

The root of the sum of their squares is 0.085 W/(m K).

A finite mesh misses the longest sound waves, and relaxation times treat collisions that keep the crystal momentum as if they resisted the flow. Both tend to make the value too low, and leaving out four-phonon scattering and defects makes it too high.

### The polymorph's values

At 300 K the mean is 0.54 ± 0.08 W/(m K). That bar is the mean's alone, and covers the mesh and the range of the third-order constants, and the potential's difference from DFT. It doesn't cover the harmonic supercell's size, four-phonon scattering, the shift of frequencies with temperature or defects, which may matter more.

At 300 K S12 conducts 0.386, 0.920 and 0.314 W/(m K) along its conventional axes a, b and c. Half of its particle part comes from mean free paths under 3.0 nm, and grains of 30 nm would bring the mean down to 0.486 W/(m K).

The potential has no spins, so magnetic order, its heat capacity and its coupling to the lattice are left out. In S12 49% of the rms force at 600 K isn't harmonic, so its values at that temperature and above are rough. For K in S12 41% of the rms force isn't harmonic at 300 K, so that element's motion is rough from there. No separate long-range electric term is added to the phonons, so the splitting of longitudinal from transverse optical modes is missing at Γ and rough near it. The values are for a perfect crystal, and assume that the phase survives at each temperature.

Further known sources of error: the mesh of k-points or wave vectors.

## Inelastic neutron scattering of polymorph S12

The phonons here are calculated in the learned interatomic potential that was used for the structure search.

A neutron that creates a phonon loses that phonon's energy, so the scattering at each momentum transfer Q maps the spectrum. For one mode of angular frequency ω and eigenvector e, the strength is |Σ b·exp(−Q·U·Q/2)·(Q·e)/√m|²·(n + 1)·ħ/(2ω). Σ runs over the primitive cell's N atoms, b is the natural element's coherent scattering length in pymatgen's table, U the atom's mean square displacement, m its mass and n the mode's occupation. The dynamical matrix is taken at Q with the atoms' positions in its phases, so e already holds the phase factor through which the atoms interfere. S(Q, E) is the sum of the strengths in an energy bin, averaged over the directions of Q, and divided by N and by the bin's width. Modes under 0.1 THz are left out.

### Polymorph S12

The phonons are the learned potential's, from a supercell of 1562 atoms. In each of 40 shells of Q, 0.25 1/Å thick, 100 vectors were drawn at random. The table gives S(Q, E) in thousandths of fm² per meV and atom, averaged over ranges of Q in 1/Å. Empty rows are skipped. Below the optical modes the scattering comes from few of the vectors, and is the least sure. Warming fills the low modes, but its thermal factor also weakens every one-phonon line, so the warm spectrum can lie under the cold one at high energies.

| Energy (meV) | 20 K, Q 0 to 2 | 20 K, Q 2 to 4 | 20 K, Q 4 to 6 | 20 K, Q 6 to 8 | 20 K, Q 8 to 10 | 300 K, Q 2 to 10 |
| --- | --- | --- | --- | --- | --- | --- |
| 0.0 to 0.8 | 1.6 | 0.1 | 7.2 | 0.2 | 63.4 | 67.2 |
| 0.8 to 1.7 | 3.4 | 18.4 | 23.3 | 86.2 | 116.7 | 279.4 |
| 1.7 to 2.5 | 4.6 | 30.3 | 43.9 | 89.0 | 159.3 | 311.9 |
| 2.5 to 3.3 | 3.2 | 25.2 | 63.9 | 127.6 | 206.7 | 329.6 |
| 3.3 to 4.1 | 7.3 | 47.5 | 96.6 | 176.0 | 276.3 | 403.1 |
| 4.1 to 5.0 | 6.9 | 50.5 | 117.3 | 225.8 | 366.4 | 430.5 |
| 5.0 to 5.8 | 9.0 | 59.6 | 141.3 | 297.8 | 439.6 | 457.8 |
| 5.8 to 6.6 | 9.4 | 66.5 | 175.4 | 316.5 | 448.2 | 451.8 |
| 6.6 to 7.4 | 13.1 | 82.3 | 227.2 | 410.6 | 636.9 | 544.8 |
| 7.4 to 8.3 | 10.6 | 79.2 | 205.3 | 363.2 | 555.9 | 453.4 |
| 8.3 to 9.1 | 12.2 | 76.2 | 192.7 | 351.4 | 544.7 | 418.4 |
| 9.1 to 9.9 | 9.3 | 63.6 | 163.7 | 285.5 | 430.1 | 315.2 |
| 9.9 to 10.7 | 9.5 | 57.5 | 151.9 | 282.9 | 409.9 | 282.1 |
| 10.7 to 11.6 | 8.5 | 47.9 | 124.5 | 224.6 | 327.1 | 215.2 |
| 11.6 to 12.4 | 10.2 | 57.2 | 143.1 | 269.9 | 389.3 | 238.4 |
| 12.4 to 13.2 | 6.9 | 38.4 | 95.5 | 177.5 | 250.5 | 154.2 |
| 13.2 to 14.0 | 5.4 | 31.0 | 81.2 | 145.9 | 219.8 | 123.5 |
| 14.0 to 14.9 | 4.1 | 22.7 | 60.3 | 103.9 | 158.9 | 82.6 |
| 14.9 to 15.7 | 4.5 | 26.8 | 69.8 | 126.4 | 181.6 | 95.1 |
| 15.7 to 16.5 | 4.5 | 28.1 | 73.8 | 131.2 | 195.3 | 98.3 |
| 16.5 to 17.3 | 3.3 | 23.1 | 59.5 | 106.7 | 149.1 | 76.1 |
| 17.3 to 18.2 | 3.6 | 22.5 | 62.6 | 109.1 | 156.9 | 76.7 |
| 18.2 to 19.0 | 2.5 | 15.5 | 45.0 | 80.4 | 114.0 | 54.5 |
| 19.0 to 19.8 | 2.6 | 17.9 | 47.5 | 88.2 | 125.2 | 62.5 |
| 19.8 to 20.6 | 1.9 | 18.9 | 47.3 | 90.7 | 129.9 | 63.7 |
| 20.6 to 21.5 | 1.1 | 12.4 | 33.8 | 54.1 | 84.4 | 39.9 |
| 21.5 to 22.3 | 1.0 | 12.7 | 35.8 | 61.3 | 92.0 | 41.5 |
| 22.3 to 23.1 | 0.6 | 7.1 | 18.0 | 30.3 | 50.2 | 21.7 |
| 23.1 to 23.9 | 0.5 | 5.5 | 15.1 | 24.9 | 38.6 | 16.7 |
| 23.9 to 24.8 | 0.6 | 5.5 | 16.0 | 27.3 | 35.0 | 17.3 |
| 24.8 to 25.6 | 0.5 | 4.2 | 9.3 | 17.0 | 27.1 | 11.3 |
| 25.6 to 26.4 | 0.2 | 2.0 | 4.2 | 7.9 | 12.6 | 5.1 |
| 26.4 to 27.2 | 0.3 | 3.5 | 9.2 | 15.9 | 25.3 | 11.0 |
| 27.2 to 28.1 | 0.4 | 3.9 | 8.7 | 15.7 | 28.4 | 11.1 |
| 28.1 to 28.9 | 0.1 | 1.3 | 2.5 | 4.7 | 8.7 | 3.0 |
| 28.9 to 29.7 | 0.2 | 4.0 | 10.0 | 15.9 | 25.0 | 9.1 |
| 29.7 to 30.5 | 0.2 | 4.3 | 10.8 | 18.1 | 29.0 | 10.0 |
| 30.5 to 31.4 | 0.2 | 1.6 | 3.2 | 5.8 | 8.8 | 3.1 |
| 31.4 to 32.2 | 0.0 | 0.6 | 1.1 | 1.2 | 3.5 | 1.0 |

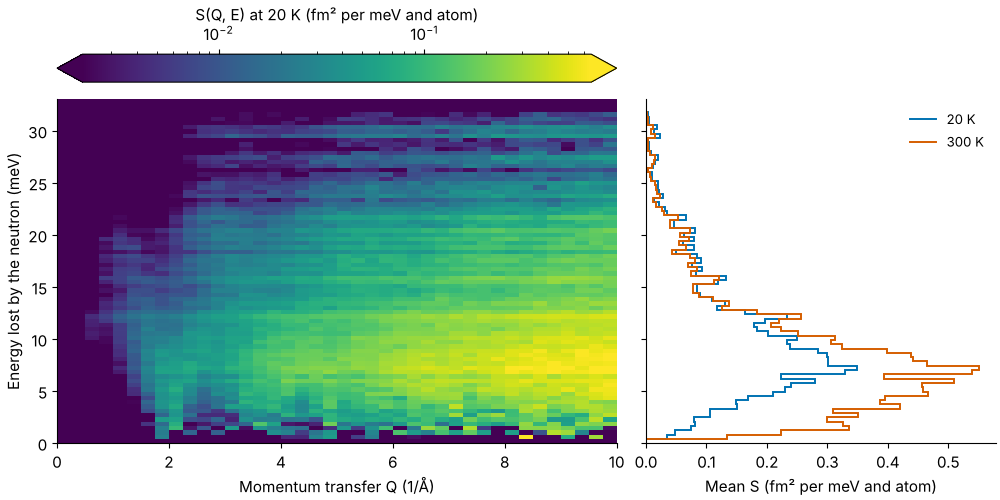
The coherent one-phonon scattering by a powder of S12 at 20 K (left, on a logarithmic scale), and its mean over Q from 2 to 10 1/Å at two temperatures (right). The speckle comes from sampling 100 vectors in each shell of Q.

These are the peaks of the mean spectrum at 20 K. A peak is a bin, 0.41 meV wide, that stands over three combined standard errors above the dip between it and any higher one. The search starts after the first bin that lies wholly above 0.1 THz, and at most the ten highest are listed.

| Energy (meV) | THz | S (fm² per meV and atom) | Standard error of S over ten batches of directions |
| --- | --- | --- | --- |
| 6.0 | 1.45 | 0.2802 | ±0.0036 |
| 7.2 | 1.75 | 0.3498 | ±0.0099 |
| 12.2 | 2.94 | 0.2330 | ±0.0036 |
| 13.4 | 3.24 | 0.1304 | ±0.0016 |
| 15.9 | 3.84 | 0.1317 | ±0.0038 |
| 16.7 | 4.04 | 0.0926 | ±0.0014 |
| 17.5 | 4.24 | 0.0910 | ±0.0022 |
| 18.8 | 4.54 | 0.0787 | ±0.0006 |
| 19.6 | 4.74 | 0.0786 | ±0.0021 |
| 20.4 | 4.94 | 0.0814 | ±0.0023 |

### Limits

As a test, six supercells were drawn from the harmonic phonons' own distribution of displacements, with zero-point motion. This is the rms force that the harmonic constants miss in them, as a share of the whole, at the first of 100, 300 and 600 K where it passes 40%. The test's supercell is smaller than the phonons', and has harmonic constants of its own. A large share need not shift an element's mean frequency much.

| T (K) | All atoms of S12 | K | Mn | Se | Br |
| --- | --- | --- | --- | --- | --- |
| 300 | 36% | 41% | 36% | 34% | 36% |
| 600 | 49% | 50% | 49% | 49% | 48% |

The bars cover the sampling alone. Incoherent scattering, absorption, scattering by several phonons and the modes' widths are left out, as is which Q and E an instrument can reach. In S12 49% of the rms force at 600 K isn't harmonic, so its values at that temperature and above are rough. For K in S12 41% of the rms force isn't harmonic at 300 K, so that element's motion is rough from there. No separate long-range electric term is added to the phonons, so the splitting of longitudinal from transverse optical modes is missing at Γ and rough near it. The potential has no spins, and magnetic scattering is left out.

## Powder patterns and thermal motion of polymorph S12

DFT here is VASP in r²SCAN+rVV10.

The phonons here are calculated in the learned interatomic potential that was used for the structure search.

A powder pattern is how a laboratory would recognise the phase. The lines' places follow from the cell by Bragg's law, λ = 2d sin θ, and their strengths from the structure factor F = Σ f·exp(−2π² g·U·g)·exp(2πi g·r), summed over the atoms. Here g is the reciprocal vector of length 1/d, r an atom's place, U its tensor of mean square displacements, and f its scattering strength. For X-rays f starts at the atomic number and falls with sin θ/λ, and for neutrons it's a fixed length, which doesn't grow with the atomic number. Both come from standard tables for neutral, natural atoms. The wavelength is set to λ = 1.5406 Å (copper Kα₁) throughout.

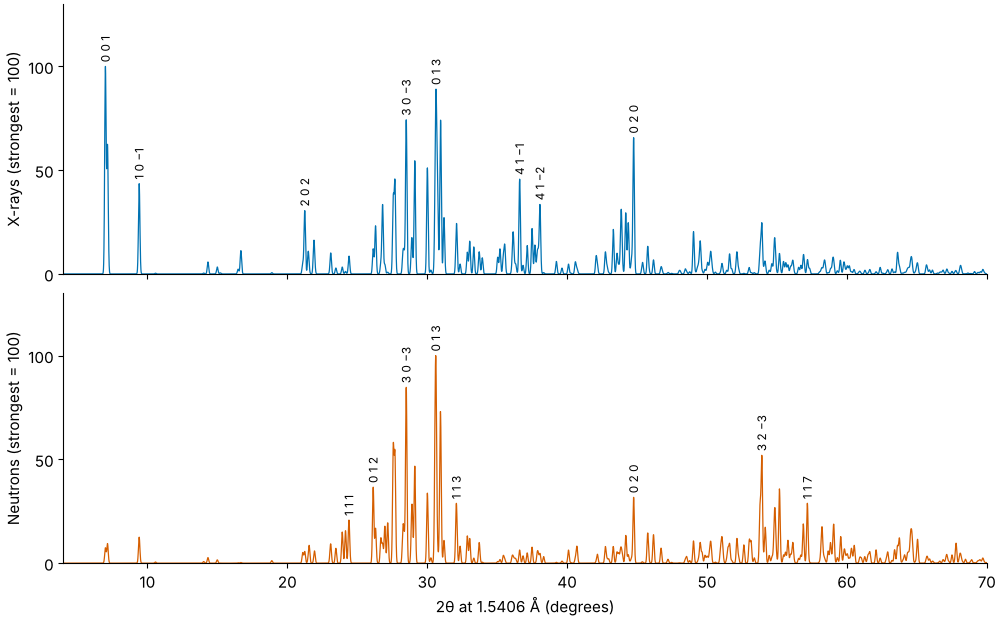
The calculated powder pattern of S12, for X-rays (top) and neutrons (bottom). Lines are given a full width of 0.12°, and some strong peaks are labelled, in the conventional cell of S12, by the reflection that adds the most at their top.

### Polymorph S12

DFT's static cell, in Pm, has a = 12.310, b = 4.015 and c = 12.594 Å, with α = 90.0°, β = 96.4° and γ = 90.0°. The thermal strain comes from the learned potential's phonons in twelve strained cells. To first order it is the elastic compliance times Σ E·γ/V, where E is a mode's energy with its zero-point part, γ its Grüneisen tensor and V the volume. At 300 K that gives 1.02%, 0.79% and 0.87% along a, b and c. The cell then has a = 12.436, b = 4.047 and c = 12.704 Å, with α = 90.0°, β = 96.7° and γ = 90.0°, which is 2.7% larger in volume. The fractional coordinates are left as DFT's.

#### Thermal motion

An atom of mass m has U = Σ E·e·e*/(m·ω²), averaged over the mesh's wave vectors and summed over the branches, where E is a mode's energy with its zero-point part and e the atom's part of its eigenvector. These come from the learned potential's harmonic phonons, on a mesh of 20×6×6. A finite mesh misses a little of the longest waves' motion. At 300 K the distinct sites have the following, in Å², with B = 8π²U for the mean.

| Element and Wyckoff letter | x | y | z | Least U | Middle | Greatest | Mean U | B |
| --- | --- | --- | --- | --- | --- | --- | --- | --- |
| K b | 0.7257 | 0.4980 | 0.8656 | 0.0193 | 0.0207 | 0.0251 | 0.0217 | 1.72 |
| K b | 0.7048 | 0.4986 | 0.2118 | 0.0232 | 0.0233 | 0.0273 | 0.0246 | 1.94 |
| K b | 0.4018 | 0.4983 | 0.9620 | 0.0206 | 0.0220 | 0.0355 | 0.0260 | 2.06 |
| K b | 0.0776 | 0.4983 | 0.8375 | 0.0218 | 0.0233 | 0.0438 | 0.0297 | 2.34 |
| K b | 0.8067 | 0.4984 | 0.5500 | 0.0217 | 0.0255 | 0.0459 | 0.0311 | 2.45 |
| Mn a | 0.4278 | 0.9989 | 0.6576 | 0.0145 | 0.0178 | 0.0225 | 0.0183 | 1.44 |
| Mn a | 0.2879 | 0.0001 | 0.2514 | 0.0153 | 0.0162 | 0.0189 | 0.0168 | 1.33 |
| Mn a | 0.1177 | 0.9997 | 0.4401 | 0.0160 | 0.0195 | 0.0253 | 0.0203 | 1.60 |
| Mn b | 0.4770 | 0.5003 | 0.4553 | 0.0155 | 0.0180 | 0.0203 | 0.0180 | 1.42 |
| Mn a | 0.0253 | 0.0003 | 0.1731 | 0.0148 | 0.0187 | 0.0192 | 0.0176 | 1.39 |
| Se b | 0.1409 | 0.5000 | 0.2834 | 0.0110 | 0.0122 | 0.0129 | 0.0120 | 0.95 |
| Se b | 0.5499 | 0.4989 | 0.6587 | 0.0133 | 0.0162 | 0.0291 | 0.0195 | 1.54 |
| Se a | 0.3356 | 0.0001 | 0.4614 | 0.0105 | 0.0147 | 0.0152 | 0.0135 | 1.06 |
| Br a | 0.2828 | 0.9982 | 0.7822 | 0.0171 | 0.0235 | 0.0275 | 0.0227 | 1.79 |
| Br a | 0.6255 | 0.9988 | 0.4087 | 0.0147 | 0.0194 | 0.0230 | 0.0190 | 1.50 |
| Br a | 0.8802 | 0.9982 | 0.7507 | 0.0171 | 0.0220 | 0.0258 | 0.0217 | 1.71 |
| Br a | 0.1954 | 0.9994 | 0.0457 | 0.0142 | 0.0212 | 0.0235 | 0.0197 | 1.55 |
| Br a | 0.6076 | 0.9983 | 0.0177 | 0.0168 | 0.0226 | 0.0253 | 0.0216 | 1.70 |
| Br a | 0.9017 | 0.9994 | 0.3365 | 0.0143 | 0.0208 | 0.0273 | 0.0208 | 1.64 |
| Br b | 0.4306 | 0.4997 | 0.2223 | 0.0136 | 0.0180 | 0.0205 | 0.0173 | 1.37 |
| Br b | 0.9192 | 0.4998 | 0.0609 | 0.0128 | 0.0210 | 0.0327 | 0.0221 | 1.75 |
| Br b | 0.0783 | 0.4995 | 0.5673 | 0.0153 | 0.0228 | 0.0296 | 0.0225 | 1.78 |

| T (K) | Mean U of K | Mean U of Mn | Mean U of Se | Mean U of Br |
| --- | --- | --- | --- | --- |
| 0 | 0.0046 | 0.0029 | 0.0022 | 0.0028 |
| 100 | 0.0097 | 0.0067 | 0.0054 | 0.0074 |
| 200 | 0.0180 | 0.0123 | 0.0102 | 0.0140 |
| 300 | 0.0266 | 0.0182 | 0.0150 | 0.0208 |
| 400 | 0.0353 | 0.0241 | 0.0199 | 0.0277 |
| 600 | 0.0527 | 0.0360 | 0.0298 | 0.0414 |
| 900 | 0.0789 | 0.0539 | 0.0446 | 0.0620 |

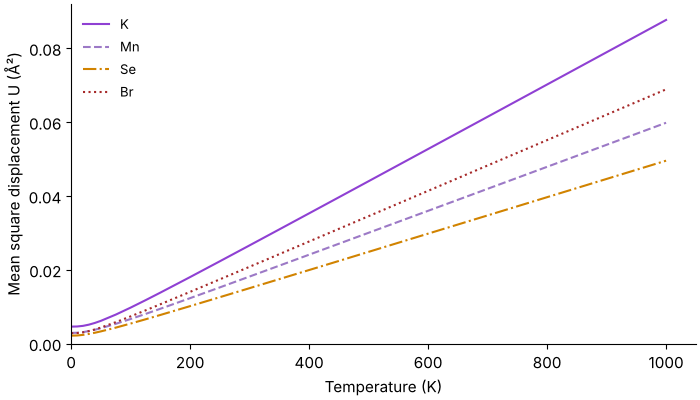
The harmonic mean square displacement along one direction in S12, averaged over directions and over each element's atoms. What remains at 0 K is zero-point motion.

#### The strongest X-ray line, worked through

For 0 0 1, d = 12.6182 Å, so 2θ = 7.00° and sin θ/λ = 0.0396 per Å. Each element's sum is over its atoms in the calculated cell of 22, and holds their phases and thermal factors.

| Element | f (electrons) | Sum, real part | Imaginary part |
| --- | --- | --- | --- |
| K | 18.47 | 1.441 | −1.169 |
| Mn | 24.53 | −1.979 | 1.690 |
| Se | 33.54 | −1.718 | 0.379 |
| Br | 34.55 | 0.988 | 0.759 |

Adding f times each sum gives |F| = 74.3 electrons. The line's strength is |F|² times the number of equivalent reflections, 2, times the Lorentz and polarisation factor (1 + cos²2θ)/(sin²θ·cos θ) = 533.7. Neutrons have the same form without the factor 1 + cos²2θ.

#### Lines

From 2θ = 3.1° to 70°, 275 distinct reflections reach 1% of the strongest for X-rays or for neutrons. These are the 150 strongest. Reflections that overlap are listed apart.

| h k l | d (Å) | 2θ (°) | Equivalents | X-ray F (electrons) | X-ray strength (strongest = 100) | Neutron F (fm) | Neutron strength (strongest = 100) |
| --- | --- | --- | --- | --- | --- | --- | --- |
| 0 0 1 | 12.6182 | 7.00 | 2 | 74.3 | 100.0 | 6.2 | 8.6 |
| 1 0 0 | 12.3520 | 7.15 | 2 | 59.6 | 61.6 | 7.1 | 11.0 |
| 1 0 −1 | 9.3872 | 9.41 | 2 | 66.3 | 43.8 | 10.9 | 14.8 |
| 2 0 0 | 6.1760 | 14.33 | 2 | 36.9 | 5.8 | 7.6 | 3.2 |
| 2 0 1 | 5.3096 | 16.68 | 2 | 60.2 | 11.3 | 3.0 | 0.4 |
| 0 0 3 | 4.2061 | 21.11 | 2 | 51.6 | 5.1 | 15.3 | 5.9 |
| 2 0 2 | 4.1780 | 21.25 | 2 | 127.1 | 30.6 | 16.2 | 6.6 |
| 1 0 −3 | 4.1303 | 21.50 | 2 | 75.8 | 10.7 | 8.4 | 1.7 |
| 3 0 0 | 4.1173 | 21.57 | 2 | 22.7 | 0.9 | 19.6 | 9.4 |
| 3 0 −1 | 4.0552 | 21.90 | 2 | 87.3 | 13.6 | 5.2 | 0.6 |
| 0 1 0 | 4.0465 | 21.95 | 2 | 47.7 | 4.0 | 16.6 | 6.5 |
| 1 1 0 | 3.8454 | 23.11 | 4 | 51.1 | 8.3 | 12.7 | 6.9 |
| 3 0 1 | 3.7870 | 23.47 | 2 | 43.2 | 2.9 | 20.2 | 8.4 |
| 1 1 −1 | 3.7159 | 23.93 | 4 | 33.6 | 3.4 | 21.0 | 17.7 |
| 2 0 −3 | 3.6805 | 24.16 | 2 | 28.9 | 1.2 | 30.7 | 18.5 |
| 3 0 −2 | 3.6468 | 24.39 | 2 | 39.0 | 2.2 | 22.7 | 9.9 |
| 1 1 1 | 3.6419 | 24.42 | 4 | 49.1 | 6.8 | 20.3 | 15.9 |
| 0 1 2 | 3.4062 | 26.14 | 4 | 70.3 | 12.1 | 35.8 | 43.2 |
| 2 1 0 | 3.3847 | 26.31 | 4 | 98.0 | 23.3 | 24.3 | 19.7 |
| 1 1 −2 | 3.3375 | 26.69 | 4 | 45.7 | 4.9 | 20.7 | 13.9 |
| 2 1 −1 | 3.3223 | 26.81 | 4 | 119.8 | 33.5 | 18.0 | 10.4 |
| 2 0 3 | 3.3029 | 26.97 | 2 | 62.6 | 4.5 | 36.3 | 21.0 |
| 3 0 2 | 3.2786 | 27.18 | 2 | 27.3 | 0.8 | 38.3 | 23.0 |
| 1 1 2 | 3.2322 | 27.58 | 4 | 127.5 | 35.7 | 45.9 | 64.3 |
| 2 1 1 | 3.2184 | 27.70 | 4 | 141.5 | 43.6 | 44.5 | 59.8 |
| 0 0 4 | 3.1545 | 28.27 | 2 | 94.8 | 9.4 | 35.6 | 18.4 |
| 1 0 −4 | 3.1451 | 28.35 | 2 | 90.1 | 8.4 | 29.8 | 12.8 |
| 3 0 −3 | 3.1291 | 28.50 | 2 | 270.3 | 74.8 | 83.6 | 100.0 |
| 4 0 0 | 3.0880 | 28.89 | 2 | 117.8 | 13.8 | 36.7 | 18.8 |
| 4 0 −1 | 3.0831 | 28.94 | 2 | 73.5 | 5.4 | 36.5 | 18.5 |
| 2 1 −2 | 3.0647 | 29.11 | 4 | 167.6 | 55.0 | 44.8 | 55.2 |
| 1 0 4 | 2.9749 | 30.01 | 2 | 237.0 | 51.5 | 55.4 | 39.9 |
| 4 0 1 | 2.9223 | 30.57 | 2 | 177.5 | 27.8 | 68.7 | 59.3 |
| 0 1 3 | 2.9161 | 30.63 | 4 | 201.3 | 71.2 | 58.3 | 84.9 |
| 2 1 2 | 2.9067 | 30.74 | 4 | 149.8 | 39.1 | 16.9 | 7.1 |
| 1 1 −3 | 2.8905 | 30.91 | 4 | 69.1 | 8.2 | 33.5 | 27.6 |
| 3 1 0 | 2.8860 | 30.96 | 4 | 201.1 | 69.4 | 52.3 | 66.9 |
| 3 1 −1 | 2.8644 | 31.20 | 4 | 127.3 | 27.3 | 23.1 | 12.9 |
| 1 1 3 | 2.7884 | 32.07 | 4 | 77.1 | 9.4 | 31.4 | 22.6 |
| 3 0 3 | 2.7854 | 32.11 | 2 | 144.5 | 16.6 | 34.4 | 13.5 |
| 3 1 1 | 2.7650 | 32.35 | 4 | 55.5 | 4.8 | 20.7 | 9.6 |
| 2 1 −3 | 2.7227 | 32.87 | 4 | 83.5 | 10.5 | 26.6 | 15.5 |
| 3 1 −2 | 2.7090 | 33.04 | 4 | 103.2 | 15.9 | 25.4 | 14.0 |
| 2 0 4 | 2.6861 | 33.33 | 2 | 134.0 | 13.1 | 16.4 | 2.9 |
| 3 0 −4 | 2.6571 | 33.70 | 2 | 94.3 | 6.3 | 25.2 | 6.6 |
| 4 0 2 | 2.6548 | 33.73 | 2 | 83.0 | 4.9 | 23.2 | 5.6 |
| 4 0 −3 | 2.6393 | 33.94 | 2 | 105.7 | 7.9 | 7.5 | 0.6 |
| 2 1 3 | 2.5588 | 35.04 | 4 | 78.4 | 8.1 | 6.9 | 0.9 |
| 3 1 2 | 2.5474 | 35.20 | 4 | 96.7 | 12.1 | 10.3 | 2.1 |
| 1 0 −5 | 2.5307 | 35.44 | 2 | 110.2 | 7.8 | 20.9 | 4.2 |
| 0 0 5 | 2.5236 | 35.54 | 2 | 144.8 | 13.3 | 14.9 | 2.1 |
| 1 1 −4 | 2.4832 | 36.14 | 4 | 121.5 | 18.1 | 11.3 | 2.3 |
| 4 1 0 | 2.4548 | 36.58 | 4 | 73.7 | 6.5 | 9.7 | 1.7 |
| 4 1 −1 | 2.4523 | 36.61 | 4 | 185.4 | 41.0 | 18.5 | 6.1 |
| 2 0 −5 | 2.4371 | 36.85 | 2 | 84.5 | 4.2 | 21.6 | 4.2 |
| 1 0 5 | 2.4182 | 37.15 | 2 | 154.4 | 13.8 | 25.8 | 5.8 |
| 1 1 4 | 2.3969 | 37.49 | 4 | 98.8 | 11.0 | 17.7 | 5.4 |
| 5 0 −2 | 2.3965 | 37.50 | 2 | 139.8 | 11.0 | 20.7 | 3.7 |
| 2 1 −4 | 2.3844 | 37.70 | 4 | 111.9 | 14.0 | 1.9 | 0.1 |
| 3 0 4 | 2.3748 | 37.85 | 2 | 98.7 | 5.4 | 14.6 | 1.8 |
| 4 1 1 | 2.3691 | 37.95 | 4 | 81.9 | 7.4 | 14.3 | 3.4 |
| 4 1 −2 | 2.3625 | 38.06 | 4 | 146.1 | 23.3 | 10.7 | 1.9 |
| 4 0 3 | 2.3620 | 38.07 | 2 | 133.8 | 9.8 | 20.1 | 3.4 |
| 3 1 3 | 2.2943 | 39.23 | 4 | 77.1 | 6.1 | 5.4 | 0.5 |
| 2 0 5 | 2.2468 | 40.10 | 2 | 74.7 | 2.7 | 25.2 | 4.8 |
| 3 1 −4 | 2.2210 | 40.59 | 4 | 70.8 | 4.8 | 9.9 | 1.5 |
| 5 0 2 | 2.2149 | 40.70 | 2 | 72.3 | 2.5 | 35.3 | 9.2 |
| 1 1 −5 | 2.1457 | 42.08 | 4 | 96.4 | 8.1 | 7.0 | 0.7 |
| 0 1 5 | 2.1413 | 42.17 | 4 | 60.4 | 3.2 | 18.8 | 4.9 |
| 1 0 −6 | 2.1141 | 42.74 | 2 | 146.8 | 9.1 | 32.1 | 7.0 |
| 2 1 −5 | 2.0877 | 43.30 | 4 | 160.6 | 21.2 | 24.5 | 7.9 |
| 1 1 5 | 2.0758 | 43.57 | 4 | 101.9 | 8.4 | 21.2 | 5.9 |
| 6 0 −1 | 2.0703 | 43.69 | 2 | 97.5 | 3.8 | 28.6 | 5.4 |
| 5 0 −4 | 2.0645 | 43.82 | 2 | 73.5 | 2.2 | 28.0 | 5.1 |
| 5 1 −2 | 2.0620 | 43.87 | 4 | 186.8 | 27.8 | 19.1 | 4.7 |
| 3 1 4 | 2.0481 | 44.19 | 4 | 164.7 | 21.3 | 18.4 | 4.3 |
| 5 1 1 | 2.0470 | 44.21 | 4 | 99.2 | 7.7 | 26.5 | 9.0 |
| 4 1 3 | 2.0399 | 44.37 | 4 | 178.6 | 24.8 | 19.3 | 4.8 |
| 0 2 0 | 2.0233 | 44.76 | 2 | 415.4 | 65.7 | 77.2 | 37.4 |
| 3 1 −5 | 1.9811 | 45.76 | 4 | 133.5 | 12.9 | 37.4 | 16.9 |
| 5 1 −3 | 1.9643 | 46.18 | 4 | 73.7 | 3.9 | 28.6 | 9.7 |
| 2 1 5 | 1.9643 | 46.18 | 4 | 64.6 | 3.0 | 23.2 | 6.4 |
| 5 1 2 | 1.9429 | 46.72 | 4 | 66.3 | 3.0 | 27.1 | 8.5 |
| 4 1 4 | 1.8562 | 49.04 | 4 | 181.7 | 20.4 | 33.9 | 12.4 |
| 2 1 −6 | 1.8394 | 49.51 | 4 | 149.2 | 13.5 | 25.6 | 6.9 |
| 6 1 0 | 1.8348 | 49.65 | 4 | 50.2 | 1.5 | 23.7 | 5.9 |
| 3 1 5 | 1.8276 | 49.86 | 4 | 60.3 | 2.2 | 20.4 | 4.4 |
| 2 2 2 | 1.8210 | 50.05 | 4 | 91.1 | 4.9 | 14.6 | 2.2 |
| 5 1 3 | 1.8144 | 50.24 | 4 | 92.7 | 5.0 | 19.8 | 4.0 |
| 6 1 −2 | 1.8128 | 50.29 | 4 | 86.6 | 4.4 | 25.8 | 6.8 |
| 6 1 1 | 1.7896 | 50.99 | 4 | 17.6 | 0.2 | 21.0 | 4.4 |
| 2 0 −7 | 1.7870 | 51.07 | 2 | 131.4 | 4.9 | 49.6 | 12.3 |
| 2 2 −3 | 1.7730 | 51.50 | 4 | 24.5 | 0.3 | 28.3 | 7.9 |
| 3 1 −6 | 1.7694 | 51.61 | 4 | 121.9 | 8.2 | 23.6 | 5.5 |
| 3 2 −2 | 1.7692 | 51.62 | 4 | 30.4 | 0.5 | 21.2 | 4.4 |
| 7 0 −2 | 1.7529 | 52.14 | 2 | 191.5 | 9.9 | 53.2 | 13.7 |
| 2 1 6 | 1.7375 | 52.63 | 4 | 24.4 | 0.3 | 33.0 | 10.4 |
| 2 2 3 | 1.7253 | 53.04 | 4 | 47.3 | 1.2 | 33.3 | 10.4 |
| 3 2 2 | 1.7218 | 53.15 | 4 | 21.9 | 0.2 | 35.6 | 11.9 |
| 0 2 4 | 1.7031 | 53.78 | 4 | 71.4 | 2.6 | 32.2 | 9.5 |
| 5 1 −5 | 1.7030 | 53.78 | 4 | 105.0 | 5.5 | 41.2 | 15.7 |
| 5 0 −6 | 1.7016 | 53.83 | 2 | 131.2 | 4.3 | 27.9 | 3.6 |
| 1 2 −4 | 1.7016 | 53.83 | 4 | 66.3 | 2.2 | 27.0 | 6.7 |
| 3 2 −3 | 1.6990 | 53.92 | 4 | 199.0 | 19.8 | 76.2 | 53.3 |
| 7 0 −3 | 1.6989 | 53.93 | 2 | 114.9 | 3.3 | 32.8 | 4.9 |
| 4 2 0 | 1.6923 | 54.15 | 4 | 88.8 | 3.9 | 33.9 | 10.5 |
| 4 2 −1 | 1.6915 | 54.18 | 4 | 52.4 | 1.4 | 33.0 | 9.9 |
| 4 1 5 | 1.6838 | 54.45 | 4 | 60.8 | 1.8 | 22.0 | 4.4 |
| 4 1 −6 | 1.6751 | 54.75 | 4 | 61.5 | 1.8 | 21.9 | 4.3 |
| 1 2 4 | 1.6730 | 54.83 | 4 | 175.3 | 14.8 | 50.4 | 22.7 |
| 5 0 5 | 1.6712 | 54.89 | 2 | 139.7 | 4.7 | 56.4 | 14.2 |
| 4 2 1 | 1.6635 | 55.17 | 4 | 131.9 | 8.2 | 62.8 | 34.9 |
| 6 1 −4 | 1.6624 | 55.21 | 4 | 62.1 | 1.8 | 32.3 | 9.2 |
| 1 1 −7 | 1.6553 | 55.47 | 4 | 113.4 | 6.0 | 22.9 | 4.6 |
| 4 0 6 | 1.6515 | 55.61 | 2 | 90.3 | 1.9 | 33.8 | 5.0 |
| 0 1 7 | 1.6466 | 55.78 | 4 | 97.3 | 4.4 | 38.6 | 13.0 |
| 4 0 −7 | 1.6418 | 55.96 | 2 | 119.0 | 3.2 | 32.4 | 4.5 |
| 3 2 3 | 1.6370 | 56.14 | 4 | 105.1 | 5.0 | 30.6 | 8.1 |
| 7 1 0 | 1.6175 | 56.88 | 4 | 119.6 | 6.3 | 50.1 | 21.1 |
| 2 2 4 | 1.6161 | 56.93 | 4 | 100.1 | 4.4 | 15.3 | 2.0 |
| 1 1 7 | 1.6100 | 57.17 | 4 | 79.6 | 2.8 | 55.6 | 25.8 |
| 3 2 −4 | 1.6097 | 57.18 | 4 | 70.9 | 2.2 | 23.3 | 4.6 |
| 3 0 7 | 1.5852 | 58.15 | 2 | 73.4 | 1.1 | 36.2 | 5.3 |
| 7 1 1 | 1.5833 | 58.23 | 4 | 78.5 | 2.6 | 48.0 | 18.7 |
| 0 2 5 | 1.5786 | 58.41 | 4 | 107.8 | 4.8 | 13.3 | 1.4 |
| 2 0 −8 | 1.5725 | 58.66 | 2 | 58.0 | 0.7 | 41.3 | 6.9 |
| 5 1 −6 | 1.5686 | 58.82 | 4 | 67.9 | 1.9 | 37.2 | 11.1 |
| 6 1 −5 | 1.5628 | 59.06 | 4 | 97.3 | 3.8 | 48.2 | 18.4 |
| 1 2 5 | 1.5518 | 59.52 | 4 | 120.9 | 5.8 | 24.2 | 4.6 |
| 2 1 7 | 1.5507 | 59.57 | 4 | 53.8 | 1.2 | 38.6 | 11.7 |
| 5 2 −2 | 1.5460 | 59.77 | 4 | 103.8 | 4.3 | 18.7 | 2.7 |
| 5 1 5 | 1.5447 | 59.83 | 4 | 71.6 | 2.0 | 25.6 | 5.1 |
| 3 0 −8 | 1.5334 | 60.31 | 2 | 60.8 | 0.7 | 38.9 | 5.8 |
| 4 1 6 | 1.5290 | 60.50 | 4 | 65.2 | 1.6 | 24.4 | 4.6 |
| 7 1 2 | 1.5282 | 60.54 | 4 | 40.4 | 0.6 | 28.4 | 6.2 |
| 5 2 2 | 1.4938 | 62.08 | 4 | 54.4 | 1.1 | 32.0 | 7.6 |
| 3 1 7 | 1.4760 | 62.92 | 4 | 70.2 | 1.7 | 27.9 | 5.7 |
| 2 1 −8 | 1.4657 | 63.41 | 4 | 52.9 | 1.0 | 32.7 | 7.7 |
| 1 2 −6 | 1.4617 | 63.60 | 4 | 111.9 | 4.3 | 29.5 | 6.2 |
| 8 0 2 | 1.4612 | 63.63 | 2 | 191.9 | 6.3 | 31.9 | 3.6 |
| 7 1 3 | 1.4587 | 63.75 | 4 | 87.8 | 2.6 | 37.0 | 9.7 |
| 8 1 −1 | 1.4510 | 64.13 | 4 | 46.9 | 0.7 | 25.6 | 4.6 |
| 6 2 −1 | 1.4470 | 64.33 | 4 | 77.5 | 2.0 | 26.7 | 5.0 |
| 5 2 −4 | 1.4450 | 64.43 | 4 | 56.7 | 1.1 | 25.3 | 4.5 |
| 8 1 0 | 1.4425 | 64.55 | 4 | 80.1 | 2.1 | 32.4 | 7.3 |
| 1 1 8 | 1.4412 | 64.62 | 4 | 82.0 | 2.2 | 27.5 | 5.3 |
| 8 1 −2 | 1.4405 | 64.65 | 4 | 90.7 | 2.7 | 35.1 | 8.6 |
| 7 1 −5 | 1.4326 | 65.05 | 4 | 72.6 | 1.7 | 40.8 | 11.5 |
| 4 1 −8 | 1.3863 | 67.51 | 4 | 64.4 | 1.3 | 26.7 | 4.7 |
| 7 1 4 | 1.3810 | 67.81 | 4 | 63.3 | 1.2 | 39.5 | 10.2 |

### Limits

As a test, six supercells were drawn from the harmonic phonons' own distribution of displacements, with zero-point motion. This is the rms force that the harmonic constants miss in them, as a share of the whole, at the first of 100, 300 and 600 K where it passes 40%. The test's supercell is smaller than the phonons', and has harmonic constants of its own. A large share need not shift an element's mean frequency much.

| T (K) | All atoms of S12 | K | Mn | Se | Br |
| --- | --- | --- | --- | --- | --- |
| 300 | 36% | 41% | 36% | 34% | 36% |
| 600 | 49% | 50% | 49% | 49% | 48% |

Texture, absorption, anomalous scattering and diffuse scattering are left out. The neutron pattern is the nuclei's alone, with no magnetic lines. In S12 49% of the rms force at 600 K isn't harmonic, so its values at that temperature and above are rough. For K in S12 41% of the rms force isn't harmonic at 300 K, so that element's motion is rough from there. No separate long-range electric term is added to the phonons, so the splitting of longitudinal from transverse optical modes is missing at Γ and rough near it. Fluorescence from Mn would raise the background at this wavelength (copper Kα₁).

## Local structure and the atoms' vibrations of polymorph S12

The phonons here are calculated in the learned interatomic potential that was used for the structure search.

Total scattering and X-ray absorption fine structure see distances between atoms, blurred by vibration. Neighbours tend to move together, so the blur is less than their separate motions would give. For two atoms joined by the unit vector d, the mean square relative displacement is σ² = d·U₁·d + d·U₂·d − 2⟨(d·u₁)(d·u₂)⟩, where U is an atom's own mean square displacement and the last term is summed over all the phonons with their phases.

### Polymorph S12

The phonons are the learned potential's, from a supercell of 1562 atoms and a mesh of 20×6×6 wave vectors. Distances are those of its static structure, with no thermal expansion.

#### Near contacts

Each row is a set of contacts that symmetry makes equal, in the first shell of its two elements. Two elements are listed if their shortest distance is within 1.25 times the larger of their nearest-neighbour distances. A shell ends at the widest gap in their distances that begins within 1.35 times the shortest. σ² is in Å². The last column is the share of the two atoms' separate motion at 300 K that their moving together removes.

| Pair | Length (Å) | In the primitive cell | σ² at 20 K | σ² at 100 K | σ² at 200 K | σ² at 300 K | σ² at 450 K | σ² at 600 K | Correlation |
| --- | --- | --- | --- | --- | --- | --- | --- | --- | --- |
| K–K | 3.975 | 1 | 0.0078 | 0.0134 | 0.0239 | 0.0350 | 0.0519 | 0.0690 | 30% |
| K–K | 3.975 | 1 | 0.0078 | 0.0126 | 0.0222 | 0.0325 | 0.0482 | 0.0640 | 30% |
| K–K | 3.975 | 1 | 0.0074 | 0.0121 | 0.0214 | 0.0312 | 0.0463 | 0.0614 | 29% |
| K–K | 3.975 | 1 | 0.0077 | 0.0125 | 0.0221 | 0.0323 | 0.0479 | 0.0636 | 31% |
| K–K | 3.975 | 1 | 0.0081 | 0.0135 | 0.0240 | 0.0351 | 0.0521 | 0.0692 | 31% |
| K–K | 4.127 | 1 | 0.0076 | 0.0126 | 0.0223 | 0.0326 | 0.0484 | 0.0643 | 26% |
| K–K | 4.233 | 1 | 0.0085 | 0.0155 | 0.0282 | 0.0414 | 0.0615 | 0.0817 | 30% |
| K–K | 4.324 | 1 | 0.0083 | 0.0147 | 0.0264 | 0.0388 | 0.0576 | 0.0765 | 23% |
| K–K | 4.332 | 1 | 0.0081 | 0.0143 | 0.0257 | 0.0376 | 0.0559 | 0.0742 | 28% |
| K–K | 4.396 | 1 | 0.0078 | 0.0133 | 0.0236 | 0.0346 | 0.0513 | 0.0681 | 26% |
| K–K | 4.400 | 1 | 0.0075 | 0.0124 | 0.0219 | 0.0319 | 0.0474 | 0.0629 | 28% |
| K–K | 4.584 | 1 | 0.0077 | 0.0127 | 0.0224 | 0.0328 | 0.0486 | 0.0645 | 26% |
| K–K | 4.617 | 1 | 0.0081 | 0.0138 | 0.0247 | 0.0362 | 0.0537 | 0.0713 | 26% |
| K–Se | 3.190 | 1 | 0.0045 | 0.0062 | 0.0104 | 0.0149 | 0.0219 | 0.0291 | 55% |
| K–Se | 3.599 | 1 | 0.0091 | 0.0215 | 0.0408 | 0.0606 | 0.0905 | 0.1204 | 15% |
| K–Br | 3.208 | 2 | 0.0051 | 0.0076 | 0.0131 | 0.0190 | 0.0280 | 0.0371 | 56% |
| K–Br | 3.214 | 1 | 0.0048 | 0.0071 | 0.0120 | 0.0173 | 0.0256 | 0.0339 | 47% |
| K–Br | 3.220 | 2 | 0.0052 | 0.0078 | 0.0134 | 0.0195 | 0.0288 | 0.0382 | 54% |
| K–Br | 3.233 | 1 | 0.0055 | 0.0086 | 0.0151 | 0.0220 | 0.0326 | 0.0433 | 55% |
| K–Br | 3.234 | 2 | 0.0054 | 0.0083 | 0.0144 | 0.0210 | 0.0311 | 0.0413 | 51% |
| K–Br | 3.235 | 2 | 0.0055 | 0.0085 | 0.0147 | 0.0215 | 0.0318 | 0.0422 | 51% |
| K–Br | 3.239 | 2 | 0.0053 | 0.0082 | 0.0143 | 0.0208 | 0.0308 | 0.0409 | 55% |
| K–Br | 3.265 | 2 | 0.0059 | 0.0095 | 0.0168 | 0.0246 | 0.0364 | 0.0483 | 49% |
| K–Br | 3.277 | 2 | 0.0059 | 0.0094 | 0.0166 | 0.0243 | 0.0361 | 0.0479 | 47% |
| K–Br | 3.305 | 1 | 0.0063 | 0.0105 | 0.0188 | 0.0276 | 0.0410 | 0.0544 | 56% |
| K–Br | 3.346 | 2 | 0.0063 | 0.0112 | 0.0201 | 0.0296 | 0.0439 | 0.0584 | 40% |
| K–Br | 3.356 | 2 | 0.0061 | 0.0104 | 0.0186 | 0.0272 | 0.0404 | 0.0537 | 36% |
| K–Br | 3.381 | 1 | 0.0074 | 0.0142 | 0.0263 | 0.0388 | 0.0577 | 0.0768 | 34% |
| K–Br | 3.384 | 1 | 0.0063 | 0.0107 | 0.0192 | 0.0282 | 0.0419 | 0.0556 | 30% |
| K–Br | 3.388 | 2 | 0.0066 | 0.0118 | 0.0215 | 0.0316 | 0.0470 | 0.0625 | 29% |
| K–Br | 3.415 | 1 | 0.0074 | 0.0140 | 0.0258 | 0.0381 | 0.0567 | 0.0754 | 36% |
| K–Br | 3.419 | 2 | 0.0067 | 0.0121 | 0.0220 | 0.0324 | 0.0482 | 0.0641 | 28% |
| K–Br | 3.470 | 2 | 0.0074 | 0.0146 | 0.0271 | 0.0400 | 0.0596 | 0.0792 | 19% |
| K–Br | 3.496 | 2 | 0.0073 | 0.0144 | 0.0266 | 0.0392 | 0.0584 | 0.0777 | 20% |
| K–Br | 3.641 | 2 | 0.0088 | 0.0199 | 0.0375 | 0.0556 | 0.0830 | 0.1105 | 6% |
| K–Br | 3.649 | 1 | 0.0099 | 0.0232 | 0.0442 | 0.0657 | 0.0981 | 0.1306 | 11% |
| Mn–Se | 2.504 | 2 | 0.0023 | 0.0026 | 0.0036 | 0.0049 | 0.0070 | 0.0092 | 87% |
| Mn–Se | 2.589 | 1 | 0.0028 | 0.0034 | 0.0052 | 0.0073 | 0.0106 | 0.0139 | 74% |
| Mn–Se | 2.602 | 1 | 0.0030 | 0.0036 | 0.0055 | 0.0077 | 0.0113 | 0.0148 | 79% |
| Mn–Se | 2.650 | 2 | 0.0031 | 0.0039 | 0.0061 | 0.0087 | 0.0127 | 0.0168 | 71% |
| Mn–Se | 2.652 | 1 | 0.0032 | 0.0041 | 0.0065 | 0.0093 | 0.0136 | 0.0180 | 67% |
| Mn–Se | 2.672 | 1 | 0.0033 | 0.0043 | 0.0069 | 0.0099 | 0.0145 | 0.0191 | 66% |
| Mn–Se | 2.742 | 2 | 0.0038 | 0.0058 | 0.0099 | 0.0143 | 0.0211 | 0.0280 | 50% |
| Mn–Se | 2.746 | 2 | 0.0039 | 0.0060 | 0.0103 | 0.0150 | 0.0221 | 0.0293 | 49% |
| Mn–Se | 2.830 | 2 | 0.0048 | 0.0091 | 0.0164 | 0.0241 | 0.0358 | 0.0476 | 29% |
| Mn–Br | 2.517 | 1 | 0.0024 | 0.0027 | 0.0039 | 0.0054 | 0.0078 | 0.0102 | 85% |
| Mn–Br | 2.646 | 2 | 0.0033 | 0.0042 | 0.0067 | 0.0095 | 0.0139 | 0.0183 | 77% |
| Mn–Br | 2.693 | 2 | 0.0036 | 0.0048 | 0.0079 | 0.0114 | 0.0167 | 0.0221 | 67% |
| Mn–Br | 2.701 | 1 | 0.0039 | 0.0056 | 0.0095 | 0.0137 | 0.0202 | 0.0268 | 65% |
| Mn–Br | 2.707 | 2 | 0.0037 | 0.0051 | 0.0085 | 0.0122 | 0.0179 | 0.0238 | 64% |
| Mn–Br | 2.728 | 1 | 0.0039 | 0.0059 | 0.0101 | 0.0147 | 0.0217 | 0.0288 | 56% |
| Mn–Br | 2.763 | 1 | 0.0043 | 0.0067 | 0.0116 | 0.0169 | 0.0251 | 0.0333 | 53% |
| Mn–Br | 2.811 | 2 | 0.0046 | 0.0079 | 0.0140 | 0.0206 | 0.0305 | 0.0405 | 40% |
| Mn–Br | 2.827 | 1 | 0.0050 | 0.0087 | 0.0156 | 0.0229 | 0.0341 | 0.0453 | 39% |
| Mn–Br | 2.967 | 1 | 0.0056 | 0.0113 | 0.0209 | 0.0308 | 0.0459 | 0.0610 | 24% |

Where a shell is narrow, a measurement sees its thermal σ² and the static variance of its lengths added together. By kind, and split at any gap of over 0.2 Å, these are:

| Pair | Contacts in the primitive cell | Mean length (Å) | Static variance (Å²) | Thermal σ² at 20 K (Å²) | At 300 K | Range of lengths (Å) | Range of σ² at 300 K |
| --- | --- | --- | --- | --- | --- | --- | --- |
| K–K | 13 | 4.222 | 0.0527 | 0.0079 | 0.0348 | 3.975 to 4.617 | 0.0312 to 0.0414 |
| K–Se from 3.19 Å | 1 | 3.190 | 0.0000 | 0.0045 | 0.0149 | 3.190 to 3.190 | 0.0149 to 0.0149 |
| K–Se from 3.60 Å | 1 | 3.599 | 0.0000 | 0.0091 | 0.0606 | 3.599 to 3.599 | 0.0606 to 0.0606 |
| K–Br | 35 | 3.348 | 0.0160 | 0.0064 | 0.0300 | 3.208 to 3.649 | 0.0173 to 0.0657 |
| Mn–Se | 14 | 2.676 | 0.0100 | 0.0034 | 0.0120 | 2.504 to 2.830 | 0.0049 to 0.0241 |
| Mn–Br | 14 | 2.730 | 0.0103 | 0.0040 | 0.0151 | 2.517 to 2.967 | 0.0054 to 0.0308 |

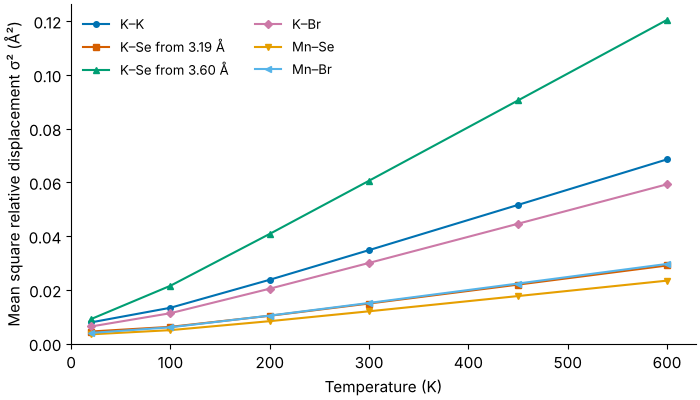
The mean σ² of each kind of near contact in S12. A stiff bond has a small value that rises slowly.

#### Pair distribution

Every pair within 13.5 Å adds a Gaussian of variance σ² at its distance. With ρᵢⱼ(r) the pairs of two elements per Å and per atom, each counted from both of its atoms, ρ the atoms per Å³ and w an element's weight, G(r) = Σ wᵢ·wⱼ·ρᵢⱼ(r)/(⟨w⟩²·r) − 4πr·ρ. Here ρ = 1/27.937. For X-rays w is taken as the atomic number, and for neutrons it is the natural element's scattering length in pymatgen's table. That length is negative for Mn, whose pairs with the other elements give negative peaks. At 300 K, in 1/Å²:

| r (Å) | X-rays | neutrons |
| --- | --- | --- |
| 1.20 | −0.54 | −0.54 |
| 1.30 | −0.58 | −0.58 |
| 1.40 | −0.63 | −0.63 |
| 1.50 | −0.67 | −0.67 |
| 1.60 | −0.72 | −0.72 |
| 1.70 | −0.76 | −0.76 |
| 1.80 | −0.81 | −0.81 |
| 1.90 | −0.85 | −0.85 |
| 2.00 | −0.90 | −0.90 |
| 2.10 | −0.94 | −0.94 |
| 2.20 | −0.99 | −0.99 |
| 2.30 | −1.02 | −1.06 |
| 2.40 | −0.77 | −1.65 |
| 2.50 | 0.23 | −3.63 |
| 2.60 | 1.14 | −5.38 |
| 2.70 | 1.34 | −5.79 |
| 2.80 | 0.51 | −4.35 |
| 2.90 | −0.33 | −2.62 |
| 3.00 | −0.58 | −1.12 |
| 3.10 | −0.23 | 0.51 |
| 3.20 | 0.30 | 1.94 |
| 3.30 | 0.45 | 2.35 |
| 3.40 | 0.16 | 1.86 |
| 3.50 | −0.03 | 1.76 |
| 3.60 | 0.34 | 2.97 |
| 3.70 | 0.91 | 4.47 |
| 3.80 | 1.27 | 5.18 |
| 3.90 | 1.67 | 5.96 |
| 4.00 | 1.71 | 5.91 |
| 4.10 | 1.00 | 4.06 |
| 4.20 | 0.13 | 1.84 |
| 4.30 | −0.42 | 0.26 |
| 4.40 | −0.69 | −0.85 |
| 4.50 | −0.76 | −1.73 |
| 4.60 | −0.67 | −2.50 |
| 4.70 | −0.47 | −3.02 |
| 4.80 | −0.33 | −3.01 |
| 4.90 | −0.33 | −2.43 |
| 5.00 | −0.38 | −1.65 |
| 5.10 | −0.34 | −1.06 |
| 5.20 | −0.11 | −0.77 |
| 5.30 | 0.16 | −0.53 |
| 5.40 | 0.13 | −0.35 |
| 5.50 | −0.35 | −0.62 |
| 5.60 | −0.92 | −1.29 |
| 5.70 | −1.14 | −1.86 |
| 5.80 | −0.96 | −2.18 |
| 5.90 | −0.58 | −2.33 |
| 6.00 | −0.18 | −2.33 |
| 6.10 | 0.20 | −2.10 |
| 6.20 | 0.56 | −1.45 |
| 6.30 | 0.83 | −0.25 |
| 6.40 | 0.95 | 1.22 |
| 6.50 | 0.95 | 2.51 |
| 6.60 | 0.92 | 3.47 |
| 6.70 | 0.85 | 4.05 |
| 6.80 | 0.67 | 4.12 |
| 6.90 | 0.45 | 3.70 |
| 7.00 | 0.28 | 2.97 |
| 7.10 | 0.16 | 2.02 |
| 7.20 | 0.03 | 1.00 |
| 7.30 | −0.13 | 0.17 |
| 7.40 | −0.29 | −0.37 |
| 7.50 | −0.41 | −0.74 |
| 7.60 | −0.47 | −1.09 |
| 7.70 | −0.52 | −1.47 |
| 7.80 | −0.60 | −1.67 |
| 7.90 | −0.72 | −1.64 |
| 8.00 | −0.83 | −1.70 |

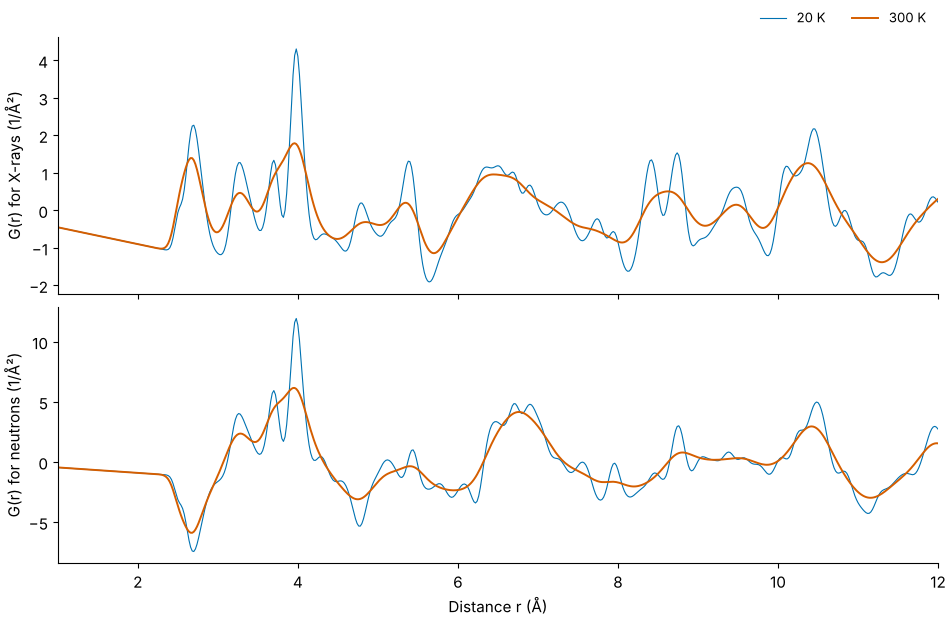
The reduced pair distribution function of S12 at 20 and 300 K, weighted for X-rays and for neutrons. The peaks' widths come from harmonic vibration alone, with no instrument's blur.

#### Kinetic energies and isotopes

An atom's kinetic energy K is half of its share of every mode's energy, and its mean force constant is its mass times its mean square angular frequency. K exceeds the classical 3kT/2 by an amount that, when hot, goes as the force constant over the mass, so among one element's sites the stiffest draws the heavy isotopes most. Modes too soft to count elsewhere are given their classical energy here. For a nominal isotope one unit heavier than the element's mean mass m, whether or not it has one, ln β = (K/kT − 3/2)/(m + 1), to first order in the mass. For the first site below at 300 K that is (40.027/25.852 − 1.5)/(39.10 + 1) = 1.21×10⁻³. Between two phases at equilibrium the difference of their 1000 ln β is the vibrational part of the fractionation, per thousand. In the heaviest elements the nucleus's size matters more.

| Element | Atoms | Nearest neighbour (Å) | K at 20 K (meV) | K at 300 K | K at 600 K | Force constant (N/m) | 1000 ln β at 300 K | At 600 K |
| --- | --- | --- | --- | --- | --- | --- | --- | --- |
| K | 1 | 3.190 | 11.673 | 40.027 | 78.184 | 39 | 1.21 | 0.30 |
| K | 1 | 3.277 | 9.754 | 39.636 | 77.987 | 27 | 0.83 | 0.21 |
| K | 1 | 3.233 | 10.595 | 39.825 | 78.082 | 33 | 1.01 | 0.25 |
| K | 1 | 3.234 | 9.435 | 39.608 | 77.973 | 26 | 0.80 | 0.20 |
| K | 1 | 3.265 | 9.333 | 39.588 | 77.963 | 25 | 0.78 | 0.20 |
| Mn | 1 | 2.504 | 15.574 | 41.243 | 78.806 | 109 | 1.70 | 0.43 |
| Mn | 1 | 2.652 | 12.508 | 40.276 | 78.311 | 66 | 1.04 | 0.26 |
| Mn | 1 | 2.646 | 12.050 | 40.196 | 78.271 | 62 | 0.98 | 0.25 |
| Mn | 1 | 2.602 | 12.675 | 40.344 | 78.346 | 69 | 1.08 | 0.27 |
| Mn | 1 | 2.693 | 12.417 | 40.250 | 78.298 | 65 | 1.02 | 0.26 |
| Se | 1 | 2.742 | 12.320 | 40.191 | 78.267 | 89 | 0.68 | 0.17 |
| Se | 1 | 2.504 | 12.472 | 40.465 | 78.410 | 107 | 0.82 | 0.21 |
| Se | 1 | 2.589 | 13.118 | 40.480 | 78.415 | 108 | 0.82 | 0.21 |
| Br | 1 | 2.517 | 8.852 | 39.623 | 77.982 | 54 | 0.40 | 0.10 |
| Br | 1 | 2.811 | 8.530 | 39.455 | 77.896 | 43 | 0.32 | 0.08 |
| Br | 1 | 3.208 | 7.916 | 39.377 | 77.857 | 38 | 0.29 | 0.07 |
| Br | 1 | 2.728 | 8.512 | 39.473 | 77.905 | 44 | 0.33 | 0.08 |
| Br | 1 | 3.220 | 7.832 | 39.362 | 77.849 | 37 | 0.28 | 0.07 |
| Br | 1 | 2.701 | 8.393 | 39.459 | 77.898 | 43 | 0.33 | 0.08 |
| Br | 1 | 2.707 | 9.501 | 39.639 | 77.989 | 55 | 0.41 | 0.10 |
| Br | 1 | 2.693 | 8.764 | 39.546 | 77.942 | 49 | 0.37 | 0.09 |
| Br | 1 | 2.646 | 9.114 | 39.621 | 77.980 | 54 | 0.40 | 0.10 |

### Limits

As a test, six supercells were drawn from the harmonic phonons' own distribution of displacements, with zero-point motion. This is the rms force that the harmonic constants miss in them, as a share of the whole, at the first of 100, 300 and 600 K where it passes 40%. The test's supercell is smaller than the phonons', and has harmonic constants of its own. A large share need not shift an element's mean frequency much.

| T (K) | All atoms of S12 | K | Mn | Se | Br |
| --- | --- | --- | --- | --- | --- |
| 300 | 36% | 41% | 36% | 34% | 36% |
| 600 | 49% | 50% | 49% | 49% | 48% |

The motion is harmonic, so the peaks are symmetric. These values have no error bar of their own. The potential has no spins, so magnetic order, its heat capacity and its coupling to the lattice are left out. In S12 49% of the rms force at 600 K isn't harmonic, so its values at that temperature and above are rough. For K in S12 41% of the rms force isn't harmonic at 300 K, so that element's motion is rough from there. No separate long-range electric term is added to the phonons, so the splitting of longitudinal from transverse optical modes is missing at Γ and rough near it.

## Optical properties of K5Mn5Se3Br9 in polymorph S12

It is one ordered structure, in space group Pm.

#### Set-up

The cell has 22 atoms, and these vectors in Å, which fix the axes x, y and z and all fractional coordinates: a₁ = (4.0150, -0.0008, -0.0011); a₂ = (0.0021, 12.3101, -0.0039); a₃ = (0.0037, 1.4159, 12.5140). The ground state is that of r²SCAN+rVV10 in VASP, at 600 eV on a 6×2×2 mesh, with 201 valence electrons. A Hubbard U − J of 1.6 eV on the d shell of Mn is added, as calculated in VASP for polymorph F1, chosen within the range tried to match HSE06's moment there, and the structure is kept as it was relaxed, without a U and with the relaxation's own spins. The spins are in the lowest collinear order that our DFT code's r²SCAN+U found for a cell of 22 atoms, with opposed sublattices. Another method may put another order lower.

```
       N       E                     dE             d eps       ncg     rms          rms(c)
DAV:   1     0.399984368830E+04    0.39998E+04   -0.88041E+04  9016   0.185E+03
DAV:   2     0.568749004715E+03   -0.34311E+04   -0.33345E+04 14756   0.117E+03
DAV:   3    -0.215491076104E+03   -0.78424E+03   -0.75107E+03 15760   0.667E+02
DAV:   4    -0.357899682327E+03   -0.14241E+03   -0.13729E+03 15872   0.371E+02
DAV:   5    -0.383603810923E+03   -0.25704E+02   -0.24777E+02 15872   0.134E+02
DAV:   6    -0.390697723638E+03   -0.70939E+01   -0.67203E+01 15872   0.497E+01    0.824E+01
DAV:   7    -0.299606585540E+03    0.91091E+02   -0.36641E+02 13792   0.167E+02    0.227E+01
DAV:   8    -0.308741549364E+03   -0.91350E+01   -0.68018E+01 15488   0.728E+01    0.155E+01
DAV:   9    -0.309977552904E+03   -0.12360E+01   -0.15745E+01 14528   0.429E+01    0.527E+00
DAV:  10    -0.310214951263E+03   -0.23740E+00   -0.44264E+00 14768   0.227E+01    0.308E+00
DAV:  11    -0.310273152442E+03   -0.58201E-01   -0.17224E+00 14608   0.106E+01    0.134E+00
DAV:  12    -0.310314992880E+03   -0.41840E-01   -0.53399E-01 15368   0.520E+00    0.957E-01
DAV:  13    -0.310327022360E+03   -0.12029E-01   -0.14990E-01 15544   0.419E+00    0.571E-01
DAV:  14    -0.310329514383E+03   -0.24920E-02   -0.58864E-02 14792   0.191E+00    0.294E-01
DAV:  15    -0.310328356708E+03    0.11577E-02   -0.21312E-02 15128   0.117E+00    0.179E-01
DAV:  16    -0.310327741791E+03    0.61492E-03   -0.87039E-03 15428   0.111E+00    0.973E-02
DAV:  17    -0.310327523008E+03    0.21878E-03   -0.31696E-03 15336   0.336E-01    0.894E-02
DAV:  18    -0.310327270568E+03    0.25244E-03   -0.13615E-03 13860   0.663E-01    0.456E-02
DAV:  19    -0.310327290665E+03   -0.20097E-04   -0.54278E-04 13432   0.160E-01    0.273E-02
DAV:  20    -0.310327364693E+03   -0.74029E-04   -0.19088E-04 12964   0.161E-01    0.216E-02
DAV:  21    -0.310327366751E+03   -0.20573E-05   -0.61598E-05  9304   0.116E-01
   1 F= -.31032737E+03 E0= -.31032737E+03  d E =-.864924E-52  mag=     4.9999
```

Its density was then held while many empty bands were found on other meshes. ε₂ is the sum of the squared dipoles of all the vertical transitions at each energy, broadened by Gaussians of 0.1 eV, since tetrahedra need too much memory in so large a cell. This treats electrons and holes as independent, so it has no excitons, no local fields and no transitions that need a phonon. These are the optical run's main settings.

```
ENCUT = 600
NBANDS = 284
ISMEAR = 0
SIGMA = 0.1
ISPIN = 2
LDAU = True
LDAUL = -1 2 -1 -1
LDAUU = 0.0 1.6 0.0 0.0
METAGGA = R2SCAN
LUSE_VDW = True
BPARAM = 11.95
CPARAM = 0.0093
ICHARG = 11
LOPTICS = True
OMEGAMAX = 120
NEDOS = 12001
CSHIFT = 1e-06
```

#### Convergence

Both meshes are moved off Γ by half a step, along each axis that has more than one point. A point that lies right on a light band's edge gives that edge too much weight, and here the edge is at Γ.

On the 5×2×1 mesh VASP's real part begins with the static tensor:

```
  frequency dependent      REAL DIELECTRIC FUNCTION (independent particle, no local field effects) density-density
     E(ev)        X           Y           Z
    0.000000    4.083311    3.962539    4.037502
```

On the 7×3×2 mesh VASP's real part begins with the static tensor:

```
  frequency dependent      REAL DIELECTRIC FUNCTION (independent particle, no local field effects) density-density
     E(ev)        X           Y           Z
    0.000000    4.140247    3.961285    4.002936
```

| Mesh | Distinct points | Bands | Complete to (eV) | Least direct gap (eV) | ε₁(0) along x | Along y | Along z | Mean |
| --- | --- | --- | --- | --- | --- | --- | --- | --- |
| 5×2×1 | 5 | 288 | 22.54 | 2.474 | 4.083 | 3.962 | 4.037 | 4.027 |
| 7×3×2 | 21 | 288 | 22.26 | 2.236 | 4.140 | 3.961 | 4.003 | 4.034 |

A run is complete up to its top band's lowest level, measured from the valence top. VASP rounds the number of bands up to suit its processors, so two meshes can have unlike numbers. The finer mesh is the one used from here on. As a check, the static limit was also summed directly from the dipoles at the mesh's points, as ε = 1 + (8π e²/V) Σ w r²/ΔE, where r² is the squared dipole as a mean over x, y and z, with e² = 14.400 eV Å, V = 618.52 Å³ and w each point's weight with its spins. That gives 4.034, against 4.035 from VASP. Up to 20 eV, where both runs are complete, this sum is 3.887 on the coarser mesh and 3.894 on the finer. The table shows how this sum and the oscillator strengths build up with the transitions' energy.

| Up to (eV) | ε₁(0) so far | Electrons' worth of strength |
| --- | --- | --- |
| 3 | 1.016 | 0.05 |
| 4 | 1.254 | 1.40 |
| 5 | 1.579 | 4.39 |
| 6 | 1.933 | 9.23 |
| 7 | 2.314 | 16.44 |
| 8 | 2.679 | 25.68 |
| 9 | 3.009 | 36.29 |
| 10 | 3.252 | 46.10 |
| 12 | 3.558 | 62.39 |
| 14 | 3.717 | 74.30 |
| 16 | 3.794 | 81.93 |
| 18 | 3.843 | 88.33 |
| 20 | 3.894 | 96.62 |
| 22 | 3.944 | 106.59 |
| 24 | 3.991 | 117.57 |
| 26 | 4.011 | 123.17 |
| 28 | 4.017 | 125.07 |
| 30 | 4.020 | 126.26 |
| all | 4.034 | 140.13 |

A complete set of bands would give about the cell's 201 electrons, so 61 are missing, all in transitions above 22.26 eV. One electron's strength at the energy ΔE adds (4π e² ħ²/mV)/ΔE² = 2.23 eV²/ΔE² to the static permittivity. So the permittivity here is too low, by up to about 61 × 2.23/22.26² = 0.27, and by less as far as those transitions lie higher. With frozen cores the strengths can add up to more than the electrons, so that is no strict bound.

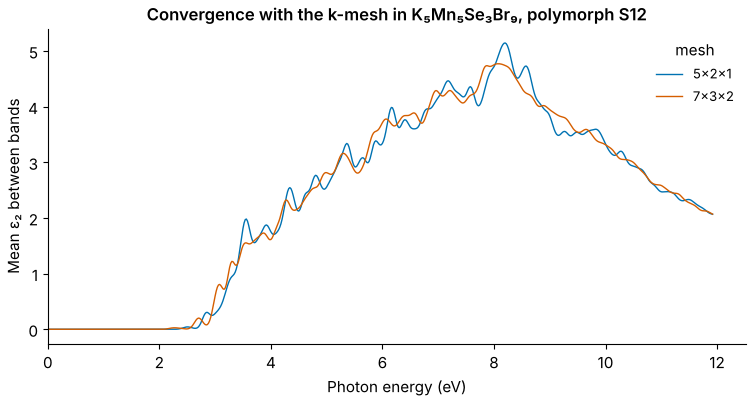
The mean ε₂ of transitions between bands on each k-mesh, as calculated, with no shift and no further smoothing.

#### The gap

The band edges were sought on the finer mesh and in a further run at the held density, at Γ and at the points where the band edges lay without a U. These are VASP's levels in eV round the gap, where the edges and the least direct gap lie.

```
 spin component 1
 k-point     2 :       0.0000    0.0000    0.5000
  band No.  band energies     occupation
    102       1.9585      1.00000
    103       2.5421      1.00000
    104       4.4821      0.00000
    105       5.2088      0.00000
 spin component 2
 k-point     3 :       0.0000    0.0000    0.0000
  band No.  band energies     occupation
     97       1.6121      1.00000
     98       2.1499      1.00000
     99       4.2538      0.00000
    100       5.1819      0.00000
 spin component 1
 k-point     3 :       0.0000    0.0000    0.0000
  band No.  band energies     occupation
    102       1.9249      1.00000
    103       2.5394      1.00000
    104       4.4631      0.00000
    105       5.1099      0.00000
```

So r²SCAN+rVV10+U has the valence top at (0, 0, 0.5), spin 1 and the conduction bottom at Γ, spin 2, and its gap is 4.2538 − 2.5421 = 1.712 eV. The least direct gap is 1.924 eV, at Γ, spin 1.

A semilocal functional tends to make gaps too narrow, so the levels were calculated again in the hybrid HSE06, with no U. A gap needs fewer k-points than a spectrum does. It was run at 500 eV on a 4×1×1 mesh, with the points where the band edges lie with and without a U added at no weight where the mesh lacks them. r²SCAN+U was run first with the same settings and no rVV10, to give the starting orbitals and a gap to compare with.

```
 spin component 1
 k-point     1 :       0.0000    0.0000    0.0000
  band No.  band energies     occupation
    102       1.9445      1.00000
    103       2.5585      1.00000
    104       4.4958      0.00000
    105       5.1852      0.00000
 k-point     2 :       0.2500    0.0000    0.0000
  band No.  band energies     occupation
    102       1.6739      1.00000
    103       1.9547      1.00000
    104       5.2140      0.00000
    105       5.2631      0.00000
 k-point     3 :       0.5000    0.0000    0.0000
  band No.  band energies     occupation
    102       1.3134      1.00000
    103       1.8891      1.00000
    104       4.8967      0.00000
    105       5.2280      0.00000
 k-point     4 :       0.0000    0.0000    0.5000
  band No.  band energies     occupation
    102       1.9783      1.00000
    103       2.5611      1.00000
    104       4.5117      0.00000
    105       5.2487      0.00000
 spin component 2
 k-point     1 :       0.0000    0.0000    0.0000
  band No.  band energies     occupation
     97       1.6319      1.00000
     98       2.1707      1.00000
     99       4.2803      0.00000
    100       5.2565      0.00000
 k-point     2 :       0.2500    0.0000    0.0000
  band No.  band energies     occupation
     97       1.5893      1.00000
     98       1.7395      1.00000
     99       5.1220      0.00000
    100       5.2056      0.00000
 k-point     3 :       0.5000    0.0000    0.0000
  band No.  band energies     occupation
     97       1.4744      1.00000
     98       1.7212      1.00000
     99       4.8722      0.00000
    100       5.2841      0.00000
 k-point     4 :       0.0000    0.0000    0.5000
  band No.  band energies     occupation
     97       1.6145      1.00000
     98       2.1705      1.00000
     99       4.2904      0.00000
    100       5.2500      0.00000
```

Its gap is 4.2803 − 2.5611 = 1.719 eV, and its least direct gap among these few points 1.937 eV. The hybrid then took these settings and cycles.

```
ENCUT = 500
NELMIN = 16
NBANDS = 120
AMIX = 0.25
ISPIN = 2
GGA = PE
LHFCALC = True
HFSCREEN = 0.20787
PRECFOCK = Fast
IMIX = 1
BMIX = 0.68
```

```
       N       E                     dE             d eps       ncg     rms          rms(c)
DAV:   1    -0.152948514924E+03   -0.15295E+03   -0.23568E+00  2984   0.163E+01    0.187E+00
DAV:   2    -0.152979389629E+03   -0.30875E-01   -0.26294E-01  3716   0.408E+00    0.152E+00
DAV:   3    -0.152978202294E+03    0.11873E-02   -0.19816E-02  3432   0.125E+00    0.119E+00
DAV:   4    -0.152975826644E+03    0.23756E-02   -0.31344E-03  2104   0.501E-01    0.897E-01
DAV:   5    -0.152974990410E+03    0.83623E-03   -0.31671E-03  1960   0.525E-01    0.671E-01
DAV:   6    -0.152974889586E+03    0.10082E-03   -0.22748E-03  1700   0.456E-01    0.506E-01
DAV:   7    -0.152974929338E+03   -0.39752E-04   -0.10752E-03  1552   0.486E-01    0.382E-01
DAV:   8    -0.152974997947E+03   -0.68609E-04   -0.83145E-04  1492   0.415E-01    0.289E-01
DAV:   9    -0.152975068705E+03   -0.70758E-04   -0.63992E-04  1476   0.456E-01    0.218E-01
DAV:  10    -0.152975136853E+03   -0.68148E-04   -0.57579E-04  1440   0.382E-01    0.165E-01
DAV:  11    -0.152975196841E+03   -0.59988E-04   -0.49592E-04  1380   0.408E-01    0.125E-01
DAV:  12    -0.152975247689E+03   -0.50848E-04   -0.42319E-04  1356   0.335E-01    0.946E-02
DAV:  13    -0.152975288805E+03   -0.41116E-04   -0.35533E-04  1340   0.349E-01    0.714E-02
DAV:  14    -0.152975322210E+03   -0.33405E-04   -0.29428E-04  1308   0.284E-01    0.542E-02
DAV:  15    -0.152975348345E+03   -0.26135E-04   -0.24358E-04  1284   0.291E-01    0.408E-02
DAV:  16    -0.152975369429E+03   -0.21084E-04   -0.19909E-04  1228   0.237E-01
   1 F= -.15297537E+03 E0= -.15297537E+03  d E =-.370558E-17  mag=     5.0000
```

These are its levels at every point that was run.

```
 spin component 1
 k-point     1 :       0.0000    0.0000    0.0000
  band No.  band energies     occupation
    102       1.5664      1.00000
    103       2.1562      1.00000
    104       4.6533      0.00000
    105       5.3059      0.00000
 k-point     2 :       0.2500    0.0000    0.0000
  band No.  band energies     occupation
    102       1.2319      1.00000
    103       1.5762      1.00000
    104       5.5065      0.00000
    105       5.5679      0.00000
 k-point     3 :       0.5000    0.0000    0.0000
  band No.  band energies     occupation
    102       0.8714      1.00000
    103       1.4792      1.00000
    104       5.1388      0.00000
    105       5.5129      0.00000
 k-point     4 :       0.0000    0.0000    0.5000
  band No.  band energies     occupation
    102       1.5962      1.00000
    103       2.1595      1.00000
    104       4.6816      0.00000
    105       5.5008      0.00000
 spin component 2
 k-point     1 :       0.0000    0.0000    0.0000
  band No.  band energies     occupation
     97       1.2575      1.00000
     98       1.7924      1.00000
     99       4.4188      0.00000
    100       5.3522      0.00000
 k-point     2 :       0.2500    0.0000    0.0000
  band No.  band energies     occupation
     97       1.1931      1.00000
     98       1.3334      1.00000
     99       5.4272      0.00000
    100       5.5014      0.00000
 k-point     3 :       0.5000    0.0000    0.0000
  band No.  band energies     occupation
     97       1.0413      1.00000
     98       1.3148      1.00000
     99       5.1278      0.00000
    100       5.5821      0.00000
 k-point     4 :       0.0000    0.0000    0.5000
  band No.  band energies     occupation
     97       1.2361      1.00000
     98       1.7923      1.00000
     99       4.4364      0.00000
    100       5.5476      0.00000
```

The valence top lies at (0, 0, 0.5) in spin 1 and the conduction bottom at Γ in spin 2, so the gap is 4.4188 − 2.1595 = 2.259 eV. Among these points the least direct gap is 2.497 eV, at Γ. At the same settings the hybrid thus changes the gap by +0.540 eV. Those settings, with no rVV10, a lower cutoff and fewer points, take the gap from r²SCAN+rVV10+U's 1.712 to 1.719 eV, which no error bar here covers. Against the gap of the spectrum's own bands, HSE06's lies 2.2593 − 1.7117 = 0.5476 eV higher. Moving all their empty levels up by that puts their least direct gap at 1.924 + 0.548 = 2.47 eV.

These are the gaps within each spin, from the levels of those two runs.

| Spin | r²SCAN+U (eV) | HSE06 (eV) | Change |
| --- | --- | --- | --- |
| 1 | 1.935 | 2.494 | +0.559 |
| 2 | 2.110 | 2.626 | +0.517 |

For an error bar both were run again on a 3×1×1 mesh. First r²SCAN+U, then HSE06:

```
 spin component 1
 k-point     3 :       0.0000    0.0000    0.5000
  band No.  band energies     occupation
    102       1.9838      1.00000
    103       2.5599      1.00000
    104       4.5229      0.00000
    105       5.2542      0.00000
 spin component 2
 k-point     1 :       0.0000    0.0000    0.0000
  band No.  band energies     occupation
     97       1.6388      1.00000
     98       2.1746      1.00000
     99       4.2910      0.00000
    100       5.2599      0.00000
```

```
 spin component 1
 k-point     3 :       0.0000    0.0000    0.5000
  band No.  band energies     occupation
    102       1.6044      1.00000
    103       2.1441      1.00000
    104       4.7018      0.00000
    105       5.5112      0.00000
 spin component 2
 k-point     1 :       0.0000    0.0000    0.0000
  band No.  band energies     occupation
     97       1.2674      1.00000
     98       1.7849      1.00000
     99       4.4391      0.00000
    100       5.3571      0.00000
```

Here the gaps are 4.2910 − 2.5599 = 1.731 eV and 4.4391 − 2.1441 = 2.295 eV, so the hybrid's change is +0.564 eV. HSE06's gaps on the two meshes differ by |2.2593 − 2.2950| = 0.0357 eV.

Heavy atoms' orbitals make up part of the band edges, so r²SCAN+U was also run with spinors and spin–orbit coupling, self-consistently on a 3×1×1 mesh with the points where the band edges lie with and without a U added, and with the spins along z. Without the coupling it gave edges that are already printed above. These are the edges with it, where each level holds one electron.

```
 k-point     4 :       0.0000    0.0000    0.5000
  band No.  band energies     occupation
    198       1.7228      1.00000
    199       1.9785      1.00000
    200       2.1905      1.00000
    201       2.5727      1.00000
    202       4.3039      0.00000
    203       4.5252      0.00000
    204       5.2527      0.00000
    205       5.2559      0.00000
 k-point     1 :       0.0000    0.0000    0.0000
  band No.  band energies     occupation
    198       1.7320      1.00000
    199       1.9467      1.00000
    200       2.1920      1.00000
    201       2.5697      1.00000
    202       4.2938      0.00000
    203       4.5091      0.00000
    204       5.1890      0.00000
    205       5.2599      0.00000
```

The gap goes from 4.2910 − 2.5599 = 1.731 eV to 4.2938 − 2.5727 = 1.721 eV, a change of -0.010 eV. Added to HSE06's gap, that gives 2.25 eV. The spectrum below leaves the coupling out.

#### Which transitions are allowed

A transition's oscillator strength along an axis is f = ΔE |r|² / (ħ²/2m), with r the dipole between its two states, read from VASP's file WAVEDER. It is added up over degenerate levels, for one spin. ħ²/2m is 3.810 eV Å². Here and below, physical constants are CODATA's. V1 is the highest filled band and C1 the lowest empty one. Here a transition counts as allowed if f reaches 0.05 along some axis, as forbidden if it stays under 0.001, and as weak in between. These are the lowest at the points of the further run, among those from at most the 11 highest filled bands to at most the 7 lowest empty ones, with r²SCAN+rVV10+U's own energies.

At (0.071, 0.167, 0.25):

| ΔE (eV) | Spin | From | To | r² along x, y, z (Å²) | f along x | f along y | f along z | Kind |
| --- | --- | --- | --- | --- | --- | --- | --- | --- |
| 2.236 | 1 | V1 (Se p 54% and Mn d 36%) | C1 (Mn d 75%) | 0.0284, 0.0084, 0.0169 | 0.0167 | 0.0050 | 0.0099 | weak |
| 2.361 | 2 | V1 (Se p 57% and Mn d 33%) | C1 (Mn d 81%) | 0.0268, 0.0010, 0.0016 | 0.0166 | 0.0006 | 0.0010 | weak |
| 2.675 | 1 | V2 (Se p 52%, Mn d 31% and Br p 12%) | C1 (Mn d 75%) | 0.2090, 0.1311, 0.1254 | 0.1468 | 0.0921 | 0.0880 | allowed |
| 2.769 | 2 | V2 (Se p 52%, Mn d 31% and Br p 13%) | C1 (Mn d 81%) | 0.0013, 0.0125, 0.0011 | 0.0009 | 0.0091 | 0.0008 | weak |
| 2.889 | 1 | V1 (Se p 54% and Mn d 36%) | C2 (Mn d 87%) | 0.0320, 0.0015, 0.0005 | 0.0243 | 0.0011 | 0.0004 | weak |
| 2.974 | 1 | V1 (Se p 54% and Mn d 36%) | C3 (Mn d 67% and K s 10%) | 0.1600, 0.0005, 0.0163 | 0.1249 | 0.0004 | 0.0128 | allowed |
| 3.000 | 2 | V3 (Se p 40%, Mn d 36% and Br p 20%) | C1 (Mn d 81%) | 0.0124, 0.0139, 0.0025 | 0.0098 | 0.0109 | 0.0020 | weak |
| 3.023 | 1 | V1 (Se p 54% and Mn d 36%) | C4 (Mn d 92%) | 0.0492, 0.0294, 0.1229 | 0.0390 | 0.0233 | 0.0975 | allowed |
| 3.061 | 1 | V3 (Mn d 40%, Se p 37% and Br p 21%) | C1 (Mn d 75%) | 0.9187, 0.0007, 0.0148 | 0.7380 | 0.0006 | 0.0119 | allowed |
| 3.073 | 1 | V1 (Se p 54% and Mn d 36%) | C5 (Mn d 68%) | 0.0823, 0.0078, 0.0176 | 0.0664 | 0.0063 | 0.0142 | allowed |
| 3.173 | 2 | V1 (Se p 57% and Mn d 33%) | C2 (Mn d 93%) | 0.0043, 0.0036, 0.0099 | 0.0036 | 0.0030 | 0.0083 | weak |
| 3.238 | 1 | V4 (Se p 39%, Mn d 34% and Br p 21%) | C1 (Mn d 75%) | 0.0243, 0.0116, 0.0126 | 0.0207 | 0.0099 | 0.0107 | weak |

At (0, 0, 0.5):

| ΔE (eV) | Spin | From | To | r² along x, y, z (Å²) | f along x | f along y | f along z | Kind |
| --- | --- | --- | --- | --- | --- | --- | --- | --- |
| 1.940 | 1 | V1 (Se p 57% and Mn d 35%) | C1 (Mn d 74%) | 0.2106, 0.0000, 0.0000 | 0.1072 | 0.0000 | 0.0000 | allowed |
| 2.116 | 2 | V1 (Se p 58% and Mn d 33%) | C1 (Mn d 80%) | 0.0467, 0.0000, 0.0000 | 0.0259 | 0.0000 | 0.0000 | weak |
| 2.524 | 1 | V2 (Se p 50%, Mn d 31% and Br p 14%) | C1 (Mn d 74%) | 0.0000, 0.1475, 0.1379 | 0.0000 | 0.0977 | 0.0913 | allowed |
| 2.667 | 1 | V1 (Se p 57% and Mn d 35%) | C2 (Mn d 88%) | 0.0146, 0.0000, 0.0000 | 0.0102 | 0.0000 | 0.0000 | weak |
| 2.669 | 2 | V2 (Se p 52%, Mn d 31% and Br p 12%) | C1 (Mn d 80%) | 0.0000, 0.0148, 0.0016 | 0.0000 | 0.0104 | 0.0011 | weak |
| 2.793 | 1 | V3 (Mn d 41%, Se p 39% and Br p 18%) | C1 (Mn d 74%) | 1.9815, 0.0000, 0.0000 | 1.4529 | 0.0000 | 0.0000 | allowed |
| 2.833 | 2 | V3 (Se p 39%, Mn d 37% and Br p 20%) | C1 (Mn d 80%) | 0.0000, 0.0113, 0.0061 | 0.0000 | 0.0084 | 0.0045 | weak |
| 2.874 | 1 | V1 (Se p 57% and Mn d 35%) | C3 (Mn d 83%) | 0.0592, 0.0000, 0.0001 | 0.0447 | 0.0000 | 0.0000 | weak |
| 2.922 | 1 | V1 (Se p 57% and Mn d 35%) | C4 (Mn d 95%) | 0.0030, 0.0252, 0.1637 | 0.0023 | 0.0193 | 0.1255 | allowed |
| 2.925 | 1 | V1 (Se p 57% and Mn d 35%) | C5 (Mn d 61%) | 0.1249, 0.0006, 0.0039 | 0.0959 | 0.0005 | 0.0030 | allowed |
| 3.078 | 2 | V1 (Se p 58% and Mn d 33%) | C2 (Mn d 92%) | 0.0022, 0.0000, 0.0000 | 0.0018 | 0.0000 | 0.0000 | weak |
| 3.083 | 2 | V4 (Mn d 38%, Se p 33% and Br p 28%) | C1 (Mn d 80%) | 2.0984, 0.0000, 0.0000 | 1.6978 | 0.0000 | 0.0000 | allowed |

At Γ:

| ΔE (eV) | Spin | From | To | r² along x, y, z (Å²) | f along x | f along y | f along z | Kind |
| --- | --- | --- | --- | --- | --- | --- | --- | --- |
| 1.924 | 1 | V1 (Se p 57% and Mn d 35%) | C1 (Mn d 68%) | 0.3432, 0.0000, 0.0000 | 0.1733 | 0.0000 | 0.0000 | allowed |
| 2.104 | 2 | V1 (Se p 58% and Mn d 33%) | C1 (Mn d 79%) | 0.0639, 0.0000, 0.0000 | 0.0353 | 0.0000 | 0.0000 | weak |
| 2.538 | 1 | V2 (Se p 52%, Mn d 31% and Br p 12%) | C1 (Mn d 68%) | 0.0000, 0.3594, 0.1831 | 0.0000 | 0.2394 | 0.1220 | allowed |
| 2.570 | 1 | V1 (Se p 57% and Mn d 35%) | C2 (Mn d 32%, K s 29% and Br s 16%) | 0.5940, 0.0000, 0.0000 | 0.4007 | 0.0000 | 0.0000 | allowed |
| 2.642 | 2 | V2 (Se p 55%, Mn d 30% and Br p 10%) | C1 (Mn d 79%) | 0.0000, 0.0177, 0.0114 | 0.0000 | 0.0122 | 0.0079 | weak |
| 2.691 | 1 | V1 (Se p 57% and Mn d 35%) | C3 (Mn d 86%) | 0.0438, 0.0000, 0.0000 | 0.0310 | 0.0000 | 0.0000 | weak |
| 2.765 | 1 | V3 (Mn d 40%, Se p 39% and Br p 19%) | C1 (Mn d 68%) | 1.8565, 0.0000, 0.0000 | 1.3474 | 0.0000 | 0.0000 | allowed |
| 2.859 | 2 | V3 (Se p 39%, Mn d 36% and Br p 20%) | C1 (Mn d 79%) | 0.0000, 0.0219, 0.0103 | 0.0000 | 0.0164 | 0.0077 | weak |
| 2.889 | 1 | V1 (Se p 57% and Mn d 35%) | C4 (Mn d 91%) | 0.0004, 0.0000, 0.0000 | 0.0003 | 0.0000 | 0.0000 | forbidden |
| 2.924 | 1 | V1 (Se p 57% and Mn d 35%) | C5 (Mn d 95%) | 0.0000, 0.0288, 0.1425 | 0.0000 | 0.0221 | 0.1094 | allowed |
| 2.971 | 1 | V4 (Se p 37%, Mn d 33% and Br p 25%) | C1 (Mn d 68%) | 0.0000, 0.0070, 0.0834 | 0.0000 | 0.0054 | 0.0650 | allowed |
| 3.032 | 2 | V1 (Se p 58% and Mn d 33%) | C2 (K s 35%, Mn d 23% and Br s 18%) | 0.1324, 0.0000, 0.0000 | 0.1054 | 0.0000 | 0.0000 | allowed |

The lowest transition, at Γ, goes from Se p 57% and Mn d 35% to Mn d 68%. It is allowed, with f = 0.173 along x.

#### The spectrum

These are rows of VASP's imaginary part, every 0.1 eV and then every 0.5, on the 7×3×2 mesh, from just under the gap, before any shift.

```
  frequency dependent IMAGINARY DIELECTRIC FUNCTION (independent particle, no local field effects) density-density
     E(ev)      X         Y         Z
    1.700000    0.000000    0.000000    0.000000
    1.800000    0.000000    0.000000    0.000000
    1.900000    0.000000    0.000000    0.000000
    2.000000    0.000102    0.000037    0.000067
    2.100000    0.004463    0.001623    0.002951
    2.200000    0.029465    0.010292    0.018444
    2.300000    0.047492    0.011102    0.017948
    2.400000    0.034362    0.004096    0.004231
    2.500000    0.012987    0.004790    0.004481
    2.600000    0.114167    0.061505    0.061621
    2.700000    0.294453    0.143423    0.153502
    2.800000    0.167655    0.067311    0.075569
    2.900000    0.350756    0.034313    0.073418
    3.000000    1.513570    0.084820    0.235348
    3.100000    2.019628    0.109747    0.232036
    3.200000    1.724156    0.338582    0.251504
    3.300000    2.579432    0.739461    0.382155
    3.400000    2.049399    0.881841    0.624316
    3.500000    1.532896    1.262338    1.657092
    3.600000    1.276848    1.205408    2.124435
    3.700000    1.695170    1.343605    1.797853
    3.800000    1.856296    1.321150    1.831358
    3.900000    1.686972    1.447280    1.994214
    4.000000    1.746239    1.409129    1.658078
    4.100000    2.111724    1.795282    1.602807
    4.200000    2.520709    2.304497    1.634680
    4.300000    2.449718    2.421766    2.038694
    4.400000    2.194600    2.115985    2.097188
    4.500000    2.402065    2.027587    2.122286
    4.600000    2.148277    2.360348    2.449690
    4.700000    2.281218    2.545915    2.608160
    4.800000    2.602421    2.306472    2.725454
    4.900000    2.899729    2.289217    2.917827
    5.000000    3.253885    2.390823    2.732992
    5.100000    3.354509    2.575872    2.461708
    5.200000    3.742724    2.598562    2.679432
    5.300000    3.738648    2.548553    3.241031
    5.400000    3.007540    2.765913    3.353827
    5.500000    2.723119    2.712122    3.066771
    5.600000    2.876686    2.722990    2.915410
    5.700000    3.197113    3.076769    2.894748
    5.800000    3.343456    3.765490    3.191004
    5.900000    3.509558    3.923630    3.279483
    6.000000    3.868848    3.889194    3.366412
    6.100000    3.655139    4.005238    3.650628
    6.200000    3.286340    3.830774    3.826175
    6.300000    3.354423    3.631314    4.213246
    6.400000    3.400318    3.896361    4.297181
    6.500000    3.262180    4.178040    4.118029
    6.600000    3.210092    4.352620    3.979368
    6.700000    3.281375    4.002705    3.800928
    6.800000    3.517474    4.027352    4.090374
    6.900000    3.755919    4.454124    4.391743
    7.000000    3.911178    4.483707    4.413280
    7.100000    3.948377    4.338303    4.294856
    7.200000    4.261510    4.366947    4.250362
    7.300000    4.202150    4.166110    4.266979
    7.400000    3.943653    4.014985    4.334866
    7.500000    3.805433    4.170060    4.330584
    7.600000    3.963124    4.227458    4.414762
    7.700000    4.309825    4.363898    4.345487
    7.800000    4.744387    4.709203    4.480157
    7.900000    5.019001    4.616687    4.469345
    8.000000    5.229586    4.489046    4.497538
    8.100000    5.235271    4.574617    4.530284
    8.200000    4.891256    4.685844    4.657802
    8.300000    4.311248    4.878435    4.769071
    8.400000    3.850586    4.763158    4.854213
    8.500000    3.900812    4.477374    4.630395
    8.600000    3.743768    4.537269    4.441887
    8.700000    3.620835    4.475730    4.335266
    8.800000    3.629254    4.273548    4.100165
    8.900000    3.685719    4.205500    4.173367
    9.000000    3.751021    4.043990    4.037420
    9.100000    3.862739    3.900189    3.847955
    9.200000    3.938221    3.729622    3.807110
    9.300000    3.930063    3.688926    3.707985
    9.400000    3.657959    3.625838    3.604035
    9.500000    3.440575    3.540509    3.662200
    9.600000    3.538704    3.603614    3.588678
    9.700000    3.458373    3.698947    3.509309
    9.800000    3.236036    3.654807    3.404087
    9.900000    3.271765    3.571086    3.246979
   10.000000    3.274192    3.447069    3.226615
   10.100000    3.197610    3.286966    3.250804
   10.200000    3.197483    3.059459    3.120362
   10.300000    3.192412    2.982970    2.965274
   10.400000    3.185130    3.038412    2.903015
   10.500000    3.123339    3.044423    2.836691
   10.600000    2.900377    2.992301    2.771517
   10.700000    2.798552    2.855966    2.715953
   10.800000    2.718551    2.664967    2.599752
   10.900000    2.693545    2.588625    2.510195
   11.000000    2.697916    2.577086    2.481053
   11.100000    2.539430    2.507893    2.487298
   11.200000    2.438393    2.424085    2.490639
   11.300000    2.457986    2.407153    2.440528
   11.400000    2.430829    2.296848    2.308935
   11.500000    2.349739    2.262007    2.205190
   11.600000    2.218341    2.275850    2.173157
   11.700000    2.094788    2.168292    2.164811
   11.800000    2.059346    2.145206    2.165983
   11.900000    2.028813    2.059765    2.150715
   12.000000    1.986387    1.987170    2.083579
   12.500000    1.807980    1.748502    1.858098
   13.000000    1.637627    1.609618    1.582054
   13.500000    1.428213    1.362523    1.445511
   14.000000    1.205613    1.199138    1.182041
   14.500000    0.973277    0.974487    0.977416
   15.000000    0.830112    0.860668    0.863190
   15.500000    0.697617    0.770946    0.766447
   16.000000    0.708356    0.741240    0.728871
   16.500000    0.646006    0.723859    0.754855
   17.000000    0.687394    0.672909    0.643911
   17.500000    0.646171    0.633285    0.598451
   18.000000    0.628360    0.573008    0.562800
   18.500000    0.735458    0.552670    0.547454
   19.000000    0.925322    0.689147    0.624261
   19.500000    0.939117    0.818514    0.838507
   20.000000    0.791018    0.836513    0.858186
   20.500000    0.728010    0.764638    0.781656
   21.000000    0.677545    0.810047    0.837485
   21.500000    0.950058    0.950722    0.943193
   22.000000    0.859785    0.889415    0.895685
```

Every transition under 30 eV was moved up by the 0.548 eV that brings the gap to HSE06's, with its dipole kept, and ε₁ was found again. That takes the mean static permittivity from 4.03 to 3.81, with principal values from 3.73 to 3.90.

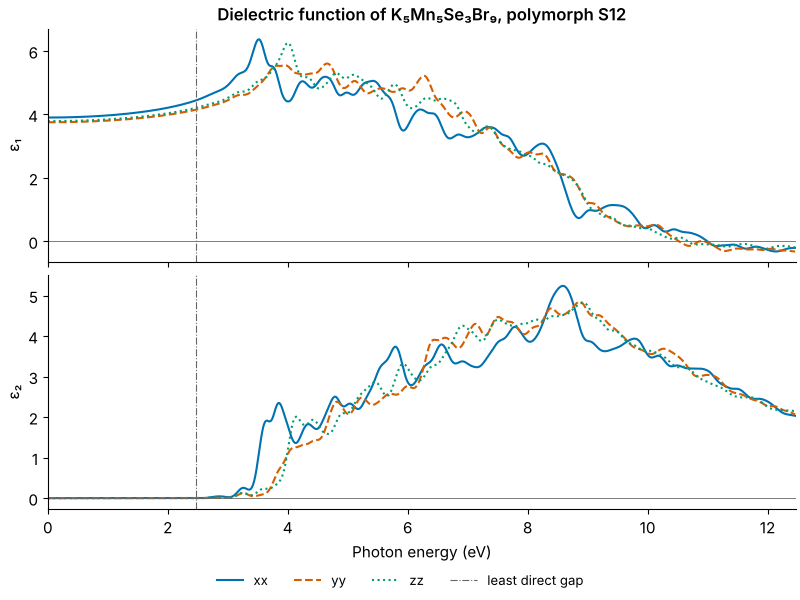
The real (top) and imaginary (bottom) diagonal parts of the dielectric tensor from independent transitions in r²SCAN+rVV10+U, moved up by 0.55 eV to HSE06's gap, smoothed by 0.05 eV.

The table gives the tensor that results, in the axes above, each value as a mean over 0.02 eV. The complex index is n + ik = √ε, the absorption coefficient is α = 4πk/λ, and the reflectance face on is |(√ε − 1)/(√ε + 1)|². In the table n, k and α are those of the mean of the tensor's diagonal, and R is the mean over its three principal polarisations.

| Energy (eV) | ε₁ xx | ε₁ yy | ε₁ zz | ε₁ yz | ε₂ xx | ε₂ yy | ε₂ zz | ε₂ yz | n | k | α (1/µm) | R (%) |
| --- | --- | --- | --- | --- | --- | --- | --- | --- | --- | --- | --- | --- |
| 0.0 | 3.90 | 3.75 | 3.79 | -0.04 | 0.00 | 0.00 | 0.00 | 0.00 | 1.953 | 0.000 | 0.00 | 10.4 |
| 0.5 | 3.92 | 3.77 | 3.80 | -0.04 | 0.00 | 0.00 | 0.00 | 0.00 | 1.957 | 0.000 | 0.00 | 10.5 |
| 1.0 | 3.97 | 3.81 | 3.84 | -0.04 | 0.00 | 0.00 | 0.00 | 0.00 | 1.968 | 0.000 | 0.00 | 10.6 |
| 1.5 | 4.06 | 3.88 | 3.92 | -0.05 | 0.00 | 0.00 | 0.00 | 0.00 | 1.988 | 0.000 | 0.00 | 10.9 |
| 1.6 | 4.09 | 3.90 | 3.94 | -0.05 | 0.00 | 0.00 | 0.00 | 0.00 | 1.993 | 0.000 | 0.00 | 11.0 |
| 1.7 | 4.11 | 3.92 | 3.96 | -0.05 | 0.00 | 0.00 | 0.00 | 0.00 | 1.999 | 0.000 | 0.00 | 11.1 |
| 1.8 | 4.14 | 3.94 | 3.98 | -0.05 | 0.00 | 0.00 | 0.00 | 0.00 | 2.005 | 0.000 | 0.00 | 11.2 |
| 1.9 | 4.18 | 3.96 | 4.01 | -0.06 | 0.00 | 0.00 | 0.00 | 0.00 | 2.012 | 0.000 | 0.00 | 11.3 |
| 2.0 | 4.21 | 3.99 | 4.04 | -0.06 | 0.00 | 0.00 | 0.00 | 0.00 | 2.020 | 0.000 | 0.00 | 11.4 |
| 2.1 | 4.25 | 4.02 | 4.07 | -0.06 | 0.00 | 0.00 | 0.00 | 0.00 | 2.028 | 0.000 | 0.00 | 11.5 |
| 2.2 | 4.29 | 4.05 | 4.10 | -0.07 | 0.00 | 0.00 | 0.00 | 0.00 | 2.037 | 0.000 | 0.00 | 11.6 |
| 2.3 | 4.34 | 4.08 | 4.14 | -0.07 | 0.00 | 0.00 | 0.00 | 0.00 | 2.046 | 0.000 | 0.00 | 11.8 |
| 2.4 | 4.40 | 4.12 | 4.18 | -0.08 | 0.00 | 0.00 | 0.00 | 0.00 | 2.057 | 0.000 | 0.00 | 12.0 |
| 2.5 | 4.46 | 4.16 | 4.22 | -0.08 | 0.00 | 0.00 | 0.00 | 0.00 | 2.069 | 0.000 | 0.00 | 12.1 |
| 2.6 | 4.54 | 4.21 | 4.27 | -0.09 | 0.00 | 0.00 | 0.00 | 0.00 | 2.083 | 0.000 | 0.00 | 12.3 |
| 2.7 | 4.62 | 4.26 | 4.33 | -0.11 | 0.01 | 0.01 | 0.01 | -0.01 | 2.099 | 0.002 | 0.06 | 12.6 |
| 2.8 | 4.70 | 4.31 | 4.37 | -0.11 | 0.04 | 0.01 | 0.02 | -0.02 | 2.112 | 0.006 | 0.17 | 12.8 |
| 2.9 | 4.78 | 4.36 | 4.43 | -0.12 | 0.05 | 0.01 | 0.01 | -0.01 | 2.127 | 0.005 | 0.14 | 13.0 |
| 3.0 | 4.91 | 4.44 | 4.52 | -0.14 | 0.02 | 0.00 | 0.00 | 0.00 | 2.150 | 0.002 | 0.05 | 13.3 |
| 3.1 | 5.13 | 4.55 | 4.64 | -0.19 | 0.04 | 0.02 | 0.02 | -0.02 | 2.185 | 0.006 | 0.19 | 13.8 |
| 3.2 | 5.32 | 4.63 | 4.73 | -0.20 | 0.23 | 0.12 | 0.12 | -0.11 | 2.212 | 0.035 | 1.14 | 14.2 |
| 3.3 | 5.34 | 4.61 | 4.71 | -0.11 | 0.26 | 0.12 | 0.13 | -0.10 | 2.210 | 0.038 | 1.27 | 14.2 |
| 3.4 | 5.80 | 4.72 | 4.86 | -0.16 | 0.16 | 0.04 | 0.05 | -0.03 | 2.264 | 0.018 | 0.62 | 15.0 |
| 3.5 | 6.50 | 4.91 | 5.07 | -0.24 | 0.83 | 0.06 | 0.16 | -0.08 | 2.345 | 0.075 | 2.67 | 16.1 |
| 3.6 | 6.05 | 5.07 | 5.10 | -0.26 | 2.00 | 0.09 | 0.25 | -0.11 | 2.332 | 0.167 | 6.11 | 16.4 |
| 3.7 | 5.41 | 5.37 | 5.28 | -0.35 | 1.77 | 0.18 | 0.22 | -0.15 | 2.319 | 0.156 | 5.84 | 16.2 |
| 3.8 | 5.54 | 5.57 | 5.54 | -0.39 | 2.31 | 0.57 | 0.33 | -0.32 | 2.367 | 0.227 | 8.72 | 17.2 |
| 3.9 | 4.55 | 5.50 | 5.89 | -0.38 | 2.29 | 0.78 | 0.43 | -0.41 | 2.319 | 0.252 | 9.96 | 16.7 |
| 4.0 | 4.37 | 5.58 | 6.40 | -0.40 | 1.80 | 1.11 | 1.13 | -0.73 | 2.352 | 0.286 | 11.59 | 17.0 |
| 4.1 | 4.57 | 5.29 | 5.86 | 0.01 | 1.30 | 1.26 | 2.09 | -0.97 | 2.313 | 0.335 | 13.94 | 16.7 |
| 4.2 | 5.07 | 5.30 | 5.16 | 0.42 | 1.45 | 1.28 | 1.92 | -0.84 | 2.300 | 0.337 | 14.33 | 16.7 |
| 4.3 | 5.01 | 5.23 | 5.19 | 0.61 | 1.85 | 1.31 | 1.75 | -0.49 | 2.296 | 0.357 | 15.55 | 16.6 |
| 4.4 | 4.79 | 5.31 | 5.10 | 0.49 | 1.80 | 1.41 | 1.97 | -0.26 | 2.282 | 0.378 | 16.86 | 16.4 |
| 4.5 | 5.00 | 5.29 | 4.76 | 0.38 | 1.65 | 1.42 | 1.84 | -0.23 | 2.268 | 0.360 | 16.44 | 16.1 |
| 4.6 | 5.21 | 5.59 | 4.89 | 0.36 | 1.97 | 1.55 | 1.60 | -0.33 | 2.317 | 0.369 | 17.20 | 16.8 |
| 4.7 | 5.17 | 5.62 | 5.08 | 0.58 | 2.30 | 2.06 | 1.55 | -0.33 | 2.338 | 0.421 | 20.04 | 17.5 |
| 4.8 | 4.74 | 5.22 | 5.38 | 0.65 | 2.61 | 2.45 | 1.84 | -0.08 | 2.314 | 0.497 | 24.17 | 17.7 |
| 4.9 | 4.56 | 4.80 | 5.16 | 0.55 | 2.20 | 2.27 | 2.14 | -0.01 | 2.254 | 0.488 | 24.26 | 16.7 |
| 5.0 | 4.74 | 4.87 | 5.14 | 0.65 | 2.35 | 2.03 | 2.06 | 0.01 | 2.267 | 0.474 | 24.00 | 16.8 |
| 5.1 | 4.56 | 5.11 | 5.30 | 0.75 | 2.28 | 2.17 | 2.29 | 0.29 | 2.287 | 0.491 | 25.41 | 17.1 |
| 5.2 | 4.83 | 4.93 | 5.15 | 0.46 | 2.15 | 2.52 | 2.55 | 0.67 | 2.290 | 0.525 | 27.67 | 17.4 |
| 5.3 | 5.03 | 4.64 | 5.01 | 0.02 | 2.47 | 2.43 | 2.68 | 0.54 | 2.281 | 0.554 | 29.76 | 17.6 |
| 5.4 | 5.06 | 4.71 | 4.89 | 0.02 | 2.70 | 2.26 | 2.83 | 0.28 | 2.283 | 0.568 | 31.10 | 17.7 |
| 5.5 | 5.02 | 4.81 | 4.55 | 0.06 | 3.14 | 2.36 | 2.88 | 0.34 | 2.274 | 0.615 | 34.26 | 18.1 |
| 5.6 | 4.67 | 4.84 | 4.47 | -0.12 | 3.34 | 2.49 | 2.54 | 0.34 | 2.246 | 0.621 | 35.25 | 17.8 |
| 5.7 | 4.58 | 4.73 | 4.84 | -0.27 | 3.48 | 2.60 | 2.51 | 0.19 | 2.262 | 0.633 | 36.56 | 18.2 |
| 5.8 | 4.05 | 4.70 | 5.01 | -0.27 | 3.86 | 2.53 | 2.98 | -0.11 | 2.251 | 0.693 | 40.76 | 18.7 |
| 5.9 | 3.40 | 4.86 | 4.63 | -0.02 | 3.37 | 2.63 | 3.37 | -0.26 | 2.192 | 0.712 | 42.60 | 18.3 |
| 6.0 | 3.62 | 4.74 | 4.21 | 0.16 | 2.79 | 2.81 | 3.22 | -0.17 | 2.157 | 0.681 | 41.44 | 17.3 |
| 6.1 | 4.01 | 4.81 | 4.19 | 0.20 | 2.78 | 2.66 | 2.98 | -0.09 | 2.180 | 0.644 | 39.80 | 17.2 |
| 6.2 | 4.20 | 5.13 | 4.35 | 0.25 | 3.05 | 2.88 | 2.87 | -0.05 | 2.234 | 0.656 | 41.25 | 18.0 |
| 6.3 | 4.08 | 5.29 | 4.56 | 0.27 | 3.31 | 3.43 | 3.05 | 0.07 | 2.271 | 0.718 | 45.87 | 19.0 |
| 6.4 | 4.04 | 4.78 | 4.45 | 0.16 | 3.35 | 3.97 | 3.29 | 0.06 | 2.246 | 0.788 | 51.11 | 19.4 |
| 6.5 | 3.97 | 4.43 | 4.45 | 0.25 | 3.74 | 3.86 | 3.27 | -0.03 | 2.224 | 0.815 | 53.67 | 19.6 |
| 6.6 | 3.43 | 4.25 | 4.53 | 0.36 | 3.82 | 3.98 | 3.52 | 0.04 | 2.193 | 0.860 | 57.56 | 19.9 |
| 6.7 | 3.19 | 3.96 | 4.43 | 0.49 | 3.45 | 3.92 | 3.72 | 0.16 | 2.145 | 0.862 | 58.54 | 19.4 |
| 6.8 | 3.36 | 3.87 | 4.38 | 0.46 | 3.28 | 3.70 | 4.04 | 0.49 | 2.146 | 0.856 | 58.99 | 19.1 |
| 6.9 | 3.36 | 4.10 | 3.95 | 0.14 | 3.41 | 3.72 | 4.31 | 0.61 | 2.143 | 0.889 | 62.19 | 19.6 |
| 7.0 | 3.26 | 4.09 | 3.62 | 0.01 | 3.31 | 4.04 | 4.17 | 0.47 | 2.116 | 0.907 | 64.37 | 19.6 |
| 7.1 | 3.33 | 3.83 | 3.45 | -0.03 | 3.24 | 4.32 | 4.09 | 0.53 | 2.097 | 0.926 | 66.66 | 19.7 |
| 7.2 | 3.47 | 3.36 | 3.40 | -0.30 | 3.22 | 4.23 | 3.86 | 0.47 | 2.060 | 0.914 | 66.72 | 19.3 |
| 7.3 | 3.61 | 3.50 | 3.66 | -0.31 | 3.42 | 3.93 | 3.93 | 0.15 | 2.096 | 0.897 | 66.33 | 19.4 |
| 7.4 | 3.60 | 3.64 | 3.59 | -0.05 | 3.61 | 4.27 | 4.27 | 0.11 | 2.125 | 0.952 | 71.44 | 20.4 |
| 7.5 | 3.49 | 3.25 | 3.25 | -0.08 | 3.88 | 4.52 | 4.45 | 0.38 | 2.093 | 1.024 | 77.82 | 21.1 |
| 7.6 | 3.33 | 2.98 | 3.00 | -0.37 | 3.90 | 4.38 | 4.33 | 0.32 | 2.041 | 1.030 | 79.31 | 20.9 |
| 7.7 | 3.31 | 2.89 | 2.91 | -0.44 | 4.11 | 4.35 | 4.28 | 0.04 | 2.032 | 1.045 | 81.57 | 21.1 |
| 7.8 | 2.93 | 2.64 | 2.87 | -0.21 | 4.27 | 4.30 | 4.22 | -0.16 | 1.990 | 1.071 | 84.66 | 21.1 |
| 7.9 | 2.68 | 2.65 | 2.81 | -0.02 | 4.07 | 4.02 | 4.32 | -0.03 | 1.957 | 1.057 | 84.67 | 20.6 |
| 8.0 | 2.73 | 2.83 | 2.71 | -0.05 | 3.84 | 4.07 | 4.29 | 0.07 | 1.959 | 1.039 | 84.21 | 20.3 |
| 8.1 | 2.94 | 2.76 | 2.64 | -0.09 | 3.88 | 4.25 | 4.41 | 0.12 | 1.975 | 1.058 | 86.87 | 20.8 |
| 8.2 | 3.08 | 2.75 | 2.44 | -0.13 | 4.11 | 4.23 | 4.39 | 0.11 | 1.977 | 1.073 | 89.18 | 21.1 |
| 8.3 | 3.08 | 2.77 | 2.46 | -0.18 | 4.50 | 4.54 | 4.38 | 0.11 | 2.004 | 1.116 | 93.85 | 22.0 |
| 8.4 | 2.78 | 2.35 | 2.29 | -0.23 | 4.93 | 4.74 | 4.51 | 0.05 | 1.977 | 1.196 | 101.83 | 23.2 |
| 8.5 | 2.35 | 2.13 | 2.18 | -0.24 | 5.17 | 4.54 | 4.47 | -0.01 | 1.929 | 1.226 | 105.58 | 23.5 |
| 8.6 | 1.78 | 2.12 | 2.07 | -0.23 | 5.27 | 4.51 | 4.52 | -0.10 | 1.892 | 1.260 | 109.84 | 24.0 |
| 8.7 | 1.16 | 2.06 | 2.02 | -0.15 | 5.09 | 4.62 | 4.57 | -0.21 | 1.846 | 1.289 | 113.65 | 24.5 |
| 8.8 | 0.75 | 1.90 | 1.84 | 0.07 | 4.61 | 4.79 | 4.74 | -0.14 | 1.795 | 1.312 | 117.06 | 24.9 |
| 8.9 | 0.73 | 1.48 | 1.58 | -0.03 | 4.01 | 4.89 | 4.83 | 0.05 | 1.733 | 1.320 | 119.05 | 24.9 |
| 9.0 | 1.01 | 1.18 | 1.15 | -0.11 | 3.86 | 4.58 | 4.79 | -0.08 | 1.683 | 1.311 | 119.56 | 24.5 |
| 9.1 | 0.95 | 1.23 | 0.98 | 0.04 | 3.84 | 4.47 | 4.47 | -0.12 | 1.649 | 1.292 | 119.18 | 24.0 |
| 9.2 | 0.99 | 1.03 | 0.89 | 0.09 | 3.65 | 4.54 | 4.42 | 0.05 | 1.626 | 1.293 | 120.55 | 24.0 |
| 9.3 | 1.10 | 0.79 | 0.73 | -0.02 | 3.61 | 4.37 | 4.19 | 0.11 | 1.586 | 1.280 | 120.65 | 23.8 |
| 9.4 | 1.15 | 0.72 | 0.80 | -0.13 | 3.67 | 4.24 | 4.13 | 0.10 | 1.581 | 1.268 | 120.84 | 23.5 |
| 9.5 | 1.14 | 0.59 | 0.61 | -0.16 | 3.71 | 4.11 | 4.13 | -0.04 | 1.556 | 1.281 | 123.31 | 23.9 |
| 9.6 | 1.11 | 0.52 | 0.49 | -0.08 | 3.80 | 3.98 | 3.93 | -0.05 | 1.529 | 1.278 | 124.31 | 23.9 |
| 9.7 | 0.97 | 0.46 | 0.51 | -0.10 | 3.91 | 3.80 | 3.81 | -0.06 | 1.506 | 1.275 | 125.35 | 23.9 |
| 9.8 | 0.75 | 0.51 | 0.44 | -0.01 | 3.95 | 3.70 | 3.77 | -0.11 | 1.486 | 1.281 | 127.23 | 24.0 |
| 9.9 | 0.44 | 0.49 | 0.40 | 0.03 | 3.82 | 3.67 | 3.64 | 0.01 | 1.446 | 1.282 | 128.69 | 24.2 |
| 10.0 | 0.40 | 0.46 | 0.44 | -0.04 | 3.50 | 3.57 | 3.63 | 0.01 | 1.420 | 1.257 | 127.45 | 23.6 |
| 10.1 | 0.55 | 0.53 | 0.32 | -0.05 | 3.46 | 3.54 | 3.62 | 0.05 | 1.421 | 1.246 | 127.57 | 23.3 |
| 10.2 | 0.41 | 0.50 | 0.23 | -0.16 | 3.55 | 3.67 | 3.55 | -0.01 | 1.413 | 1.271 | 131.37 | 24.1 |
| 10.3 | 0.27 | 0.30 | 0.13 | -0.09 | 3.34 | 3.69 | 3.47 | -0.13 | 1.368 | 1.279 | 133.53 | 24.5 |
| 10.4 | 0.39 | 0.15 | 0.07 | 0.00 | 3.23 | 3.61 | 3.31 | -0.08 | 1.340 | 1.262 | 133.01 | 24.2 |
| 10.5 | 0.35 | 0.03 | 0.12 | -0.04 | 3.30 | 3.51 | 3.21 | -0.01 | 1.325 | 1.260 | 134.11 | 24.2 |
| 10.6 | 0.28 | -0.09 | 0.11 | -0.10 | 3.21 | 3.38 | 3.25 | -0.10 | 1.300 | 1.262 | 135.56 | 24.5 |
| 10.7 | 0.28 | -0.17 | -0.05 | 0.02 | 3.20 | 3.17 | 3.20 | -0.16 | 1.267 | 1.259 | 136.54 | 24.7 |
| 10.8 | 0.22 | -0.05 | -0.11 | 0.09 | 3.19 | 2.98 | 3.03 | -0.07 | 1.243 | 1.235 | 135.18 | 24.2 |
| 10.9 | 0.13 | 0.02 | -0.08 | 0.04 | 3.20 | 3.02 | 2.93 | -0.01 | 1.240 | 1.230 | 135.91 | 24.1 |
| 11.0 | 0.00 | -0.03 | -0.10 | 0.02 | 3.16 | 3.04 | 2.87 | -0.01 | 1.221 | 1.239 | 138.12 | 24.5 |
| 11.1 | -0.16 | -0.14 | -0.11 | 0.01 | 3.02 | 3.03 | 2.79 | -0.02 | 1.186 | 1.241 | 139.66 | 24.9 |
| 11.2 | -0.14 | -0.26 | -0.12 | 0.03 | 2.83 | 2.94 | 2.75 | -0.05 | 1.155 | 1.229 | 139.47 | 24.9 |
| 11.3 | -0.13 | -0.32 | -0.18 | 0.07 | 2.77 | 2.74 | 2.66 | 0.00 | 1.123 | 1.212 | 138.83 | 24.9 |
| 11.4 | -0.10 | -0.26 | -0.15 | 0.02 | 2.69 | 2.62 | 2.55 | 0.05 | 1.107 | 1.182 | 136.53 | 24.1 |
| 11.5 | -0.12 | -0.22 | -0.10 | -0.02 | 2.71 | 2.58 | 2.49 | 0.03 | 1.107 | 1.172 | 136.61 | 23.8 |
| 11.6 | -0.24 | -0.25 | -0.08 | -0.01 | 2.62 | 2.54 | 2.48 | 0.01 | 1.088 | 1.171 | 137.70 | 24.1 |
| 11.7 | -0.22 | -0.26 | -0.10 | -0.02 | 2.47 | 2.46 | 2.49 | 0.01 | 1.069 | 1.157 | 137.15 | 23.9 |
| 11.8 | -0.15 | -0.24 | -0.17 | 0.00 | 2.45 | 2.41 | 2.48 | -0.01 | 1.064 | 1.149 | 137.36 | 23.7 |
| 11.9 | -0.20 | -0.29 | -0.25 | 0.00 | 2.45 | 2.36 | 2.37 | 0.01 | 1.040 | 1.152 | 138.94 | 24.2 |
| 12.0 | -0.27 | -0.25 | -0.23 | -0.02 | 2.39 | 2.26 | 2.25 | 0.03 | 1.016 | 1.132 | 137.66 | 24.0 |
| 12.1 | -0.32 | -0.23 | -0.17 | -0.03 | 2.28 | 2.29 | 2.18 | 0.01 | 1.005 | 1.119 | 137.24 | 23.8 |
| 12.2 | -0.32 | -0.30 | -0.14 | -0.02 | 2.15 | 2.21 | 2.18 | 0.01 | 0.985 | 1.107 | 136.84 | 23.7 |
| 12.3 | -0.24 | -0.28 | -0.14 | -0.01 | 2.07 | 2.15 | 2.16 | 0.02 | 0.980 | 1.086 | 135.40 | 23.2 |
| 12.4 | -0.21 | -0.32 | -0.17 | -0.03 | 2.05 | 2.11 | 2.16 | 0.04 | 0.971 | 1.085 | 136.33 | 23.3 |
| 12.5 | -0.19 | -0.31 | -0.23 | -0.07 | 2.00 | 2.02 | 2.12 | 0.04 | 0.954 | 1.074 | 136.11 | 23.3 |
| 13.0 | -0.37 | -0.28 | -0.22 | -0.01 | 1.88 | 1.79 | 1.88 | -0.09 | 0.889 | 1.039 | 136.96 | 23.5 |
| 13.5 | -0.25 | -0.27 | -0.25 | -0.01 | 1.66 | 1.63 | 1.60 | -0.06 | 0.834 | 0.977 | 133.67 | 22.7 |
| 14.0 | -0.26 | -0.26 | -0.23 | 0.02 | 1.45 | 1.39 | 1.45 | -0.05 | 0.774 | 0.922 | 130.86 | 22.6 |
| 14.5 | -0.23 | -0.21 | -0.25 | 0.03 | 1.22 | 1.22 | 1.21 | -0.03 | 0.709 | 0.858 | 126.03 | 22.4 |
| 15.0 | -0.15 | -0.11 | -0.13 | 0.03 | 1.00 | 0.99 | 0.98 | -0.01 | 0.660 | 0.750 | 113.97 | 20.4 |
| 15.5 | -0.01 | -0.03 | -0.05 | 0.04 | 0.84 | 0.88 | 0.87 | 0.02 | 0.647 | 0.669 | 105.09 | 18.1 |
| 16.0 | 0.10 | 0.09 | 0.12 | -0.01 | 0.71 | 0.78 | 0.77 | 0.00 | 0.657 | 0.573 | 92.93 | 14.5 |
| 16.5 | 0.23 | 0.20 | 0.14 | 0.02 | 0.71 | 0.75 | 0.75 | -0.02 | 0.690 | 0.535 | 89.44 | 12.2 |
| 17.0 | 0.35 | 0.26 | 0.28 | 0.00 | 0.65 | 0.73 | 0.74 | -0.01 | 0.730 | 0.485 | 83.58 | 9.6 |
| 17.5 | 0.49 | 0.31 | 0.27 | 0.02 | 0.68 | 0.69 | 0.67 | 0.01 | 0.748 | 0.452 | 80.22 | 8.4 |
| 18.0 | 0.48 | 0.38 | 0.39 | 0.03 | 0.65 | 0.64 | 0.60 | 0.03 | 0.764 | 0.412 | 75.22 | 7.0 |
| 18.5 | 0.62 | 0.48 | 0.47 | 0.01 | 0.62 | 0.57 | 0.56 | -0.01 | 0.808 | 0.362 | 67.83 | 5.0 |
| 19.0 | 0.72 | 0.60 | 0.61 | 0.01 | 0.74 | 0.55 | 0.53 | 0.02 | 0.874 | 0.347 | 66.85 | 3.8 |
| 19.5 | 0.72 | 0.75 | 0.73 | -0.01 | 0.89 | 0.67 | 0.60 | 0.01 | 0.938 | 0.385 | 76.07 | 3.9 |
| 20.0 | 0.42 | 0.72 | 0.75 | -0.03 | 0.95 | 0.79 | 0.81 | 0.00 | 0.919 | 0.463 | 93.89 | 5.9 |
| 20.5 | 0.32 | 0.52 | 0.53 | 0.02 | 0.80 | 0.85 | 0.88 | -0.02 | 0.842 | 0.501 | 104.04 | 7.7 |
| 21.0 | 0.47 | 0.60 | 0.58 | 0.03 | 0.73 | 0.75 | 0.78 | 0.03 | 0.860 | 0.438 | 93.13 | 5.8 |
| 21.5 | 0.52 | 0.63 | 0.63 | -0.02 | 0.68 | 0.79 | 0.81 | 0.03 | 0.882 | 0.432 | 94.09 | 5.4 |
| 22.0 | 0.64 | 0.57 | 0.55 | -0.03 | 0.93 | 0.95 | 0.94 | 0.07 | 0.921 | 0.510 | 113.80 | 6.8 |
| 22.5 | 0.40 | 0.45 | 0.46 | -0.05 | 0.86 | 0.87 | 0.89 | 0.00 | 0.840 | 0.520 | 118.51 | 8.1 |

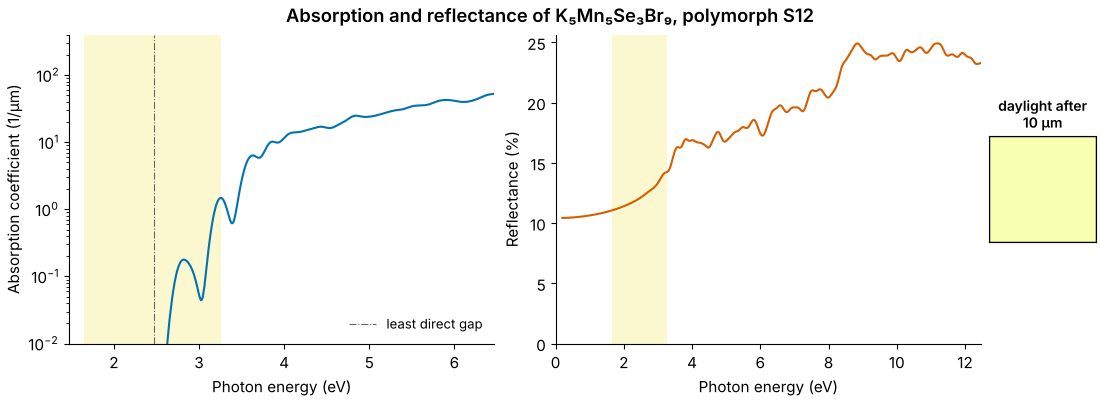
The absorption coefficient of the mean permittivity (left), and the reflectance face on as a mean over polarisations, smoothed by 0.05 eV (middle), moved up by 0.55 eV to HSE06's gap. Yellow marks the visible range. The square is the colour of daylight after 10 µm of the crystal, with no loss to reflection.

Daylight that has passed 10 µm of the crystal has the CIELAB coordinates L* 100, a* -17, b* 39, which is yellow-green. With no shift it has L* 77, a* 23, b* 85, which is yellow. Daylight and the eye are the CIE's standards, D65 and the observer of 1931.

These are the most prominent peaks of the mean ε₂ between bands below 12 eV, after smoothing by 0.1 eV. The shares are those of the transitions within 0.25 eV of each, by the shells on which they start and end.

| Energy (eV) | ε₂ | Largest shares |
| --- | --- | --- |
| 8.62 | 4.75 | Br p → K d 15%, Br p → Mn d 10% and Br p → K s 8% |

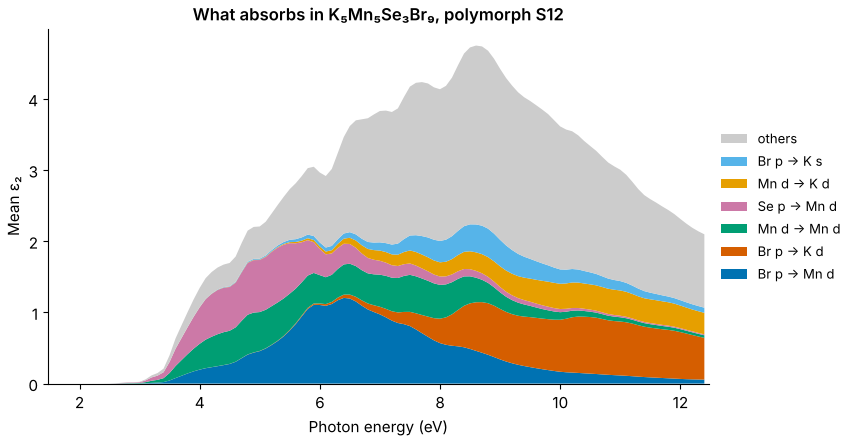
The mean ε₂, moved up by 0.55 eV to HSE06's gap, smoothed by 0.1 eV and split by the shells on which its transitions start and end. The shares are those at the coarser mesh's points, by the states' weights in the atoms' spheres.

#### Energy loss and films

A fast electron loses energy in proportion to −Im(1/ε), which peaks at a plasmon, where ε₁ passes through zero. A peak at which ε₁ stays far from zero comes from transitions between bands, and the main plasmon can lie above the range shown. Local fields, which are left out, move such peaks, and transitions above 30 eV count here only by their static part.

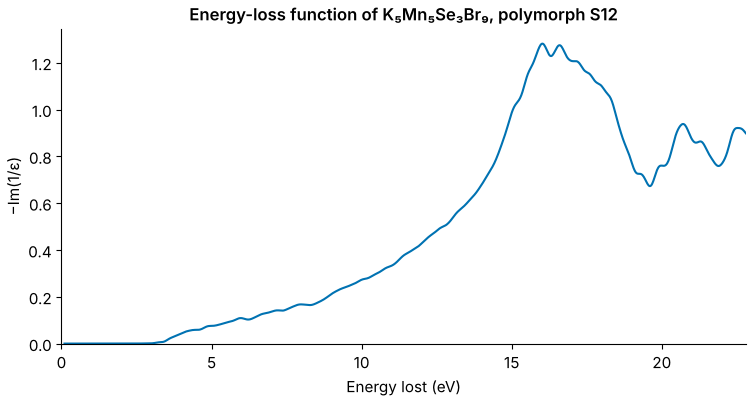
The loss function of the mean permittivity, as fast electrons would see it at small angles, moved up by 0.55 eV to HSE06's gap, smoothed by 0.1 eV.

| Peak (eV) | −Im(1/ε) | ε₁ there | ε₂ there |
| --- | --- | --- | --- |
| 16.02 | 1.28 | 0.11 | 0.75 |
| 20.70 | 0.94 | 0.46 | 0.78 |

A free-standing film of thickness d passes the share |(1 − r²) e^(iδ) / (1 − r² e^(2iδ))|² of the light, with r = (√ε − 1)/(√ε + 1) and δ = 2π √ε d/λ. The table gives it in %, for the mean permittivity.

| Wavelength (nm) | 50 nm | 200 nm | 1000 nm |
| --- | --- | --- | --- |
| 193 | 5.5 | 0.0 | 0.0 |
| 248 | 24.1 | 0.6 | 0.0 |
| 355 | 53.8 | 38.4 | 6.4 |
| 405 | 58.0 | 86.5 | 65.2 |
| 486 | 62.4 | 71.4 | 61.5 |
| 589 | 68.5 | 66.4 | 93.3 |
| 656 | 72.1 | 80.4 | 91.4 |
| 1064 | 86.0 | 78.0 | 74.8 |
| 1550 | 92.7 | 65.5 | 65.7 |
| 2500 | 97.0 | 73.4 | 66.6 |

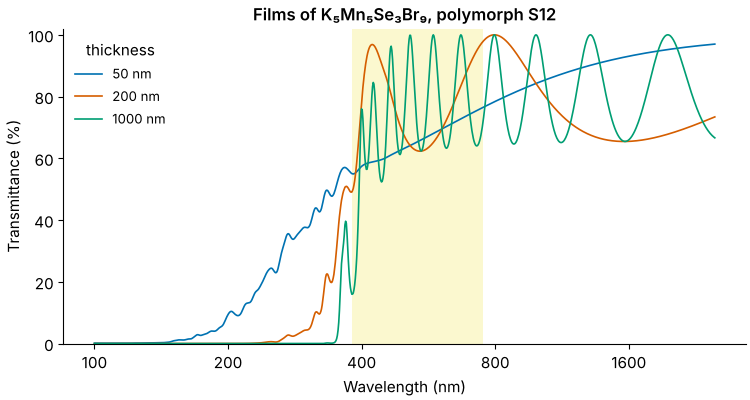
The transmittance of free-standing films of fine grains, with their interference fringes, moved up by 0.55 eV to HSE06's gap. Yellow marks the visible range.

#### Refractive index

Under the gap the principal indices are the roots of the tensor's eigenvalues, and the birefringence is the greatest less the least. The lattice's part, which lowers the index in the infrared, is left out.

| Wavelength (nm) | Least | Middle | Greatest | Mean | Birefringence |
| --- | --- | --- | --- | --- | --- |
| 589 | 1.994 | 2.028 | 2.062 | 2.028 | 0.068 |
| 656 | 1.981 | 2.011 | 2.042 | 2.011 | 0.062 |
| 1064 | 1.949 | 1.973 | 1.999 | 1.974 | 0.050 |
| 1550 | 1.940 | 1.962 | 1.986 | 1.963 | 0.047 |
| 2500 | 1.934 | 1.956 | 1.980 | 1.957 | 0.045 |
| 5000 | 1.932 | 1.953 | 1.976 | 1.954 | 0.044 |

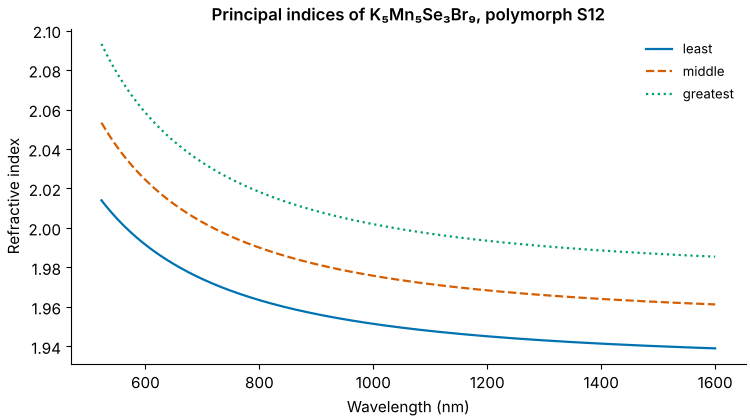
The three principal refractive indices where the crystal doesn't absorb by direct transitions, moved up by 0.55 eV to HSE06's gap. The lattice's part is left out.

Up to 1.85 eV the mean permittivity fits Sellmeier's form n² = 2.2829 + 1.5321 λ²/(λ² − 0.05639), with λ in µm, and misses by 3.7e-05 as a root mean square. From it come the group index, n − λ dn/dλ, and the dispersion of the group velocity, λ³/(2πc²) d²n/dλ². The lattice's part, which turns the dispersion negative in the infrared, is left out.

| Wavelength (nm) | Index | Group index | Dispersion (fs²/mm) |
| --- | --- | --- | --- |
| 1064 | 1.974 | 2.016 | 257 |
| 1550 | 1.963 | 1.982 | 163 |
| 2500 | 1.957 | 1.964 | 97 |

#### As a solar absorber

A film of thickness d with a mirror behind it absorbs the share 1 − exp(−2αd) of each energy in the standard spectrum AM1.5G (ASTM G173, 1000 W/m²), which gives its short-circuit current J. Its dark current is taken as the emission of a perfect absorber with its gap of 2.2593 eV, without spin–orbit coupling, at 300 K: J₀ = 2πq (kT)³ (x² + 2x + 2) exp(−x)/(h³c²) = 2.37e-32 mA/cm², with q the electron's charge and x the gap over kT. So a weak edge lowers the current, and isn't allowed to raise the open-circuit voltage, V = kT ln(J/J₀ + 1)/q. The efficiency is the greatest power on the diode's curve, J × V × the fill factor, over the sunlight's. All the sunlight above the gap would give 9.6 mA/cm² and 17.3%, which is Shockley and Queisser's limit. Defects, reflection and transport are left out.

| Thickness (nm) | J (mA/cm²) | Share of the light above the gap (%) | V (V) | Fill factor | Efficiency (%) |
| --- | --- | --- | --- | --- | --- |
| 50 | 0.32 | 3 | 1.853 | 0.927 | 0.6 |
| 100 | 0.54 | 6 | 1.866 | 0.928 | 0.9 |
| 200 | 0.81 | 8 | 1.877 | 0.928 | 1.4 |
| 500 | 1.29 | 13 | 1.889 | 0.928 | 2.3 |
| 1000 | 1.77 | 18 | 1.897 | 0.929 | 3.1 |
| 2000 | 2.37 | 25 | 1.905 | 0.929 | 4.2 |
| 5000 | 3.34 | 35 | 1.914 | 0.929 | 5.9 |

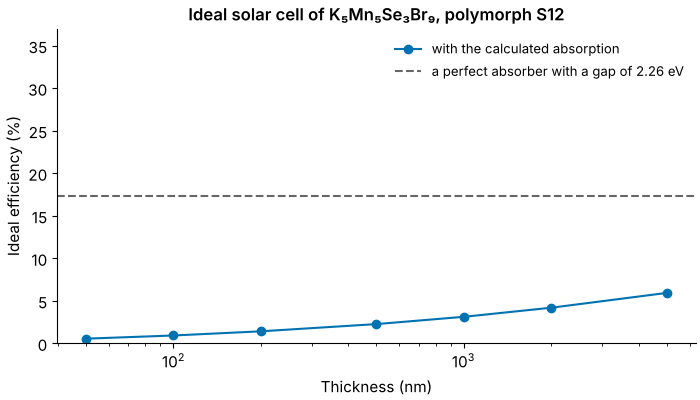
An ideal solar cell's efficiency against the film's thickness, with two passes of the light and a perfect absorber's dark current.

#### Error bars

Each value was found again from the coarser mesh's spectrum, and with the gap raised by its own error bar. Its error bar is the root of the sum of the two changes' squares. That covers the sampling of the Brillouin zone alone. The last column has each value with r²SCAN+rVV10+U's own gap, and so shows how much it hangs on the functional. Neither covers excitons, local fields or the lattice's motion.

|  | Finer mesh | Coarser mesh | Gap raised by its error bar | ± | With no shift |
| --- | --- | --- | --- | --- | --- |
| Mean electronic permittivity after the shift | 3.815 | 3.809 | 3.802 | 0.014 | 4.034 |
| Least principal permittivity | 3.730 | 3.740 | 3.718 | 0.016 | 3.932 |
| Greatest principal permittivity | 3.903 | 3.854 | 3.889 | 0.051 | 4.140 |
| Mean index at 589 nm | 2.0280 | 2.0253 | 2.0231 | 0.0056 | – |
| Birefringence at 589 nm without local fields | 0.0681 | 0.0465 | 0.0668 | 0.0216 | – |
| Energy at which absorption first reaches 1 per µm (eV) | 3.188 | 3.300 | 3.222 | 0.118 | 2.659 |
| Absorption 0.5 eV above the least direct gap (1/µm) | 0.08 | 0.18 | 0.08 | 0.10 | 0.06 |
| Absorption 1 eV above the least direct gap (1/µm) | 1.74 | 2.00 | 1.75 | 0.26 | 1.43 |
| Ideal solar efficiency of a 500 nm film (%) | 2.27 | 1.88 | 2.12 | 0.41 | 5.70 |
| Ideal solar efficiency of a 2 µm film (%) | 4.19 | 3.09 | 3.92 | 1.14 | 9.21 |
| Solar limit of a perfect absorber with the same gap (%) | 17.33 | 17.33 | 16.60 | 0.73 | 28.80 |
| Reflectance at 589 nm (%) | 11.53 | 11.49 | 11.45 | 0.08 | 12.87 |

The error bar of HSE06's gaps is the 0.0357 eV between its two meshes, and covers the mesh alone.

#### Limits

The least gap is 0.21 eV under the least direct one, and absorption between the two, which needs a phonon, a turned spin or both, is left out.

The shift rests on HSE06. Another hybrid can give another gap, which the error bars don't cover.

Local fields differ between the axes, so they can change the birefringence by far more than its error bar here. A self-consistent response to a field includes them, and this spectrum doesn't.

Gaussians at a few k-points give the absorption just above the edge as separate bumps, and what they spill under the least direct gap is cut from ε₂ but kept in ε₁. So the onset and any thin film's efficiency are rough.

Transitions within an open shell (d–d or f–f), which are weak but can set a crystal's colour, aren't described by independent electrons. Nor are the multiplets and the pull of a hole left in such a shell, so an edge that starts on one is rough.



Further known sources of error: the limited number of empty bands.

## Carrier masses and polarons of K5Mn5Se3Br9 (S12)

The bands are VASP's, in r²SCAN, with a Hubbard U where the polymorph has one.

The values are those of state S12, which stands for the polymorph.

### The bands

The cell, in Å, is the one relaxed in r²SCAN+rVV10, with 22 atoms. Tensors below are in its Cartesian frame, directions in square brackets are the nearest short multiples of its vectors, within 8°, and k-points are fractions of its reciprocal vectors.

```
    4.0150    -0.0008    -0.0011
    0.0021    12.3101    -0.0039
    0.0037     1.4159    12.5140
```

The density was found in r²SCAN+U without spin–orbit coupling, in VASP 6.6.1 (patched build r10), with plane waves to 500 eV on a 6×2×2 mesh. rVV10, which serves the forces, is left out. U − J is 1.6 eV on Mn d, as fixed by matching HSE06's moment in polymorph F1. The moments were started opposed, as in the lowest of the calculated orders that fit this cell (by our DFT code's r²SCAN+U), and the cell ended with 5.0 μB. That state is kept at every temperature. That parts the two spins' edges by 393 meV for holes and 213 meV for electrons. Once heat disorders the moments both spins would count alike, which can double a band's effective density of states and add up to (k/e) ln 2 to the size of its Seebeck coefficient.

VASP printed these iterations, with the energy, its change and the residuals:

```
       N       E                     dE             d eps       ncg     rms          rms(c)
DAV:   1     0.365642088179E+04    0.36564E+04   -0.81131E+04  9288   0.159E+03
DAV:   2     0.462309851602E+03   -0.31941E+04   -0.30969E+04 14800   0.112E+03
DAV:   3    -0.243534001999E+03   -0.70584E+03   -0.67539E+03 15776   0.613E+02
DAV:   4    -0.367692640303E+03   -0.12416E+03   -0.11971E+03 15872   0.306E+02
DAV:   5    -0.390094189746E+03   -0.22402E+02   -0.21569E+02 15872   0.103E+02
DAV:   6    -0.396370612704E+03   -0.62764E+01   -0.59419E+01 15872   0.391E+01    0.787E+01
DAV:   7    -0.307069199982E+03    0.89301E+02   -0.35075E+02 13632   0.152E+02    0.220E+01
DAV:   8    -0.314812038915E+03   -0.77428E+01   -0.60538E+01 15336   0.654E+01    0.151E+01
DAV:   9    -0.315950770551E+03   -0.11387E+01   -0.14265E+01 14424   0.366E+01    0.524E+00
DAV:  10    -0.316132754209E+03   -0.18198E+00   -0.41423E+00 14392   0.201E+01    0.310E+00
DAV:  11    -0.316175756012E+03   -0.43002E-01   -0.17441E+00 14312   0.101E+01    0.135E+00
DAV:  12    -0.316218871682E+03   -0.43116E-01   -0.53974E-01 15392   0.547E+00    0.920E-01
DAV:  13    -0.316228851498E+03   -0.99798E-02   -0.13460E-01 15488   0.383E+00    0.546E-01
DAV:  14    -0.316228825122E+03    0.26376E-04   -0.54665E-02 14488   0.177E+00    0.277E-01
DAV:  15    -0.316227432879E+03    0.13922E-02   -0.22425E-02 14720   0.213E+00    0.171E-01
DAV:  16    -0.316226981097E+03    0.45178E-03   -0.71885E-03 15096   0.548E-01    0.109E-01
DAV:  17    -0.316226630839E+03    0.35026E-03   -0.20687E-03 13576   0.622E-01    0.627E-02
DAV:  18    -0.316226415749E+03    0.21509E-03   -0.10927E-03 11576   0.329E-01    0.422E-02
DAV:  19    -0.316226508904E+03   -0.93155E-04   -0.50434E-04  9704   0.206E-01    0.323E-02
DAV:  20    -0.316226575147E+03   -0.66244E-04   -0.12348E-04  7260   0.127E-01    0.225E-02
DAV:  21    -0.316226576986E+03   -0.18388E-05   -0.62863E-05  6704   0.134E-01    0.761E-03
DAV:  22    -0.316226596619E+03   -0.19633E-04   -0.57046E-05  6680   0.104E-01    0.338E-03
DAV:  23    -0.316226602113E+03   -0.54935E-05   -0.37972E-05  6656   0.986E-02    0.268E-03
DAV:  24    -0.316226603715E+03   -0.16021E-05   -0.27752E-05  6648   0.824E-02
   1 F= -.31622660E+03 E0= -.31622660E+03  d E =-.862295E-66  mag=     5.0000
```

Transport needs the bands' slopes within a few kT of each edge, which a uniform mesh smooths over where a valley is narrow. So the levels were found on a 10×4×4 mesh, and its spacing was then halved, up to three times, wherever a band bends sharply near an edge. That gave 172 distinct k-points, 84 of them on the uniform mesh. 8 valence and 10 conduction levels come within 1.2 eV of the edges, and BoltzTraP2 fitted each by a Fourier series that reaches 92 Å in real space.

These are the levels in eV that VASP returned at the 140 k-points that come nearest to either edge, with the nearest first. V1 is the highest valence level and C1 the lowest conduction level.

| k | V3 | V2 | V1 | C1 | C2 | C3 |
| --- | --- | --- | --- | --- | --- | --- |
| (0, 0, 0.5) | 1.9744 | 2.1632 | 2.5567 | 4.2930 | 4.5121 | 5.2418 |
| (0, 0, 0) | 1.9406 | 2.1635 | 2.5541 | 4.2829 | 4.4963 | 5.1822 |
| (0, 0.125, 0.5) | 1.9711 | 2.1619 | 2.5566 | 4.2926 | 4.5193 | 5.2406 |
| (0, 0, 0.375) | 1.9703 | 2.1633 | 2.5564 | 4.2917 | 4.5104 | 5.2409 |
| (0, 0.125, −0.375) | 1.9611 | 2.1619 | 2.5564 | 4.2916 | 4.5185 | 5.2411 |
| (0, 0.25, 0.5) | 1.9632 | 2.1586 | 2.5563 | 4.2918 | 4.5363 | 5.2375 |
| (0, 0.25, −0.375) | 1.9491 | 2.1586 | 2.5562 | 4.2912 | 4.5364 | 5.2388 |
| (0, 0.125, 0.375) | 1.9711 | 2.1619 | 2.5561 | 4.2912 | 4.5174 | 5.2389 |
| (0, 0.375, 0.5) | 1.9553 | 2.1553 | 2.5561 | 4.2909 | 4.5528 | 5.2343 |
| (0, 0.5, 0.5) | 1.9521 | 2.1539 | 2.5559 | 4.2905 | 4.5594 | 5.2325 |
| (0, 0.375, −0.375) | 1.9413 | 2.1553 | 2.5559 | 4.2904 | 4.5533 | 5.2346 |
| (0, 0.125, 0) | 1.9296 | 2.1621 | 2.5541 | 4.2837 | 4.5073 | 5.2071 |
| (0, 0.25, 0.375) | 1.9630 | 2.1586 | 2.5558 | 4.2906 | 4.5352 | 5.2356 |
| (0, 0.375, 0.375) | 1.9510 | 2.1553 | 2.5557 | 4.2901 | 4.5526 | 5.2327 |
| (0, 0.5, 0.375) | 1.9421 | 2.1539 | 2.5557 | 4.2900 | 4.5599 | 5.2322 |
| (0, 0.125, −0.25) | 1.9449 | 2.1620 | 2.5556 | 4.2887 | 4.5152 | 5.2396 |
| (0, 0.25, −0.25) | 1.9261 | 2.1586 | 2.5555 | 4.2890 | 4.5355 | 5.2392 |
| (0, 0, 0.25) | 1.9593 | 2.1634 | 2.5554 | 4.2883 | 4.5056 | 5.2363 |
| (0, 0.375, −0.25) | 1.9141 | 2.1553 | 2.5553 | 4.2889 | 4.5540 | 5.2372 |
| (0, 0.125, 0.25) | 1.9605 | 2.1620 | 2.5552 | 4.2881 | 4.5134 | 5.2336 |
| (0, 0.5, 0.25) | 1.9154 | 2.1539 | 2.5551 | 4.2886 | 4.5611 | 5.2329 |
| (0, 0.25, 0.25) | 1.9478 | 2.1587 | 2.5550 | 4.2883 | 4.5334 | 5.2333 |
| (0, 0.375, 0.25) | 1.9291 | 2.1553 | 2.5550 | 4.2884 | 4.5527 | 5.2328 |
| (0, 0, 0.125) | 1.9466 | 2.1635 | 2.5545 | 4.2846 | 4.4993 | 5.2076 |
| (0, 0.25, −0.125) | 1.9056 | 2.1587 | 2.5547 | 4.2866 | 4.5336 | 5.2363 |
| (0, 0.125, 0.125) | 1.9432 | 2.1621 | 2.5544 | 4.2849 | 4.5088 | 5.2167 |
| (0, 0.125, −0.125) | 1.9308 | 2.1621 | 2.5546 | 4.2854 | 4.5104 | 5.2279 |
| (0, 0.375, −0.125) | 1.8864 | 2.1553 | 2.5546 | 4.2872 | 4.5544 | 5.2348 |
| (0, 0.5, 0.125) | 1.8836 | 2.1540 | 2.5545 | 4.2872 | 4.5620 | 5.2325 |
| (0, 0.375, 0.125) | 1.8984 | 2.1554 | 2.5544 | 4.2868 | 4.5534 | 5.2320 |
| (0, 0.25, 0) | 1.9035 | 2.1587 | 2.5542 | 4.2852 | 4.5320 | 5.2316 |
| (0, 0.5, 0) | 1.8682 | 2.1540 | 2.5543 | 4.2867 | 4.5626 | 5.2324 |
| (0, 0.25, 0.125) | 1.9230 | 2.1587 | 2.5543 | 4.2859 | 4.5319 | 5.2306 |
| (0, 0.375, 0) | 1.8784 | 2.1554 | 2.5543 | 4.2863 | 4.5541 | 5.2332 |
| (0.05, 0.375, −0.375) | 1.9532 | 2.1041 | 2.4829 | 4.3656 | 4.6223 | 5.2472 |
| (0.05, −0.375, 0.25) | 1.9284 | 2.1042 | 2.4829 | 4.3644 | 4.6233 | 5.2481 |
| (0.05, −0.375, 0.375) | 1.9532 | 2.1039 | 2.4829 | 4.3656 | 4.6223 | 5.2477 |
| (0.05, 0.25, −0.375) | 1.9584 | 2.1091 | 2.4828 | 4.3664 | 4.6070 | 5.2460 |
| (0.05, 0.375, 0.5) | 1.9668 | 2.1037 | 2.4828 | 4.3660 | 4.6217 | 5.2487 |
| (0.05, 0.375, −0.25) | 1.9284 | 2.1044 | 2.4828 | 4.3644 | 4.6232 | 5.2476 |
| (0.05, 0.5, 0.375) | 1.9552 | 2.1016 | 2.4828 | 4.3650 | 4.6283 | 5.2487 |
| (0.05, 0.5, 0.5) | 1.9645 | 2.1015 | 2.4828 | 4.3655 | 4.6279 | 5.2482 |
| (0.05, 0.5, −0.375) | 1.9552 | 2.1016 | 2.4828 | 4.3651 | 4.6284 | 5.2486 |
| (0.05, −0.375, 0.5) | 1.9667 | 2.1035 | 2.4828 | 4.3659 | 4.6217 | 5.2474 |
| (0.05, −0.25, 0.375) | 1.9584 | 2.1089 | 2.4828 | 4.3664 | 4.6070 | 5.2459 |
| (0.05, 0.25, 0.5) | 1.9721 | 2.1088 | 2.4827 | 4.3669 | 4.6067 | 5.2466 |
| (0.05, 0.5, 0.25) | 1.9309 | 2.1020 | 2.4827 | 4.3641 | 4.6296 | 5.2505 |
| (0.05, 0.5, −0.25) | 1.9308 | 2.1020 | 2.4827 | 4.3641 | 4.6295 | 5.2504 |
| (0.05, −0.25, 0.25) | 1.9380 | 2.1089 | 2.4827 | 4.3647 | 4.6065 | 5.2474 |
| (0.05, −0.25, 0.5) | 1.9720 | 2.1085 | 2.4827 | 4.3669 | 4.6068 | 5.2468 |
| (0.05, 0.125, 0.5) | 1.9773 | 2.1137 | 2.4826 | 4.3679 | 4.5915 | 5.2457 |
| (0.05, 0.25, −0.25) | 1.9380 | 2.1091 | 2.4826 | 4.3648 | 4.6066 | 5.2467 |
| (0.05, 0.375, −0.125) | 1.9048 | 2.1045 | 2.4826 | 4.3630 | 4.6238 | 5.2501 |
| (0.05, 0.5, 0) | 1.8901 | 2.1025 | 2.4826 | 4.3625 | 4.6315 | 5.2513 |
| (0.05, 0.5, 0.125) | 1.9030 | 2.1023 | 2.4826 | 4.3629 | 4.6310 | 5.2506 |
| (0.05, 0.5, −0.125) | 1.9029 | 2.1024 | 2.4826 | 4.3629 | 4.6308 | 5.2507 |
| (0.05, −0.375, 0.125) | 1.9048 | 2.1043 | 2.4826 | 4.3630 | 4.6238 | 5.2495 |
| (0.05, −0.125, 0.375) | 1.9679 | 2.1136 | 2.4826 | 4.3671 | 4.5909 | 5.2458 |
| (0.05, −0.125, 0.5) | 1.9772 | 2.1135 | 2.4826 | 4.3680 | 4.5914 | 5.2465 |
| (0.05, 0, 0.5) | 1.9794 | 2.1156 | 2.4825 | 4.3683 | 4.5851 | 5.2454 |
| (0.05, 0.125, −0.375) | 1.9679 | 2.1138 | 2.4825 | 4.3671 | 4.5910 | 5.2452 |
| (0.05, 0.375, 0.375) | 1.9634 | 2.1034 | 2.4825 | 4.3653 | 4.6217 | 5.2494 |
| (0.05, −0.375, −0.375) | 1.9633 | 2.1032 | 2.4825 | 4.3653 | 4.6217 | 5.2494 |
| (0.05, 0.375, 0) | 1.8993 | 2.1042 | 2.4824 | 4.3623 | 4.6238 | 5.2534 |
| (0.05, −0.375, 0) | 1.8992 | 2.1041 | 2.4824 | 4.3623 | 4.6238 | 5.2520 |
| (0.05, 0, 0.375) | 1.9762 | 2.1154 | 2.4823 | 4.3673 | 4.5838 | 5.2456 |
| (0.05, 0.25, 0.375) | 1.9731 | 2.1083 | 2.4823 | 4.3660 | 4.6059 | 5.2490 |
| (0.05, 0.375, 0.125) | 1.9170 | 2.1038 | 2.4823 | 4.3627 | 4.6231 | 5.2536 |
| (0.05, 0.375, 0.25) | 1.9440 | 2.1034 | 2.4823 | 4.3640 | 4.6222 | 5.2521 |
| (0.05, −0.375, −0.25) | 1.9438 | 2.1033 | 2.4823 | 4.3640 | 4.6222 | 5.2520 |
| (0.05, −0.375, −0.125) | 1.9168 | 2.1037 | 2.4823 | 4.3627 | 4.6231 | 5.2533 |
| (0.05, −0.25, −0.375) | 1.9730 | 2.1080 | 2.4823 | 4.3660 | 4.6060 | 5.2491 |
| (0.05, 0, −0.375) | 1.9762 | 2.1154 | 2.4822 | 4.3673 | 4.5838 | 5.2455 |
| (0.05, 0.125, 0.375) | 1.9784 | 2.1132 | 2.4822 | 4.3668 | 4.5901 | 5.2477 |
| (0.05, 0.25, −0.125) | 1.9217 | 2.1087 | 2.4822 | 4.3628 | 4.6055 | 5.2503 |
| (0.05, −0.25, 0.125) | 1.9216 | 2.1086 | 2.4822 | 4.3628 | 4.6054 | 5.2503 |
| (0.05, −0.125, 0.25) | 1.9544 | 2.1133 | 2.4822 | 4.3648 | 4.5886 | 5.2464 |
| (0.05, −0.125, −0.375) | 1.9784 | 2.1130 | 2.4822 | 4.3668 | 4.5901 | 5.2474 |
| (0.05, 0.125, −0.25) | 1.9544 | 2.1134 | 2.4821 | 4.3648 | 4.5886 | 5.2469 |
| (0.05, 0.25, 0.25) | 1.9603 | 2.1078 | 2.4819 | 4.3642 | 4.6049 | 5.2533 |
| (0.05, −0.25, −0.25) | 1.9602 | 2.1076 | 2.4819 | 4.3642 | 4.6049 | 5.2534 |
| (0.05, 0.25, 0) | 1.9217 | 2.1082 | 2.4818 | 4.3617 | 4.6043 | 5.2543 |
| (0.05, −0.25, 0) | 1.9216 | 2.1080 | 2.4818 | 4.3617 | 4.6043 | 5.2544 |
| (0.05, 0, 0.25) | 1.9681 | 2.1148 | 2.4817 | 4.3646 | 4.5802 | 5.2483 |
| (0.05, 0, −0.25) | 1.9680 | 2.1147 | 2.4816 | 4.3645 | 4.5802 | 5.2483 |
| (0.05, 0.125, 0.25) | 1.9705 | 2.1126 | 2.4816 | 4.3643 | 4.5872 | 5.2514 |
| (0.05, 0.25, 0.125) | 1.9390 | 2.1078 | 2.4816 | 4.3624 | 4.6041 | 5.2567 |
| (0.05, −0.25, −0.125) | 1.9389 | 2.1076 | 2.4816 | 4.3623 | 4.6042 | 5.2571 |
| (0.05, −0.125, −0.25) | 1.9704 | 2.1124 | 2.4816 | 4.3643 | 4.5872 | 5.2517 |
| (0.05, 0.125, −0.125) | 1.9442 | 2.1127 | 2.4815 | 4.3621 | 4.5851 | 5.2514 |
| (0.05, −0.125, 0.125) | 1.9441 | 2.1127 | 2.4815 | 4.3622 | 4.5852 | 5.2506 |
| (0.05, 0, 0.125) | 1.9588 | 2.1141 | 2.4811 | 4.3616 | 4.5756 | 5.2529 |
| (0.05, 0.125, 0) | 1.9449 | 2.1122 | 2.4811 | 4.3608 | 4.5828 | 5.2575 |
| (0.05, 0.125, 0.125) | 1.9566 | 2.1121 | 2.4811 | 4.3618 | 4.5839 | 5.2570 |
| (0.05, −0.125, 0) | 1.9448 | 2.1121 | 2.4811 | 4.3608 | 4.5829 | 5.2586 |
| (0.05, −0.125, −0.125) | 1.9565 | 2.1120 | 2.4811 | 4.3618 | 4.5839 | 5.2568 |
| (0.05, 0, −0.125) | 1.9588 | 2.1141 | 2.4810 | 4.3616 | 4.5756 | 5.2532 |
| (0.05, 0, 0) | 1.9547 | 2.1138 | 2.4808 | 4.3605 | 4.5733 | 5.2442 |
| (0.1, 0.5, 0) | 1.9115 | 1.9742 | 2.3033 | 4.5563 | 4.8063 | 5.2430 |
| (0.1, −0.25, 0) | 1.9358 | 1.9823 | 2.3020 | 4.5571 | 4.7870 | 5.2459 |
| (0.1, 0.25, 0) | 1.9360 | 1.9826 | 2.3019 | 4.5571 | 4.7870 | 5.2454 |
| (0.1, 0.5, 0.25) | 1.9465 | 1.9721 | 2.3008 | 4.5571 | 4.8039 | 5.2419 |
| (0.1, 0.5, −0.25) | 1.9463 | 1.9723 | 2.3008 | 4.5571 | 4.8038 | 5.2411 |
| (0.1, 0, 0) | 1.9608 | 1.9911 | 2.3002 | 4.5576 | 4.7665 | 5.2503 |
| (0.1, −0.25, 0.25) | 1.9462 | 1.9860 | 2.3001 | 4.5585 | 4.7866 | 5.2367 |
| (0.1, 0.25, −0.25) | 1.9462 | 1.9865 | 2.3000 | 4.5586 | 4.7868 | 5.2362 |
| (0.1, 0.25, 0.25) | 1.9690 | 1.9812 | 2.2992 | 4.5583 | 4.7859 | 5.2443 |
| (0.1, −0.25, −0.25) | 1.9688 | 1.9806 | 2.2992 | 4.5583 | 4.7861 | 5.2442 |
| (0.1, 0, 0.25) | 1.9689 | 1.9950 | 2.2983 | 4.5596 | 4.7684 | 5.2384 |
| (0.1, 0, −0.25) | 1.9688 | 1.9948 | 2.2983 | 4.5596 | 4.7682 | 5.2388 |
| (0.1, 0.5, 0.5) | 1.9700 | 1.9772 | 2.2978 | 4.5578 | 4.8020 | 5.2391 |
| (0.1, 0.25, 0.5) | 1.9770 | 1.9852 | 2.2970 | 4.5597 | 4.7855 | 5.2361 |
| (0.1, −0.25, 0.5) | 1.9770 | 1.9845 | 2.2970 | 4.5596 | 4.7856 | 5.2359 |
| (0.1, 0, 0.5) | 1.9762 | 1.9983 | 2.2962 | 4.5615 | 4.7692 | 5.2326 |
| (0.2, 0, 0) | 1.7679 | 1.8062 | 2.0026 | 5.0185 | 5.2066 | 5.2436 |
| (0.2, 0.25, 0) | 1.7546 | 1.8103 | 1.9917 | 5.0152 | 5.2131 | 5.2445 |
| (0.2, −0.25, 0) | 1.7538 | 1.8101 | 1.9917 | 5.0159 | 5.2126 | 5.2435 |
| (0.2, −0.25, −0.25) | 1.7513 | 1.8180 | 1.9904 | 5.0154 | 5.2109 | 5.2452 |
| (0.2, 0.25, 0.25) | 1.7525 | 1.8186 | 1.9902 | 5.0158 | 5.2111 | 5.2449 |
| (0.2, 0, −0.25) | 1.7777 | 1.8089 | 1.9864 | 5.0182 | 5.2041 | 5.2412 |
| (0.2, 0, 0.25) | 1.7780 | 1.8093 | 1.9862 | 5.0179 | 5.2037 | 5.2405 |
| (0.2, 0.5, 0) | 1.7437 | 1.8153 | 1.9801 | 5.0120 | 5.2197 | 5.2451 |
| (0.2, 0.5, −0.25) | 1.7440 | 1.8241 | 1.9795 | 5.0124 | 5.2183 | 5.2468 |
| (0.2, 0.5, 0.25) | 1.7435 | 1.8247 | 1.9791 | 5.0127 | 5.2178 | 5.2473 |
| (0.2, 0.5, 0.5) | 1.7450 | 1.8328 | 1.9788 | 5.0129 | 5.2177 | 5.2479 |
| (0.2, 0.25, −0.25) | 1.7678 | 1.8140 | 1.9759 | 5.0149 | 5.2098 | 5.2430 |
| (0.2, −0.25, 0.25) | 1.7667 | 1.8145 | 1.9755 | 5.0148 | 5.2102 | 5.2422 |
| (0.2, 0.25, 0.5) | 1.7667 | 1.8236 | 1.9734 | 5.0156 | 5.2097 | 5.2430 |
| (0.2, −0.25, 0.5) | 1.7652 | 1.8237 | 1.9732 | 5.0153 | 5.2099 | 5.2431 |
| (0.5, 0, 0.5) | 1.4687 | 1.7351 | 1.9150 | 4.8713 | 4.9245 | 5.2262 |
| (0.2, 0, 0.5) | 1.7871 | 1.8138 | 1.9682 | 5.0176 | 5.2020 | 5.2371 |
| (0.5, 0, 0.25) | 1.4720 | 1.7258 | 1.9034 | 4.8736 | 4.9117 | 5.2285 |
| (0.5, 0.25, 0.25) | 1.4888 | 1.7086 | 1.9005 | 4.8736 | 4.9221 | 5.2245 |
| (0.5, 0.25, 0.5) | 1.4856 | 1.7179 | 1.9119 | 4.8740 | 4.9341 | 5.2229 |
| (0.5, 0, 0) | 1.4758 | 1.7161 | 1.8916 | 4.8758 | 4.8987 | 5.2298 |
| (0.5, 0.5, 0.5) | 1.5057 | 1.6975 | 1.9088 | 4.8765 | 4.9440 | 5.2196 |
| (0.5, 0.25, 0) | 1.4905 | 1.7135 | 1.9002 | 4.8781 | 4.9098 | 5.2225 |
| (0.5, 0.25, −0.25) | 1.4872 | 1.7228 | 1.9117 | 4.8785 | 4.9220 | 5.2216 |
| (0.5, 0.5, 0.25) | 1.5060 | 1.7038 | 1.9087 | 4.8785 | 4.9329 | 5.2177 |
| (0.5, 0.5, 0) | 1.5061 | 1.7101 | 1.9087 | 4.8806 | 4.9212 | 5.2158 |

BoltzTraP2 returned 2.5567 eV for the valence band's top and 4.2829 eV for the conduction band's bottom. Their difference is a gap of 1.726 eV, against 0.597 eV in the run that relaxed the cell, which had rVV10 and other settings, and no Hubbard term. The gap is left as it is, with no hybrid's correction.

A series can swing between its points, so 36 further k-points beside the edges were calculated and kept out of the fit:

| k | V1 calculated | V1 fitted | C1 calculated | C1 fitted |
| --- | --- | --- | --- | --- |
| (0.003, −0.018, −0.011) | 2.5538 | 2.5538 | 4.2832 | 4.2832 |
| (−0.016, −0.013, 0.028) | 2.5466 | 2.5467 | 4.2910 | 4.2911 |
| (−0.01, 0.048, −0.071) | 2.5514 | 2.5514 | 4.2867 | 4.2868 |
| (−0.041, 0.088, 0.057) | 2.5043 | 2.5046 | 4.3360 | 4.3362 |
| (0.003, −0.018, 0.239) | 2.5551 | 2.5551 | 4.2883 | 4.2883 |
| (−0.016, −0.013, 0.278) | 2.5481 | 2.5482 | 4.2970 | 4.2971 |
| (−0.01, 0.048, 0.179) | 2.5519 | 2.5519 | 4.2890 | 4.2891 |
| (−0.041, 0.088, 0.307) | 2.5055 | 2.5058 | 4.3412 | 4.3415 |
| (0.003, −0.018, 0.489) | 2.5565 | 2.5564 | 4.2932 | 4.2933 |
| (−0.016, −0.013, −0.472) | 2.5491 | 2.5492 | 4.3006 | 4.3008 |
| (−0.01, 0.048, 0.429) | 2.5536 | 2.5537 | 4.2954 | 4.2955 |
| (−0.041, 0.088, −0.443) | 2.5063 | 2.5066 | 4.3437 | 4.3440 |
| (0.003, 0.232, −0.011) | 2.5539 | 2.5540 | 4.2853 | 4.2853 |
| (−0.016, 0.237, 0.028) | 2.5467 | 2.5468 | 4.2929 | 4.2930 |
| (−0.01, 0.298, −0.071) | 2.5516 | 2.5516 | 4.2892 | 4.2893 |
| (−0.041, 0.338, 0.057) | 2.5052 | 2.5055 | 4.3377 | 4.3380 |
| (0.003, 0.232, 0.239) | 2.5547 | 2.5547 | 4.2882 | 4.2883 |
| (−0.016, 0.237, 0.278) | 2.5477 | 2.5478 | 4.2965 | 4.2968 |
| (−0.01, 0.298, 0.179) | 2.5517 | 2.5518 | 4.2901 | 4.2901 |
| (−0.041, 0.338, 0.307) | 2.5057 | 2.5060 | 4.3404 | 4.3407 |
| (0.003, 0.232, 0.489) | 2.5561 | 2.5561 | 4.2921 | 4.2922 |
| (−0.016, 0.237, −0.472) | 2.5488 | 2.5490 | 4.2996 | 4.2998 |
| (−0.01, 0.298, 0.429) | 2.5531 | 2.5532 | 4.2940 | 4.2940 |
| (−0.041, 0.338, −0.443) | 2.5064 | 2.5067 | 4.3420 | 4.3422 |
| (0.003, 0.232, −0.261) | 2.5554 | 2.5553 | 4.2895 | 4.2895 |
| (−0.016, 0.237, −0.222) | 2.5479 | 2.5480 | 4.2961 | 4.2963 |
| (−0.01, 0.298, −0.321) | 2.5530 | 2.5530 | 4.2931 | 4.2932 |
| (−0.041, 0.338, −0.193) | 2.5059 | 2.5061 | 4.3394 | 4.3396 |
| (0.003, 0.482, −0.011) | 2.5540 | 2.5541 | 4.2869 | 4.2870 |
| (−0.016, 0.487, 0.028) | 2.5469 | 2.5470 | 4.2945 | 4.2946 |
| (−0.01, −0.452, −0.071) | 2.5515 | 2.5516 | 4.2897 | 4.2898 |
| (−0.041, −0.412, 0.057) | 2.5056 | 2.5058 | 4.3382 | 4.3384 |
| (0.003, 0.482, 0.489) | 2.5557 | 2.5557 | 4.2908 | 4.2908 |
| (−0.016, 0.487, −0.472) | 2.5484 | 2.5486 | 4.2982 | 4.2983 |
| (−0.01, −0.452, 0.429) | 2.5530 | 2.5531 | 4.2934 | 4.2934 |
| (−0.041, −0.412, −0.443) | 2.5062 | 2.5065 | 4.3414 | 4.3417 |

Over all the bands, weighted by how near each level is to its edge, the root mean square miss is 0.2 meV, or under 1% of kT at 300 K. The series doesn't overshoot the calculated edges.

### Valleys and band edges

A valley is a minimum of a band's distance from the gap. Minima with a barrier of under 15 meV between them count as one valley, which is placed at a point of symmetry if it holds one, and its depth is that of its lowest point. These lie within 0.3 eV of their edge. Copies are those that symmetry makes, less any that are joined in that way, and more copies or bands hold more carriers at the same energy. Each band here holds one electron to a cell, since the two spins are counted apart.

| Carriers | k | Depth (eV) | Copies | Bands |
| --- | --- | --- | --- | --- |
| holes | (0, 0, 0.5) | 0.000 | 1 | 1 |
| electrons | (0, 0, 0) | 0.000 | 1 | 1 |
| electrons | (0, 0, 0) | 0.213 | 1 | 1 |

The highest valence band is 0.67 eV wide among the calculated points, and the lowest conduction band 0.78 eV.

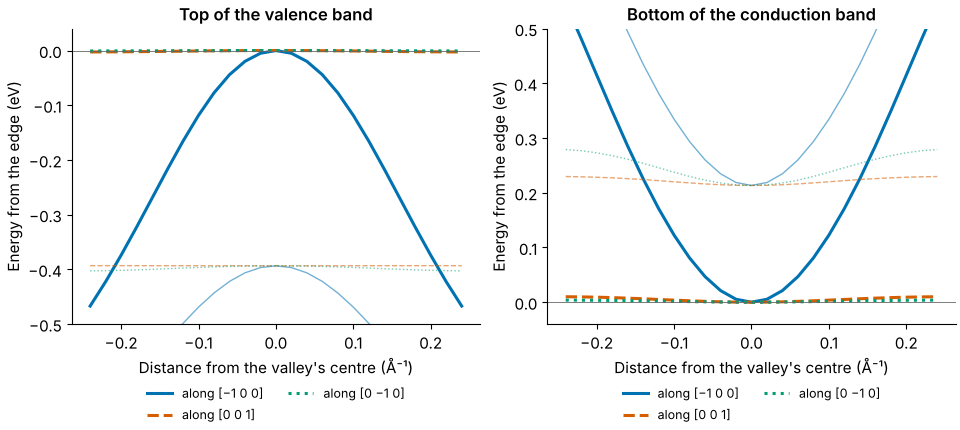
The interpolated bands of K5Mn5Se3Br9 (S12) near each edge, in r²SCAN+U, along the three principal axes of that side's conductivity. Thick lines are the band at the edge, and thin ones any of the next three that come into view. The two panels have their own scales.

The band at the holes' edge, in eV from that edge, through k = (0, 0, 0.5):

| Distance (Å⁻¹) | Along [−1 0 0] | Along [0 0 1] | Along [0 −1 0] |
| --- | --- | --- | --- |
| −0.24 | −0.4670 | −0.0026 | −0.0008 |
| −0.22 | −0.4225 | −0.0025 | −0.0007 |
| −0.20 | −0.3741 | −0.0023 | −0.0006 |
| −0.18 | −0.3228 | −0.0021 | −0.0005 |
| −0.16 | −0.2698 | −0.0018 | −0.0005 |
| −0.14 | −0.2168 | −0.0015 | −0.0004 |
| −0.12 | −0.1656 | −0.0012 | −0.0003 |
| −0.10 | −0.1185 | −0.0008 | −0.0002 |
| −0.08 | −0.0774 | −0.0005 | −0.0002 |
| −0.06 | −0.0442 | −0.0003 | −0.0001 |
| −0.04 | −0.0198 | −0.0001 | 0.0000 |
| −0.02 | −0.0050 | 0.0000 | 0.0000 |
| 0.00 | 0.0000 | 0.0000 | 0.0000 |
| 0.02 | −0.0050 | 0.0000 | 0.0000 |
| 0.04 | −0.0198 | −0.0001 | 0.0000 |
| 0.06 | −0.0442 | −0.0003 | −0.0001 |
| 0.08 | −0.0774 | −0.0005 | −0.0002 |
| 0.10 | −0.1185 | −0.0008 | −0.0002 |
| 0.12 | −0.1656 | −0.0012 | −0.0003 |
| 0.14 | −0.2168 | −0.0015 | −0.0004 |
| 0.16 | −0.2698 | −0.0018 | −0.0005 |
| 0.18 | −0.3228 | −0.0021 | −0.0005 |
| 0.20 | −0.3741 | −0.0023 | −0.0006 |
| 0.22 | −0.4225 | −0.0025 | −0.0007 |
| 0.24 | −0.4670 | −0.0026 | −0.0008 |

Its rise is its mean move away from the gap at ±0.04 Å⁻¹, and a parabola has m/mₑ = 3.81 eV Å² × k² over that rise. These masses are the fitted series' at this one point, and the next section's average over all the warm carriers.

| Along | Rise (meV) | Mass (mₑ) |
| --- | --- | --- |
| [−1 0 0] | 19.80 | 0.31 |
| [0 0 1] | 0.10 | flat |
| [0 −1 0] | 0.00 | flat |

The band at the electrons' edge, in eV from that edge, through k = (0, 0, 0):

| Distance (Å⁻¹) | Along [−1 0 0] | Along [0 0 1] | Along [0 −1 0] |
| --- | --- | --- | --- |
| −0.24 | 0.5460 | 0.0100 | 0.0038 |
| −0.22 | 0.4815 | 0.0097 | 0.0037 |
| −0.20 | 0.4152 | 0.0092 | 0.0035 |
| −0.18 | 0.3492 | 0.0084 | 0.0032 |
| −0.16 | 0.2855 | 0.0074 | 0.0029 |
| −0.14 | 0.2257 | 0.0063 | 0.0025 |
| −0.12 | 0.1712 | 0.0050 | 0.0021 |
| −0.10 | 0.1226 | 0.0038 | 0.0016 |
| −0.08 | 0.0809 | 0.0026 | 0.0011 |
| −0.06 | 0.0468 | 0.0016 | 0.0007 |
| −0.04 | 0.0213 | 0.0007 | 0.0003 |
| −0.02 | 0.0054 | 0.0002 | 0.0001 |
| 0.00 | 0.0000 | 0.0000 | 0.0000 |
| 0.02 | 0.0054 | 0.0002 | 0.0001 |
| 0.04 | 0.0213 | 0.0007 | 0.0003 |
| 0.06 | 0.0468 | 0.0016 | 0.0007 |
| 0.08 | 0.0809 | 0.0026 | 0.0011 |
| 0.10 | 0.1226 | 0.0038 | 0.0016 |
| 0.12 | 0.1712 | 0.0050 | 0.0021 |
| 0.14 | 0.2257 | 0.0063 | 0.0025 |
| 0.16 | 0.2855 | 0.0074 | 0.0029 |
| 0.18 | 0.3492 | 0.0084 | 0.0032 |
| 0.20 | 0.4152 | 0.0092 | 0.0035 |
| 0.22 | 0.4815 | 0.0097 | 0.0037 |
| 0.24 | 0.5460 | 0.0100 | 0.0038 |

Its rises and masses are found in the same way.

| Along | Rise (meV) | Mass (mₑ) |
| --- | --- | --- |
| [−1 0 0] | 21.30 | 0.29 |
| [0 0 1] | 0.70 | 8.7 |
| [0 −1 0] | 0.30 | 20 |

### Effective masses

The mass that counts for conduction averages over every valley and band that the carriers occupy. With one time τ between collisions, σ = ne²τ/m, so the calculated σ/τ and n give the tensor 1/m without any knowledge of τ.

For holes at 300 K, BoltzTraP2 returned these densities and conductivities, with σ/τ in 10¹⁶ S/(m s):

| Fermi level into the band (eV) | Holes per cm³ | xx | xy | xz | yy | yz | zz |
| --- | --- | --- | --- | --- | --- | --- | --- |
| −0.230 | 1.10×10¹⁶ | 0.0964 | 0.0000 | 0.0000 | 0.0000 | 0.0000 | 0.0000 |
| −0.210 | 2.37×10¹⁶ | 0.2089 | 0.0000 | −0.0001 | 0.0000 | 0.0000 | 0.0000 |
| −0.190 | 5.15×10¹⁶ | 0.4527 | −0.0001 | −0.0001 | 0.0000 | 0.0000 | 0.0001 |
| −0.170 | 1.12×10¹⁷ | 0.9808 | −0.0002 | −0.0003 | 0.0000 | 0.0000 | 0.0001 |
| −0.150 | 2.41×10¹⁷ | 2.1237 | −0.0004 | −0.0006 | 0.0000 | 0.0000 | 0.0003 |
| −0.130 | 5.22×10¹⁷ | 4.5924 | −0.0009 | −0.0013 | 0.0001 | 0.0000 | 0.0006 |
| −0.110 | 1.13×10¹⁸ | 9.9035 | −0.0020 | −0.0028 | 0.0001 | 0.0001 | 0.0013 |
| −0.090 | 2.41×10¹⁸ | 21.2315 | −0.0043 | −0.0059 | 0.0003 | 0.0001 | 0.0028 |
| −0.070 | 5.12×10¹⁸ | 44.9578 | −0.0091 | −0.0126 | 0.0006 | 0.0003 | 0.0059 |
| −0.050 | 1.06×10¹⁹ | 92.8449 | −0.0188 | −0.0260 | 0.0011 | 0.0006 | 0.0115 |
| −0.030 | 2.09×10¹⁹ | 182.8840 | −0.0370 | −0.0513 | 0.0021 | 0.0009 | 0.0205 |
| −0.010 | 3.81×10¹⁹ | 332.8820 | −0.0674 | −0.0934 | 0.0035 | 0.0013 | 0.0311 |
| +0.010 | 6.25×10¹⁹ | 543.1480 | −0.1100 | −0.1527 | 0.0053 | 0.0012 | 0.0382 |
| +0.030 | 9.14×10¹⁹ | 786.0220 | −0.1592 | −0.2213 | 0.0075 | 0.0005 | 0.0379 |

Between those rows, the 1.0×10¹⁷ holes per cm³ of a net doping of 10¹⁷ have this σ/τ, in the same unit:

```
    0.8796    -0.0002    -0.0002
   -0.0002     0.0000     0.0000
   -0.0002     0.0000     0.0001
```

Dividing by ne²/mₑ = 0.2818, also in that unit, gives 1/m in 1/mₑ:

```
    3.121    -0.001    -0.001
   -0.001     0.000     0.000
   -0.001     0.000     0.000
```

Its principal masses are 0.32 along [1 0 0], over 30 along [0 0 1] and over 30 along [0 1 0]. The conductivity mass of grains side by side is their harmonic mean, 0.961 mₑ. The Fermi level lies 0.173 eV from the edge, inside the gap, where one parabolic band of free electrons would hold 3.13×10¹⁶ per cm³. The density-of-states mass is therefore (1.00×10¹⁷/3.13×10¹⁶)^(2/3) = 2.17 mₑ.

With four different tenths of the k-points left out of the fit, though never the two at the edges, the conductivity mass is 0.9606, 0.9605, 0.9605 and 0.9601. Its largest change, 8.4×10⁻⁴ mₑ, is taken as the error from the sampling.

For electrons at 300 K, BoltzTraP2 returned these densities and conductivities, with σ/τ in 10¹⁶ S/(m s):

| Fermi level into the band (eV) | Electrons per cm³ | xx | xy | xz | yy | yz | zz |
| --- | --- | --- | --- | --- | --- | --- | --- |
| −0.226 | 1.06×10¹⁶ | 0.0971 | 0.0000 | 0.0000 | 0.0000 | 0.0000 | 0.0001 |
| −0.206 | 2.29×10¹⁶ | 0.2105 | 0.0000 | −0.0001 | 0.0000 | 0.0000 | 0.0003 |
| −0.186 | 4.97×10¹⁶ | 0.4562 | −0.0001 | −0.0001 | 0.0001 | 0.0000 | 0.0007 |
| −0.166 | 1.08×10¹⁷ | 0.9884 | −0.0002 | −0.0003 | 0.0002 | 0.0001 | 0.0014 |
| −0.146 | 2.33×10¹⁷ | 2.1402 | −0.0004 | −0.0006 | 0.0004 | 0.0002 | 0.0031 |
| −0.126 | 5.04×10¹⁷ | 4.6280 | −0.0009 | −0.0013 | 0.0008 | 0.0004 | 0.0067 |
| −0.106 | 1.09×10¹⁸ | 9.9798 | −0.0020 | −0.0028 | 0.0017 | 0.0009 | 0.0144 |
| −0.086 | 2.33×10¹⁸ | 21.3935 | −0.0043 | −0.0059 | 0.0035 | 0.0020 | 0.0304 |
| −0.066 | 4.94×10¹⁸ | 45.2935 | −0.0092 | −0.0126 | 0.0072 | 0.0041 | 0.0629 |
| −0.046 | 1.02×10¹⁹ | 93.5104 | −0.0189 | −0.0261 | 0.0142 | 0.0080 | 0.1236 |
| −0.026 | 2.02×10¹⁹ | 184.1070 | −0.0373 | −0.0514 | 0.0257 | 0.0144 | 0.2213 |
| −0.006 | 3.69×10¹⁹ | 334.9050 | −0.0678 | −0.0938 | 0.0403 | 0.0223 | 0.3407 |
| +0.014 | 6.06×10¹⁹ | 546.1360 | −0.1107 | −0.1536 | 0.0543 | 0.0283 | 0.4306 |
| +0.034 | 8.88×10¹⁹ | 790.0870 | −0.1603 | −0.2229 | 0.0666 | 0.0295 | 0.4479 |

Between those rows, the 1.0×10¹⁷ electrons per cm³ of a net doping of 10¹⁷ have this σ/τ, in the same unit:

```
    0.9178    -0.0002    -0.0003
   -0.0002     0.0002     0.0001
   -0.0003     0.0001     0.0013
```

Dividing by ne²/mₑ = 0.2818, also in that unit, gives 1/m in 1/mₑ:

```
    3.257    -0.001    -0.001
   -0.001     0.001     0.000
   -0.001     0.000     0.005
```

Its principal masses are 0.31 along [1 0 0], over 30 along [0 0 1] and over 30 along [0 1 0]. The conductivity mass of grains side by side is their harmonic mean, 0.920 mₑ. The Fermi level lies 0.168 eV from the edge, inside the gap, where one parabolic band of free electrons would hold 3.76×10¹⁶ per cm³. The density-of-states mass is therefore (1.00×10¹⁷/3.76×10¹⁶)^(2/3) = 1.92 mₑ.

With four different tenths of the k-points left out of the fit, though never the two at the edges, the conductivity mass is 0.9201, 0.9203, 0.9203 and 0.9205. Its largest change, 8.8×10⁻⁴ mₑ, is taken as the error from the sampling. BoltzTraP2's four fits and sums, for both carriers, took 9 s on 4 CPUs (AMD EPYC).

Hotter carriers reach further from the edge, where a band is no longer a parabola and other valleys begin:

| Carriers | T (K) | Lightest | Middle | Heaviest | Conductivity mass | Density-of-states mass |
| --- | --- | --- | --- | --- | --- | --- |
| holes | 300 | 0.320 | over 30 | over 30 | 0.961 | 2.17 |
| holes | 600 | 0.336 | over 30 | over 30 | 1.01 | 1.40 |
| holes | 900 | 0.360 | over 30 | over 30 | 1.08 | 1.09 |
| electrons | 300 | 0.307 | over 30 | over 30 | 0.920 | 1.92 |
| electrons | 600 | 0.322 | over 30 | over 30 | 0.966 | 1.32 |
| electrons | 900 | 0.338 | over 30 | over 30 | 1.01 | 1.06 |

### Polarons

A carrier in a polar crystal polarises the ions round it, and drags that cloud along. The coupling comes from the gap between the electronic permittivity ε∞ and the static one ε₀, which were calculated with the infrared response:

```
    3.902     0.000     0.000
    0.000     3.502    -0.055
    0.000    -0.055     3.497
```

```
   12.921    -0.001    -0.001
   -0.001     8.208     0.294
   -0.001     0.294     7.785
```

For long waves along x, y and z the longitudinal modes are the zeros of ε(ω), and each contributes a part of 1/ε∞ − 1/ε₀, here divided by three for the mean over the directions. The strongest are:

| Wave along | Energy (meV) | Frequency (THz) | Part of 1/ε∞ − 1/ε₀ |
| --- | --- | --- | --- |
| x | 24.1 | 5.83 | 0.0278 |
| x | 29.5 | 7.13 | 0.0181 |
| z | 29.0 | 7.01 | 0.0144 |
| y | 20.5 | 4.96 | 0.0101 |
| z | 27.0 | 6.52 | 0.0074 |
| y | 31.9 | 7.71 | 0.0070 |
| y | 26.7 | 6.45 | 0.0060 |
| x | 4.0 | 0.96 | 0.0044 |
| y | 25.1 | 6.06 | 0.0043 |
| x | 20.0 | 4.84 | 0.0041 |
| z | 16.9 | 4.08 | 0.0034 |
| y | 23.5 | 5.68 | 0.0034 |
| z | 25.8 | 6.25 | 0.0033 |
| y | 22.8 | 5.51 | 0.0032 |
| y | 25.8 | 6.24 | 0.0032 |
| z | 25.4 | 6.13 | 0.0027 |
| z | 20.5 | 4.95 | 0.0027 |
| y | 18.2 | 4.40 | 0.0026 |
| z | 23.8 | 5.75 | 0.0025 |
| y | 17.8 | 4.30 | 0.0024 |
| y | 14.4 | 3.48 | 0.0022 |
| z | 22.1 | 5.34 | 0.0020 |
| z | 13.0 | 3.14 | 0.0020 |
| x | 8.1 | 1.96 | 0.0015 |
| z | 16.5 | 3.99 | 0.0013 |
| z | 21.2 | 5.12 | 0.0013 |
| y | 5.5 | 1.33 | 0.0012 |
| z | 6.2 | 1.49 | 0.0012 |
| z | 14.1 | 3.42 | 0.0012 |
| y | 16.3 | 3.95 | 0.0011 |

All of them add up to 0.1667. They are replaced by the one phonon that a slow carrier would absorb as often, which is 19.8 meV at 300 K.

For holes, with their conductivity mass at 300 K, Fröhlich's coupling is α = (1/ε∞ − 1/ε₀) √(m Ry/ħω) = 0.1667 × √(0.961 × 13.606/0.0198) = 4.28. Feynman's model ties the carrier by a spring to a second particle that stands for the cloud, and chooses its two frequencies v and w, in units of ω, to make the energy least. At 0 K they are 3.75 and 2.31, which binds the polaron by 90.8 meV. At 300 K the free energy is least for 11.29 and 7.14. The length √(ħ/mω) is 20.0 Å, so the radius is 20.0 × √(3v/(2(v² − w²))) = 9.4 Å. That is only a few atoms, so the continuum is marginal. The mass rises by a factor of about (v/w)² = 2.50, and Hellwarth and Biaggio's formula gives a mobility of 4.4 cm²/(V s).

For electrons, with their conductivity mass at 300 K, Fröhlich's coupling is α = (1/ε∞ − 1/ε₀) √(m Ry/ħω) = 0.1667 × √(0.920 × 13.606/0.0198) = 4.19. Feynman's model ties the carrier by a spring to a second particle that stands for the cloud, and chooses its two frequencies v and w, in units of ω, to make the energy least. At 0 K they are 3.72 and 2.33, which binds the polaron by 88.7 meV. At 300 K the free energy is least for 11.21 and 7.18. The length √(ħ/mω) is 20.4 Å, so the radius is 20.4 × √(3v/(2(v² − w²))) = 9.7 Å. That is only a few atoms, so the continuum is marginal. The mass rises by a factor of about (v/w)² = 2.44, and Hellwarth and Biaggio's formula gives a mobility of 4.8 cm²/(V s).

| Carriers | T (K) | Phonon (meV) | α | v | w | Radius (Å) | Mobility (cm²/(V s)) |
| --- | --- | --- | --- | --- | --- | --- | --- |
| holes | 300 | 19.8 | 4.28 | 11.29 | 7.14 | 9.4 | 4.4 |
| holes | 600 | 19.8 | 4.28 | 20.38 | 14.93 | 8.0 | 3.5 |
| holes | 900 | 19.8 | 4.29 | 29.46 | 22.98 | 7.2 | 3.1 |
| electrons | 300 | 19.8 | 4.19 | 11.21 | 7.18 | 9.7 | 4.8 |
| electrons | 600 | 19.8 | 4.19 | 20.29 | 14.98 | 8.2 | 3.8 |
| electrons | 900 | 19.8 | 4.19 | 29.36 | 23.04 | 7.5 | 3.4 |

The model takes one round, parabolic band, with its mass at 300 K in every row, and one phonon, and leaves out the short-range pull of the lattice, which can trap a carrier even where the radius is large.

### The undoped crystal, and its dopants

A band holds carriers as N = 2(m kT/2πħ²)^(3/2) levels at its edge would, with m the density-of-states mass above. Heat then excites nᵢ = √(N_c N_v) exp(−E_g/2kT) of each kind. The gap is 1.726 eV, as these bands have it, and is kept at its value for atoms at rest.

| T (K) | N_c (per cm³) | N_v (per cm³) | E_g/2kT | nᵢ (per cm³) | Fermi level above the valence top (eV) |
| --- | --- | --- | --- | --- | --- |
| 300 | 6.68×10¹⁹ | 8.01×10¹⁹ | 33.39 | 2.31×10⁵ | 0.865 |
| 600 | 1.07×10²⁰ | 1.18×10²⁰ | 16.69 | 6.32×10¹² | 0.866 |
| 900 | 1.43×10²⁰ | 1.49×10²⁰ | 11.13 | 2.14×10¹⁵ | 0.865 |

A singly charged acceptor that kept the band's shape would hold one of its holes as a hydrogen atom does. With the mean static permittivity of 9.638, it is bound by 13.606 eV × 0.961/9.638² = 141 meV, at a radius of 0.529 Å × 9.638/0.961 = 5.3 Å. The band is far from round, and a carrier that can't spread along one axis is bound more tightly, so this is rough.

A singly charged donor that kept the band's shape would hold one of its electrons as a hydrogen atom does. With the mean static permittivity of 9.638, it is bound by 13.606 eV × 0.920/9.638² = 135 meV, at a radius of 0.529 Å × 9.638/0.920 = 5.5 Å. The band is far from round, and a carrier that can't spread along one axis is bound more tightly, so this is rough.

Doping fills the band, which moves the absorption edge up once the Fermi level is inside it, and the free carriers reflect light below their plasma energy ħ√((σ/τ)/(ε_vac ε∞)), where ε_vac is the vacuum's permittivity. Carriers with a mass over 3 are left out. With a mean ε∞ of 3.63, at 300 K:

| Carriers | Per cm³ | Fermi level into the band (eV) | Mean σ/τ (10¹⁶ S/(m s)) | Plasma energy (eV) |
| --- | --- | --- | --- | --- |
| holes | 10¹⁸ | −0.113 | 2.93 | 0.0199 |
| holes | 10¹⁹ | −0.052 | 29.3 | 0.0628 |
| holes | 10²⁰ | +0.036 | 286 | 0.196 |
| electrons | 10¹⁸ | −0.108 | 3.06 | 0.0203 |
| electrons | 10¹⁹ | −0.047 | 30.6 | 0.0641 |
| electrons | 10²⁰ | +0.042 | 295 | 0.199 |

### Limits

A mass's error bar is its largest change when a tenth of the k-points is left out of the fit. That covers the sampling alone, and not the functional or the model. Along [0 0 1] and [0 1 0] the holes' mass is over 3, so their motion that way would be by hopping, and band transport's values along it aren't to be believed. Along [0 0 1] and [0 1 0] the electrons' mass is over 3, so their motion that way would be by hopping, and band transport's values along it aren't to be believed. Spin–orbit coupling is left out of S12, though heavy elements make up much of a band edge in the run that relaxed the cell, so that side's mass is uncertain. Any open shell's filling is the one in which the run settled, and wasn't compared with others. No Boltzmann mobility is given. Moments that heat has disordered would scatter the carriers and change their bands, which this calculation leaves out. Whether the crystal can be doped is a question for its defects.

## Thermoelectric transport in K5Mn5Se3Br9 (S12)

The bands are VASP's, in r²SCAN, with a Hubbard U where the polymorph has one.

The values are those of state S12, which stands for the polymorph. The bands, and any rates of scattering, are those of the calculation of the carriers.

### From the bands alone

The Seebeck coefficient S is the mean entropy that a carrier takes with it, over its charge. It depends on how the time between collisions changes with energy, and not on its size, so with few carriers, all of one kind, the bands nearly settle it. Rigid bands are filled to each doping. Two simple models show how much it hangs on the scattering: one time for all carriers, and a rate in proportion to the density of states, as sound waves give. σ/τ is the conductivity for each second of that one time. A mean S is tr(σS)/tr σ, in which each direction counts by its conductivity, so off-diagonal terms can put it outside the three entries shown. The second model's rate can turn the sign of S, which is that model's doing and no prediction. Where heat excites about as many carriers as the doping gives, electrons and holes cancel in S, which then hangs on the gap and on the ratio of their times.

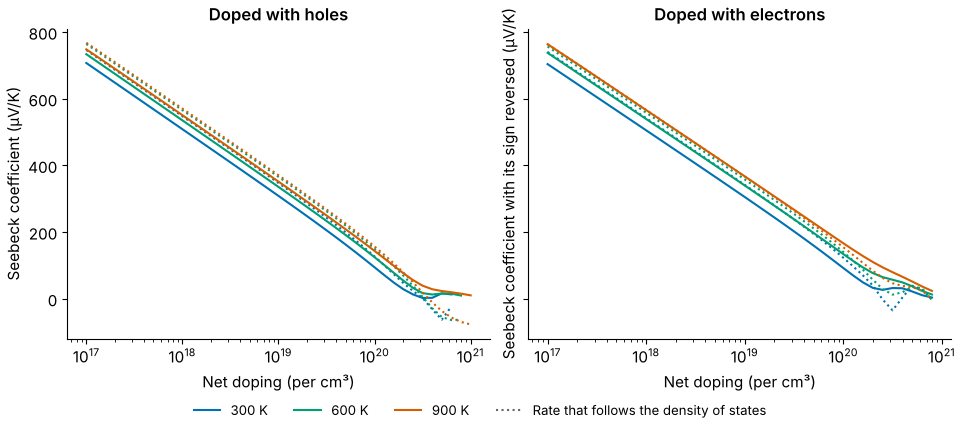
The Seebeck coefficient of K5Mn5Se3Br9 (S12) from its bands alone, for grains side by side. Solid lines give every carrier the same time between collisions, and dotted ones a rate of scattering in proportion to the density of states.

With holes, BoltzTraP2's sums give the following, with S in μV/K:

| T (K) | Net doping per cm³ | Fermi level into the band (eV) | S xx | S yy | S zz | Mean S | Mean S in the second model | σ/τ (S/(m s)) |
| --- | --- | --- | --- | --- | --- | --- | --- | --- |
| 300 | 10¹⁷ | −0.173 | +707 | +673 | +615 | +707 | +746 | 2.93×10¹⁵ |
| 300 | 3×10¹⁷ | −0.144 | +613 | +579 | +520 | +613 | +652 | 8.80×10¹⁵ |
| 300 | 10¹⁸ | −0.113 | +509 | +475 | +416 | +509 | +548 | 2.93×10¹⁶ |
| 300 | 3×10¹⁸ | −0.084 | +414 | +381 | +321 | +414 | +453 | 8.79×10¹⁶ |
| 300 | 10¹⁹ | −0.052 | +309 | +279 | +214 | +309 | +347 | 2.93×10¹⁷ |
| 300 | 3×10¹⁹ | −0.018 | +210 | +192 | +110 | +210 | +248 | 8.75×10¹⁷ |
| 300 | 10²⁰ | +0.036 | +94 | +121 | −28 | +94 | +127 | 2.86×10¹⁸ |
| 300 | 3×10²⁰ | +0.228 | +4 | +66 | +114 | +4 | +7 | 6.47×10¹⁸ |
| 600 | 10¹⁷ | −0.366 | +734 | +861 | +690 | +734 | +764 | 2.79×10¹⁵ |
| 600 | 3×10¹⁷ | −0.309 | +639 | +767 | +596 | +639 | +670 | 8.38×10¹⁵ |
| 600 | 10¹⁸ | −0.246 | +535 | +663 | +492 | +535 | +566 | 2.79×10¹⁶ |
| 600 | 3×10¹⁸ | −0.189 | +440 | +570 | +398 | +440 | +471 | 8.37×10¹⁶ |
| 600 | 10¹⁹ | −0.124 | +336 | +470 | +296 | +336 | +366 | 2.79×10¹⁷ |
| 600 | 3×10¹⁹ | −0.061 | +238 | +388 | +209 | +238 | +267 | 8.30×10¹⁷ |
| 600 | 10²⁰ | +0.029 | +125 | +330 | +180 | +125 | +150 | 2.68×10¹⁸ |
| 600 | 3×10²⁰ | +0.224 | +20 | +403 | +374 | +20 | +13 | 6.18×10¹⁸ |
| 900 | 10¹⁷ | −0.567 | +748 | +1132 | +1009 | +748 | +768 | 2.61×10¹⁵ |
| 900 | 3×10¹⁷ | −0.481 | +655 | +1066 | +920 | +655 | +674 | 7.83×10¹⁵ |
| 900 | 10¹⁸ | −0.388 | +551 | +966 | +817 | +551 | +571 | 2.61×10¹⁶ |
| 900 | 3×10¹⁸ | −0.302 | +456 | +872 | +725 | +456 | +476 | 7.82×10¹⁶ |
| 900 | 10¹⁹ | −0.206 | +351 | +769 | +629 | +352 | +371 | 2.60×10¹⁷ |
| 900 | 3×10¹⁹ | −0.113 | +255 | +675 | +555 | +255 | +273 | 7.72×10¹⁷ |
| 900 | 10²⁰ | +0.009 | +143 | +570 | +511 | +144 | +157 | 2.46×10¹⁸ |
| 900 | 3×10²⁰ | +0.208 | +42 | +415 | +402 | +43 | +26 | 5.72×10¹⁸ |
| 900 | 10²¹ | +0.495 | +8 | +175 | +142 | +10 | −77 | 7.72×10¹⁸ |

With four different tenths of the k-points left out of the fit, the mean S at 300 K and 10¹⁹ holes per cm³ is +308.6, +308.6, +308.6 and +308.6.

With electrons, BoltzTraP2's sums give the following, with S in μV/K:

| T (K) | Net doping per cm³ | Fermi level into the band (eV) | S xx | S yy | S zz | Mean S | Mean S in the second model | σ/τ (S/(m s)) |
| --- | --- | --- | --- | --- | --- | --- | --- | --- |
| 300 | 10¹⁷ | −0.168 | −704 | −655 | −616 | −704 | −740 | 3.06×10¹⁵ |
| 300 | 3×10¹⁷ | −0.140 | −609 | −560 | −521 | −609 | −646 | 9.19×10¹⁵ |
| 300 | 10¹⁸ | −0.108 | −506 | −457 | −417 | −505 | −542 | 3.06×10¹⁶ |
| 300 | 3×10¹⁸ | −0.080 | −411 | −363 | −322 | −410 | −447 | 9.19×10¹⁶ |
| 300 | 10¹⁹ | −0.047 | −306 | −263 | −215 | −305 | −342 | 3.06×10¹⁷ |
| 300 | 3×10¹⁹ | −0.013 | −207 | −184 | −113 | −207 | −243 | 9.11×10¹⁷ |
| 300 | 10²⁰ | +0.042 | −92 | −259 | +17 | −92 | −123 | 2.95×10¹⁸ |
| 300 | 3×10²⁰ | +0.215 | −30 | −146 | −68 | −31 | +33 | 7.66×10¹⁸ |
| 600 | 10¹⁷ | −0.361 | −738 | −991 | −651 | −738 | −757 | 2.92×10¹⁵ |
| 600 | 3×10¹⁷ | −0.304 | −643 | −896 | −557 | −643 | −662 | 8.75×10¹⁵ |
| 600 | 10¹⁸ | −0.241 | −539 | −792 | −453 | −539 | −558 | 2.92×10¹⁶ |
| 600 | 3×10¹⁸ | −0.184 | −444 | −698 | −358 | −444 | −463 | 8.74×10¹⁶ |
| 600 | 10¹⁹ | −0.120 | −340 | −595 | −252 | −340 | −358 | 2.91×10¹⁷ |
| 600 | 3×10¹⁹ | −0.056 | −243 | −501 | −153 | −243 | −260 | 8.67×10¹⁷ |
| 600 | 10²⁰ | +0.033 | −134 | −379 | −43 | −134 | −141 | 2.81×10¹⁸ |
| 600 | 3×10²⁰ | +0.201 | −58 | −126 | −43 | −59 | −14 | 7.60×10¹⁸ |
| 900 | 10¹⁷ | −0.563 | −764 | −928 | −688 | −764 | −764 | 2.79×10¹⁵ |
| 900 | 3×10¹⁷ | −0.478 | −670 | −834 | −594 | −670 | −670 | 8.35×10¹⁵ |
| 900 | 10¹⁸ | −0.385 | −566 | −730 | −490 | −566 | −566 | 2.78×10¹⁶ |
| 900 | 3×10¹⁸ | −0.299 | −471 | −635 | −396 | −471 | −471 | 8.35×10¹⁶ |
| 900 | 10¹⁹ | −0.203 | −367 | −529 | −292 | −367 | −366 | 2.78×10¹⁷ |
| 900 | 3×10¹⁹ | −0.111 | −272 | −428 | −197 | −272 | −269 | 8.27×10¹⁷ |
| 900 | 10²⁰ | +0.010 | −166 | −299 | −104 | −167 | −155 | 2.68×10¹⁸ |
| 900 | 3×10²⁰ | +0.187 | −83 | −116 | −107 | −83 | −50 | 7.33×10¹⁸ |

With four different tenths of the k-points left out of the fit, the mean S at 300 K and 10¹⁹ electrons per cm³ is −305.6, −305.6, −305.5 and −305.5.

### Limits

The error bar on a Seebeck coefficient from the bands alone is its largest change when a tenth of the k-points is left out of the fit. That covers the sampling alone, and not the functional or the model. Along [0 0 1] and [0 1 0] the holes' mass is over 3, so their motion that way would be by hopping, and band transport's values along it aren't to be believed. Along [0 0 1] and [0 1 0] the electrons' mass is over 3, so their motion that way would be by hopping, and band transport's values along it aren't to be believed. Spin–orbit coupling is left out of S12, though heavy elements make up much of a band edge in the run that relaxed the cell, so that side's mass is uncertain. U − J is 1.6 eV on Mn d, as fixed by matching HSE06's moment in polymorph F1. The moments were started opposed, as in the lowest of the calculated orders that fit this cell (by our DFT code's r²SCAN+U), and the cell ended with 5.0 μB. That state is kept at every temperature. That parts the two spins' edges by 393 meV for holes and 213 meV for electrons. Once heat disorders the moments both spins would count alike, which can double a band's effective density of states and add up to (k/e) ln 2 to the size of its Seebeck coefficient. Any open shell's filling is the one in which the run settled, and wasn't compared with others. No power factor is given. Moments that heat has disordered would scatter the carriers and change their bands, which this calculation leaves out. The bands are taken as rigid, and as they are at 0 K. Whether the crystal can be doped so far, or survives these temperatures, isn't decided here.

## The gap against temperature of K5Mn5Se3Br9 in polymorph S12

Structure: S12 (Pm), 22 atoms
Spins: collinear, with opposed sublattices (Mn↑, Mn↓, Mn↑, Mn↓, Mn↑), held fully ordered at every temperature; U − J: Mn 1.6 eV, from the calculation of the Hubbard U in polymorph F1

Atoms move even at 0 K, and that moves the band edges. The shift is found here by freezing the motion. In a supercell every phonon is given its root mean square amplitude at a temperature, with a random sign, and DFT gives the levels of that one arrangement. Each pattern of signs is calculated forward and reversed, which cancels every term that is odd in the displacements, and several patterns show how much is left of the cross terms between modes. The same signs serve at every temperature. Freezing the atoms is sound between levels that lie far more than a phonon's energy apart, and is rough for closer ones.

The levels are from VASP with r²SCAN+rVV10+U at a cutoff of 500 eV. The density is summed at the one wave vector (¼, ¼, ¼) of the supercell, which can split degenerate levels a little, and the wave vectors of the band edges are added with no weight. The weighted point alone sets the Fermi level, so the occupations that VASP prints at the others mean nothing, and the edges are found by counting bands. Only differences from the same supercell at rest are used. A single edge's shift is measured from the cell's mean electrostatic potential, and only the gap's is free of that reference.

### The magnetic state

The crystal's own cell was first run in r²SCAN+rVV10+U with its moment free, at 600 eV and on a 6×2×2 mesh. VASP's last line, and its levels at the edges, were:

```
   1 F= -.31032917E+03 E0= -.31032917E+03  d E =-.332766E-12  mag=     5.0000
 spin component 1
 k-point     9 :       0.0000    0.0000    0.5000
  band No.  band energies     occupation
    102       1.9586      1.00000
    103       2.5420      1.00000
    104       4.4824      0.00000
    105       5.2090      0.00000
 spin component 2
 k-point     1 :       0.0000    0.0000    0.0000
  band No.  band energies     occupation
     97       1.6123      1.00000
     98       2.1498      1.00000
     99       4.2542      0.00000
    100       5.1819      0.00000
```

The moments within the atoms' spheres, in μB, are +4.37 on Mn, −4.42 on Mn, +4.45 on Mn, −4.42 on Mn and +4.46 on Mn, and the gap is 1.712 eV. Every supercell is held at this cell's net moment, 5 μB for each cell in it, and takes these edges' wave vectors. The supercells' energies can't be compared with this one, as their cutoff and wave vectors differ.

### The supercells and their phonons

A displaced supercell samples only the phonons whose waves fit it, so it should be wide in every direction. Among the multiples of the cell of its size, the roundest was taken, and a smaller one to show how much the size matters.

| Supercell | Atoms | Rows, in the cell's vectors | Lengths (Å) | Volume (Å³) |
| --- | --- | --- | --- | --- |
| Main | 66 | 3 0 0; −1 1 0; 1 0 1 | 12.04, 12.95, 13.22 | 1856 |
| Small | 22 | 1 0 0; 0 1 0; 0 0 1 | 4.01, 12.31, 12.59 | 619 |

The phonons come from PET-OMat, a potential learned from spin-polarised PBE and PBE+U, which is the one meant here unless another is named, by displacements of 0.02 Å at DFT's lattice. Its atoms were first relaxed, and moved by at most 0.051 Å. The modes are then laid on DFT's own positions. The main supercell has 195 modes besides the translations, all real. Their frequencies in THz are:

```
0.64 0.92 0.94 0.96 1.16 1.19 1.19 1.23 1.30 1.30 1.32 1.32 1.34 1.45 1.46 1.46
1.49 1.51 1.51 1.53 1.53 1.56 1.61 1.61 1.62 1.68 1.68 1.68 1.71 1.73 1.73 1.77
1.78 1.78 1.80 1.81 1.81 1.89 1.89 1.89 1.94 1.94 1.97 1.97 1.97 2.02 2.03 2.04
2.04 2.08 2.08 2.13 2.15 2.15 2.20 2.20 2.23 2.23 2.26 2.30 2.30 2.35 2.38 2.38
2.41 2.41 2.41 2.45 2.45 2.50 2.50 2.50 2.57 2.59 2.60 2.60 2.64 2.64 2.67 2.67
2.67 2.73 2.74 2.74 2.75 2.76 2.76 2.83 2.83 2.85 2.87 2.87 2.93 2.97 2.97 2.98
2.98 2.99 3.00 3.04 3.08 3.08 3.14 3.14 3.15 3.19 3.22 3.23 3.24 3.24 3.34 3.34
3.43 3.43 3.50 3.53 3.53 3.55 3.55 3.56 3.58 3.58 3.58 3.63 3.63 3.65 3.71 3.71
3.71 3.75 3.75 3.77 3.82 3.83 3.83 3.85 3.88 3.88 3.92 3.92 4.00 4.00 4.00 4.07
4.07 4.13 4.13 4.18 4.22 4.22 4.34 4.34 4.35 4.39 4.39 4.46 4.47 4.47 4.53 4.57
4.57 4.57 4.64 4.70 4.70 4.75 4.75 4.75 4.90 4.90 4.94 4.94 4.98 5.00 5.00 5.06
5.14 5.14 5.35 5.47 5.47 5.55 5.63 5.63 5.74 6.09 6.29 6.29 6.36 6.46 6.93 6.93
7.10 7.10 7.38
```

A mode of angular frequency ω has the mean square amplitude σ² = (ħ/2ω) coth(ħω/2kT), in coordinates weighted by the square root of the mass. Summed over the modes, that gives each element's root mean square displacement along one axis, in pm:

| T (K) | K | Mn | Se | Br |
| --- | --- | --- | --- | --- |
| 0 | 6.8 | 5.5 | 4.6 | 5.3 |
| 75 | 8.6 | 7.4 | 6.1 | 7.3 |
| 150 | 11.4 | 9.8 | 8.1 | 9.8 |
| 300 | 15.9 | 13.6 | 11.2 | 13.7 |
| 600 | 22.3 | 19.1 | 15.8 | 19.3 |

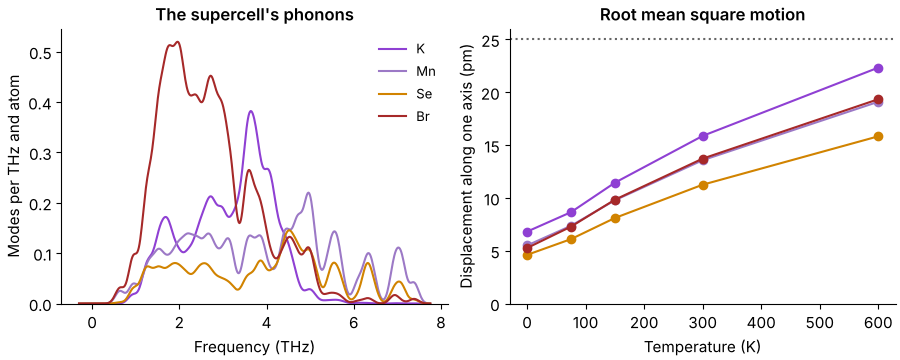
The phonons from which the supercell of 66 atoms is displaced, divided among the elements by their shares of each mode's kinetic energy (left), and each element's harmonic motion (right). Temperatures at which any element passes the dotted line aren't used.

Harmonic motion is taken as a guide only up to 25 pm, and the supercells are displaced as at 0, 300 and 600 K.

### The main supercell, of 66 atoms

At rest its 603 electrons fill 309 and 294 bands in the two spins. VASP's settings, its cycles and its levels round the gap were:

```
ENCUT = 500
EDIFF = 1.98e-05
NBANDS = 369
ISMEAR = 0
SIGMA = 0.02
ISPIN = 2
NUPDOWN = 15
LDAU = True
LDAUL = -1 2 -1 -1
LDAUU = 0.0 1.6 0.0 0.0
METAGGA = R2SCAN
LUSE_VDW = True
BPARAM = 11.95
CPARAM = 0.0093
ISYM = -1
```

```
       N       E                     dE             d eps       ncg     rms          rms(c)
DAV:   1     0.110820020619E+05    0.11082E+05   -0.24101E+05  5235   0.158E+03
DAV:   2     0.152036576446E+04   -0.95616E+04   -0.92433E+04  8340   0.114E+03
DAV:   3    -0.675333342597E+03   -0.21957E+04   -0.20966E+04  8910   0.670E+02
DAV:   4    -0.108757922197E+04   -0.41225E+03   -0.39657E+03  9000   0.379E+02
DAV:   5    -0.116285254326E+04   -0.75273E+02   -0.72402E+02  9000   0.142E+02
DAV:   6    -0.118328116172E+04   -0.20429E+02   -0.19311E+02  9000   0.528E+01    0.146E+02
DAV:   7    -0.892541210808E+03    0.29074E+03   -0.11517E+03  7965   0.167E+02    0.470E+01
DAV:   8    -0.920889587431E+03   -0.28348E+02   -0.29283E+02  8730   0.977E+01    0.346E+01
DAV:   9    -0.928697107743E+03   -0.78075E+01   -0.48744E+01  8610   0.365E+01    0.175E+01
DAV:  10    -0.930391620663E+03   -0.16945E+01   -0.16578E+01  7935   0.235E+01    0.571E+00
DAV:  11    -0.930636794658E+03   -0.24517E+00   -0.83659E+00  8085   0.141E+01    0.382E+00
DAV:  12    -0.930823526019E+03   -0.18673E+00   -0.20356E+00  8805   0.656E+00    0.182E+00
DAV:  13    -0.930857952003E+03   -0.34426E-01   -0.50284E-01  8760   0.471E+00    0.115E+00
DAV:  14    -0.930876209709E+03   -0.18258E-01   -0.26849E-01  8070   0.448E+00    0.608E-01
DAV:  15    -0.930873276677E+03    0.29330E-02   -0.75648E-02  8220   0.302E+00    0.297E-01
DAV:  16    -0.930872664451E+03    0.61223E-03   -0.26561E-02  8910   0.105E+00    0.229E-01
DAV:  17    -0.930871330888E+03    0.13336E-02   -0.69400E-03  8220   0.930E-01    0.129E-01
DAV:  18    -0.930870725490E+03    0.60540E-03   -0.31563E-03  8535   0.277E-01    0.740E-02
DAV:  19    -0.930870682026E+03    0.43464E-04   -0.14815E-03  7770   0.227E-01    0.589E-02
DAV:  20    -0.930870700331E+03   -0.18306E-04   -0.46460E-04  6555   0.983E-02    0.419E-02
DAV:  21    -0.930870744651E+03   -0.44320E-04   -0.14244E-04  4965   0.686E-02    0.291E-02
DAV:  22    -0.930870821927E+03   -0.77276E-04   -0.62760E-05  4080   0.786E-02    0.140E-02
DAV:  23    -0.930870824981E+03   -0.30537E-05   -0.82432E-05  4815   0.550E-02
   1 F= -.93087082E+03 E0= -.93087082E+03  d E =-.167489E-20  mag=    15.0000
```

```
 spin component 1
 k-point     2 :       0.0000    0.0000   -0.5000
  band No.  band energies     occupation
    304       1.4827      1.00000
    305       1.6888      1.00000
    306       1.8833      1.00000
    307       1.8833      1.00000
    308       1.9585      1.00000
    309       2.5426      0.00002
    310       4.4836      0.00000
    311       5.0533      0.00000
    312       5.0533      0.00000
    313       5.1890      0.00000
    314       5.1890      0.00000
    315       5.2128      0.00000
 spin component 2
 k-point     3 :       0.0000    0.0000    0.0000
  band No.  band energies     occupation
    289       1.5469      1.00000
    290       1.5470      1.00000
    291       1.6122      1.00000
    292       1.6891      1.00000
    293       1.6891      1.00000
    294       2.1502      0.42900
    295       4.2560      0.00000
    296       4.9930      0.00000
    297       4.9931      0.00000
    298       5.1823      0.00000
    299       5.2393      0.00000
    300       5.2393      0.00000
```

In the supercell's zone the valence edge lies at (0, 0, −0.5) in spin 1, and the conduction edge at Γ in spin 2. The gap at rest is 4.2560 − 2.5426 = 1.7134 eV, the energy is −930.8708 eV, and the root mean square force 0.055 eV/Å.

Vibrations mix levels that are closer than a phonon's energy, which here reaches 31 meV. So each edge is followed as the mean of a group of levels, cut off at the widest spacing that starts within 35 meV of the edge and ends beyond 35 meV. That is one level for the valence edge, at 2.5426 eV, and one level for the conduction edge, at 4.2560 eV. Their separation at rest is 1.7134 eV, and its change is taken as the gap's shift.

#### Main supercell at 0 K

Pattern 1, forward: 21 cycles, last rms(c) 0.0043, energy −930.1663 eV, root mean square force 0.183 eV/Å.

```
 spin component 1
 k-point     2 :       0.0000    0.0000   -0.5000
  band No.  band energies     occupation
    304       1.5730      1.00000
    305       1.6489      1.00000
    306       1.8516      1.00000
    307       1.8857      1.00000
    308       2.0284      1.00000
    309       2.5887      1.00000
    310       4.4405      0.00000
    311       4.9752      0.00000
    312       5.0507      0.00000
    313       5.1569      0.00000
    314       5.1982      0.00000
    315       5.2307      0.00000
 spin component 2
 k-point     3 :       0.0000    0.0000    0.0000
  band No.  band energies     occupation
    289       1.4400      1.00000
    290       1.5486      1.00000
    291       1.6215      1.00000
    292       1.7027      1.00000
    293       1.7764      1.00000
    294       2.1475      1.00000
    295       4.1945      0.00000
    296       4.9134      0.00000
    297       4.9661      0.00000
    298       5.1631      0.00000
    299       5.1735      0.00000
    300       5.2015      0.00000
```

Pattern 1, reversed: 24 cycles, last rms(c) 0.0005, energy −930.1197 eV, root mean square force 0.211 eV/Å.

```
 spin component 1
 k-point     2 :       0.0000    0.0000   -0.5000
  band No.  band energies     occupation
    304       1.5116      1.00000
    305       1.7591      1.00000
    306       1.8572      1.00000
    307       1.9361      1.00000
    308       1.9850      1.00000
    309       2.5113      0.00000
    310       4.5095      0.00000
    311       5.0161      0.00000
    312       5.1016      0.00000
    313       5.1390      0.00000
    314       5.1818      0.00000
    315       5.2141      0.00000
 spin component 2
 k-point     3 :       0.0000    0.0000    0.0000
  band No.  band energies     occupation
    289       1.5223      1.00000
    290       1.6023      1.00000
    291       1.6552      1.00000
    292       1.6969      1.00000
    293       1.7242      1.00000
    294       2.1427      0.00236
    295       4.3073      0.00000
    296       4.9872      0.00000
    297       5.0377      0.00000
    298       5.1485      0.00000
    299       5.1909      0.00000
    300       5.2280      0.00000
```

Pattern 2, forward: 23 cycles, last rms(c) 0.0010, energy −930.1322 eV, root mean square force 0.196 eV/Å.

```
 spin component 1
 k-point     2 :       0.0000    0.0000   -0.5000
  band No.  band energies     occupation
    304       1.5429      1.00000
    305       1.6788      1.00000
    306       1.8565      1.00000
    307       1.8880      1.00000
    308       1.9705      1.00000
    309       2.5869      0.99996
    310       4.4169      0.00000
    311       4.9796      0.00000
    312       5.0148      0.00000
    313       5.1246      0.00000
    314       5.1390      0.00000
    315       5.1534      0.00000
 spin component 2
 k-point     3 :       0.0000    0.0000    0.0000
  band No.  band energies     occupation
    289       1.4638      1.00000
    290       1.5314      1.00000
    291       1.5643      1.00000
    292       1.6781      1.00000
    293       1.7578      1.00000
    294       2.0960      1.00000
    295       4.1757      0.00000
    296       4.8868      0.00000
    297       4.9491      0.00000
    298       5.1608      0.00000
    299       5.1844      0.00000
    300       5.2024      0.00000
```

Pattern 2, reversed: 22 cycles, last rms(c) 0.0027, energy −930.1334 eV, root mean square force 0.208 eV/Å.

```
 spin component 1
 k-point     2 :       0.0000    0.0000   -0.5000
  band No.  band energies     occupation
    304       1.5165      1.00000
    305       1.7169      1.00000
    306       1.8864      1.00000
    307       1.9194      1.00000
    308       1.9782      1.00000
    309       2.5260      1.00000
    310       4.5532      0.00000
    311       5.0579      0.00000
    312       5.0876      0.00000
    313       5.2176      0.00000
    314       5.2220      0.00000
    315       5.2537      0.00000
 spin component 2
 k-point     3 :       0.0000    0.0000    0.0000
  band No.  band energies     occupation
    289       1.5738      1.00000
    290       1.5956      1.00000
    291       1.6626      1.00000
    292       1.6962      1.00000
    293       1.7629      1.00000
    294       2.2275      1.00000
    295       4.3272      0.00000
    296       5.0224      0.00000
    297       5.0687      0.00000
    298       5.1533      0.00000
    299       5.2100      0.00000
    300       5.2421      0.00000
```

Pattern 3, forward: 23 cycles, last rms(c) 0.0010, energy −930.1922 eV, root mean square force 0.201 eV/Å.

```
 spin component 1
 k-point     2 :       0.0000    0.0000   -0.5000
  band No.  band energies     occupation
    304       1.5102      1.00000
    305       1.6527      1.00000
    306       1.8585      1.00000
    307       1.8660      1.00000
    308       1.9210      1.00000
    309       2.5024      0.00077
    310       4.5115      0.00000
    311       5.0357      0.00000
    312       5.0580      0.00000
    313       5.2009      0.00000
    314       5.2373      0.00000
    315       5.2549      0.00000
 spin component 2
 k-point     3 :       0.0000    0.0000    0.0000
  band No.  band energies     occupation
    289       1.5631      1.00000
    290       1.6131      1.00000
    291       1.6480      1.00000
    292       1.6671      1.00000
    293       1.7337      1.00000
    294       2.1817      1.00000
    295       4.2702      0.00000
    296       4.9616      0.00000
    297       5.0250      0.00000
    298       5.1719      0.00000
    299       5.1859      0.00000
    300       5.1907      0.00000
```

Pattern 3, reversed: 24 cycles, last rms(c) 0.0007, energy −930.1071 eV, root mean square force 0.203 eV/Å.

```
 spin component 1
 k-point     2 :       0.0000    0.0000   -0.5000
  band No.  band energies     occupation
    304       1.5957      1.00000
    305       1.7393      1.00000
    306       1.8832      1.00000
    307       1.9294      1.00000
    308       2.0430      1.00000
    309       2.6028      0.99474
    310       4.4572      0.00000
    311       4.9852      0.00000
    312       5.0149      0.00000
    313       5.1059      0.00000
    314       5.1555      0.00000
    315       5.2062      0.00000
 spin component 2
 k-point     3 :       0.0000    0.0000    0.0000
  band No.  band energies     occupation
    289       1.5109      1.00000
    290       1.5489      1.00000
    291       1.5781      1.00000
    292       1.6728      1.00000
    293       1.7495      1.00000
    294       2.1416      1.00000
    295       4.2348      0.00000
    296       4.9297      0.00000
    297       4.9934      0.00000
    298       5.1583      0.00000
    299       5.2273      0.00000
    300       5.2582      0.00000
```

| Pattern | Separation, forward (eV) | Reversed (eV) | Their mean (eV) | Less that at rest (meV) | Valence edge's shift (meV) | Conduction edge's shift (meV) |
| --- | --- | --- | --- | --- | --- | --- |
| 1 | 1.6058 | 1.7960 | 1.7009 | −12.5 | +7.4 | −5.1 |
| 2 | 1.5888 | 1.8012 | 1.6950 | −18.4 | +13.8 | −4.6 |
| 3 | 1.7678 | 1.6320 | 1.6999 | −13.5 | +10.0 | −3.5 |

The mean shift of the gap is −14.8 meV, with a standard error of 1.8 meV over the 3 patterns.

#### Main supercell at 300 K

Pattern 1, forward: 23 cycles, last rms(c) 0.0009, energy −927.7849 eV, root mean square force 0.367 eV/Å.

```
 spin component 1
 k-point     2 :       0.0000    0.0000   -0.5000
  band No.  band energies     occupation
    304       1.6405      1.00000
    305       1.6799      1.00000
    306       1.8577      1.00000
    307       1.9022      1.00000
    308       2.1203      1.00000
    309       2.6268      0.05807
    310       4.4136      0.00000
    311       4.9172      0.00000
    312       5.0181      0.00000
    313       5.1051      0.00000
    314       5.1595      0.00000
    315       5.2274      0.00000
 spin component 2
 k-point     3 :       0.0000    0.0000    0.0000
  band No.  band energies     occupation
    289       1.4190      1.00000
    290       1.5707      1.00000
    291       1.6393      1.00000
    292       1.7524      1.00000
    293       1.8392      1.00000
    294       2.1379      1.00000
    295       4.1735      0.00000
    296       4.8493      0.00000
    297       4.9077      0.00000
    298       5.0835      0.00000
    299       5.1086      0.00000
    300       5.1317      0.00000
```

Pattern 1, reversed: 23 cycles, last rms(c) 0.0010, energy −927.7190 eV, root mean square force 0.410 eV/Å.

```
 spin component 1
 k-point     2 :       0.0000    0.0000   -0.5000
  band No.  band energies     occupation
    304       1.5568      1.00000
    305       1.7347      1.00000
    306       1.8678      1.00000
    307       1.9368      1.00000
    308       2.0025      1.00000
    309       2.4939      1.00000
    310       4.4965      0.00000
    311       4.9416      0.00000
    312       5.0651      0.00000
    313       5.0729      0.00000
    314       5.1427      0.00000
    315       5.2178      0.00000
 spin component 2
 k-point     3 :       0.0000    0.0000    0.0000
  band No.  band energies     occupation
    289       1.4494      1.00000
    290       1.6158      1.00000
    291       1.6992      1.00000
    292       1.7567      1.00000
    293       1.7923      1.00000
    294       2.1251      1.00000
    295       4.3093      0.00000
    296       4.9228      0.00000
    297       4.9800      0.00000
    298       5.0697      0.00000
    299       5.1071      0.00000
    300       5.1505      0.00000
```

Pattern 2, forward: 23 cycles, last rms(c) 0.0011, energy −927.7767 eV, root mean square force 0.357 eV/Å.

```
 spin component 1
 k-point     2 :       0.0000    0.0000   -0.5000
  band No.  band energies     occupation
    304       1.6551      1.00000
    305       1.6842      1.00000
    306       1.8543      1.00000
    307       1.9104      1.00000
    308       2.0326      1.00000
    309       2.6296      0.96501
    310       4.3990      0.00000
    311       4.8846      0.00000
    312       4.9740      0.00000
    313       5.0621      0.00000
    314       5.0631      0.00000
    315       5.1065      0.00000
 spin component 2
 k-point     3 :       0.0000    0.0000    0.0000
  band No.  band energies     occupation
    289       1.4324      1.00000
    290       1.5396      1.00000
    291       1.5984      1.00000
    292       1.7399      1.00000
    293       1.8822      1.00000
    294       2.1146      1.00000
    295       4.1158      0.00000
    296       4.7637      0.00000
    297       4.9175      0.00000
    298       5.1104      0.00000
    299       5.1130      0.00000
    300       5.1404      0.00000
```

Pattern 2, reversed: 21 cycles, last rms(c) 0.0048, energy −927.6710 eV, root mean square force 0.417 eV/Å.

```
 spin component 1
 k-point     2 :       0.0000    0.0000   -0.5000
  band No.  band energies     occupation
    304       1.5849      1.00000
    305       1.7251      1.00000
    306       1.8554      1.00000
    307       1.9143      1.00000
    308       2.0128      1.00000
    309       2.5291      1.00000
    310       4.5986      0.00000
    311       5.0269      0.00000
    312       5.0613      0.00000
    313       5.1961      0.00000
    314       5.2039      0.00000
    315       5.2535      0.00000
 spin component 2
 k-point     3 :       0.0000    0.0000    0.0000
  band No.  band energies     occupation
    289       1.5677      1.00000
    290       1.5809      1.00000
    291       1.6949      1.00000
    292       1.7846      1.00000
    293       1.8606      1.00000
    294       2.2800      0.53928
    295       4.3567      0.00000
    296       5.0038      0.00000
    297       5.0602      0.00000
    298       5.1012      0.00000
    299       5.1626      0.00000
    300       5.2285      0.00000
```

Pattern 3, forward: 23 cycles, last rms(c) 0.0011, energy −927.9599 eV, root mean square force 0.366 eV/Å.

```
 spin component 1
 k-point     2 :       0.0000    0.0000   -0.5000
  band No.  band energies     occupation
    304       1.5751      1.00000
    305       1.6413      1.00000
    306       1.8071      1.00000
    307       1.8644      1.00000
    308       1.9104      1.00000
    309       2.4636      1.00000
    310       4.5124      0.00000
    311       4.9557      0.00000
    312       5.0027      0.00000
    313       5.1591      0.00000
    314       5.2116      0.00000
    315       5.2869      0.00000
 spin component 2
 k-point     3 :       0.0000    0.0000    0.0000
  band No.  band energies     occupation
    289       1.5517      1.00000
    290       1.6012      1.00000
    291       1.6738      1.00000
    292       1.7014      1.00000
    293       1.8138      1.00000
    294       2.2172      1.00000
    295       4.2777      0.00000
    296       4.8996      0.00000
    297       5.0197      0.00000
    298       5.0752      0.00000
    299       5.1266      0.00000
    300       5.1418      0.00000
```

Pattern 3, reversed: 21 cycles, last rms(c) 0.0042, energy −927.7771 eV, root mean square force 0.372 eV/Å.

```
 spin component 1
 k-point     2 :       0.0000    0.0000   -0.5000
  band No.  band energies     occupation
    304       1.7163      1.00000
    305       1.7734      1.00000
    306       1.9305      1.00000
    307       2.0211      1.00000
    308       2.1465      1.00000
    309       2.6462      0.00009
    310       4.4948      0.00000
    311       4.8852      0.00000
    312       4.9787      0.00000
    313       5.0485      0.00000
    314       5.1840      0.00000
    315       5.2161      0.00000
 spin component 2
 k-point     3 :       0.0000    0.0000    0.0000
  band No.  band energies     occupation
    289       1.4979      1.00000
    290       1.5933      1.00000
    291       1.6124      1.00000
    292       1.7282      1.00000
    293       1.9265      1.00000
    294       2.1666      1.00000
    295       4.2360      0.00000
    296       4.8764      0.00000
    297       4.9868      0.00000
    298       5.0926      0.00000
    299       5.1847      0.00000
    300       5.2348      0.00000
```

| Pattern | Separation, forward (eV) | Reversed (eV) | Their mean (eV) | Less that at rest (meV) | Valence edge's shift (meV) | Conduction edge's shift (meV) |
| --- | --- | --- | --- | --- | --- | --- |
| 1 | 1.5467 | 1.8154 | 1.6811 | −32.3 | +17.7 | −14.6 |
| 2 | 1.4862 | 1.8276 | 1.6569 | −56.5 | +36.7 | −19.8 |
| 3 | 1.8141 | 1.5898 | 1.7020 | −11.4 | +12.3 | +0.8 |

The mean shift of the gap is −33.4 meV, with a standard error of 13.0 meV over the 3 patterns.

#### Main supercell at 600 K

Pattern 1, forward: 23 cycles, last rms(c) 0.0010, energy −924.4245 eV, root mean square force 0.638 eV/Å.

```
 spin component 1
 k-point     2 :       0.0000    0.0000   -0.5000
  band No.  band energies     occupation
    304       1.6916      1.00000
    305       1.7334      1.00000
    306       1.8596      1.00000
    307       1.9477      1.00000
    308       2.2058      1.00000
    309       2.6685      0.99007
    310       4.3606      0.00000
    311       4.8407      0.00000
    312       4.9597      0.00000
    313       5.0387      0.00000
    314       5.1102      0.00000
    315       5.2008      0.00000
 spin component 2
 k-point     3 :       0.0000    0.0000    0.0000
  band No.  band energies     occupation
    289       1.4651      1.00000
    290       1.5866      1.00000
    291       1.6743      1.00000
    292       1.7918      1.00000
    293       1.8883      1.00000
    294       2.1181      1.00000
    295       4.1290      0.00000
    296       4.7677      0.00000
    297       4.8321      0.00000
    298       4.9827      0.00000
    299       4.9973      0.00000
    300       5.0414      0.00000
```

Pattern 1, reversed: 22 cycles, last rms(c) 0.0020, energy −924.3236 eV, root mean square force 0.658 eV/Å.

```
 spin component 1
 k-point     2 :       0.0000    0.0000   -0.5000
  band No.  band energies     occupation
    304       1.6532      1.00000
    305       1.7569      1.00000
    306       1.9004      1.00000
    307       1.9747      1.00000
    308       2.0345      1.00000
    309       2.4815      1.00000
    310       4.4861      0.00000
    311       4.8674      0.00000
    312       4.9924      0.00000
    313       5.0179      0.00000
    314       5.0959      0.00000
    315       5.2093      0.00000
 spin component 2
 k-point     3 :       0.0000    0.0000    0.0000
  band No.  band energies     occupation
    289       1.5365      1.00000
    290       1.6307      1.00000
    291       1.7375      1.00000
    292       1.8393      1.00000
    293       1.8821      1.00000
    294       2.1186      1.00000
    295       4.3164      0.00000
    296       4.8518      0.00000
    297       4.8985      0.00000
    298       4.9757      0.00000
    299       5.0425      0.00000
    300       5.0780      0.00000
```

Pattern 2, forward: 23 cycles, last rms(c) 0.0013, energy −924.5526 eV, root mean square force 0.542 eV/Å.

```
 spin component 1
 k-point     2 :       0.0000    0.0000   -0.5000
  band No.  band energies     occupation
    304       1.6763      1.00000
    305       1.7947      1.00000
    306       1.8883      1.00000
    307       1.9424      1.00000
    308       2.1171      1.00000
    309       2.6939      0.00021
    310       4.3767      0.00000
    311       4.7758      0.00000
    312       4.9100      0.00000
    313       4.9642      0.00000
    314       4.9928      0.00000
    315       5.0000      0.00000
 spin component 2
 k-point     3 :       0.0000    0.0000    0.0000
  band No.  band energies     occupation
    289       1.5375      1.00000
    290       1.5812      1.00000
    291       1.6657      1.00000
    292       1.8104      1.00000
    293       2.0049      1.00000
    294       2.1636      0.99999
    295       4.0433      0.00000
    296       4.6390      0.00000
    297       4.8606      0.00000
    298       5.0213      0.00000
    299       5.0345      0.00000
    300       5.0546      0.00000
```

Pattern 2, reversed: 22 cycles, last rms(c) 0.0032, energy −924.1348 eV, root mean square force 0.721 eV/Å.

```
 spin component 1
 k-point     2 :       0.0000    0.0000   -0.5000
  band No.  band energies     occupation
    304       1.6323      1.00000
    305       1.7303      1.00000
    306       1.8625      1.00000
    307       1.8869      1.00000
    308       2.0732      1.00000
    309       2.5399      0.83700
    310       4.6118      0.00000
    311       4.9725      0.00000
    312       4.9970      0.00000
    313       5.1213      0.00000
    314       5.1655      0.00000
    315       5.1888      0.00000
 spin component 2
 k-point     3 :       0.0000    0.0000    0.0000
  band No.  band energies     occupation
    289       1.6064      1.00000
    290       1.6592      1.00000
    291       1.7555      1.00000
    292       1.8465      1.00000
    293       2.0109      1.00000
    294       2.3170      0.14594
    295       4.3734      0.00000
    296       4.9455      0.00000
    297       4.9649      0.00000
    298       5.1110      0.00000
    299       5.1390      0.00000
    300       5.1837      0.00000
```

Pattern 3, forward: 23 cycles, last rms(c) 0.0011, energy −924.8157 eV, root mean square force 0.572 eV/Å.

```
 spin component 1
 k-point     2 :       0.0000    0.0000   -0.5000
  band No.  band energies     occupation
    304       1.6116      1.00000
    305       1.6390      1.00000
    306       1.7740      1.00000
    307       1.8706      1.00000
    308       1.9069      1.00000
    309       2.4368      1.00000
    310       4.5061      0.00000
    311       4.8883      0.00000
    312       4.9553      0.00000
    313       5.1114      0.00000
    314       5.1882      0.00000
    315       5.2209      0.00000
 spin component 2
 k-point     3 :       0.0000    0.0000    0.0000
  band No.  band energies     occupation
    289       1.5500      1.00000
    290       1.6183      1.00000
    291       1.7172      1.00000
    292       1.7720      1.00000
    293       1.8896      1.00000
    294       2.2628      1.00000
    295       4.2905      0.00000
    296       4.8396      0.00000
    297       4.9750      0.00000
    298       5.0017      0.00000
    299       5.0649      0.00000
    300       5.0852      0.00000
```

Pattern 3, reversed: 21 cycles, last rms(c) 0.0034, energy −924.6066 eV, root mean square force 0.578 eV/Å.

```
 spin component 1
 k-point     2 :       0.0000    0.0000   -0.5000
  band No.  band energies     occupation
    304       1.7936      1.00000
    305       1.8297      1.00000
    306       2.0127      1.00000
    307       2.1255      1.00000
    308       2.2398      1.00000
    309       2.6938      0.00003
    310       4.5090      0.00000
    311       4.7760      0.00000
    312       4.9056      0.00000
    313       4.9887      0.00000
    314       5.1470      0.00000
    315       5.1939      0.00000
 spin component 2
 k-point     3 :       0.0000    0.0000    0.0000
  band No.  band energies     occupation
    289       1.4884      1.00000
    290       1.6157      1.00000
    291       1.6491      1.00000
    292       1.7898      1.00000
    293       2.0710      1.00000
    294       2.1928      1.00000
    295       4.2034      0.00000
    296       4.8054      0.00000
    297       4.9358      0.00000
    298       5.0220      0.00000
    299       5.1212      0.00000
    300       5.1674      0.00000
```

| Pattern | Separation, forward (eV) | Reversed (eV) | Their mean (eV) | Less that at rest (meV) | Valence edge's shift (meV) | Conduction edge's shift (meV) |
| --- | --- | --- | --- | --- | --- | --- |
| 1 | 1.4605 | 1.8349 | 1.6477 | −65.7 | +32.4 | −33.3 |
| 2 | 1.3494 | 1.8335 | 1.5915 | −121.9 | +74.3 | −47.6 |
| 3 | 1.8537 | 1.5096 | 1.6817 | −31.7 | +22.7 | −9.1 |

The mean shift of the gap is −73.1 meV, with a standard error of 26.3 meV over the 3 patterns.

### The small supercell, of 22 atoms

At rest its 201 electrons fill 103 and 98 bands in the two spins. VASP's settings, its cycles and its levels round the gap were:

```
ENCUT = 500
EDIFF = 6.5999999999999995e-06
NBANDS = 123
ISMEAR = 0
SIGMA = 0.02
ISPIN = 2
NUPDOWN = 5
LDAU = True
LDAUL = -1 2 -1 -1
LDAUU = 0.0 1.6 0.0 0.0
METAGGA = R2SCAN
LUSE_VDW = True
BPARAM = 11.95
CPARAM = 0.0093
ISYM = -1
```

```
       N       E                     dE             d eps       ncg     rms          rms(c)
DAV:   1     0.362421543681E+04    0.36242E+04   -0.81744E+04  1720   0.159E+03
DAV:   2     0.457354767390E+03   -0.31669E+04   -0.30700E+04  2776   0.114E+03
DAV:   3    -0.239969739655E+03   -0.69732E+03   -0.66875E+03  2956   0.626E+02
DAV:   4    -0.362814948728E+03   -0.12285E+03   -0.11831E+03  2976   0.305E+02
DAV:   5    -0.385547774365E+03   -0.22733E+02   -0.21783E+02  2976   0.101E+02
DAV:   6    -0.392297500370E+03   -0.67497E+01   -0.63895E+01  2976   0.392E+01    0.821E+01
DAV:   7    -0.297759203255E+03    0.94538E+02   -0.42075E+02  2544   0.167E+02    0.270E+01
DAV:   8    -0.308448976162E+03   -0.10690E+02   -0.92215E+01  2880   0.863E+01    0.191E+01
DAV:   9    -0.310787687956E+03   -0.23387E+01   -0.16088E+01  2792   0.349E+01    0.851E+00
DAV:  10    -0.311211472096E+03   -0.42378E+00   -0.53809E+00  2632   0.231E+01    0.316E+00
DAV:  11    -0.311279400420E+03   -0.67928E-01   -0.20567E+00  2744   0.104E+01    0.175E+00
DAV:  12    -0.311309624715E+03   -0.30224E-01   -0.58344E-01  2928   0.579E+00    0.966E-01
DAV:  13    -0.311324636869E+03   -0.15012E-01   -0.18458E-01  2832   0.540E+00    0.537E-01
DAV:  14    -0.311328799422E+03   -0.41626E-02   -0.61756E-02  2792   0.238E+00    0.341E-01
DAV:  15    -0.311326201778E+03    0.25976E-02   -0.19826E-02  2744   0.238E+00    0.170E-01
DAV:  16    -0.311326219177E+03   -0.17399E-04   -0.91439E-03  2944   0.904E-01    0.130E-01
DAV:  17    -0.311325750067E+03    0.46911E-03   -0.20899E-03  2760   0.833E-01    0.669E-02
DAV:  18    -0.311325512888E+03    0.23718E-03   -0.10289E-03  2752   0.208E-01    0.464E-02
DAV:  19    -0.311325517675E+03   -0.47870E-05   -0.53066E-04  2592   0.201E-01    0.333E-02
DAV:  20    -0.311325535995E+03   -0.18320E-04   -0.11360E-04  1888   0.756E-02    0.238E-02
DAV:  21    -0.311325565452E+03   -0.29457E-04   -0.60610E-05  1848   0.827E-02    0.173E-02
DAV:  22    -0.311325578847E+03   -0.13395E-04   -0.12718E-05  1436   0.816E-02    0.627E-03
DAV:  23    -0.311325578288E+03    0.55879E-06   -0.14042E-05  1312   0.653E-02
   1 F= -.31132558E+03 E0= -.31132558E+03  d E =-.534516E-15  mag=     5.0000
```

```
 spin component 1
 k-point     2 :       0.0000    0.0000   -0.5000
  band No.  band energies     occupation
     98       1.0624      1.00000
     99       1.2241      1.00000
    100       1.3186      1.00000
    101       1.6504      1.00000
    102       1.9316      1.00000
    103       2.5482      0.00000
    104       4.4310      0.00000
    105       5.1873      0.00000
    106       5.4042      0.00000
    107       5.4468      0.00000
    108       5.4567      0.00000
    109       5.7709      0.00000
 spin component 2
 k-point     3 :       0.0000    0.0000    0.0000
  band No.  band energies     occupation
     93       0.9504      1.00000
     94       1.0079      1.00000
     95       1.1415      1.00000
     96       1.3667      1.00000
     97       1.5797      1.00000
     98       2.1431      0.00000
     99       4.1999      0.00000
    100       5.1730      0.00000
    101       5.2299      0.00000
    102       5.3587      0.00000
    103       5.4580      0.00000
    104       5.5731      0.00000
```

In the supercell's zone the valence edge lies at (0, 0, −0.5) in spin 1, and the conduction edge at Γ in spin 2. The gap at rest is 4.1999 − 2.5482 = 1.6517 eV, the energy is −311.3256 eV, and the root mean square force 0.062 eV/Å.

Vibrations mix levels that are closer than a phonon's energy, which here reaches 31 meV. So each edge is followed as the mean of a group of levels, cut off at the widest spacing that starts within 35 meV of the edge and ends beyond 35 meV. That is one level for the valence edge, at 2.5482 eV, and one level for the conduction edge, at 4.1999 eV. Their separation at rest is 1.6517 eV, and its change is taken as the gap's shift.

#### Small supercell at 300 K

Pattern 1, forward: 22 cycles, last rms(c) 0.0011, energy −310.3229 eV, root mean square force 0.332 eV/Å.

```
 spin component 1
 k-point     2 :       0.0000    0.0000   -0.5000
  band No.  band energies     occupation
     98       1.0578      1.00000
     99       1.2232      1.00000
    100       1.3921      1.00000
    101       1.7322      1.00000
    102       1.9338      1.00000
    103       2.6713      0.00000
    104       4.4952      0.00000
    105       5.2354      0.00000
    106       5.3075      0.00000
    107       5.3640      0.00000
    108       5.4555      0.00000
    109       5.6663      0.00000
 spin component 2
 k-point     3 :       0.0000    0.0000    0.0000
  band No.  band energies     occupation
     93       0.8705      1.00000
     94       1.1191      1.00000
     95       1.3386      1.00000
     96       1.4751      1.00000
     97       1.6047      1.00000
     98       2.2085      0.00000
     99       4.3125      0.00000
    100       5.0330      0.00000
    101       5.0748      0.00000
    102       5.2667      0.00000
    103       5.3261      0.00000
    104       5.4095      0.00000
```

Pattern 1, reversed: 22 cycles, last rms(c) 0.0011, energy −310.1534 eV, root mean square force 0.463 eV/Å.

```
 spin component 1
 k-point     2 :       0.0000    0.0000   -0.5000
  band No.  band energies     occupation
     98       1.1203      1.00000
     99       1.2297      1.00000
    100       1.4026      1.00000
    101       1.5888      1.00000
    102       1.9006      1.00000
    103       2.4471      0.00000
    104       4.4838      0.00000
    105       4.9577      0.00000
    106       5.1028      0.00000
    107       5.3424      0.00000
    108       5.3977      0.00000
    109       5.5473      0.00000
 spin component 2
 k-point     3 :       0.0000    0.0000    0.0000
  band No.  band energies     occupation
     93       0.7722      1.00000
     94       1.0598      1.00000
     95       1.1598      1.00000
     96       1.3447      1.00000
     97       1.6158      1.00000
     98       2.3214      0.00000
     99       4.1303      0.00000
    100       5.0656      0.00000
    101       5.2595      0.00000
    102       5.3253      0.00000
    103       5.4480      0.00000
    104       5.4732      0.00000
```

Pattern 2, forward: 23 cycles, last rms(c) 0.0011, energy −310.3916 eV, root mean square force 0.307 eV/Å.

```
 spin component 1
 k-point     2 :       0.0000    0.0000   -0.5000
  band No.  band energies     occupation
     98       1.0925      1.00000
     99       1.1702      1.00000
    100       1.2858      1.00000
    101       1.5808      1.00000
    102       1.7852      1.00000
    103       2.3656      0.00000
    104       4.5546      0.00000
    105       5.1129      0.00000
    106       5.3538      0.00000
    107       5.4487      0.00000
    108       5.4744      0.00000
    109       5.6569      0.00000
 spin component 2
 k-point     3 :       0.0000    0.0000    0.0000
  band No.  band energies     occupation
     93       0.7998      1.00000
     94       0.9600      1.00000
     95       1.1635      1.00000
     96       1.4012      1.00000
     97       1.5021      1.00000
     98       2.1237      0.00000
     99       4.2529      0.00000
    100       4.9254      0.00000
    101       5.1753      0.00000
    102       5.3575      0.00000
    103       5.3846      0.00000
    104       5.4642      0.00000
```

Pattern 2, reversed: 22 cycles, last rms(c) 0.0009, energy −310.3349 eV, root mean square force 0.361 eV/Å.

```
 spin component 1
 k-point     2 :       0.0000    0.0000   -0.5000
  band No.  band energies     occupation
     98       1.0776      1.00000
     99       1.3131      1.00000
    100       1.4177      1.00000
    101       1.6213      1.00000
    102       2.0824      1.00000
    103       2.6463      0.00000
    104       4.3732      0.00000
    105       5.2370      0.00000
    106       5.3287      0.00000
    107       5.3672      0.00000
    108       5.4405      0.00000
    109       5.6958      0.00000
 spin component 2
 k-point     3 :       0.0000    0.0000    0.0000
  band No.  band energies     occupation
     93       0.9892      1.00000
     94       1.1870      1.00000
     95       1.2115      1.00000
     96       1.5961      1.00000
     97       1.7590      1.00000
     98       2.3346      0.95650
     99       4.2523      0.00000
    100       5.1273      0.00000
    101       5.1760      0.00000
    102       5.3219      0.00000
    103       5.4282      0.00000
    104       5.4814      0.00000
```

| Pattern | Separation, forward (eV) | Reversed (eV) | Their mean (eV) | Less that at rest (meV) | Valence edge's shift (meV) | Conduction edge's shift (meV) |
| --- | --- | --- | --- | --- | --- | --- |
| 1 | 1.6412 | 1.6832 | 1.6622 | +10.5 | +11.0 | +21.5 |
| 2 | 1.8873 | 1.6060 | 1.7467 | +94.9 | −42.2 | +52.7 |

The mean shift of the gap is +52.7 meV, with a standard error of 42.2 meV over the 2 patterns.

### Wider groups of levels

Displacements also make the edge's levels repel those a little further out. That narrows the gap in the real crystal too, but a supercell holds only a few of those levels, and one that happens to lie close can push far too hard. In a flat band the outermost level is also just that of the site which the displacements favour most. The mean of a wider group, cut off at the widest spacing between 0.15 and 0.35 eV from the edge, has none of these effects among its own levels, real or not, though it keeps those with deeper ones, and may take in other bands that move differently. Its difference from the edge's own shift is counted as an error. In the main supercell the wide groups have 1 and 1 of the valence and conduction levels, whose means lie 1.7134 eV apart at rest. In the small supercell the wide groups have 1 and 1 of the valence and conduction levels, whose means lie 1.6517 eV apart at rest.

| Supercell | T (K) | Pattern | Separation, forward (eV) | Reversed (eV) | Their mean less that at rest (meV) |
| --- | --- | --- | --- | --- | --- |
| Main | 0 | 1 | 1.6058 | 1.7960 | −12.5 |
| Main | 0 | 2 | 1.5888 | 1.8012 | −18.4 |
| Main | 0 | 3 | 1.7678 | 1.6320 | −13.5 |
| Main | 300 | 1 | 1.5467 | 1.8154 | −32.3 |
| Main | 300 | 2 | 1.4862 | 1.8276 | −56.5 |
| Main | 300 | 3 | 1.8141 | 1.5898 | −11.4 |
| Main | 600 | 1 | 1.4605 | 1.8349 | −65.7 |
| Main | 600 | 2 | 1.3494 | 1.8335 | −121.9 |
| Main | 600 | 3 | 1.8537 | 1.5096 | −31.7 |
| Small | 300 | 1 | 1.6412 | 1.6832 | +10.5 |
| Small | 300 | 2 | 1.8873 | 1.6060 | +94.9 |

### The amplitudes against DFT's forces

The displaced supercells also test the amplitudes. DFT's forces F do the work W = −F·u against the displacements u, which for harmonic motion is twice the energy E above rest. So 2E − W/2 is the quadratic part of DFT's energy, which should equal the potential's harmonic energy, and W/2 − E is the quartic part.

| T (K) | Pattern | Potential's harmonic energy (eV) | E, mean of the pair (eV) | W, mean of the pair (eV) | Quadratic part (eV) | Quartic part (eV) |
| --- | --- | --- | --- | --- | --- | --- |
| 0 | 1 | 0.650 | 0.728 | 1.474 | 0.719 | 0.009 |
| 0 | 2 | 0.650 | 0.738 | 1.486 | 0.733 | 0.005 |
| 0 | 3 | 0.650 | 0.721 | 1.453 | 0.716 | 0.005 |
| 300 | 1 | 2.587 | 3.119 | 6.642 | 2.917 | 0.202 |
| 300 | 2 | 2.587 | 3.147 | 6.658 | 2.965 | 0.182 |
| 300 | 3 | 2.587 | 3.002 | 6.288 | 2.860 | 0.142 |
| 600 | 1 | 5.075 | 6.497 | 14.492 | 5.748 | 0.749 |
| 600 | 2 | 5.075 | 6.527 | 14.471 | 5.819 | 0.708 |
| 600 | 3 | 5.075 | 6.160 | 13.412 | 5.613 | 0.546 |

The mean work over twice the potential's mean harmonic energy is r = 1.131 at 0 K, r = 1.262 at 300 K and r = 1.392 at 600 K. A ratio above 1, from either part, means that DFT's own amplitudes would be smaller. Their squares, and with them the shift, go as 1/√r at 0 K and nearer to 1/r when warm.

### Along molecular dynamics at 300 K

Harmonic displacements can strain bonds that real motion would keep, both because they run in straight lines and because the potential's modes are laid on DFT's positions, which aren't quite its own. As a check, the main supercell was also run by classical Langevin dynamics in PET-OMat at the static lattice, in steps of 3 fs. Every atom was given a mass of 30 u, which leaves classical averages over positions unchanged. This has the potential's full anharmonicity, and no zero-point motion. The shifts are measured from the potential's own structure at rest, which cancels part of its error in the structure. In DFT that structure lies +0.022 eV from the one used above, with a root mean square force of 0.070 eV/Å, and its levels were:

```
 spin component 1
 k-point     2 :       0.0000    0.0000   -0.5000
  band No.  band energies     occupation
    304       1.5301      1.00000
    305       1.6540      1.00000
    306       1.8696      1.00000
    307       1.8696      1.00000
    308       2.0049      1.00000
    309       2.6165      0.69641
    310       4.4455      0.00000
    311       5.0300      0.00000
    312       5.0300      0.00000
    313       5.2069      0.00000
    314       5.2069      0.00000
    315       5.2354      0.00000
 spin component 2
 k-point     3 :       0.0000    0.0000    0.0000
  band No.  band energies     occupation
    289       1.5171      1.00000
    290       1.5171      1.00000
    291       1.6122      1.00000
    292       1.7340      1.00000
    293       1.7340      1.00000
    294       2.1930      1.00000
    295       4.1952      0.00000
    296       4.9410      0.00000
    297       4.9411      0.00000
    298       5.1890      0.00000
    299       5.2165      0.00000
    300       5.2166      0.00000
```

Its gap is 1.5787 eV, −134.7 meV from that of DFT's structure. As above, the valence edge is the mean of 1 and the conduction edge of 1 of its levels, and their separation is 4.1952 − 2.6165 = 1.5787 eV.

Snapshot 1, at 3 ps:

```
 spin component 1
 k-point     2 :       0.0000    0.0000   -0.5000
  band No.  band energies     occupation
    304       1.5796      1.00000
    305       1.7343      1.00000
    306       1.7871      1.00000
    307       1.9118      1.00000
    308       1.9974      1.00000
    309       2.6221      0.61266
    310       4.4226      0.00000
    311       4.8490      0.00000
    312       4.8774      0.00000
    313       5.0969      0.00000
    314       5.1321      0.00000
    315       5.1836      0.00000
 spin component 2
 k-point     3 :       0.0000    0.0000    0.0000
  band No.  band energies     occupation
    289       1.4265      1.00000
    290       1.4888      1.00000
    291       1.5240      1.00000
    292       1.6610      1.00000
    293       1.7587      1.00000
    294       2.1007      1.00000
    295       4.1803      0.00000
    296       4.7954      0.00000
    297       4.9231      0.00000
    298       4.9688      0.00000
    299       5.0171      0.00000
    300       5.0510      0.00000
```

Snapshot 2, at 4.2 ps:

```
 spin component 1
 k-point     2 :       0.0000    0.0000   -0.5000
  band No.  band energies     occupation
    304       1.6139      1.00000
    305       1.8974      1.00000
    306       1.9785      1.00000
    307       2.0276      1.00000
    308       2.1341      1.00000
    309       2.4519      1.00000
    310       4.5853      0.00000
    311       4.9785      0.00000
    312       5.0455      0.00000
    313       5.0731      0.00000
    314       5.1519      0.00000
    315       5.2119      0.00000
 spin component 2
 k-point     3 :       0.0000    0.0000    0.0000
  band No.  band energies     occupation
    289       1.4278      1.00000
    290       1.5325      1.00000
    291       1.6203      1.00000
    292       1.6386      1.00000
    293       1.9033      1.00000
    294       2.1360      1.00000
    295       4.4087      0.00000
    296       4.9491      0.00000
    297       4.9987      0.00000
    298       5.0281      0.00000
    299       5.1531      0.00000
    300       5.2016      0.00000
```

Snapshot 3, at 5.4 ps:

```
 spin component 1
 k-point     2 :       0.0000    0.0000   -0.5000
  band No.  band energies     occupation
    304       1.7855      1.00000
    305       1.8426      1.00000
    306       1.8994      1.00000
    307       2.0003      1.00000
    308       2.3083      1.00000
    309       2.7758      0.88792
    310       4.5442      0.00000
    311       4.9998      0.00000
    312       5.0744      0.00000
    313       5.1205      0.00000
    314       5.1692      0.00000
    315       5.1845      0.00000
 spin component 2
 k-point     3 :       0.0000    0.0000    0.0000
  band No.  band energies     occupation
    289       1.6131      1.00000
    290       1.7150      1.00000
    291       1.7525      1.00000
    292       1.8572      1.00000
    293       1.9731      1.00000
    294       2.3143      0.99998
    295       4.2974      0.00000
    296       4.8588      0.00000
    297       4.9969      0.00000
    298       5.0925      0.00000
    299       5.1661      0.00000
    300       5.1980      0.00000
```

Snapshot 4, at 6.6 ps:

```
 spin component 1
 k-point     2 :       0.0000    0.0000   -0.5000
  band No.  band energies     occupation
    304       1.6111      1.00000
    305       1.7497      1.00000
    306       1.9375      1.00000
    307       1.9691      1.00000
    308       2.0232      1.00000
    309       2.6497      0.50361
    310       4.4392      0.00000
    311       4.9545      0.00000
    312       4.9738      0.00000
    313       5.0523      0.00000
    314       5.1065      0.00000
    315       5.1332      0.00000
 spin component 2
 k-point     3 :       0.0000    0.0000    0.0000
  band No.  band energies     occupation
    289       1.5613      1.00000
    290       1.5801      1.00000
    291       1.6222      1.00000
    292       1.7188      1.00000
    293       1.8305      1.00000
    294       2.0504      0.79720
    295       4.2753      0.00000
    296       4.9456      0.00000
    297       5.0409      0.00000
    298       5.1203      0.00000
    299       5.1658      0.00000
    300       5.1831      0.00000
```

Snapshot 5, at 7.8 ps:

```
 spin component 1
 k-point     2 :       0.0000    0.0000   -0.5000
  band No.  band energies     occupation
    304       1.6362      1.00000
    305       1.6931      1.00000
    306       1.7359      1.00000
    307       1.8261      1.00000
    308       2.0443      1.00000
    309       2.6991      0.00003
    310       4.2826      0.00000
    311       4.7309      0.00000
    312       4.8565      0.00000
    313       5.0853      0.00000
    314       5.1453      0.00000
    315       5.1541      0.00000
 spin component 2
 k-point     3 :       0.0000    0.0000    0.0000
  band No.  band energies     occupation
    289       1.4355      1.00000
    290       1.5464      1.00000
    291       1.5787      1.00000
    292       1.6776      1.00000
    293       1.7540      1.00000
    294       2.1064      1.00000
    295       3.9374      0.00000
    296       4.6853      0.00000
    297       4.7530      0.00000
    298       4.9502      0.00000
    299       4.9730      0.00000
    300       5.0080      0.00000
```

Snapshot 6, at 9 ps:

```
 spin component 1
 k-point     2 :       0.0000    0.0000   -0.5000
  band No.  band energies     occupation
    304       1.6230      1.00000
    305       1.7121      1.00000
    306       1.8496      1.00000
    307       1.9646      1.00000
    308       2.1378      1.00000
    309       2.6045      0.99999
    310       4.4283      0.00000
    311       4.9693      0.00000
    312       5.0515      0.00000
    313       5.0916      0.00000
    314       5.1537      0.00000
    315       5.2146      0.00000
 spin component 2
 k-point     3 :       0.0000    0.0000    0.0000
  band No.  band energies     occupation
    289       1.3769      1.00000
    290       1.5753      1.00000
    291       1.6307      1.00000
    292       1.6754      1.00000
    293       1.7652      1.00000
    294       2.1847      1.00000
    295       4.1839      0.00000
    296       4.7829      0.00000
    297       4.9061      0.00000
    298       5.0759      0.00000
    299       5.1151      0.00000
    300       5.1955      0.00000
```

Snapshot 7, at 10.2 ps:

```
 spin component 1
 k-point     2 :       0.0000    0.0000   -0.5000
  band No.  band energies     occupation
    304       1.5373      1.00000
    305       1.6183      1.00000
    306       1.7727      1.00000
    307       1.8956      1.00000
    308       2.0324      1.00000
    309       2.5898      0.60323
    310       4.4613      0.00000
    311       4.8278      0.00000
    312       4.9135      0.00000
    313       5.0804      0.00000
    314       5.1193      0.00000
    315       5.1870      0.00000
 spin component 2
 k-point     3 :       0.0000    0.0000    0.0000
  band No.  band energies     occupation
    289       1.4297      1.00000
    290       1.5714      1.00000
    291       1.6377      1.00000
    292       1.7523      1.00000
    293       1.8096      1.00000
    294       2.0795      1.00000
    295       4.2827      0.00000
    296       4.8628      0.00000
    297       4.9493      0.00000
    298       5.0446      0.00000
    299       5.0767      0.00000
    300       5.0987      0.00000
```

Snapshot 8, at 11.4 ps:

```
 spin component 1
 k-point     2 :       0.0000    0.0000   -0.5000
  band No.  band energies     occupation
    304       1.5500      1.00000
    305       1.7809      1.00000
    306       1.8165      1.00000
    307       1.9807      1.00000
    308       1.9990      1.00000
    309       2.5093      1.00000
    310       4.3885      0.00000
    311       5.0195      0.00000
    312       5.0647      0.00000
    313       5.1391      0.00000
    314       5.1924      0.00000
    315       5.2102      0.00000
 spin component 2
 k-point     3 :       0.0000    0.0000    0.0000
  band No.  band energies     occupation
    289       1.3892      1.00000
    290       1.4776      1.00000
    291       1.5302      1.00000
    292       1.6181      1.00000
    293       1.7363      1.00000
    294       2.2042      1.00000
    295       3.9927      0.00000
    296       4.7254      0.00000
    297       4.8257      0.00000
    298       4.9858      0.00000
    299       5.0828      0.00000
    300       5.0949      0.00000
```

| Snapshot | Potential's energy above rest (eV) | DFT's (eV) | Valence edge (eV) | Conduction edge (eV) | Shift of their separation (meV) | The same by the wide groups (meV) |
| --- | --- | --- | --- | --- | --- | --- |
| 1 | 2.601 | 2.899 | 2.6221 | 4.1803 | −20.5 | −20.5 |
| 2 | 3.224 | 3.556 | 2.4519 | 4.4087 | +378.1 | +378.1 |
| 3 | 3.002 | 3.480 | 2.7758 | 4.2974 | −57.1 | −57.1 |
| 4 | 2.316 | 2.518 | 2.6497 | 4.2753 | +46.9 | +46.9 |
| 5 | 2.084 | 2.277 | 2.6991 | 3.9374 | −340.4 | −340.4 |
| 6 | 2.223 | 2.514 | 2.6045 | 4.1839 | +0.7 | +0.7 |
| 7 | 2.779 | 3.137 | 2.5898 | 4.2827 | +114.2 | +114.2 |
| 8 | 2.534 | 2.869 | 2.5093 | 3.9927 | −95.3 | −95.3 |

The mean shift is +3.3 meV, with a standard error of 71.6 meV over the 8 snapshots. The wide groups, of 1 and 1 levels, give +3.3 meV, and that difference, the standard error and the difference between the two gaps at rest make an error bar of 152.5 meV in quadrature. DFT's mean energy above rest is 1.12 times the potential's. In the snapshots the root mean square displacements along one axis are 16.8 pm for K, 13.7 pm for Mn, 12.6 pm for Se and 14.1 pm for Br, and the farthest that any atom lies from its site is 0.88 Å.

### Polar waves longer than the supercell

A periodic supercell holds no wave longer than itself, and so misses the long-range field of those longitudinal optical phonons, which binds a free electron and a free hole. That part is added by Fröhlich's model, to lowest order, over a sphere of wave vectors with the volume of the supercell's zone. Its radius is q = (6π²/1856)^(1/3) = 0.3172 Å⁻¹. A phonon of energy ħω and strength s moves an edge of mass m into the gap by s (e²k/π) [(n + 1) arctan(q/k) + (n/2) ln|(q − k)/(q + k)|], where k = √(2mω/ħ), n is its Bose occupation and e² = 14.400 eV Å. The second term, for absorption, works against the first, so this part need not grow on warming. Its singularity at q = k is rounded off over a tenth of k.

The phonons and strengths are the poles of the inverse of the direction-averaged permittivity, from this polymorph's Born charges, modes at Γ and electronic permittivity, ε∞ = 3.634. Those three are taken from the calculation of the permittivity and Born charges, by perturbation theory and finite displacements. Poles with strengths under 0.0001 are left out. The rest add up to 0.1711, and all together would give 1/ε∞ less the inverse of the static permittivity. The bands' curvatures are second differences of VASP's r²SCAN levels in the relaxed structure, at each edge and 0.05 Å⁻¹ to either side of it:

| Inverse mass (1/mₑ) | Along x | Along y | Along z |
| --- | --- | --- | --- |
| Holes | 3.370 | 0.021 | 0.021 |
| Electrons | 3.108 | 0.084 | 0.021 |

The masses are the inverses of these, and are capped at 50 electron masses. An inverse mass under 0.1 means that the level moves by under 1 meV over that step, or the wrong way, so it shows little more than that the band is flat there. The formula is averaged over 400 directions d, along each of which the inverse mass is the sum of d²/m over x, y and z. Those masses are from a run without a U that started from parallel spins, and the permittivity has its own calculation's spin order and U, so they need not be of the supercell's electronic state.

| Phonon (meV) | Strength s | Hole at 0 K (meV) | Electron at 0 K (meV) | Hole at 300 K (meV) | Electron at 300 K (meV) | Hole at 600 K (meV) | Electron at 600 K (meV) |
| --- | --- | --- | --- | --- | --- | --- | --- |
| 3.77 | 0.0073 | 2.4 | 2.2 | 13.4 | 13.8 | 25.2 | 26.2 |
| 4.23 | 0.0001 | 0.0 | 0.0 | 0.2 | 0.3 | 0.4 | 0.5 |
| 5.04 | 0.0010 | 0.4 | 0.3 | 1.5 | 1.6 | 2.7 | 3.0 |
| 5.46 | 0.0009 | 0.3 | 0.3 | 1.2 | 1.3 | 2.2 | 2.4 |
| 6.09 | 0.0009 | 0.4 | 0.3 | 1.2 | 1.3 | 2.1 | 2.4 |
| 6.15 | 0.0003 | 0.1 | 0.1 | 0.4 | 0.5 | 0.8 | 0.9 |
| 6.75 | 0.0002 | 0.1 | 0.1 | 0.3 | 0.3 | 0.5 | 0.5 |
| 7.12 | 0.0013 | 0.6 | 0.5 | 1.5 | 1.7 | 2.6 | 3.0 |
| 7.40 | 0.0005 | 0.2 | 0.2 | 0.6 | 0.6 | 0.9 | 1.1 |
| 7.64 | 0.0003 | 0.1 | 0.1 | 0.3 | 0.4 | 0.5 | 0.6 |
| 7.98 | 0.0019 | 0.8 | 0.8 | 2.0 | 2.3 | 3.3 | 4.0 |
| 8.57 | 0.0004 | 0.2 | 0.2 | 0.4 | 0.4 | 0.6 | 0.7 |
| 8.69 | 0.0006 | 0.3 | 0.3 | 0.6 | 0.7 | 1.0 | 1.2 |
| 8.81 | 0.0003 | 0.1 | 0.1 | 0.3 | 0.3 | 0.4 | 0.5 |
| 9.73 | 0.0003 | 0.1 | 0.1 | 0.3 | 0.3 | 0.4 | 0.5 |
| 10.10 | 0.0002 | 0.1 | 0.1 | 0.2 | 0.2 | 0.3 | 0.4 |
| 10.27 | 0.0002 | 0.1 | 0.1 | 0.2 | 0.2 | 0.3 | 0.3 |
| 11.05 | 0.0004 | 0.2 | 0.2 | 0.3 | 0.4 | 0.5 | 0.6 |
| 11.44 | 0.0007 | 0.3 | 0.3 | 0.6 | 0.6 | 0.9 | 1.1 |
| 11.78 | 0.0002 | 0.1 | 0.1 | 0.2 | 0.2 | 0.3 | 0.3 |
| 12.13 | 0.0002 | 0.1 | 0.1 | 0.2 | 0.2 | 0.2 | 0.3 |
| 12.31 | 0.0020 | 1.0 | 1.0 | 1.6 | 1.8 | 2.5 | 3.0 |
| 12.60 | 0.0001 | 0.1 | 0.1 | 0.1 | 0.1 | 0.2 | 0.2 |
| 13.01 | 0.0029 | 1.5 | 1.5 | 2.4 | 2.7 | 3.6 | 4.3 |
| 13.41 | 0.0004 | 0.2 | 0.2 | 0.3 | 0.3 | 0.5 | 0.5 |
| 13.80 | 0.0006 | 0.3 | 0.3 | 0.5 | 0.5 | 0.7 | 0.8 |
| 14.06 | 0.0011 | 0.6 | 0.6 | 0.9 | 1.0 | 1.3 | 1.6 |
| 15.11 | 0.0001 | 0.1 | 0.1 | 0.1 | 0.1 | 0.1 | 0.1 |
| 15.25 | 0.0004 | 0.2 | 0.2 | 0.3 | 0.4 | 0.5 | 0.6 |
| 15.52 | 0.0015 | 0.8 | 0.8 | 1.2 | 1.3 | 1.7 | 2.0 |
| 15.95 | 0.0003 | 0.2 | 0.2 | 0.2 | 0.2 | 0.3 | 0.4 |
| 16.56 | 0.0007 | 0.4 | 0.4 | 0.6 | 0.6 | 0.8 | 0.9 |
| 16.71 | 0.0008 | 0.4 | 0.4 | 0.6 | 0.7 | 0.9 | 1.0 |
| 17.94 | 0.0009 | 0.5 | 0.5 | 0.7 | 0.7 | 1.0 | 1.1 |
| 18.38 | 0.0112 | 6.5 | 6.3 | 8.6 | 9.0 | 11.7 | 12.9 |
| 19.03 | 0.0031 | 1.8 | 1.8 | 2.4 | 2.5 | 3.2 | 3.5 |
| 19.56 | 0.0004 | 0.2 | 0.2 | 0.3 | 0.3 | 0.4 | 0.4 |
| 19.81 | 0.0010 | 0.6 | 0.6 | 0.8 | 0.8 | 1.0 | 1.1 |
| 20.29 | 0.0079 | 4.7 | 4.6 | 6.0 | 6.2 | 8.0 | 8.5 |
| 20.91 | 0.0006 | 0.4 | 0.4 | 0.5 | 0.5 | 0.6 | 0.7 |
| 21.37 | 0.0083 | 5.0 | 4.9 | 6.3 | 6.4 | 8.2 | 8.7 |
| 21.94 | 0.0062 | 3.7 | 3.7 | 4.7 | 4.7 | 6.1 | 6.4 |
| 22.62 | 0.0102 | 6.2 | 6.1 | 7.7 | 7.8 | 9.9 | 10.4 |
| 23.71 | 0.0135 | 8.4 | 8.3 | 10.2 | 10.3 | 13.0 | 13.4 |
| 25.16 | 0.0165 | 10.4 | 10.3 | 12.4 | 12.4 | 15.7 | 16.0 |
| 25.75 | 0.0092 | 5.9 | 5.8 | 7.0 | 6.9 | 8.7 | 8.9 |
| 26.59 | 0.0106 | 6.8 | 6.7 | 8.0 | 7.9 | 9.9 | 10.0 |
| 28.03 | 0.0004 | 0.3 | 0.3 | 0.3 | 0.3 | 0.4 | 0.4 |
| 28.79 | 0.0299 | 19.7 | 19.4 | 22.6 | 22.4 | 27.6 | 27.5 |
| 31.47 | 0.0121 | 8.2 | 8.1 | 9.2 | 9.1 | 11.0 | 10.9 |
| Sum | 0.1711 | 102.2 | 100.1 | 142.1 | 145.5 | 195.7 | 206.4 |

Both edges move into the gap, so its shift is minus their sum. A band isn't parabolic over the whole sphere, so the sum is repeated with every mass halved and doubled, and the larger change is its error bar.

| T (K) | Shift of the gap (meV) | With the masses halved | Doubled | Error bar |
| --- | --- | --- | --- | --- |
| 0 | −202.3 | −159.9 | −249.1 | 46.8 |
| 300 | −287.6 | −246.1 | −324.5 | 41.5 |
| 600 | −402.1 | −364.5 | −423.4 | 37.6 |

Fröhlich's coupling constant, the sum of s e²k/2ħω averaged over directions, is 8.11 for holes and 7.31 for electrons with these masses. Thermally averaged masses and one effective phonon would give other constants.

### Thermal expansion

The gap's change with volume hasn't been calculated, so the shifts are at a fixed lattice.

### Error bars and the sum

The sampling error is the standard error over the patterns. The error from the choice of levels is the difference from the wide groups' mean shifts, of −14.8 meV at 0 K, −33.4 meV at 300 K and −73.1 meV at 600 K. The error from the size is the difference between the two supercells' wide groups at 300 K, |−33.4 − (+52.7)| = 86.2 meV, or that difference's standard error of 44.2 meV if it is more. It includes the smaller supercell's sampling noise and its coarser sum over the electrons' wave vectors, and tests no direction in which the two are equally long. At another temperature it is multiplied by the ratio of the wide groups' shifts, capped at 2. The error from the amplitudes is the shift times |1/√r − 1| at 0 K, and times |1/r − 1| above.

| T (K) | Sampling (meV) | Choice of levels (meV) | Supercell's size, by the wider groups (meV) | Amplitudes (meV) | In quadrature (meV) | DFT's restoring work over the harmonic one |
| --- | --- | --- | --- | --- | --- | --- |
| 0 | 1.8 | 0.0 | 38.1 | 0.9 | 38.2 | 1.13 |
| 300 | 13.0 | 0.0 | 86.2 | 6.9 | 87.4 | 1.26 |
| 600 | 26.3 | 0.0 | 172.3 | 20.6 | 175.5 | 1.39 |

The parts add up as follows, and their bars in quadrature.

| T (K) | In the supercell (meV) | By longer polar waves (meV) | In all (meV) | In all, as a share of the gap at rest (%) |
| --- | --- | --- | --- | --- |
| 0 | −15 ± 38 | −202 ± 47 | −217 ± 60 | −12.7 ± 3.5 |
| 300 | −33 ± 87 | −288 ± 41 | −321 ± 97 | −18.7 ± 5.7 |
| 600 | −73 ± 176 | −402 ± 38 | −475 ± 180 | −27.7 ± 10.5 |
| 300, by classical dynamics | +3 ± 153 | −288 ± 41 | −285 ± 158 | −16.6 ± 9.2 |

Between 300 and 600 K the slope is (−475 − (−321))/300 = −0.513 meV/K. The patterns' own slopes in the supercell are −0.111, −0.218 and −0.068 meV/K, with a standard error of 0.045. The errors from the levels, the size and the amplitudes change between those temperatures by 0.000, 0.287 and 0.045 meV/K, and all four in quadrature give ±0.294 meV/K.

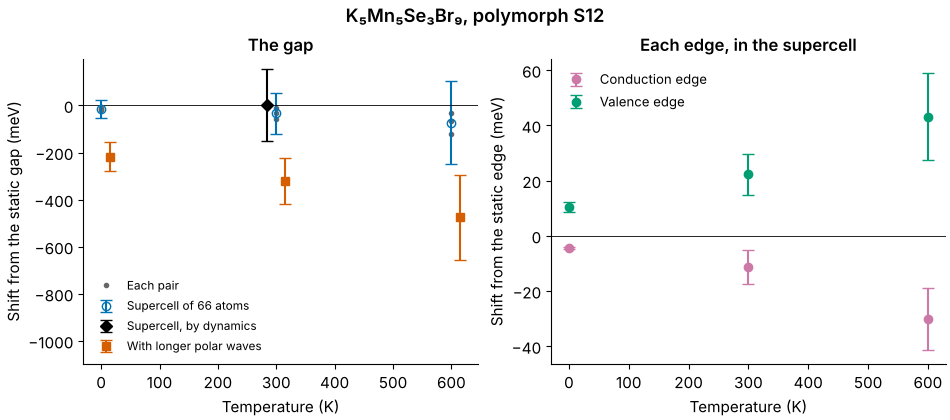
The gap's shift from its value with the atoms at rest, with its error bars (left), and each edge's shift in the main supercell, with its standard error (right). Points of one temperature are set a little apart. The diamond is measured from the potential's own structure at rest.

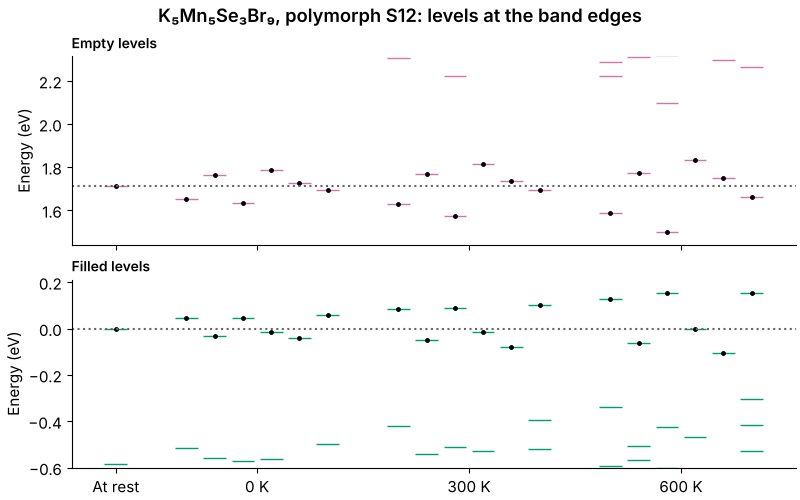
The levels at each band edge's wave vector in the main supercell, at rest and in each displaced arrangement that is used, measured from the highest filled level at rest. Black dots are the means that stand for the edges, and the dotted lines are those at rest.

### Limits

No bar covers the functional's error in the coupling. Self-trapping, spin disorder and spin–orbit coupling are left out. Each edge is followed at one wave vector and in one spin, and another may pass it.

The potential takes no account of this state's spins, on which its structure and stiffness can depend.

At 300 and 600 K DFT's restoring work is over 1.25 times the harmonic one. The amplitudes' error is then one-sided, towards a smaller shift.

The row by dynamics has 8 snapshots of the potential's anharmonic motion, in which DFT's energy above rest is 1.12 times the potential's and atoms lie up to 0.88 Å from their sites. It is measured from the potential's own structure, whose gap is 1.579 eV and on which DFT's root mean square force is 0.07 eV/Å. Its bar covers that gap's difference from DFT's structure's, sampling and the choice of levels. It lacks the supercell's zero-point motion, so it can't be set against the row at 0 K.

Fröhlich's coupling constant is 8.1 for holes and 7.3 for electrons, from the masses at the very edges and summed over all polar phonons (thermally averaged masses and one effective phonon would give other values). The longer polar waves are taken only to lowest order, which no bar covers.

The longer polar waves' part is for a free electron and a free hole, and would be smaller for a bound pair. Its bar is from halving and doubling the masses. They come from a run without a U that started from parallel spins, so this state's own may lie outside that range.

Thermal expansion is left out.

Of the two rows at 300 K the harmonic one is the main result, as it has the zero-point motion, and the one by dynamics is a check on it.

### Wall time and hardware

Phonons by finite displacements in PET-OMat, supercells of 66 and 22 atoms: 331 s of wall time on 16 virtual x86-64 CPUs (AMD EPYC), loading included
Molecular dynamics in PET-OMat, 66 atoms, 3800 steps: 464 s of wall time on 16 virtual x86-64 CPUs (AMD EPYC), loading included
The supercells ran on VASP 6.6.1 with local patches, in revision r10 of those patches

## Absorption with the atoms in motion, of K5Mn5Se3Br9 in polymorph S12

Structure: S12 (Pm), 22 atoms
Spins: collinear, with opposed sublattices (Mn↑, Mn↓, Mn↑, Mn↓, Mn↑), held fully ordered at every temperature; U − J: Mn 1.6 eV, from the calculation of the Hubbard U in polymorph F1

Displacing a supercell's atoms lets light drive transitions that the static crystal forbids, by momentum or by symmetry, and it shifts and smears the allowed ones. So the independent-particle spectrum of the main supercell of 66 atoms, from the calculation of the gap against temperature, is compared at rest and as displaced for 300 K. Each is VASP's, in r²SCAN+rVV10+U at the held density, on a 2×2×2 mesh of 4 distinct wave vectors, with Gaussians of 0.1 eV. It is used up to 5.26 eV, within which the empty bands cover every transition. The density comes from one wave vector and the mesh need not have the crystal's symmetry, so directions that should be alike can differ a little.

### At rest

The least gap on the mesh is 2.1071 eV. VASP printed these diagonal components:

```
  frequency dependent IMAGINARY DIELECTRIC FUNCTION (independent particle, no local field effects) density-density
     E(ev)      X         Y         Z
    1.500000    0.000000    0.000000    0.000000
    1.600000    0.000000    0.000000    0.000000
    1.700000    0.000000    0.000000    0.000000
    1.800000    0.000000    0.000000    0.000000
    1.900000    0.000000    0.000000    0.000000
    2.000000    0.000000    0.000000    0.000000
    2.100000    0.000052    0.000071    0.000121
    2.200000    0.002103    0.002902    0.004840
    2.300000    0.015329    0.017048    0.027605
    2.400000    0.037203    0.017323    0.024858
    2.500000    0.028398    0.005976    0.006082
    2.600000    0.047228    0.019502    0.021807
    2.700000    0.284607    0.115052    0.131114
    2.800000    0.305027    0.127170    0.135215
    2.900000    0.164036    0.044310    0.054313
    3.000000    0.861727    0.091035    0.209946
    3.100000    1.843885    0.118948    0.278177
    3.200000    1.691832    0.274432    0.226827
    3.300000    2.241075    0.668265    0.356042
    3.400000    2.451609    0.807673    0.557335
    3.500000    1.842709    1.327611    1.685825
    3.600000    1.471113    1.388028    2.257477
    3.700000    1.513243    1.201536    1.664993
    3.800000    1.973589    1.386672    1.862573
    3.900000    1.621638    1.380857    2.042044
    4.000000    1.688313    1.564252    1.720866
    4.100000    2.055343    1.793697    1.536712
    4.200000    2.320066    2.131848    1.602127
    4.300000    2.597190    2.458951    2.075122
    4.400000    2.122916    2.200134    2.289764
    4.500000    2.167577    2.044846    1.967290
    4.600000    2.393219    2.267859    2.229735
    4.700000    2.526748    2.355398    2.610337
    4.800000    2.622565    2.228315    2.687948
    4.900000    2.497817    2.333302    2.688193
    5.000000    2.480876    2.425212    2.822558
    5.100000    3.290301    2.557811    2.806910
    5.200000    3.714945    2.654495    2.659095
```

### At 300 K, pattern 1, forward

The least gap on the mesh is 1.9024 eV. VASP printed these diagonal components:

```
  frequency dependent IMAGINARY DIELECTRIC FUNCTION (independent particle, no local field effects) density-density
     E(ev)      X         Y         Z
    1.500000    0.000000    0.000000    0.000000
    1.600000    0.000000    0.000000    0.000000
    1.700000    0.000000    0.000000    0.000000
    1.800000    0.000001    0.000000    0.000001
    1.900000    0.000145    0.000116    0.000219
    2.000000    0.004725    0.004057    0.007202
    2.100000    0.021478    0.019764    0.033066
    2.200000    0.019422    0.014396    0.022311
    2.300000    0.063539    0.013372    0.016842
    2.400000    0.262989    0.051044    0.070250
    2.500000    0.259429    0.056644    0.075556
    2.600000    0.125079    0.060151    0.080948
    2.700000    0.245665    0.085146    0.114936
    2.800000    0.384518    0.073593    0.118914
    2.900000    0.754524    0.133088    0.253373
    3.000000    1.387473    0.215674    0.287590
    3.100000    1.754512    0.280168    0.283644
    3.200000    2.241094    0.480237    0.488891
    3.300000    1.751521    0.731655    0.709211
    3.400000    1.835667    0.913612    1.170694
    3.500000    1.797945    1.076258    1.606053
    3.600000    1.651080    1.155752    1.443026
    3.700000    1.510175    1.255687    1.531549
    3.800000    1.721198    1.400896    1.785546
    3.900000    2.134567    1.454684    1.941132
    4.000000    2.237179    1.743694    2.007851
    4.100000    2.119854    1.947479    1.968833
    4.200000    2.100318    1.949752    1.985499
    4.300000    2.097153    2.184208    2.075016
    4.400000    2.162185    2.403213    2.141032
    4.500000    2.279183    2.489573    2.236423
    4.600000    2.536745    2.701487    2.355378
    4.700000    2.688695    2.691826    2.528437
    4.800000    2.688936    2.455662    2.689435
    4.900000    2.751609    2.454419    2.908983
    5.000000    3.117703    2.647712    2.940445
    5.100000    3.197679    2.721199    2.732395
    5.200000    3.188192    2.615695    2.819753
```

### At 300 K, pattern 1, reversed

The least gap on the mesh is 2.1709 eV. VASP printed these diagonal components:

```
  frequency dependent IMAGINARY DIELECTRIC FUNCTION (independent particle, no local field effects) density-density
     E(ev)      X         Y         Z
    1.500000    0.000000    0.000000    0.000000
    1.600000    0.000000    0.000000    0.000000
    1.700000    0.000000    0.000000    0.000000
    1.800000    0.000000    0.000000    0.000000
    1.900000    0.000000    0.000000    0.000000
    2.000000    0.000000    0.000000    0.000000
    2.100000    0.000017    0.000009    0.000014
    2.200000    0.001470    0.000767    0.001199
    2.300000    0.018837    0.009448    0.014571
    2.400000    0.048569    0.019032    0.026253
    2.500000    0.053871    0.015020    0.012960
    2.600000    0.155464    0.064369    0.050251
    2.700000    0.327634    0.132261    0.114583
    2.800000    0.296287    0.087588    0.102215
    2.900000    0.794275    0.109137    0.133241
    3.000000    1.574132    0.171861    0.220793
    3.100000    2.053200    0.274092    0.301774
    3.200000    1.715330    0.370976    0.376085
    3.300000    1.767009    0.715532    0.746801
    3.400000    1.888762    1.002137    1.175697
    3.500000    1.863210    1.181624    1.646584
    3.600000    1.986479    1.247762    1.880235
    3.700000    1.961285    1.451538    2.007296
    3.800000    1.923011    1.614003    1.849479
    3.900000    1.811912    1.773697    1.825899
    4.000000    2.010917    1.794537    1.972957
    4.100000    2.230370    1.943445    1.818032
    4.200000    2.109566    2.052594    1.738341
    4.300000    2.155697    2.142589    1.829159
    4.400000    2.248257    2.142983    2.036089
    4.500000    2.322055    2.098275    2.196021
    4.600000    2.311793    2.145783    2.262888
    4.700000    2.556281    2.328609    2.439287
    4.800000    2.904652    2.503951    2.729538
    4.900000    2.934080    2.443795    2.853166
    5.000000    2.974024    2.378324    2.894096
    5.100000    3.060236    2.410586    2.789438
    5.200000    3.230531    2.472562    2.783648
```

### At 300 K, pattern 2, forward

The least gap on the mesh is 1.8495 eV. VASP printed these diagonal components:

```
  frequency dependent IMAGINARY DIELECTRIC FUNCTION (independent particle, no local field effects) density-density
     E(ev)      X         Y         Z
    1.500000    0.000000    0.000000    0.000000
    1.600000    0.000000    0.000000    0.000000
    1.700000    0.000000    0.000000    0.000000
    1.800000    0.000001    0.000001    0.000001
    1.900000    0.000228    0.000153    0.000313
    2.000000    0.008053    0.005564    0.010618
    2.100000    0.041839    0.029007    0.051088
    2.200000    0.053267    0.024868    0.038685
    2.300000    0.069434    0.012027    0.013632
    2.400000    0.117085    0.024712    0.024020
    2.500000    0.266012    0.074152    0.078430
    2.600000    0.274241    0.099793    0.114677
    2.700000    0.328262    0.112785    0.130244
    2.800000    0.505209    0.099237    0.180431
    2.900000    1.066124    0.142075    0.307786
    3.000000    2.031121    0.290627    0.393802
    3.100000    1.765711    0.454665    0.485697
    3.200000    1.656434    0.610158    0.627687
    3.300000    1.727636    0.708067    0.832047
    3.400000    2.026369    1.107456    1.448264
    3.500000    2.160806    1.353013    1.445704
    3.600000    1.955641    1.369728    1.514653
    3.700000    1.756891    1.453881    1.748621
    3.800000    1.842051    1.659025    1.818223
    3.900000    1.993859    1.818593    1.929138
    4.000000    2.040638    2.010619    1.771046
    4.100000    2.012692    2.130358    1.577084
    4.200000    2.217848    2.121257    1.685193
    4.300000    2.428505    2.219093    1.957571
    4.400000    2.314157    2.357768    2.137582
    4.500000    2.321834    2.364220    2.313319
    4.600000    2.442309    2.363914    2.475704
    4.700000    2.304736    2.266602    2.647467
    4.800000    2.429018    2.273878    2.781892
    4.900000    2.552469    2.380132    2.765575
    5.000000    2.546668    2.557225    2.699075
    5.100000    2.826698    2.679775    2.650095
    5.200000    3.052252    2.603699    2.756675
```

### At 300 K, pattern 2, reversed

The least gap on the mesh is 2.2076 eV. VASP printed these diagonal components:

```
  frequency dependent IMAGINARY DIELECTRIC FUNCTION (independent particle, no local field effects) density-density
     E(ev)      X         Y         Z
    1.500000    0.000000    0.000000    0.000000
    1.600000    0.000000    0.000000    0.000000
    1.700000    0.000000    0.000000    0.000000
    1.800000    0.000000    0.000000    0.000000
    1.900000    0.000000    0.000000    0.000000
    2.000000    0.000000    0.000000    0.000000
    2.100000    0.000004    0.000002    0.000003
    2.200000    0.000678    0.000365    0.000565
    2.300000    0.018271    0.009170    0.013755
    2.400000    0.069754    0.032558    0.047346
    2.500000    0.049628    0.016767    0.025245
    2.600000    0.081016    0.011007    0.019167
    2.700000    0.215537    0.056015    0.065685
    2.800000    0.291856    0.121752    0.144920
    2.900000    0.353033    0.126925    0.163250
    3.000000    0.918250    0.111882    0.196724
    3.100000    2.320052    0.234246    0.421368
    3.200000    2.381281    0.490765    0.611948
    3.300000    2.297765    0.906040    0.911748
    3.400000    2.233281    1.037721    1.228988
    3.500000    2.273924    1.111784    1.607320
    3.600000    1.937734    1.212588    1.824273
    3.700000    1.894138    1.405933    1.847601
    3.800000    1.820322    1.616532    1.898289
    3.900000    1.867529    1.753085    1.785156
    4.000000    1.898032    1.724670    1.841939
    4.100000    2.071297    1.867301    1.945988
    4.200000    2.353499    2.086011    1.971761
    4.300000    2.407450    2.334881    2.147912
    4.400000    2.272731    2.352915    2.351146
    4.500000    2.177353    2.304887    2.406966
    4.600000    2.206002    2.389116    2.542400
    4.700000    2.396877    2.374829    2.651134
    4.800000    2.586792    2.216678    2.481007
    4.900000    2.658806    2.281465    2.526659
    5.000000    2.793102    2.438089    2.535412
    5.100000    3.032593    2.495569    2.759357
    5.200000    3.261526    2.530118    2.920283
```

### The onset and the weight

VASP's data file has the same curves more finely. Averaged over the three directions, over steps of 0.02 eV, and over each pair of arrangements, they are:

```
E (eV), at rest, pattern 1, pattern 2
1.90 0.0000 0.0001 0.0001
1.92 0.0000 0.0002 0.0003
1.94 0.0000 0.0004 0.0006
1.96 0.0000 0.0009 0.0013
1.98 0.0000 0.0016 0.0024
2.00 0.0000 0.0027 0.0041
2.02 0.0000 0.0043 0.0066
2.04 0.0000 0.0062 0.0097
2.06 0.0000 0.0085 0.0134
2.08 0.0000 0.0106 0.0171
2.10 0.0001 0.0123 0.0203
2.12 0.0002 0.0133 0.0224
2.14 0.0005 0.0133 0.0232
2.16 0.0010 0.0125 0.0227
2.18 0.0019 0.0112 0.0214
2.20 0.0033 0.0100 0.0198
2.22 0.0055 0.0094 0.0185
2.24 0.0084 0.0099 0.0180
2.26 0.0120 0.0122 0.0185
2.28 0.0160 0.0164 0.0201
2.30 0.0199 0.0229 0.0228
2.32 0.0233 0.0317 0.0267
2.34 0.0258 0.0426 0.0318
2.36 0.0271 0.0550 0.0380
2.38 0.0272 0.0678 0.0450
2.40 0.0264 0.0795 0.0526
2.42 0.0248 0.0883 0.0603
2.44 0.0224 0.0926 0.0678
2.46 0.0196 0.0920 0.0747
2.48 0.0165 0.0868 0.0804
2.50 0.0135 0.0789 0.0850
2.52 0.0113 0.0712 0.0882
2.54 0.0107 0.0665 0.0906
2.56 0.0126 0.0674 0.0928
2.58 0.0186 0.0753 0.0958
2.60 0.0299 0.0897 0.1001
2.62 0.0480 0.1088 0.1064
2.64 0.0734 0.1295 0.1149
2.66 0.1054 0.1482 0.1255
2.68 0.1413 0.1621 0.1378
2.70 0.1765 0.1697 0.1515
2.72 0.2057 0.1713 0.1658
2.74 0.2233 0.1693 0.1802
2.76 0.2261 0.1673 0.1945
2.78 0.2136 0.1690 0.2089
2.80 0.1887 0.1778 0.2240
2.82 0.1570 0.1958 0.2411
2.84 0.1251 0.2241 0.2618
2.86 0.0996 0.2624 0.2875
2.88 0.0861 0.3095 0.3200
2.90 0.0888 0.3632 0.3604
2.92 0.1106 0.4211 0.4091
2.94 0.1532 0.4803 0.4653
2.96 0.2161 0.5384 0.5270
2.98 0.2962 0.5929 0.5917
3.00 0.3878 0.6426 0.6570
3.02 0.4829 0.6867 0.7212
3.04 0.5728 0.7259 0.7834
3.06 0.6497 0.7611 0.8428
3.08 0.7083 0.7937 0.8979
3.10 0.7457 0.8245 0.9464
3.12 0.7620 0.8537 0.9859
3.14 0.7604 0.8810 1.0152
3.16 0.7477 0.9055 1.0352
3.18 0.7342 0.9268 1.0496
3.20 0.7325 0.9454 1.0633
3.22 0.7547 0.9628 1.0814
3.24 0.8072 0.9817 1.1072
3.26 0.8884 1.0046 1.1414
3.28 0.9874 1.0339 1.1832
3.30 1.0874 1.0707 1.2308
3.32 1.1713 1.1149 1.2827
3.34 1.2280 1.1652 1.3380
3.36 1.2565 1.2195 1.3962
3.38 1.2662 1.2756 1.4556
3.40 1.2731 1.3309 1.5133
3.42 1.2942 1.3831 1.5653
3.44 1.3411 1.4303 1.6075
3.46 1.4168 1.4708 1.6370
3.48 1.5140 1.5035 1.6533
3.50 1.6179 1.5281 1.6583
3.52 1.7096 1.5446 1.6553
3.54 1.7712 1.5541 1.6484
3.56 1.7910 1.5582 1.6414
3.58 1.7662 1.5596 1.6368
3.60 1.7042 1.5609 1.6360
3.62 1.6213 1.5647 1.6396
3.64 1.5386 1.5725 1.6470
3.66 1.4765 1.5849 1.6575
3.68 1.4494 1.6010 1.6703
3.70 1.4621 1.6196 1.6846
3.72 1.5087 1.6394 1.7003
3.74 1.5753 1.6593 1.7174
3.76 1.6449 1.6786 1.7358
3.78 1.7027 1.6974 1.7554
3.80 1.7395 1.7157 1.7757
3.82 1.7533 1.7340 1.7958
3.84 1.7479 1.7532 1.8147
3.86 1.7300 1.7741 1.8317
3.88 1.7061 1.7976 1.8461
3.90 1.6817 1.8238 1.8577
3.92 1.6607 1.8522 1.8664
3.94 1.6459 1.8817 1.8725
3.96 1.6397 1.9106 1.8764
3.98 1.6438 1.9374 1.8789
4.00 1.6584 1.9609 1.8812
4.02 1.6819 1.9802 1.8848
4.04 1.7110 1.9945 1.8911
4.06 1.7414 2.0034 1.9013
4.08 1.7698 2.0065 1.9157
4.10 1.7952 2.0044 1.9343
4.12 1.8200 1.9986 1.9565
4.14 1.8493 1.9916 1.9816
4.16 1.8894 1.9861 2.0093
4.18 1.9455 1.9850 2.0396
4.20 2.0189 1.9897 2.0728
4.22 2.1055 2.0007 2.1084
4.24 2.1961 2.0169 2.1457
4.26 2.2786 2.0366 2.1830
4.28 2.3409 2.0583 2.2182
4.30 2.3751 2.0806 2.2488
4.32 2.3789 2.1030 2.2729
4.34 2.3557 2.1251 2.2891
4.36 2.3131 2.1469 2.2975
4.38 2.2600 2.1683 2.2996
4.40 2.2045 2.1889 2.2977
4.42 2.1528 2.2082 2.2948
4.44 2.1094 2.2258 2.2937
4.46 2.0778 2.2416 2.2964
4.48 2.0608 2.2561 2.3035
4.50 2.0611 2.2704 2.3150
4.52 2.0801 2.2861 2.3299
4.54 2.1174 2.3050 2.3474
4.56 2.1701 2.3281 2.3662
4.58 2.2322 2.3553 2.3852
4.60 2.2966 2.3858 2.4031
4.62 2.3564 2.4177 2.4185
4.64 2.4069 2.4495 2.4302
4.66 2.4466 2.4803 2.4374
4.68 2.4761 2.5100 2.4403
4.70 2.4970 2.5388 2.4402
4.72 2.5109 2.5672 2.4390
4.74 2.5184 2.5948 2.4391
4.76 2.5203 2.6206 2.4424
4.78 2.5178 2.6433 2.4500
4.80 2.5129 2.6618 2.4617
4.82 2.5082 2.6760 2.4764
4.84 2.5051 2.6872 2.4919
4.86 2.5043 2.6975 2.5064
4.88 2.5050 2.7094 2.5182
4.90 2.5065 2.7246 2.5274
4.92 2.5089 2.7437 2.5351
4.94 2.5140 2.7658 2.5435
4.96 2.5246 2.7885 2.5551
4.98 2.5446 2.8091 2.5722
5.00 2.5771 2.8250 2.5953
5.02 2.6235 2.8342 2.6234
5.04 2.6827 2.8366 2.6543
5.06 2.7505 2.8331 2.6853
5.08 2.8203 2.8261 2.7144
5.10 2.8842 2.8188 2.7405
5.12 2.9352 2.8141 2.7640
5.14 2.9695 2.8147 2.7860
5.16 2.9886 2.8215 2.8079
5.18 2.9990 2.8344 2.8305
5.20 3.0102 2.8519 2.8542
5.22 3.0315 2.8720 2.8788
5.24 3.0679 2.8928 2.9043
```

Each is summed from zero, a row standing for 0.01 eV on either side, and the table gives the photon energy by which the area reaches each value. Areas are used since the mesh leaves spikes in the curve itself.

| Area under ε₂ from zero (eV) | Reached at rest by (eV) | At 300 K, pattern 1 (eV) | At 300 K, pattern 2 (eV) | Shift (meV) |
| --- | --- | --- | --- | --- |
| 0.01 | 2.650 | 2.420 | 2.417 | −232 ± 2 |
| 0.03 | 2.763 | 2.650 | 2.644 | −116 ± 3 |
| 0.1 | 3.057 | 2.946 | 2.938 | −115 ± 4 |
| 0.3 | 3.308 | 3.206 | 3.184 | −113 ± 11 |
| 1 | 3.776 | 3.718 | 3.665 | −84 ± 26 |
| 3 | 4.755 | 4.692 | 4.641 | −88 ± 26 |

The area in each window, in eV, shows how the motion changes the absorption there.

| Window (eV) | At rest | At 300 K |
| --- | --- | --- |
| 1.5 to 2.0 | 0.0000 | 0.0001 ± 0.0001 |
| 2.0 to 2.5 | 0.0058 | 0.0165 ± 0.0005 |
| 2.5 to 3.0 | 0.0644 | 0.1160 ± 0.0022 |
| 3.0 to 3.5 | 0.4837 | 0.5603 ± 0.0335 |
| 3.5 to 4.0 | 0.8262 | 0.8593 ± 0.0129 |
| 4.0 to 4.5 | 1.0258 | 1.0515 ± 0.0132 |
| 4.5 to 5.0 | 1.2120 | 1.2571 ± 0.0288 |

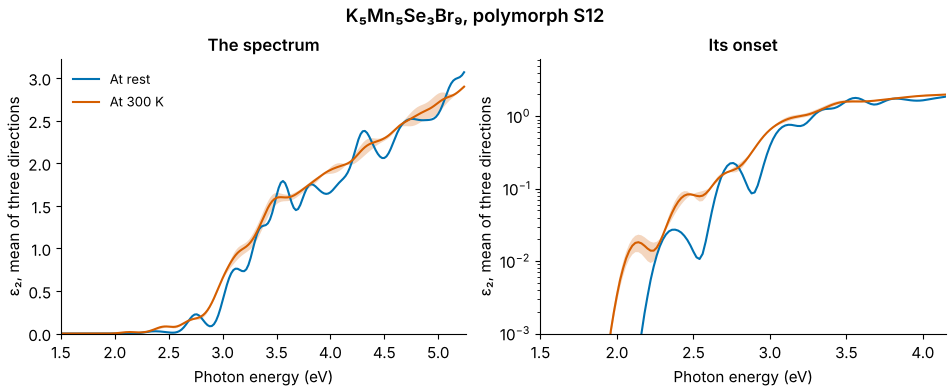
The imaginary part of the permittivity in a supercell of 66 atoms, at rest and displaced as at 300 K, on a linear and a logarithmic scale. The shading spans the two pairs of arrangements. Both curves have the same Gaussian smearing of 0.1 eV.

### Limits

The mesh's least gap at rest is 2.11 eV, against 1.71 eV at the wave vectors that the calculation of the gap against temperature follows, and 1.71 eV in the crystal's own cell, whose run has its own cutoff and wave vectors. A mesh this coarse can leave false peaks in either curve, and no finer one was tried.

The smallest areas can follow the smearing's tail and each arrangement's outermost levels, whose least gaps on the mesh are 1.90, 2.17, 1.85 and 2.21 eV. Those depend on the supercell's size, so these shifts aren't the gap's.

Electrons and holes don't interact, the gap is that of r²SCAN+rVV10+U, and spin–orbit coupling, thermal expansion and polar waves longer than the supercell are left out.

The bars are half the difference between two pairs of arrangements, and at least one in the last digit. They cover sampling alone, and two pairs can agree by chance.

The displacements are those of PET-OMat's harmonic phonons, and DFT's restoring work on them is 1.26 times the harmonic one.

These arrangements are among those used for the gap against temperature, so agreement with its shifts is no independent check.

### Wall time and hardware

The supercells ran on VASP 6.6.1 with local patches, in revision r10 of those patches

## Field gradients and hyperfine fields at the nuclei of K5Mn5Se3Br9, polymorph S12

A nucleus with a spin above 1/2 isn't spherical, so its energy depends on its direction in the gradient of the electric field at its site. That gradient is a traceless tensor, zero at a cubic site, and comes mostly from the atom's own p and d electrons close to the nucleus. It is therefore a sensitive mark of how a site is bonded. Its principal values are ordered so that |Vxx| ≤ |Vyy| ≤ |Vzz|, and it is described by Vzz and the asymmetry η = |Vxx − Vyy|/|Vzz|. The sign of Vzz means little where η is near 1.

VASP finds the tensor from the all-electron density that the PAW method rebuilds inside each atom. The structures are held as they were relaxed in r²SCAN+rVV10, and the dispersion term, which hardly touches the density, is left out here. Each run is made in r²SCAN+U and again in LAK, a meta-GGA of another design, and the difference is the error bar. Each functional has its own zero of total energy, so the two energies can't be compared. The bar shows how far a value hangs on the functional, and leaves out the error of the structure, vibrations and spin–orbit coupling. Like atoms' values are averaged. A gradient under 0.005×10²¹ V/m² gets no η or coupling, as all of it could be numerical noise.

The coupling C_Q = eQVzz/h sets the levels of H = h C_Q [3Iz² − I(I + 1) + η(Ix² − Iy²)]/(4I(2I − 1)), whose transitions in no magnetic field are the lines of quadrupole resonance. Nuclear constants, which are inputs: ³⁹K, spin 3/2, Q = 60.3 mb; ⁵⁵Mn, spin 5/2, Q = 330 mb; ⁷⁹Br, spin 3/2, Q = 308.7 mb. The usual NMR nuclei of Se have no quadrupole moment, so their gradients split no NMR line.

In a magnet, the spin density at and around a nucleus gives it a field. The contact part has a share from the valence electrons and one from the core, which their exchange polarises. VASP estimates the core's share afterwards, and in PBE whatever the valence's functional. The field at an ion with a large moment also hangs strongly on how exchange is treated, so it is far less sure than the change between two meta-GGAs says. The core here is only what the PAW file freezes, so a semicore s shell that the file treats as valence counts in the valence share. The two shares have opposite signs at an ion with a large moment. The dipolar part, from the spin density round the nucleus, is a traceless tensor, of which the principal value of largest size is given. The orbital part is left out.

Polymorph S12 has the space group Pm and 22 atoms in its cell. Taken as metals: MnSe.

Spins in S12 are collinear and opposed, the lowest order that the magnetic study's r²SCAN+U in our DFT code found in this cell, with its own U and structure; in KMnBr3 are parallel (ferromagnetic), as relaxed, which need not be the lowest order; in MnSe are parallel (ferromagnetic), as relaxed, which need not be the lowest order. Other methods can rank the orders differently. The atoms of S12 stay where they were relaxed with parallel spins, and ± leaves out relaxing them again. U − J is 1.6 eV on Mn (set by HSE06's moment in polymorph F1), in r²SCAN and LAK alike. The orbitals' filling isn't controlled, so a shell that can be filled in several ways need not be in the lowest, or in the same one in every run. There is no Hubbard U in MnSe, since metals and phases without spin get none, so a comparison between a phase with it and one without mixes two methods, which ± leaves out.

For reference, KMnBr3, MnSe and KBr are relaxed in r²SCAN+rVV10 with no U and put through the same calculation, but for the U. They made up the lowest mixture of competing phases at 0 K in the learned potential of the structure search. DFT may favour another mixture, so a sample that split could hold other phases, with other spectra.

### K5Mn5Se3Br9, polymorph S12

Within 0.02 Å its space group is Pm, and its cell of 22 atoms has these vectors in Å, which fix x, y and z: a₁ = (4.0150, -0.0008, -0.0011); a₂ = (0.0021, 12.3101, -0.0039); a₃ = (0.0037, 1.4159, 12.5140). Each atom's number in VASP's tables for this cell (a supercell has its own), its site and its fractional coordinates are:

```
  1 K1    0.52162 0.72565 0.13437
  2 K2    0.52220 0.70482 0.78821
  3 K3    0.52185 0.40182 0.03796
  4 K4    0.52184 0.07759 0.16249
  5 K5    0.52196 0.80667 0.44996
  6 Mn1   0.02251 0.42781 0.34238
  7 Mn2   0.02370 0.28787 0.74855
  8 Mn3   0.02328 0.11767 0.55986
  9 Mn4   0.52384 0.47703 0.54474
 10 Mn5   0.02389 0.02529 0.82686
 11 Se1   0.52358 0.14095 0.71663
 12 Se2   0.52252 0.54993 0.34134
 13 Se3   0.02369 0.33563 0.53861
 14 Br1   0.02183 0.28279 0.21775
 15 Br2   0.02242 0.62551 0.59127
 16 Br3   0.02178 0.88016 0.24935
 17 Br4   0.02299 0.19540 0.95435
 18 Br5   0.02185 0.60761 0.98229
 19 Br6   0.02295 0.90171 0.66354
 20 Br7   0.52327 0.43062 0.77770
 21 Br8   0.52337 0.91922 0.93910
 22 Br9   0.52306 0.07827 0.43271
```

| Site | Atoms in the cell | Neighbours (within 1.2 times either atom's nearest, as they are or scaled by covalent radii, with no atom but hydrogen between; a cation among anions lists only those) |
| --- | --- | --- |
| K1 | 1 | 1 Se at 3.20 Å; 5 Br at 3.22–3.23 Å |
| K2 | 1 | 8 Br at 3.28–3.42 Å |
| K3 | 1 | 7 Br at 3.25–3.49 Å |
| K4 | 1 | 8 Br at 3.25–3.60 Å |
| K5 | 1 | 7 Br at 3.27–3.65 Å; 1 Se at 3.58 Å |
| Mn1 | 1 | 1 Br at 2.51 Å; 3 Se at 2.51–2.60 Å |
| Mn2 | 1 | 3 Se at 2.64–2.76 Å; 3 Br at 2.71–2.72 Å |
| Mn3 | 1 | 3 Br at 2.65–2.83 Å; 3 Se at 2.67–2.85 Å |
| Mn4 | 1 | 3 Se at 2.62–2.66 Å; 3 Br at 2.82–2.93 Å |
| Mn5 | 1 | 4 Br at 2.69–2.78 Å; 2 Se at 2.75 Å |
| Se1 | 1 | 6 Mn at 2.75–2.85 Å |
| Se2 | 1 | 3 Mn at 2.51–2.62 Å; 1 K at 3.20 Å; 1 K at 3.58 Å |
| Se3 | 1 | 5 Mn at 2.60–2.67 Å |
| Br1 | 1 | 1 Mn at 2.51 Å; 4 K at 3.25–3.36 Å |
| Br2 | 1 | 2 Mn at 2.82–2.82 Å; 4 K at 3.36–3.42 Å |
| Br3 | 1 | 6 K at 3.22–3.27 Å |
| Br4 | 1 | 2 Mn at 2.71–2.78 Å; 4 K at 3.48–3.49 Å |
| Br5 | 1 | 6 K at 3.23–3.28 Å |
| Br6 | 1 | 2 Mn at 2.69–2.83 Å; 4 K at 3.39–3.65 Å |
| Br7 | 1 | 3 Mn at 2.72–2.93 Å; 2 K at 3.26–3.39 Å |
| Br8 | 1 | 2 Mn at 2.70 Å; 3 K at 3.23–3.60 Å |
| Br9 | 1 | 2 Mn at 2.65 Å; 2 K at 3.33–3.40 Å |

The main run is in r²SCAN+U, on a 6×2×2 mesh of k-points. Its settings, its last cycles and its gradients are:

```
ENCUT = 600
LASPH = True
EDIFF = 4.4e-06
ISMEAR = 0
SIGMA = 0.03
ISPIN = 2
LDAU = True
LDAUL = -1 2 -1 -1
LDAUU = 0.0 1.6 0.0 0.0
METAGGA = R2SCAN
LEFG = True
LHYPERFINE = True
NGYROMAG = 1 1 1 1

       N       E                     dE             d eps       ncg     rms          rms(c)
DAV:  20    -0.316272656178E+03   -0.10906E-03   -0.20395E-04 13392   0.208E-01    0.227E-02
DAV:  21    -0.316272661951E+03   -0.57724E-05   -0.64553E-05 10232   0.979E-02    0.128E-02
DAV:  22    -0.316272664642E+03   -0.26911E-05   -0.22065E-05  8188   0.638E-02
   1 F= -.31627266E+03 E0= -.31627266E+03  d E =-.142412E-62  mag=     4.9999

Electric field gradients (V/A^2)
---------------------------------------------------------------------
 ion       V_xx      V_yy      V_zz      V_xy      V_xz      V_yz
---------------------------------------------------------------------
   1      10.275    -2.813    -7.462    -0.009    -0.021    -4.670
   2       8.245    -2.567    -5.678     0.036    -0.072     4.102
   3       4.059    -1.509    -2.550    -0.047     0.003    11.412
   4       8.030    -7.757    -0.273     0.033    -0.053     3.622
   5       9.851    -6.422    -3.429    -0.031     0.059     6.147
   6     -26.452    -5.648    32.101    -0.019    -0.065   -11.053
   7      -2.602    12.083    -9.481    -0.126    -0.021     4.421
   8      -8.266    -3.554    11.820     0.033     0.202    -5.481
   9      -4.779     3.613     1.166    -0.253    -0.245    13.873
  10     -12.809     9.336     3.473     0.045    -0.086     3.670
  11     153.583   -80.089   -73.493    -0.027    -0.176    -2.911
  12      -1.267   -15.620    16.888    -0.231     0.389     0.012
  13     -50.581    23.836    26.745    -0.099     0.278   -31.003
  14     -80.115    84.596    -4.481     0.282     0.288    87.898
  15      83.156     5.110   -88.267     0.688     0.280    30.354
  16     -27.634     9.484    18.150     0.058     0.051   -20.910
  17    -140.502    53.574    86.928    -0.133    -0.369    -1.853
  18     -28.706     7.980    20.726    -0.018    -0.110   -20.035
  19    -142.288    64.879    77.408     0.395     0.253    11.114
  20      50.730   -28.105   -22.624     0.149    -0.131     4.672
  21      95.420   -62.495   -32.925    -0.218     0.174   -39.775
  22     113.460  -102.664   -10.796     0.016    -0.078    53.221
```

For an error bar it is repeated in LAK+U, on a 6×2×2 mesh of k-points. Its settings, its last cycles and its gradients are:

```
ENCUT = 600
LASPH = True
EDIFF = 4.4e-06
ISMEAR = 0
SIGMA = 0.03
ISPIN = 2
LDAU = True
LDAUL = -1 2 -1 -1
LDAUU = 0.0 1.6 0.0 0.0
METAGGA = LAK
LEFG = True
LHYPERFINE = True
NGYROMAG = 1 1 1 1

       N       E                     dE             d eps       ncg     rms          rms(c)
DAV:  23     0.167679551984E+03   -0.75974E-05   -0.11195E-05  7296   0.447E-02    0.197E-03
DAV:  24     0.167679546299E+03   -0.56855E-05   -0.57489E-06  6704   0.358E-02    0.142E-03
DAV:  25     0.167679546745E+03    0.44642E-06   -0.31803E-06  6656   0.341E-02
   1 F= 0.16767955E+03 E0= 0.16767955E+03  d E =-.323593E-38  mag=     5.0000

Electric field gradients (V/A^2)
---------------------------------------------------------------------
 ion       V_xx      V_yy      V_zz      V_xy      V_xz      V_yz
---------------------------------------------------------------------
   1      10.086    -2.601    -7.484    -0.008    -0.022    -4.134
   2       7.742    -2.242    -5.500     0.036    -0.072     4.102
   3       3.944    -1.512    -2.432    -0.045     0.004    11.253
   4       7.564    -7.507    -0.057     0.033    -0.051     3.519
   5       9.322    -6.055    -3.266    -0.032     0.058     5.824
   6     -28.190    -5.826    34.017    -0.018    -0.064   -10.842
   7      -1.656    12.102   -10.446    -0.126    -0.030     3.710
   8      -7.415    -4.716    12.132     0.032     0.205    -5.629
   9      -4.661     3.268     1.393    -0.275    -0.253    14.391
  10     -12.718     9.346     3.372     0.039    -0.081     4.324
  11     159.604   -82.845   -76.759    -0.038    -0.178    -1.538
  12      -3.903   -14.534    18.438    -0.243     0.413    -1.163
  13     -50.577    23.651    26.926    -0.102     0.308   -32.158
  14     -75.305    81.561    -6.257     0.266     0.285    79.773
  15      77.707     1.738   -79.445     0.691     0.288    25.999
  16     -32.667    11.108    21.560     0.067     0.060   -20.975
  17    -132.559    51.746    80.813    -0.128    -0.363    -3.380
  18     -32.919     9.817    23.101    -0.021    -0.125   -20.568
  19    -133.851    57.966    75.885     0.382     0.235     9.767
  20      50.842   -27.412   -23.430     0.144    -0.124     4.837
  21      91.254   -59.213   -32.041    -0.205     0.165   -34.060
  22     108.633   -95.991   -12.642     0.028    -0.061    48.617
```

VASP's hyperfine couplings need a net moment, so for those the cell is run in r²SCAN with its spins parallel, as a strong field would leave them.

```
       N       E                     dE             d eps       ncg     rms          rms(c)
DAV:  22    -0.316007186329E+03    0.47722E-05   -0.24022E-05 10808   0.834E-02    0.126E-02
DAV:  23    -0.316007199919E+03   -0.13590E-04   -0.27062E-05  9752   0.388E-02    0.472E-03
DAV:  24    -0.316007200360E+03   -0.44147E-06   -0.31435E-06  7808   0.405E-02
   1 F= -.31600720E+03 E0= -.31600720E+03  d E =-.859243E-26  mag=    24.9999
```

In r²SCAN, every nucleus was given a gyromagnetic ratio of 1 MHz/T, so a coupling in MHz, times half of the cell's moment of 25.000 μB, is a field in tesla.

```
Fermi contact (isotropic) hyperfine coupling parameter (MHz)
 -------------------------------------------------------------
  ion      A_pw      A_1PS     A_1AE     A_1c      A_tot
 -------------------------------------------------------------
   1       0.002     0.002     0.077    -0.000     0.077
   2       0.001     0.001     0.049    -0.000     0.049
   3       0.001     0.001     0.037    -0.000     0.037
   4       0.001     0.001     0.057    -0.000     0.057
   5       0.001     0.001     0.043    -0.000     0.044
   6       4.553     4.553     6.589    -7.538     6.588
   7       4.633     4.633     6.248    -7.671     6.247
   8       4.649     4.650     6.172    -7.701     6.172
   9       4.623     4.623     6.235    -7.656     6.234
  10       4.649     4.649     6.129    -7.700     6.129
  11      -0.006    -0.005     4.126     0.013     4.126
  12      -0.005    -0.005     1.286     0.001     1.286
  13      -0.003    -0.003     3.285     0.011     3.284
  14      -0.003    -0.003     0.556    -0.000     0.556
  15      -0.004    -0.004     1.149     0.001     1.149
  16      -0.000    -0.000     0.046    -0.000     0.046
  17      -0.006    -0.006     1.235    -0.000     1.235
  18      -0.000    -0.000     0.037    -0.000     0.037
  19      -0.006    -0.006     1.214    -0.000     1.214
  20      -0.007    -0.007     1.589    -0.000     1.589
  21      -0.005    -0.005     1.141     0.000     1.141
  22      -0.006    -0.006     1.153    -0.000     1.153

Dipolar hyperfine coupling parameters (MHz)
 ---------------------------------------------------------------------
  ion      A_xx      A_yy      A_zz      A_xy      A_xz      A_yz
 ---------------------------------------------------------------------
   1      -0.016     0.004     0.012    -0.000     0.000    -0.024
   2      -0.012     0.028    -0.016    -0.000     0.000     0.008
   3      -0.012    -0.019     0.030     0.000     0.000     0.016
   4      -0.012    -0.012     0.024     0.000     0.000     0.009
   5      -0.014     0.033    -0.019     0.000    -0.000     0.006
   6       0.057    -0.021    -0.036    -0.000     0.000    -0.010
   7       0.027    -0.026    -0.001     0.000     0.000    -0.016
   8       0.026     0.004    -0.030    -0.000    -0.000     0.006
   9       0.041    -0.018    -0.023     0.000     0.000    -0.044
  10       0.042    -0.023    -0.019    -0.000     0.000    -0.024
  11       0.076    -0.043    -0.033    -0.000     0.001    -0.027
  12      -0.057    -0.037     0.094    -0.000    -0.000    -0.081
  13       0.113    -0.034    -0.078    -0.001    -0.000    -0.065
  14       0.040    -0.053     0.013    -0.000    -0.000    -0.063
  15       0.023     0.068    -0.092    -0.001    -0.000     0.067
  16      -0.016     0.011     0.005    -0.000     0.000    -0.001
  17      -0.107    -0.025     0.132    -0.000    -0.000     0.094
  18      -0.017     0.003     0.015     0.000     0.000     0.000
  19      -0.108     0.165    -0.057     0.000     0.000     0.029
  20      -0.038    -0.009     0.047    -0.000    -0.000     0.047
  21      -0.020     0.001     0.019     0.000    -0.000    -0.068
  22      -0.029     0.008     0.021     0.000     0.000     0.034
```

VASP's hyperfine couplings need a net moment, so for those the cell is run in LAK with its spins parallel, as a strong field would leave them.

```
       N       E                     dE             d eps       ncg     rms          rms(c)
DAV:  22     0.167932977060E+03   -0.17688E-04   -0.32607E-05 11272   0.747E-02    0.102E-02
DAV:  23     0.167932956967E+03   -0.20093E-04   -0.18544E-05  9096   0.608E-02    0.570E-03
DAV:  24     0.167932955841E+03   -0.11259E-05   -0.96636E-06  8200   0.410E-02
   1 F= 0.16793296E+03 E0= 0.16793296E+03  d E =-.602472E-19  mag=    24.9998
```

In LAK, every nucleus was given a gyromagnetic ratio of 1 MHz/T, so a coupling in MHz, times half of the cell's moment of 25.000 μB, is a field in tesla.

```
Fermi contact (isotropic) hyperfine coupling parameter (MHz)
 -------------------------------------------------------------
  ion      A_pw      A_1PS     A_1AE     A_1c      A_tot
 -------------------------------------------------------------
   1       0.002     0.002     0.091    -0.001     0.091
   2       0.001     0.001     0.054    -0.000     0.054
   3       0.001     0.001     0.041    -0.000     0.041
   4       0.002     0.001     0.065    -0.000     0.065
   5       0.001     0.001     0.051    -0.000     0.051
   6       4.587     4.585     6.943    -7.561     6.945
   7       4.666     4.664     6.601    -7.692     6.602
   8       4.676     4.675     6.405    -7.717     6.406
   9       4.651     4.651     6.455    -7.676     6.455
  10       4.678     4.677     6.444    -7.717     6.445
  11      -0.011    -0.010     4.129     0.010     4.128
  12      -0.009    -0.008     1.261    -0.002     1.261
  13      -0.008    -0.007     3.294     0.008     3.294
  14      -0.005    -0.005     0.626    -0.001     0.625
  15      -0.007    -0.006     1.250     0.000     1.249
  16      -0.000    -0.000     0.060    -0.000     0.060
  17      -0.009    -0.008     1.335    -0.001     1.335
  18      -0.000    -0.000     0.047    -0.000     0.047
  19      -0.009    -0.008     1.318    -0.001     1.317
  20      -0.011    -0.010     1.722    -0.001     1.721
  21      -0.008    -0.007     1.249    -0.001     1.248
  22      -0.009    -0.008     1.277    -0.001     1.276

Dipolar hyperfine coupling parameters (MHz)
 ---------------------------------------------------------------------
  ion      A_xx      A_yy      A_zz      A_xy      A_xz      A_yz
 ---------------------------------------------------------------------
   1      -0.018     0.004     0.013    -0.000     0.000    -0.026
   2      -0.012     0.028    -0.016    -0.000     0.000     0.008
   3      -0.012    -0.019     0.030     0.000     0.000     0.016
   4      -0.011    -0.012     0.024     0.000     0.000     0.009
   5      -0.014     0.033    -0.019     0.000    -0.000     0.007
   6       0.057    -0.018    -0.039    -0.000     0.000    -0.007
   7       0.029    -0.030     0.001     0.000     0.000    -0.020
   8       0.029     0.005    -0.034    -0.000    -0.000     0.010
   9       0.045    -0.020    -0.025     0.000     0.001    -0.045
  10       0.050    -0.029    -0.021    -0.000     0.000    -0.029
  11       0.095    -0.054    -0.041    -0.000     0.001    -0.026
  12      -0.048    -0.047     0.095    -0.000    -0.000    -0.074
  13       0.106    -0.033    -0.073    -0.001    -0.000    -0.062
  14       0.007    -0.030     0.022    -0.000    -0.000    -0.025
  15       0.053     0.076    -0.130    -0.001    -0.000     0.079
  16      -0.019     0.013     0.006     0.000     0.000    -0.001
  17      -0.151    -0.004     0.155    -0.000    -0.000     0.092
  18      -0.019     0.004     0.015     0.000     0.000     0.002
  19      -0.151     0.180    -0.030     0.000     0.000     0.034
  20       0.001    -0.027     0.025    -0.000    -0.000     0.039
  21       0.035    -0.031    -0.004     0.000    -0.000    -0.086
  22       0.028    -0.033     0.005     0.000     0.000     0.051
```

At Br6, atom 19 of the table, the tensor's principal values are 58.39, 83.90 and -142.29 V/Å². As 1 V/Å² is 10²⁰ V/m², Vzz = -14.229×10²¹ V/m², and η = |5.839 − (8.390)|/14.229 = 0.18. Its coupling is C_Q = eQVzz/h = 0.02418 × (308.7) × (-14.229) = -106.209 MHz.

| Site | Atoms | Vzz (10²¹ V/m²) | η |
| --- | --- | --- | --- |
| K1 | 1 | -1.035 ± 0.027 | 0.98 ± 0.03 |
| K2 | 1 | -0.851 ± 0.022 | 0.94 ± 0.07 |
| K3 | 1 | -1.345 ± 0.022 | 0.40 ± 0.01 |
| K4 | 1 | -0.922 ± 0.032 | 0.74 ± 0.04 |
| K5 | 1 | -1.125 ± 0.060 | 0.75 ± <0.01 |
| Mn1 | 1 | +3.510 ± 0.168 | 0.51 ± 0.03 |
| Mn2 | 1 | +1.296 ± 0.026 | 0.60 ± 0.14 |
| Mn3 | 1 | +1.358 ± 0.027 | 0.22 ± 0.15 |
| Mn4 | 1 | +1.632 ± 0.044 | 0.41 ± 0.03 |
| Mn5 | 1 | -1.281 ± 0.009 | 0.73 ± 0.09 |
| Se1 | 1 | +15.358 ± 0.602 | 0.06 ± 0.01 |
| Se2 | 1 | +1.690 ± 0.159 | 0.85 ± 0.27 |
| Se3 | 1 | +5.633 ± 0.116 | 0.80 ± 0.04 |
| Br1 | 1 | +13.860 ± 0.988 | 0.16 ± 0.01 |
| Br2 | 1 | -9.727 ± 1.021 | 0.71 ± 0.08 |
| Br3 | 1 | +3.517 ± 0.278 | 0.57 ± 0.15 |
| Br4 | 1 | -14.050 ± 0.794 | 0.24 ± 0.01 |
| Br5 | 1 | +3.538 ± 0.270 | 0.62 ± 0.11 |
| Br6 | 1 | -14.229 ± 0.844 | 0.18 ± 0.02 |
| Br7 | 1 | +5.073 ± 0.011 | 0.21 ± 0.01 |
| Br8 | 1 | +9.542 ± 0.417 | 0.89 ± 0.09 |
| Br9 | 1 | -12.703 ± 0.868 | 0.79 ± 0.05 |

| Site | Nucleus | C_Q (MHz) | Lines with no applied or hyperfine field (MHz) |
| --- | --- | --- | --- |
| K1 | ³⁹K | -1.51 ± 0.04 | 0.87 |
| K2 | ³⁹K | -1.24 ± 0.03 | 0.71 |
| K3 | ³⁹K | -1.96 ± 0.03 | 1.01 |
| K4 | ³⁹K | -1.34 ± 0.05 | 0.73 |
| K5 | ³⁹K | -1.64 ± 0.09 | 0.89 |
| Mn1 | ⁵⁵Mn | +28.01 ± 1.34 | 5.24, 8.03 |
| Mn2 | ⁵⁵Mn | +10.34 ± 0.21 | 2.06, 2.92 |
| Mn3 | ⁵⁵Mn | +10.83 ± 0.21 | 1.71, 3.22 |
| Mn4 | ⁵⁵Mn | +13.02 ± 0.35 | 2.29, 3.79 |
| Mn5 | ⁵⁵Mn | -10.22 ± 0.07 | 2.25, 2.83 |
| Br1 | ⁷⁹Br | +103.5 ± 7.4 | 51.9 |
| Br2 | ⁷⁹Br | -72.6 ± 7.6 | 39.2 |
| Br3 | ⁷⁹Br | +26.25 ± 2.07 | 13.82 |
| Br4 | ⁷⁹Br | -104.9 ± 5.9 | 52.9 |
| Br5 | ⁷⁹Br | +26.41 ± 2.01 | 14.03 |
| Br6 | ⁷⁹Br | -106.2 ± 6.3 | 53.4 |
| Br7 | ⁷⁹Br | +37.9 ± 0.1 | 19.1 |
| Br8 | ⁷⁹Br | +71.2 ± 3.1 | 40.0 |
| Br9 | ⁷⁹Br | -94.8 ± 6.5 | 52.1 |

A contact field is the valence coupling A_tot and the core's A_1c together. The table's values are r²SCAN's, but for its last column. At Mn3 the field is (6.172 + (-7.701)) × 12.500 = -19.11 T. A negative field opposes the cell's net magnetic moment. Moments are those inside a sphere round each atom.

| Site | Moment (μB) | Valence part (T) | Core part (T) | Contact field (T) | Largest dipolar part (T) | Contact field in LAK (T) |
| --- | --- | --- | --- | --- | --- | --- |
| K1 | +0.005 | +0.96 | +0.00 | +0.96 ± 0.16 | +0.40 | +1.12 |
| K2 | +0.003 | +0.61 | +0.00 | +0.61 ± 0.06 | +0.37 | +0.67 |
| K3 | +0.003 | +0.46 | +0.00 | +0.46 ± 0.05 | +0.43 | +0.51 |
| K4 | +0.003 | +0.71 | +0.00 | +0.71 ± 0.10 | +0.33 | +0.81 |
| K5 | +0.003 | +0.55 | +0.00 | +0.55 ± 0.09 | +0.42 | +0.64 |
| Mn1 | +4.411 | +82.35 | -94.22 | -11.87 ± 4.18 | +0.71 | -7.70 |
| Mn2 | +4.467 | +78.09 | -95.89 | -17.80 ± 4.18 | -0.42 | -13.62 |
| Mn3 | +4.483 | +77.15 | -96.26 | -19.11 ± 2.73 | -0.39 | -16.39 |
| Mn4 | +4.464 | +77.92 | -95.70 | -17.77 ± 2.51 | -0.81 | -15.26 |
| Mn5 | +4.480 | +76.61 | -96.25 | -19.64 ± 3.74 | -0.56 | -15.90 |
| Se1 | +0.104 | +51.57 | +0.16 | +51.74 ± 0.01 | +0.95 | +51.72 |
| Se2 | +0.057 | +16.07 | +0.01 | +16.09 ± 0.35 | +1.66 | +15.74 |
| Se3 | +0.081 | +41.05 | +0.14 | +41.19 ± 0.09 | -1.56 | +41.27 |
| Br1 | +0.025 | +6.95 | +0.00 | +6.95 ± 0.85 | -1.14 | +7.80 |
| Br2 | +0.037 | +14.36 | +0.01 | +14.37 ± 1.24 | -1.45 | +15.61 |
| Br3 | +0.002 | +0.57 | +0.00 | +0.57 ± 0.17 | -0.20 | +0.75 |
| Br4 | +0.045 | +15.44 | +0.00 | +15.44 ± 1.24 | +2.20 | +16.67 |
| Br5 | +0.002 | +0.46 | +0.00 | +0.46 ± 0.12 | -0.21 | +0.59 |
| Br6 | +0.045 | +15.17 | +0.00 | +15.17 ± 1.27 | +2.11 | +16.45 |
| Br7 | +0.058 | +19.86 | +0.00 | +19.86 ± 1.64 | +0.92 | +21.50 |
| Br8 | +0.039 | +14.26 | +0.00 | +14.26 ± 1.32 | +0.98 | +15.59 |
| Br9 | +0.044 | +14.41 | +0.00 | +14.41 ± 1.52 | +0.61 | +15.94 |

### KMnBr3, a competing phase

Within 0.02 Å its space group is Pnma, and its cell of 20 atoms has these vectors in Å, which fix x, y and z: a₁ = (0.0000, -4.0359, 0.0000); a₂ = (-9.2160, 0.0000, 0.0000); a₃ = (0.0000, 0.0000, -14.9902). Each atom's number in VASP's tables for this cell (a supercell has its own), its site and its fractional coordinates are:

```
  1 K1    0.25000 0.93430 0.32490
  2 K1    0.75000 0.06570 0.67510
  3 K1    0.25000 0.43430 0.17510
  4 K1    0.75000 0.56570 0.82490
  5 Mn1   0.75000 0.33537 0.44449
  6 Mn1   0.25000 0.66463 0.55551
  7 Mn1   0.75000 0.83537 0.05551
  8 Mn1   0.25000 0.16463 0.94449
  9 Br1   0.75000 0.21592 0.28985
 10 Br1   0.25000 0.78408 0.71015
 11 Br1   0.75000 0.71592 0.21015
 12 Br1   0.25000 0.28408 0.78985
 13 Br2   0.25000 0.16946 0.50744
 14 Br2   0.75000 0.83054 0.49256
 15 Br2   0.25000 0.66946 0.99256
 16 Br2   0.75000 0.33054 0.00744
 17 Br3   0.75000 0.47702 0.60311
 18 Br3   0.25000 0.52298 0.39689
 19 Br3   0.75000 0.97702 0.89689
 20 Br3   0.25000 0.02298 0.10311
```

| Site | Atoms in the cell | Neighbours (within 1.2 times either atom's nearest, as they are or scaled by covalent radii, with no atom but hydrogen between; a cation among anions lists only those) |
| --- | --- | --- |
| K1 | 4 | 8 Br at 3.33–3.49 Å; 1 Br at 3.94 Å |
| Mn1 | 4 | 6 Br at 2.57–2.75 Å |
| Br1 | 4 | 1 Mn at 2.57 Å; 4 K at 3.33 Å |
| Br2 | 4 | 2 Mn at 2.70 Å; 3 K at 3.36–3.49 Å |
| Br3 | 4 | 3 Mn at 2.71–2.75 Å; 1 K at 3.42 Å; 1 K at 3.94 Å |

The main run is in r²SCAN+U, on a 6×3×2 mesh of k-points. Its settings, its last cycles and its gradients are:

```
ENCUT = 600
LASPH = True
EDIFF = 4e-06
ISMEAR = 0
SIGMA = 0.03
ISPIN = 2
LDAU = True
LDAUL = -1 2 -1
LDAUU = 0.0 1.6 0.0
METAGGA = R2SCAN
LEFG = True
LHYPERFINE = True
NGYROMAG = 1 1 1

       N       E                     dE             d eps       ncg     rms          rms(c)
DAV:  20    -0.288112940035E+03    0.71563E-05   -0.39600E-06  6704   0.327E-02    0.472E-03
DAV:  21    -0.288112934814E+03    0.52204E-05   -0.29259E-06  6656   0.248E-02    0.221E-03
DAV:  22    -0.288112938281E+03   -0.34664E-05   -0.20850E-06  6624   0.273E-02
   1 F= -.28811294E+03 E0= -.28811294E+03  d E =-.629290E-12  mag=    20.0000

Electric field gradients (V/A^2)
---------------------------------------------------------------------
 ion       V_xx      V_yy      V_zz      V_xy      V_xz      V_yz
---------------------------------------------------------------------
   1      -5.258     6.507    -1.249    -0.000    -3.215     0.000
   2      -5.258     6.507    -1.249    -0.000    -3.215    -0.000
   3      -5.258     6.507    -1.249    -0.000     3.215     0.000
   4      -5.258     6.507    -1.249     0.000     3.215     0.000
   5      11.369     4.360   -15.729    -0.000   -15.185    -0.000
   6      11.369     4.360   -15.729    -0.000   -15.185    -0.000
   7      11.369     4.360   -15.729    -0.000    15.185     0.000
   8      11.369     4.360   -15.729     0.000    15.185    -0.000
   9      12.155   -98.337    86.181     0.000    46.003     0.000
  10      12.155   -98.337    86.181    -0.000    46.003    -0.000
  11      12.155   -98.337    86.181     0.000   -46.003    -0.000
  12      12.155   -98.337    86.181    -0.000   -46.003     0.000
  13     -44.484   102.322   -57.839    -0.000   -75.372    -0.000
  14     -44.484   102.322   -57.839    -0.000   -75.372    -0.000
  15     -44.484   102.322   -57.839    -0.000    75.372    -0.000
  16     -44.484   102.322   -57.839     0.000    75.372     0.000
  17     -11.218    23.585   -12.366    -0.000    31.475     0.000
  18     -11.218    23.585   -12.366    -0.000    31.475    -0.000
  19     -11.218    23.585   -12.366     0.000   -31.475     0.000
  20     -11.218    23.585   -12.366     0.000   -31.475    -0.000
```

For an error bar it is repeated in LAK+U, on a 6×3×2 mesh of k-points. Its settings, its last cycles and its gradients are:

```
ENCUT = 600
LASPH = True
EDIFF = 4e-06
ISMEAR = 0
SIGMA = 0.03
ISPIN = 2
LDAU = True
LDAUL = -1 2 -1
LDAUU = 0.0 1.6 0.0
METAGGA = LAK
LEFG = True
LHYPERFINE = True
NGYROMAG = 1 1 1

       N       E                     dE             d eps       ncg     rms          rms(c)
DAV:  20     0.176128775006E+03   -0.22237E-04   -0.60650E-06  6912   0.347E-02    0.284E-03
DAV:  21     0.176128761661E+03   -0.13345E-04   -0.28134E-06  6656   0.357E-02    0.151E-03
DAV:  22     0.176128760603E+03   -0.10573E-05   -0.22469E-06  6656   0.282E-02
   1 F= 0.17612876E+03 E0= 0.17612876E+03  d E =-.120892E-16  mag=    20.0000

Electric field gradients (V/A^2)
---------------------------------------------------------------------
 ion       V_xx      V_yy      V_zz      V_xy      V_xz      V_yz
---------------------------------------------------------------------
   1      -5.163     6.056    -0.894    -0.000    -3.050     0.000
   2      -5.163     6.056    -0.894    -0.000    -3.050    -0.000
   3      -5.163     6.056    -0.894     0.000     3.050    -0.000
   4      -5.163     6.056    -0.894     0.000     3.050     0.000
   5      11.059     5.520   -16.580    -0.000   -15.173     0.000
   6      11.059     5.520   -16.580    -0.000   -15.173     0.000
   7      11.059     5.520   -16.580    -0.000    15.173     0.000
   8      11.059     5.520   -16.580     0.000    15.173    -0.000
   9      14.286   -95.322    81.036     0.000    40.782     0.000
  10      14.286   -95.322    81.036    -0.000    40.782    -0.000
  11      14.286   -95.322    81.036     0.000   -40.782    -0.000
  12      14.286   -95.322    81.036    -0.000   -40.782     0.000
  13     -45.200    96.129   -50.929    -0.000   -71.368    -0.000
  14     -45.200    96.129   -50.929    -0.000   -71.368    -0.000
  15     -45.200    96.129   -50.929    -0.000    71.368    -0.000
  16     -45.200    96.129   -50.929    -0.000    71.368     0.000
  17     -11.889    23.930   -12.041    -0.000    30.188     0.000
  18     -11.889    23.930   -12.041    -0.000    30.188    -0.000
  19     -11.889    23.930   -12.041     0.000   -30.188     0.000
  20     -11.889    23.930   -12.041     0.000   -30.188    -0.000
```

In r²SCAN, every nucleus was given a gyromagnetic ratio of 1 MHz/T, so a coupling in MHz, times half of the cell's moment of 20.000 μB, is a field in tesla.

```
Fermi contact (isotropic) hyperfine coupling parameter (MHz)
 -------------------------------------------------------------
  ion      A_pw      A_1PS     A_1AE     A_1c      A_tot
 -------------------------------------------------------------
   1       0.002     0.001     0.065    -0.000     0.065
   2       0.002     0.001     0.065    -0.000     0.065
   3       0.002     0.001     0.065    -0.000     0.065
   4       0.002     0.001     0.065    -0.000     0.065
   5       5.824     5.825     7.089    -9.654     7.089
   6       5.824     5.825     7.089    -9.654     7.089
   7       5.824     5.825     7.089    -9.654     7.089
   8       5.824     5.825     7.089    -9.654     7.089
   9      -0.005    -0.005     0.668    -0.002     0.668
  10      -0.005    -0.005     0.668    -0.002     0.668
  11      -0.005    -0.005     0.668    -0.002     0.668
  12      -0.005    -0.005     0.668    -0.002     0.668
  13      -0.007    -0.007     1.418    -0.001     1.418
  14      -0.007    -0.007     1.418    -0.001     1.418
  15      -0.007    -0.007     1.418    -0.001     1.418
  16      -0.007    -0.007     1.418    -0.001     1.418
  17      -0.009    -0.009     1.903    -0.001     1.903
  18      -0.009    -0.009     1.903    -0.001     1.903
  19      -0.009    -0.009     1.903    -0.001     1.903
  20      -0.009    -0.009     1.903    -0.001     1.903

Dipolar hyperfine coupling parameters (MHz)
 ---------------------------------------------------------------------
  ion      A_xx      A_yy      A_zz      A_xy      A_xz      A_yz
 ---------------------------------------------------------------------
   1       0.000    -0.013     0.013    -0.000    -0.001     0.000
   2       0.000    -0.013     0.013    -0.000    -0.001     0.000
   3       0.000    -0.013     0.013    -0.000     0.001    -0.000
   4       0.000    -0.013     0.013    -0.000     0.001    -0.000
   5      -0.025     0.023     0.002    -0.000     0.035    -0.000
   6      -0.025     0.023     0.002    -0.000     0.035    -0.000
   7      -0.025     0.023     0.002     0.000    -0.035    -0.000
   8      -0.025     0.023     0.002     0.000    -0.035    -0.000
   9      -0.016    -0.007     0.023     0.000     0.035    -0.000
  10      -0.016    -0.007     0.023     0.000     0.035    -0.000
  11      -0.016    -0.007     0.023    -0.000    -0.035    -0.000
  12      -0.016    -0.007     0.023    -0.000    -0.035     0.000
  13       0.033     0.056    -0.089     0.000    -0.051     0.000
  14       0.033     0.056    -0.089    -0.000    -0.051     0.000
  15       0.033     0.056    -0.089    -0.000     0.051     0.000
  16       0.033     0.056    -0.089     0.000     0.051     0.000
  17       0.016     0.030    -0.046    -0.000    -0.015    -0.000
  18       0.016     0.030    -0.046     0.000    -0.015     0.000
  19       0.016     0.030    -0.046    -0.000     0.015    -0.000
  20       0.016     0.030    -0.046    -0.000     0.015     0.000
```

In LAK, every nucleus was given a gyromagnetic ratio of 1 MHz/T, so a coupling in MHz, times half of the cell's moment of 20.000 μB, is a field in tesla.

```
Fermi contact (isotropic) hyperfine coupling parameter (MHz)
 -------------------------------------------------------------
  ion      A_pw      A_1PS     A_1AE     A_1c      A_tot
 -------------------------------------------------------------
   1       0.002     0.002     0.071    -0.000     0.071
   2       0.002     0.002     0.071    -0.000     0.071
   3       0.002     0.002     0.071    -0.000     0.071
   4       0.002     0.002     0.071    -0.000     0.071
   5       5.861     5.859     7.590    -9.673     7.592
   6       5.861     5.859     7.590    -9.673     7.592
   7       5.861     5.859     7.590    -9.673     7.592
   8       5.861     5.859     7.590    -9.673     7.592
   9      -0.007    -0.006     0.746    -0.002     0.745
  10      -0.007    -0.006     0.746    -0.002     0.745
  11      -0.007    -0.006     0.746    -0.002     0.745
  12      -0.007    -0.006     0.746    -0.002     0.745
  13      -0.011    -0.010     1.572    -0.002     1.571
  14      -0.011    -0.010     1.572    -0.002     1.571
  15      -0.011    -0.010     1.572    -0.002     1.571
  16      -0.011    -0.010     1.572    -0.002     1.571
  17      -0.015    -0.013     2.080    -0.002     2.078
  18      -0.015    -0.013     2.080    -0.002     2.078
  19      -0.015    -0.013     2.080    -0.002     2.078
  20      -0.015    -0.013     2.080    -0.002     2.078

Dipolar hyperfine coupling parameters (MHz)
 ---------------------------------------------------------------------
  ion      A_xx      A_yy      A_zz      A_xy      A_xz      A_yz
 ---------------------------------------------------------------------
   1      -0.001    -0.014     0.014    -0.000    -0.002     0.000
   2      -0.001    -0.014     0.014     0.000    -0.002     0.000
   3      -0.001    -0.014     0.014    -0.000     0.002    -0.000
   4      -0.001    -0.014     0.014    -0.000     0.002    -0.000
   5      -0.034     0.026     0.008    -0.000     0.042     0.000
   6      -0.034     0.026     0.008    -0.000     0.042    -0.000
   7      -0.034     0.026     0.008     0.000    -0.042     0.000
   8      -0.034     0.026     0.008    -0.000    -0.042    -0.000
   9      -0.030    -0.042     0.071     0.000     0.074     0.000
  10      -0.030    -0.042     0.071     0.000     0.074     0.000
  11      -0.030    -0.042     0.071     0.000    -0.074    -0.000
  12      -0.030    -0.042     0.071     0.000    -0.074     0.000
  13       0.020     0.114    -0.134     0.000    -0.075     0.000
  14       0.020     0.114    -0.134     0.000    -0.075     0.000
  15       0.020     0.114    -0.134     0.000     0.075     0.000
  16       0.020     0.114    -0.134    -0.000     0.075    -0.000
  17       0.011     0.059    -0.069    -0.000     0.004    -0.000
  18       0.011     0.059    -0.069    -0.000     0.004    -0.000
  19       0.011     0.059    -0.069    -0.000    -0.004    -0.000
  20       0.011     0.059    -0.069     0.000    -0.004    -0.000
```

At Br2, atom 13 of the table, the tensor's principal values are 24.51, 102.32 and -126.83 V/Å². As 1 V/Å² is 10²⁰ V/m², Vzz = -12.683×10²¹ V/m², and η = |2.451 − (10.232)|/12.683 = 0.61. Its coupling is C_Q = eQVzz/h = 0.02418 × (308.7) × (-12.683) = -94.669 MHz.

| Site | Atoms | Vzz (10²¹ V/m²) | η |
| --- | --- | --- | --- |
| K1 | 4 | -0.704 ± 0.029 | 0.85 ± 0.05 |
| Mn1 | 4 | -2.253 ± 0.075 | 0.61 ± 0.09 |
| Br1 | 4 | +10.821 ± 0.785 | 0.82 ± 0.08 |
| Br2 | 4 | -12.683 ± 0.734 | 0.61 ± <0.01 |
| Br3 | 4 | -4.327 ± 0.112 | 0.09 ± 0.05 |

| Site | Nucleus | C_Q (MHz) | Lines with no applied or hyperfine field (MHz) |
| --- | --- | --- | --- |
| K1 | ³⁹K | -1.03 ± 0.04 | 0.57 |
| Mn1 | ⁵⁵Mn | -17.98 ± 0.60 | 3.63, 5.07 |
| Br1 | ⁷⁹Br | +80.8 ± 5.9 | 44.7 |
| Br2 | ⁷⁹Br | -94.7 ± 5.5 | 50.2 |
| Br3 | ⁷⁹Br | -32.3 ± 0.8 | 16.2 |

A contact field is the valence coupling A_tot and the core's A_1c together. The table's values are r²SCAN's, but for its last column. At Mn1 the field is (7.089 + (-9.654)) × 10.000 = -25.65 T. A negative field opposes the cell's net magnetic moment. Moments are those inside a sphere round each atom.

| Site | Moment (μB) | Valence part (T) | Core part (T) | Contact field (T) | Largest dipolar part (T) | Contact field in LAK (T) |
| --- | --- | --- | --- | --- | --- | --- |
| K1 | +0.003 | +0.65 | +0.00 | +0.65 ± 0.06 | +0.13 | +0.71 |
| Mn1 | +4.514 | +70.89 | -96.54 | -25.65 ± 4.84 | -0.49 | -20.81 |
| Br1 | +0.028 | +6.68 | -0.02 | +6.66 ± 0.77 | +0.44 | +7.43 |
| Br2 | +0.045 | +14.18 | -0.01 | +14.17 ± 1.52 | -1.08 | +15.69 |
| Br3 | +0.059 | +19.03 | -0.01 | +19.02 ± 1.74 | -0.49 | +20.76 |

### MnSe, a competing phase

Within 0.02 Å its space group is Fm-3m, and its cell of 2 atoms has these vectors in Å, which fix x, y and z: a₁ = (0.0000, 2.7274, 2.7274); a₂ = (2.7274, 0.0000, 2.7274); a₃ = (2.7274, 2.7274, 0.0000). Each atom's number in VASP's tables for this cell (a supercell has its own), its site and its fractional coordinates are:

```
  1 Mn1   0.00000 0.00000 0.00000
  2 Se1   0.50000 0.50000 0.50000
```

| Site | Atoms in the cell | Neighbours (within 1.2 times either atom's nearest, as they are or scaled by covalent radii, with no atom but hydrogen between; a cation among anions lists only those) |
| --- | --- | --- |
| Mn1 | 1 | 6 Se at 2.73 Å |
| Se1 | 1 | 6 Mn at 2.73 Å |

The main run is in r²SCAN, on a 13×13×13 mesh of k-points. Its settings, its last cycles and its gradients are:

```
ENCUT = 600
LASPH = True
EDIFF = 4e-07
ISMEAR = 0
SIGMA = 0.1
ISPIN = 2
METAGGA = R2SCAN
LEFG = True
LHYPERFINE = True
NGYROMAG = 1 1

       N       E                     dE             d eps       ncg     rms          rms(c)
DAV:  18    -0.324926824887E+02   -0.16892E-05   -0.24860E-07  7240   0.131E-02    0.822E-04
DAV:  19    -0.324926868667E+02   -0.43780E-05   -0.94621E-08  5112   0.463E-03    0.494E-04
DAV:  20    -0.324926869032E+02   -0.36439E-07   -0.50029E-08  5048   0.620E-03
   1 F= -.32492687E+02 E0= -.32492323E+02  d E =-.727826E-03  mag=     4.9920

Electric field gradients (V/A^2)
---------------------------------------------------------------------
 ion       V_xx      V_yy      V_zz      V_xy      V_xz      V_yz
---------------------------------------------------------------------
   1       0.000     0.000    -0.000    -0.001    -0.001    -0.001
   2       0.000     0.000    -0.000    -0.000    -0.000    -0.000
```

For an error bar it is repeated in LAK, on a 13×13×13 mesh of k-points. Its settings, its last cycles and its gradients are:

```
ENCUT = 600
LASPH = True
EDIFF = 4e-07
ISMEAR = 0
SIGMA = 0.1
ISPIN = 2
METAGGA = LAK
LEFG = True
LHYPERFINE = True
NGYROMAG = 1 1

       N       E                     dE             d eps       ncg     rms          rms(c)
DAV:  18     0.125287820964E+02   -0.23278E-04   -0.15173E-06 11424   0.248E-02    0.169E-03
DAV:  19     0.125287802226E+02   -0.18738E-05   -0.28233E-07  6552   0.651E-03    0.834E-04
DAV:  20     0.125287803970E+02    0.17438E-06   -0.11310E-07  6776   0.452E-03
   1 F= 0.12528780E+02 E0= 0.12528799E+02  d E =-.375438E-04  mag=     4.9998

Electric field gradients (V/A^2)
---------------------------------------------------------------------
 ion       V_xx      V_yy      V_zz      V_xy      V_xz      V_yz
---------------------------------------------------------------------
   1       0.000     0.000    -0.000    -0.001    -0.001    -0.001
   2       0.000     0.000    -0.000    -0.000    -0.000    -0.000
```

In r²SCAN, every nucleus was given a gyromagnetic ratio of 1 MHz/T, so a coupling in MHz, times half of the cell's moment of 4.992 μB, is a field in tesla.

```
Fermi contact (isotropic) hyperfine coupling parameter (MHz)
 -------------------------------------------------------------
  ion      A_pw      A_1PS     A_1AE     A_1c      A_tot
 -------------------------------------------------------------
   1      22.758    22.758    35.685   -37.611    35.685
   2      -0.035    -0.033    22.211     0.063    22.209

Dipolar hyperfine coupling parameters (MHz)
 ---------------------------------------------------------------------
  ion      A_xx      A_yy      A_zz      A_xy      A_xz      A_yz
 ---------------------------------------------------------------------
   1      -0.000    -0.000     0.000    -0.000    -0.000    -0.000
   2      -0.000    -0.000     0.000     0.000     0.000     0.000
```

In LAK, every nucleus was given a gyromagnetic ratio of 1 MHz/T, so a coupling in MHz, times half of the cell's moment of 5.000 μB, is a field in tesla.

```
Fermi contact (isotropic) hyperfine coupling parameter (MHz)
 -------------------------------------------------------------
  ion      A_pw      A_1PS     A_1AE     A_1c      A_tot
 -------------------------------------------------------------
   1      22.958    22.949    37.385   -37.773    37.394
   2      -0.067    -0.061    22.042     0.046    22.036

Dipolar hyperfine coupling parameters (MHz)
 ---------------------------------------------------------------------
  ion      A_xx      A_yy      A_zz      A_xy      A_xz      A_yz
 ---------------------------------------------------------------------
   1      -0.000    -0.000     0.000    -0.000    -0.000    -0.000
   2      -0.000    -0.000     0.000    -0.000    -0.000    -0.000
```

Every gradient is under 0.005×10²¹ V/m², which is the numerical noise.

| Site | Atoms | Vzz (10²¹ V/m²) | η |
| --- | --- | --- | --- |
| Mn1 | 1 | +0.000 ± <0.001 | none |
| Se1 | 1 | +0.000 ± <0.001 | none |

A contact field is the valence coupling A_tot and the core's A_1c together. The table's values are r²SCAN's, but for its last column. At Mn1 the field is (35.685 + (-37.611)) × 2.496 = -4.81 T. A negative field opposes the cell's net magnetic moment. Moments are those inside a sphere round each atom.

| Site | Moment (μB) | Valence part (T) | Core part (T) | Contact field (T) | Largest dipolar part (T) | Contact field in LAK (T) |
| --- | --- | --- | --- | --- | --- | --- |
| Mn1 | +4.524 | +89.07 | -93.88 | -4.81 ± 3.86 | +0.00 | -0.95 |
| Se1 | +0.145 | +55.43 | +0.16 | +55.59 ± 0.39 | +0.00 | +55.20 |

### KBr, a competing phase

Within 0.02 Å its space group is Fm-3m, and its cell of 2 atoms has these vectors in Å, which fix x, y and z: a₁ = (0.0000, 3.2697, 3.2697); a₂ = (3.2697, 0.0000, 3.2697); a₃ = (3.2697, 3.2697, 0.0000). Each atom's number in VASP's tables for this cell (a supercell has its own), its site and its fractional coordinates are:

```
  1 K1    0.00000 0.00000 0.00000
  2 Br1   0.50000 0.50000 0.50000
```

| Site | Atoms in the cell | Neighbours (within 1.2 times either atom's nearest, as they are or scaled by covalent radii, with no atom but hydrogen between; a cation among anions lists only those) |
| --- | --- | --- |
| K1 | 1 | 6 Br at 3.27 Å |
| Br1 | 1 | 6 K at 3.27 Å |

The main run is in r²SCAN, on a 6×6×6 mesh of k-points. Its settings, its last cycles and its gradients are:

```
ENCUT = 600
LASPH = True
EDIFF = 4e-07
ISMEAR = 0
SIGMA = 0.03
METAGGA = R2SCAN
LEFG = True

       N       E                     dE             d eps       ncg     rms          rms(c)
DAV:   6    -0.257019933796E+02   -0.14973E-05   -0.38378E-06   896   0.145E-02    0.135E-02
DAV:   7    -0.257019939040E+02   -0.52440E-06   -0.68750E-07   672   0.595E-03    0.207E-03
DAV:   8    -0.257019940648E+02   -0.16075E-06   -0.17557E-07   800   0.340E-03
   1 F= -.25701994E+02 E0= -.25701994E+02  d E =-.145680E-14

Electric field gradients (V/A^2)
---------------------------------------------------------------------
 ion       V_xx      V_yy      V_zz      V_xy      V_xz      V_yz
---------------------------------------------------------------------
   1       0.000     0.000    -0.000     0.000     0.000     0.000
   2       0.000     0.000    -0.000     0.000     0.000     0.000
```

For an error bar it is repeated in LAK, on a 6×6×6 mesh of k-points. Its settings, its last cycles and its gradients are:

```
ENCUT = 600
LASPH = True
EDIFF = 4e-07
ISMEAR = 0
SIGMA = 0.03
METAGGA = LAK
LEFG = True

       N       E                     dE             d eps       ncg     rms          rms(c)
DAV:   6     0.133239619098E+02   -0.81503E-06   -0.37066E-06   944   0.164E-02    0.392E-03
DAV:   7     0.133239608975E+02   -0.10123E-05   -0.78166E-07   576   0.771E-03    0.364E-03
DAV:   8     0.133239605989E+02   -0.29859E-06   -0.16264E-07   752   0.433E-03
   1 F= 0.13323961E+02 E0= 0.13323961E+02  d E =-.242787E-19

Electric field gradients (V/A^2)
---------------------------------------------------------------------
 ion       V_xx      V_yy      V_zz      V_xy      V_xz      V_yz
---------------------------------------------------------------------
   1       0.000     0.000    -0.000     0.000     0.000     0.000
   2       0.000     0.000    -0.000     0.000     0.000     0.000
```

Every gradient is under 0.005×10²¹ V/m², which is the numerical noise.

| Site | Atoms | Vzz (10²¹ V/m²) | η |
| --- | --- | --- | --- |
| K1 | 1 | +0.000 ± <0.001 | none |
| Br1 | 1 | +0.000 ± <0.001 | none |

### Pictures

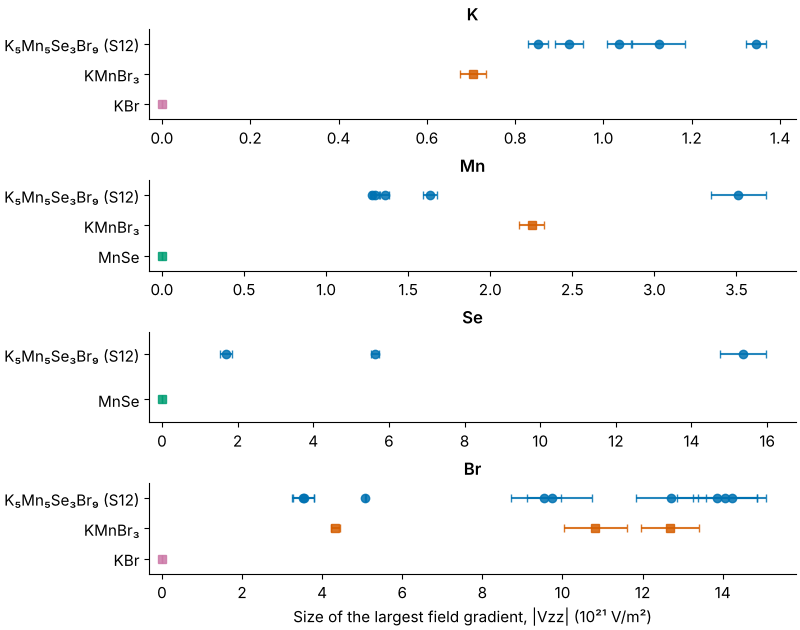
The size of the largest principal field gradient, |Vzz|, at each site of K5Mn5Se3Br9 (S12), as circles, and of its competing phases, as squares, in VASP's r²SCAN+U (with no U in MnSe). A bar is the change to LAK. Each element has its own scale.


Each is the whole time from the start to the converged result. Like runs can differ several times over from one machine to another.

```
```

Further known sources of error: the PAW files or their frozen cores.

## Core-level photoemission of K5Mn5Se3Br9, polymorph S12

A core electron's binding energy is the cost of taking it out, and has two parts. The first is the depth of its level in the ground state, which follows the electrostatic potential at the atom. The second is the energy that the other electrons gain as they screen the hole. The second's change between crystals can outweigh the first's, so both are calculated. What the hole adds to the depth is E(hole) − E(ground) + the level in that supercell + the images' correction, or in a metal less the Fermi level in place of that correction. Softer PAW files move the zero of all levels, so a supercell's level differs from that in the crystal's own cell.

The depths come from the crystal's own cell, in r²SCAN+U at a cutoff of 500 eV, on the structure that r²SCAN+rVV10 relaxed. They are repeated in LAK, a meta-GGA of another design, for an error bar. A level includes exchange and correlation, and feels the potential over its own shell, so its shifts differ from shell to shell, and from those of the electrostatic potential at the core. The holes are made one at a time in supercells, in the same functional at 450 eV with the atoms held, and with softer PAW files for the atoms that only screen. They are made on sites that are picked to differ in depth and in neighbours, and each other site takes the screening of the one that is most like it in both.

Every energy with a hole holds a constant of that atom's PAW file, so the sums below aren't binding energies, and only their differences between crystals or sites have meaning. Each crystal's energies are counted from its own valence top, or from its Fermi level if it has no gap. A spectrometer counts from the Fermi level, whose place in a gap depends on the sample, so a measurement would shift all of one insulator's lines together, and their spacings are the safer test. Spin–orbit partners, multiplets and satellites aren't calculated.

Polymorph S12 has the space group Pm and 22 atoms in its cell. Taken as metals: MnSe.

Spins in S12 are collinear and opposed, the lowest order that the magnetic study's r²SCAN+U in our DFT code found in this cell, with its own U and structure; in KMnBr3 are parallel (ferromagnetic), as relaxed, which need not be the lowest order; in MnSe are parallel (ferromagnetic), as relaxed, which need not be the lowest order. Other methods can rank the orders differently. The atoms of S12 stay where they were relaxed with parallel spins, and ± leaves out relaxing them again. A hole's supercell may have them parallel. U − J is 1.6 eV on Mn (set by HSE06's moment in polymorph F1), in r²SCAN and LAK alike. The orbitals' filling isn't controlled, so a shell that can be filled in several ways need not be in the lowest, or in the same one in every run. There is no Hubbard U in MnSe, since metals and phases without spin get none, so a comparison between a phase with it and one without mixes two methods, which ± leaves out.

For reference, KMnBr3, MnSe and KBr are relaxed in r²SCAN+rVV10 with no U and put through the same calculation, but for the U. They made up the lowest mixture of competing phases at 0 K in the learned potential of the structure search. DFT may favour another mixture, so a sample that split could hold other phases, with other spectra.

### K5Mn5Se3Br9, polymorph S12

Within 0.02 Å its space group is Pm, and its cell of 22 atoms has these vectors in Å, which fix x, y and z: a₁ = (4.0150, -0.0008, -0.0011); a₂ = (0.0021, 12.3101, -0.0039); a₃ = (0.0037, 1.4159, 12.5140). Each atom's number in VASP's tables for this cell (a supercell has its own), its site and its fractional coordinates are:

(This output is printed above, under “Field gradients and hyperfine fields at the nuclei of K5Mn5Se3Br9, polymorph S12”.)

(This table is printed above, under “Field gradients and hyperfine fields at the nuclei of K5Mn5Se3Br9, polymorph S12”.)

The ground state in r²SCAN+U, on a 6×2×2 mesh, where the highest filled level is at 2.5569 and the lowest empty one at 4.2835 eV. Its core levels, by atom, are:

```
       N       E                     dE             d eps       ncg     rms          rms(c)
DAV:  23    -0.316226624629E+03   -0.30296E-05   -0.51130E-06  6656   0.438E-02
   1 F= -.31622662E+03 E0= -.31622662E+03  d E =-.455279E-72  mag=     5.0000

the core state eigenenergies are
   1-  1s  -3552.3440  2s   -356.8572  2p   -283.8102
   2-  1s  -3552.8190  2s   -357.3184  2p   -284.2728
   3-  1s  -3552.7420  2s   -357.2460  2p   -284.2000
   4-  1s  -3552.8003  2s   -357.2986  2p   -284.2531
   5-  1s  -3552.7639  2s   -357.2618  2p   -284.2164
   6-  1s  -6472.0010  2s   -750.6246  2p   -637.7658
   7-  1s  -6472.5791  2s   -751.0846  2p   -638.2357
   8-  1s  -6472.5724  2s   -751.0773  2p   -638.2284
   9-  1s  -6472.3011  2s   -750.8257  2p   -637.9753
  10-  1s  -6472.7136  2s   -751.2137  2p   -638.3651
  11-  1s -12569.2293  2s  -1623.2741  2p  -1431.1701  3s   -215.3014  3p   -153.9909
       3d    -52.2495
  12-  1s -12568.8432  2s  -1622.8889  2p  -1430.7847  3s   -214.9179  3p   -153.6075
       3d    -51.8667
  13-  1s -12569.2442  2s  -1623.2959  2p  -1431.1907  3s   -215.3416  3p   -154.0316
       3d    -52.2918
  14-  1s -13385.1497  2s  -1750.6675  2p  -1547.6744  3s   -240.8120  3p   -175.4615
       3d    -66.8791
  15-  1s -13385.2885  2s  -1750.8026  2p  -1547.8100  3s   -240.9396  3p   -175.5889
       3d    -67.0060
  16-  1s -13384.6088  2s  -1750.1239  2p  -1547.1313  3s   -240.2559  3p   -174.9050
       3d    -66.3222
  17-  1s -13385.4056  2s  -1750.9185  2p  -1547.9261  3s   -241.0548  3p   -175.7040
       3d    -67.1209
  18-  1s -13384.7218  2s  -1750.2362  2p  -1547.2438  3s   -240.3670  3p   -175.0161
       3d    -66.4333
  19-  1s -13385.2969  2s  -1750.8094  2p  -1547.8171  3s   -240.9449  3p   -175.5942
       3d    -67.0110
  20-  1s -13385.6400  2s  -1751.1558  2p  -1548.1629  3s   -241.3000  3p   -175.9496
       3d    -67.3669
  21-  1s -13385.5174  2s  -1751.0288  2p  -1548.0366  3s   -241.1622  3p   -175.8113
       3d    -67.2280
  22-  1s -13385.2410  2s  -1750.7526  2p  -1547.7603  3s   -240.8881  3p   -175.5373
       3d    -66.9540
```

The ground state in LAK+U, on a 6×2×2 mesh, where the highest filled level is at 2.6547 and the lowest empty one at 4.5293 eV. Its core levels, by atom, are:

```
       N       E                     dE             d eps       ncg     rms          rms(c)
DAV:  23     0.167768522817E+03    0.30131E-05   -0.75705E-06  6720   0.501E-02
   1 F= 0.16776852E+03 E0= 0.16776852E+03  d E =-.430015E-16  mag=     5.0000

the core state eigenenergies are
   1-  1s  -3558.3009  2s   -359.7705  2p   -286.7658
   2-  1s  -3558.8191  2s   -360.2736  2p   -287.2704
   3-  1s  -3558.7437  2s   -360.2036  2p   -287.1998
   4-  1s  -3558.7813  2s   -360.2347  2p   -287.2316
   5-  1s  -3558.7531  2s   -360.2065  2p   -287.2034
   6-  1s  -6481.3574  2s   -754.8201  2p   -642.4804
   7-  1s  -6481.9736  2s   -755.3105  2p   -642.9792
   8-  1s  -6481.9576  2s   -755.2984  2p   -642.9663
   9-  1s  -6481.6785  2s   -755.0404  2p   -642.7072
  10-  1s  -6482.1117  2s   -755.4461  2p   -643.1144
  11-  1s -12583.4673  2s  -1630.4854  2p  -1439.2030  3s   -218.7110  3p   -157.1001
       3d    -54.5954
  12-  1s -12583.0947  2s  -1630.1079  2p  -1438.8260  3s   -218.3255  3p   -156.7142
       3d    -54.2087
  13-  1s -12583.4807  2s  -1630.5043  2p  -1439.2209  3s   -218.7458  3p   -157.1350
       3d    -54.6308
  14-  1s -13400.1919  2s  -1758.4502  2p  -1556.2952  3s   -244.5510  3p   -178.9163
       3d    -69.6348
  15-  1s -13400.2912  2s  -1758.5490  2p  -1556.3942  3s   -244.6481  3p   -179.0134
       3d    -69.7322
  16-  1s -13399.6732  2s  -1757.9254  2p  -1555.7716  3s   -244.0085  3p   -178.3733
       3d    -69.0916
  17-  1s -13400.4300  2s  -1758.6863  2p  -1556.5317  3s   -244.7840  3p   -179.1493
       3d    -69.8679
  18-  1s -13399.8023  2s  -1758.0539  2p  -1555.9002  3s   -244.1360  3p   -178.5007
       3d    -69.2189
  19-  1s -13400.3130  2s  -1758.5692  2p  -1556.4146  3s   -244.6666  3p   -179.0319
       3d    -69.7505
  20-  1s -13400.6364  2s  -1758.8977  2p  -1556.7423  3s   -245.0070  3p   -179.3727
       3d    -70.0923
  21-  1s -13400.5469  2s  -1758.8008  2p  -1556.6465  3s   -244.8941  3p   -179.2593
       3d    -69.9774
  22-  1s -13400.2562  2s  -1758.5111  2p  -1556.3566  3s   -244.6078  3p   -178.9730
       3d    -69.6913
```

A level's depth is the highest filled level less its own energy:

| Site | Shell | Depth in r²SCAN (eV) | Depth in LAK (eV) |
| --- | --- | --- | --- |
| K1 | 2p | 286.367 | 289.421 |
| K2 | 2p | 286.830 | 289.925 |
| K3 | 2p | 286.757 | 289.854 |
| K4 | 2p | 286.810 | 289.886 |
| K5 | 2p | 286.773 | 289.858 |
| Mn1 | 2p | 640.323 | 645.135 |
| Mn2 | 2p | 640.793 | 645.634 |
| Mn3 | 2p | 640.785 | 645.621 |
| Mn4 | 2p | 640.532 | 645.362 |
| Mn5 | 2p | 640.922 | 645.769 |
| Se1 | 3d | 54.806 | 57.250 |
| Se2 | 3d | 54.424 | 56.863 |
| Se3 | 3d | 54.849 | 57.285 |
| Br1 | 3d | 69.436 | 72.290 |
| Br2 | 3d | 69.563 | 72.387 |
| Br3 | 3d | 68.879 | 71.746 |
| Br4 | 3d | 69.678 | 72.523 |
| Br5 | 3d | 68.990 | 71.874 |
| Br6 | 3d | 69.568 | 72.405 |
| Br7 | 3d | 69.924 | 72.747 |
| Br8 | 3d | 69.785 | 72.632 |
| Br9 | 3d | 69.511 | 72.346 |

Its holes are made in a supercell of 66 atoms, in which a hole's images lie at least 12.0 Å away. The electron leaves the cell, whose charge a uniform background cancels.

The charge's images are screened by the electrons' permittivity, which r²SCAN gives, for independent particles, at zero frequency and on a 8×3×3 mesh, as:

```
  frequency dependent      REAL DIELECTRIC FUNCTION (independent particle, no local field effects) density-density
     E(ev)        X           Y           Z          XY          YZ          ZX
  --------------------------------------------------------------------------------------------------------------
    0.000000    4.164214    3.960787    4.001903    0.000045   -0.046105    0.000385
```

With it, Ewald's sum for a point charge in this supercell gives 0.413 eV, which the images have taken off the hole's energy and is added back.

A hole in K1's 2p shell, on a 2×2×2 mesh, with a net moment of 75 μB before it. The net moment is held, since making a hole flips no spin. The settings with the hole are below, and then the last cycles without it and with it.

```
ENCUT = 450
LREAL = Auto
NBANDS = 335
ISMEAR = 0
SIGMA = 0.03
ISPIN = 2
LDAU = True
LDAUL = -1 -1 2 -1 -1
LDAUU = 0.0 0.0 1.6 0.0 0.0
NELECT = 575.0
METAGGA = R2SCAN
ICORELEVEL = 2
CLNT = 1
CLN = 2
CLL = 1
CLZ = 1
NUPDOWN = 75

       N       E                     dE             d eps       ncg     rms          rms(c)
DAV:  18    -0.912517107789E+03    0.12393E-03   -0.10648E-03 13472   0.131E-01    0.434E-02
DAV:  19    -0.912517055000E+03    0.52789E-04   -0.42211E-04 11248   0.102E-01
   1 F= -.91251706E+03 E0= -.91251706E+03  d E =-.384210E-23  mag=    74.9994
the core state eigenenergies are
   1-  1s  -3553.5396  2s   -358.0598  2p   -285.0122

       N       E                     dE             d eps       ncg     rms          rms(c)
DAV:  17    -0.105076914740E+04    0.11778E-03   -0.78327E-04 12080   0.974E-02    0.108E-01
DAV:  18    -0.105076910444E+04    0.42967E-04   -0.23808E-04  9344   0.816E-02
   1 F= -.10507691E+04 E0= -.10507691E+04  d E =-.208037E-24  mag=    75.0000
```

VASP's list of core levels for the supercell without the hole has it at -285.0122 eV. So the hole adds (-1050.769) − (-912.517) + (-285.012) + 0.413 = -422.852 eV to the level's depth.

A hole in K2's 2p shell, on a 2×2×2 mesh, with a net moment of 75 μB before it. The net moment is held, since making a hole flips no spin. The settings with the hole are below, and then the last cycles without it and with it.

```
ENCUT = 450
LREAL = Auto
NBANDS = 335
ISMEAR = 0
SIGMA = 0.03
ISPIN = 2
LDAU = True
LDAUL = -1 -1 2 -1 -1
LDAUU = 0.0 0.0 1.6 0.0 0.0
NELECT = 575.0
METAGGA = R2SCAN
ICORELEVEL = 2
CLNT = 1
CLN = 2
CLL = 1
CLZ = 1
NUPDOWN = 75

       N       E                     dE             d eps       ncg     rms          rms(c)
DAV:  21    -0.912501559173E+03   -0.74278E-04   -0.11212E-04  8136   0.815E-02    0.946E-03
DAV:  22    -0.912501555572E+03    0.36006E-05   -0.84856E-05  7936   0.737E-02
   1 F= -.91250156E+03 E0= -.91250156E+03  d E =-.195231E-21  mag=    75.0003
the core state eigenenergies are
   1-  1s  -3554.0232  2s   -358.5297  2p   -285.4834

       N       E                     dE             d eps       ncg     rms          rms(c)
DAV:  14    -0.105017543564E+04    0.13800E-03   -0.14221E-03 15200   0.110E-01    0.155E-01
DAV:  15    -0.105017546351E+04   -0.27865E-04   -0.21895E-04  9568   0.696E-02
   1 F= -.10501755E+04 E0= -.10501755E+04  d E =-.135019E-35  mag=    75.0000
```

VASP's list of core levels for the supercell without the hole has it at -285.4834 eV. So the hole adds (-1050.175) − (-912.502) + (-285.483) + 0.413 = -422.745 eV to the level's depth.

A hole in K5's 2p shell, on a 2×2×2 mesh, with a net moment of 75 μB before it. The net moment is held, since making a hole flips no spin. The settings with the hole are below, and then the last cycles without it and with it.

```
ENCUT = 450
LREAL = Auto
NBANDS = 335
ISMEAR = 0
SIGMA = 0.03
ISPIN = 2
LDAU = True
LDAUL = -1 -1 2 -1 -1
LDAUU = 0.0 0.0 1.6 0.0 0.0
NELECT = 575.0
METAGGA = R2SCAN
ICORELEVEL = 2
CLNT = 1
CLN = 2
CLL = 1
CLZ = 1
NUPDOWN = 75

       N       E                     dE             d eps       ncg     rms          rms(c)
DAV:  18    -0.912500083818E+03    0.72605E-04   -0.14219E-03 14144   0.153E-01    0.436E-02
DAV:  19    -0.912500046367E+03    0.37452E-04   -0.52652E-04 12208   0.106E-01
   1 F= -.91250005E+03 E0= -.91250005E+03  d E =-.469237E-16  mag=    74.9998
the core state eigenenergies are
   1-  1s  -3553.9584  2s   -358.4651  2p   -285.4188

       N       E                     dE             d eps       ncg     rms          rms(c)
DAV:  21    -0.105023053632E+04    0.64191E-03   -0.24071E-03 14672   0.105E-01    0.268E-01
DAV:  22    -0.105023050972E+04    0.26603E-04   -0.54477E-04 11688   0.101E-01
   1 F= -.10502305E+04 E0= -.10502305E+04  d E =-.284561E-21  mag=    75.0000
```

VASP's list of core levels for the supercell without the hole has it at -285.4188 eV. So the hole adds (-1050.231) − (-912.500) + (-285.419) + 0.413 = -422.737 eV to the level's depth.

A hole in Mn1's 2p shell, on a 2×2×2 mesh, with a net moment of 75 μB before it. The atom's own moment goes from 4.41 to 3.85 μB. The net moment is held, since making a hole flips no spin. The settings with the hole are below, and then the last cycles without it and with it.

```
ENCUT = 450
LREAL = Auto
NBANDS = 334
ISMEAR = 0
SIGMA = 0.1
ISPIN = 2
LDAU = True
LDAUL = -1 2 2 -1 -1
LDAUU = 0.0 1.6 1.6 0.0 0.0
METAGGA = R2SCAN
ICORELEVEL = 2
CLNT = 2
CLN = 2
CLL = 1
CLZ = 1
NELECT = 573.0
NUPDOWN = 75

       N       E                     dE             d eps       ncg     rms          rms(c)
DAV:  18    -0.909998248226E+03    0.12449E-03   -0.25218E-04  9280   0.152E-01    0.376E-02
DAV:  19    -0.909998214404E+03    0.33822E-04   -0.22297E-04  9456   0.120E-01
   1 F= -.90999821E+03 E0= -.90999821E+03  d E =-.285416E-15  mag=    75.0006
the core state eigenenergies are
  16-  1s  -6473.2218  2s   -751.8744  2p   -639.0113

       N       E                     dE             d eps       ncg     rms          rms(c)
DAV:  29    -0.129829670569E+04   -0.33950E-03   -0.62772E-04 13320   0.129E-01    0.150E-01
DAV:  30    -0.129829677134E+04   -0.65647E-04   -0.83773E-05  7704   0.102E-01
   1 F= -.12982968E+04 E0= -.12982968E+04  d E =-.188031E-11  mag=    75.0000
```

VASP's list of core levels for the supercell without the hole has it at -639.0113 eV. So the hole adds (-1298.297) − (-909.998) + (-639.011) + 0.413 = -1026.897 eV to the level's depth.

A hole in Mn3's 2p shell, on a 2×2×2 mesh, with a net moment of 75 μB before it. The atom's own moment goes from 4.49 to 3.88 μB. The net moment is held, since making a hole flips no spin. The settings with the hole are below, and then the last cycles without it and with it.

```
ENCUT = 450
LREAL = Auto
NBANDS = 334
ISMEAR = 0
SIGMA = 0.1
ISPIN = 2
LDAU = True
LDAUL = -1 2 2 -1 -1
LDAUU = 0.0 1.6 1.6 0.0 0.0
METAGGA = R2SCAN
ICORELEVEL = 2
CLNT = 2
CLN = 2
CLL = 1
CLZ = 1
NELECT = 573.0
NUPDOWN = 75

       N       E                     dE             d eps       ncg     rms          rms(c)
DAV:  18    -0.909998248226E+03    0.12449E-03   -0.25218E-04  9280   0.152E-01    0.376E-02
DAV:  19    -0.909998214404E+03    0.33821E-04   -0.22297E-04  9456   0.120E-01
   1 F= -.90999821E+03 E0= -.90999821E+03  d E =-.285416E-15  mag=    75.0006
the core state eigenenergies are
  16-  1s  -6473.8257  2s   -752.3620  2p   -639.5087

       N       E                     dE             d eps       ncg     rms          rms(c)
DAV:  28    -0.129773237193E+04   -0.39886E-03   -0.87807E-04 14352   0.197E-01    0.357E-01
DAV:  29    -0.129773241977E+04   -0.47837E-04   -0.65770E-04 12584   0.171E-01
   1 F= -.12977324E+04 E0= -.12977324E+04  d E =-.428710E-07  mag=    75.0000
```

VASP's list of core levels for the supercell without the hole has it at -639.5087 eV. So the hole adds (-1297.732) − (-909.998) + (-639.509) + 0.413 = -1026.830 eV to the level's depth.

A hole in Mn5's 2p shell, on a 2×2×2 mesh, with a net moment of 75 μB before it. The atom's own moment goes from 4.48 to 3.86 μB. The net moment is held, since making a hole flips no spin. The settings with the hole are below, and then the last cycles without it and with it.

```
ENCUT = 450
LREAL = Auto
NBANDS = 334
ISMEAR = 0
SIGMA = 0.1
ISPIN = 2
LDAU = True
LDAUL = -1 2 2 -1 -1
LDAUU = 0.0 1.6 1.6 0.0 0.0
METAGGA = R2SCAN
ICORELEVEL = 2
CLNT = 2
CLN = 2
CLL = 1
CLZ = 1
NELECT = 573.0
NUPDOWN = 75

       N       E                     dE             d eps       ncg     rms          rms(c)
DAV:  18    -0.909998248226E+03    0.12449E-03   -0.25218E-04  9280   0.152E-01    0.376E-02
DAV:  19    -0.909998214405E+03    0.33821E-04   -0.22297E-04  9456   0.120E-01
   1 F= -.90999821E+03 E0= -.90999821E+03  d E =-.285416E-15  mag=    75.0006
the core state eigenenergies are
  16-  1s  -6473.9569  2s   -752.4860  2p   -639.6333

       N       E                     dE             d eps       ncg     rms          rms(c)
DAV:  34    -0.129761884553E+04   -0.12923E-03   -0.10473E-04  7640   0.882E-02    0.938E-02
DAV:  35    -0.129761887108E+04   -0.25551E-04   -0.27179E-04  9200   0.807E-02
   1 F= -.12976189E+04 E0= -.12976189E+04  d E =-.539755E-05  mag=    75.0000
```

VASP's list of core levels for the supercell without the hole has it at -639.6333 eV. So the hole adds (-1297.619) − (-909.998) + (-639.633) + 0.413 = -1026.841 eV to the level's depth.

A hole in Se1's 3d shell, on a 2×2×2 mesh, with a net moment of 75 μB before it. The net moment is held, since making a hole flips no spin. The settings with the hole are below, and then the last cycles without it and with it.

```
ENCUT = 450
LREAL = Auto
NBANDS = 334
ISMEAR = 0
SIGMA = 0.03
ISPIN = 2
LDAU = True
LDAUL = -1 2 -1 -1 -1
LDAUU = 0.0 1.6 0.0 0.0 0.0
METAGGA = R2SCAN
ICORELEVEL = 2
CLNT = 3
CLN = 3
CLL = 2
CLZ = 1
NELECT = 573.0
NUPDOWN = 75

       N       E                     dE             d eps       ncg     rms          rms(c)
DAV:  18    -0.910003769261E+03    0.10452E-03   -0.26240E-04  9376   0.156E-01    0.374E-02
DAV:  19    -0.910003732384E+03    0.36877E-04   -0.20141E-04  9248   0.122E-01
   1 F= -.91000373E+03 E0= -.91000373E+03  d E =-.202129E-17  mag=    75.0005
the core state eigenenergies are
  31-  1s -12570.4693  2s  -1624.5180  2p  -1432.4135  3s   -216.5510  3p   -155.2407
       3d    -53.5002

       N       E                     dE             d eps       ncg     rms          rms(c)
DAV:  13    -0.957479308789E+03   -0.21299E-04   -0.16986E-03 15592   0.192E-01    0.719E-02
DAV:  14    -0.957479274049E+03    0.34740E-04   -0.12808E-04  8560   0.990E-02
   1 F= -.95747927E+03 E0= -.95747927E+03  d E =-.325302E-35  mag=    75.0000
```

VASP's list of core levels for the supercell without the hole has it at -53.5002 eV. So the hole adds (-957.479) − (-910.004) + (-53.500) + 0.413 = -100.563 eV to the level's depth.

A hole in Se2's 3d shell, on a 2×2×2 mesh, with a net moment of 75 μB before it. The net moment is held, since making a hole flips no spin. The settings with the hole are below, and then the last cycles without it and with it.

```
ENCUT = 450
LREAL = Auto
NBANDS = 334
ISMEAR = 0
SIGMA = 0.03
ISPIN = 2
LDAU = True
LDAUL = -1 2 -1 -1 -1
LDAUU = 0.0 1.6 0.0 0.0 0.0
METAGGA = R2SCAN
ICORELEVEL = 2
CLNT = 3
CLN = 3
CLL = 2
CLZ = 1
NELECT = 573.0
NUPDOWN = 75

       N       E                     dE             d eps       ncg     rms          rms(c)
DAV:  18    -0.910003691390E+03    0.11962E-03   -0.25812E-04  9360   0.152E-01    0.368E-02
DAV:  19    -0.910003655377E+03    0.36013E-04   -0.22404E-04  9480   0.121E-01
   1 F= -.91000366E+03 E0= -.91000366E+03  d E =-.751040E-17  mag=    75.0006
the core state eigenenergies are
  31-  1s -12570.0630  2s  -1624.1134  2p  -1432.0086  3s   -216.1500  3p   -154.8398
       3d    -53.1002

       N       E                     dE             d eps       ncg     rms          rms(c)
DAV:  14    -0.957682347678E+03    0.87354E-04   -0.42232E-04 11160   0.169E-01    0.125E-01
DAV:  15    -0.957682292123E+03    0.55555E-04   -0.43189E-04 10072   0.152E-01
   1 F= -.95768229E+03 E0= -.95768229E+03  d E =-.430065E-35  mag=    75.0000
```

VASP's list of core levels for the supercell without the hole has it at -53.1002 eV. So the hole adds (-957.682) − (-910.004) + (-53.100) + 0.413 = -100.366 eV to the level's depth.

A hole in Br2's 3d shell, on a 2×2×2 mesh, with a net moment of 75 μB before it. The net moment is held, since making a hole flips no spin. The settings with the hole are below, and then the last cycles without it and with it.

```
ENCUT = 450
LREAL = Auto
NBANDS = 334
ISMEAR = 0
SIGMA = 0.03
ISPIN = 2
LDAU = True
LDAUL = -1 2 -1 -1 -1
LDAUU = 0.0 1.6 0.0 0.0 0.0
METAGGA = R2SCAN
ICORELEVEL = 2
CLNT = 4
CLN = 3
CLL = 2
CLZ = 1
NELECT = 573.0
NUPDOWN = 75

       N       E                     dE             d eps       ncg     rms          rms(c)
DAV:  18    -0.910003474125E+03    0.12304E-03   -0.24361E-04  9280   0.152E-01    0.375E-02
DAV:  19    -0.910003439032E+03    0.35093E-04   -0.20986E-04  9328   0.124E-01
   1 F= -.91000344E+03 E0= -.91000344E+03  d E =-.219513E-17  mag=    75.0004
the core state eigenenergies are
  40-  1s -13386.5909  2s  -1752.1053  2p  -1549.1127  3s   -242.2430  3p   -176.8923
       3d    -68.3095

       N       E                     dE             d eps       ncg     rms          rms(c)
DAV:  13    -0.976054148950E+03   -0.91921E-04   -0.12563E-03 14984   0.200E-01    0.122E-01
DAV:  14    -0.976054109725E+03    0.39225E-04   -0.14184E-04  8592   0.910E-02
   1 F= -.97605411E+03 E0= -.97605411E+03  d E =-.416856E-15  mag=    75.0000
```

VASP's list of core levels for the supercell without the hole has it at -68.3095 eV. So the hole adds (-976.054) − (-910.003) + (-68.309) + 0.413 = -133.948 eV to the level's depth.

A hole in Br3's 3d shell, on a 2×2×2 mesh, with a net moment of 75 μB before it. The net moment is held, since making a hole flips no spin. The settings with the hole are below, and then the last cycles without it and with it.

```
ENCUT = 450
LREAL = Auto
NBANDS = 334
ISMEAR = 0
SIGMA = 0.03
ISPIN = 2
LDAU = True
LDAUL = -1 2 -1 -1 -1
LDAUU = 0.0 1.6 0.0 0.0 0.0
METAGGA = R2SCAN
ICORELEVEL = 2
CLNT = 4
CLN = 3
CLL = 2
CLZ = 1
NELECT = 573.0
NUPDOWN = 75

       N       E                     dE             d eps       ncg     rms          rms(c)
DAV:  18    -0.910003089009E+03    0.11722E-03   -0.25562E-04  9320   0.149E-01    0.371E-02
DAV:  19    -0.910003049641E+03    0.39368E-04   -0.21394E-04  9352   0.122E-01
   1 F= -.91000305E+03 E0= -.91000305E+03  d E =-.161369E-18  mag=    75.0004
the core state eigenenergies are
  40-  1s -13385.8846  2s  -1751.4015  2p  -1548.4087  3s   -241.5367  3p   -176.1859
       3d    -67.6034

       N       E                     dE             d eps       ncg     rms          rms(c)
DAV:  13    -0.976400285055E+03   -0.22598E-03   -0.10539E-03 14152   0.125E-01    0.754E-02
DAV:  14    -0.976400279486E+03    0.55692E-05   -0.15113E-04  8992   0.113E-01
   1 F= -.97640028E+03 E0= -.97640028E+03  d E =-.471946E-22  mag=    75.0000
```

VASP's list of core levels for the supercell without the hole has it at -67.6034 eV. So the hole adds (-976.400) − (-910.003) + (-67.603) + 0.413 = -133.588 eV to the level's depth.

A hole in Br7's 3d shell, on a 2×2×2 mesh, with a net moment of 75 μB before it. The net moment is held, since making a hole flips no spin. The settings with the hole are below, and then the last cycles without it and with it.

```
ENCUT = 450
LREAL = Auto
NBANDS = 334
ISMEAR = 0
SIGMA = 0.03
ISPIN = 2
LDAU = True
LDAUL = -1 2 -1 -1 -1
LDAUU = 0.0 1.6 0.0 0.0 0.0
METAGGA = R2SCAN
ICORELEVEL = 2
CLNT = 4
CLN = 3
CLL = 2
CLZ = 1
NELECT = 573.0
NUPDOWN = 75

       N       E                     dE             d eps       ncg     rms          rms(c)
DAV:  18    -0.910004170603E+03    0.11289E-03   -0.26219E-04  9352   0.153E-01    0.372E-02
DAV:  19    -0.910004131653E+03    0.38951E-04   -0.21159E-04  9320   0.121E-01
   1 F= -.91000413E+03 E0= -.91000413E+03  d E =-.548750E-18  mag=    75.0005
the core state eigenenergies are
  40-  1s -13386.9525  2s  -1752.4682  2p  -1549.4753  3s   -242.6125  3p   -177.2620
       3d    -68.6794

       N       E                     dE             d eps       ncg     rms          rms(c)
DAV:  13    -0.975764769694E+03   -0.33690E-04   -0.15378E-03 14528   0.165E-01    0.830E-02
DAV:  14    -0.975764748751E+03    0.20944E-04   -0.96459E-05  8144   0.651E-02
   1 F= -.97576475E+03 E0= -.97576475E+03  d E =-.431343E-23  mag=    75.0000
```

VASP's list of core levels for the supercell without the hole has it at -68.6794 eV. So the hole adds (-975.765) − (-910.004) + (-68.679) + 0.413 = -134.028 eV to the level's depth.

| Site | Depth (eV) | Hole taken from | What it adds (eV) | Sum (eV) |
| --- | --- | --- | --- | --- |
| K1 | 286.367 | K1 | -422.852 | -136.485 |
| K2 | 286.830 | K2 | -422.745 | -135.915 |
| K3 | 286.757 | K2 | -422.745 | -135.988 |
| K4 | 286.810 | K2 | -422.745 | -135.935 |
| K5 | 286.773 | K5 | -422.737 | -135.963 |
| Mn1 | 640.323 | Mn1 | -1026.897 | -386.575 |
| Mn2 | 640.793 | Mn3 | -1026.830 | -386.038 |
| Mn3 | 640.785 | Mn3 | -1026.830 | -386.045 |
| Mn4 | 640.532 | Mn3 | -1026.830 | -386.298 |
| Mn5 | 640.922 | Mn5 | -1026.841 | -385.919 |
| Se1 | 54.806 | Se1 | -100.563 | -45.757 |
| Se2 | 54.424 | Se2 | -100.366 | -45.943 |
| Se3 | 54.849 | Se1 | -100.563 | -45.715 |
| Br1 | 69.436 | Br2 | -133.948 | -64.512 |
| Br2 | 69.563 | Br2 | -133.948 | -64.385 |
| Br3 | 68.879 | Br3 | -133.588 | -64.709 |
| Br4 | 69.678 | Br2 | -133.948 | -64.270 |
| Br5 | 68.990 | Br3 | -133.588 | -64.598 |
| Br6 | 69.568 | Br2 | -133.948 | -64.380 |
| Br7 | 69.924 | Br7 | -134.028 | -64.104 |
| Br8 | 69.785 | Br7 | -134.028 | -64.243 |
| Br9 | 69.511 | Br7 | -134.028 | -64.517 |

### KMnBr3, a competing phase

Within 0.02 Å its space group is Pnma, and its cell of 20 atoms has these vectors in Å, which fix x, y and z: a₁ = (0.0000, -4.0359, 0.0000); a₂ = (-9.2160, 0.0000, 0.0000); a₃ = (0.0000, 0.0000, -14.9902). Each atom's number in VASP's tables for this cell (a supercell has its own), its site and its fractional coordinates are:

(This output is printed above, under “Field gradients and hyperfine fields at the nuclei of K5Mn5Se3Br9, polymorph S12”.)

(This table is printed above, under “Field gradients and hyperfine fields at the nuclei of K5Mn5Se3Br9, polymorph S12”.)

The ground state in r²SCAN+U, on a 6×3×2 mesh, where the highest filled level is at 1.3187 and the lowest empty one at 4.7987 eV. Its core levels, by atom, are:

```
       N       E                     dE             d eps       ncg     rms          rms(c)
DAV:  21    -0.288077469279E+03   -0.66039E-06   -0.40261E-06  6800   0.260E-02
   1 F= -.28807747E+03 E0= -.28807747E+03  d E =-.218596E-19  mag=    20.0000

the core state eigenenergies are
   1-  1s  -3552.6136  2s   -357.1122  2p   -284.0667
   2-  1s  -3552.6136  2s   -357.1122  2p   -284.0667
   3-  1s  -3552.6136  2s   -357.1122  2p   -284.0667
   4-  1s  -3552.6136  2s   -357.1122  2p   -284.0667
   5-  1s  -6472.6185  2s   -751.1183  2p   -638.2694
   6-  1s  -6472.6185  2s   -751.1183  2p   -638.2694
   7-  1s  -6472.6185  2s   -751.1183  2p   -638.2694
   8-  1s  -6472.6185  2s   -751.1183  2p   -638.2694
   9-  1s -13384.9199  2s  -1750.4362  2p  -1547.4434  3s   -240.5766  3p   -175.2259
       3d    -66.6434
  10-  1s -13384.9199  2s  -1750.4362  2p  -1547.4434  3s   -240.5766  3p   -175.2259
       3d    -66.6434
  11-  1s -13384.9199  2s  -1750.4362  2p  -1547.4434  3s   -240.5766  3p   -175.2259
       3d    -66.6434
  12-  1s -13384.9199  2s  -1750.4362  2p  -1547.4434  3s   -240.5766  3p   -175.2259
       3d    -66.6434
  13-  1s -13385.2483  2s  -1750.7646  2p  -1547.7717  3s   -240.9072  3p   -175.5566
       3d    -66.9741
  14-  1s -13385.2483  2s  -1750.7646  2p  -1547.7717  3s   -240.9072  3p   -175.5566
       3d    -66.9741
  15-  1s -13385.2483  2s  -1750.7646  2p  -1547.7717  3s   -240.9072  3p   -175.5566
       3d    -66.9741
  16-  1s -13385.2483  2s  -1750.7646  2p  -1547.7717  3s   -240.9072  3p   -175.5566
       3d    -66.9741
  17-  1s -13385.5057  2s  -1751.0219  2p  -1548.0289  3s   -241.1679  3p   -175.8175
       3d    -67.2350
  18-  1s -13385.5057  2s  -1751.0219  2p  -1548.0289  3s   -241.1679  3p   -175.8175
       3d    -67.2350
  19-  1s -13385.5057  2s  -1751.0219  2p  -1548.0289  3s   -241.1679  3p   -175.8175
       3d    -67.2350
  20-  1s -13385.5057  2s  -1751.0219  2p  -1548.0289  3s   -241.1679  3p   -175.8175
       3d    -67.2350
```

The ground state in LAK+U, on a 6×3×2 mesh, where the highest filled level is at 1.3534 and the lowest empty one at 5.0901 eV. Its core levels, by atom, are:

```
       N       E                     dE             d eps       ncg     rms          rms(c)
DAV:  22     0.176209477527E+03   -0.84410E-06   -0.17760E-06  6656   0.259E-02
   1 F= 0.17620948E+03 E0= 0.17620948E+03  d E =-.111143E-38  mag=    20.0000

the core state eigenenergies are
   1-  1s  -3558.6059  2s   -360.0595  2p   -287.0564
   2-  1s  -3558.6059  2s   -360.0595  2p   -287.0564
   3-  1s  -3558.6059  2s   -360.0595  2p   -287.0564
   4-  1s  -3558.6059  2s   -360.0595  2p   -287.0564
   5-  1s  -6482.0098  2s   -755.3447  2p   -643.0123
   6-  1s  -6482.0098  2s   -755.3447  2p   -643.0123
   7-  1s  -6482.0098  2s   -755.3447  2p   -643.0123
   8-  1s  -6482.0098  2s   -755.3447  2p   -643.0123
   9-  1s -13399.9513  2s  -1758.2083  2p  -1556.0536  3s   -244.3057  3p   -178.6709
       3d    -69.3893
  10-  1s -13399.9513  2s  -1758.2083  2p  -1556.0536  3s   -244.3057  3p   -178.6709
       3d    -69.3893
  11-  1s -13399.9513  2s  -1758.2083  2p  -1556.0536  3s   -244.3057  3p   -178.6709
       3d    -69.3893
  12-  1s -13399.9513  2s  -1758.2083  2p  -1556.0536  3s   -244.3057  3p   -178.6709
       3d    -69.3893
  13-  1s -13400.2513  2s  -1758.5113  2p  -1556.3561  3s   -244.6158  3p   -178.9813
       3d    -69.7003
  14-  1s -13400.2513  2s  -1758.5113  2p  -1556.3561  3s   -244.6158  3p   -178.9813
       3d    -69.7003
  15-  1s -13400.2513  2s  -1758.5113  2p  -1556.3561  3s   -244.6158  3p   -178.9813
       3d    -69.7003
  16-  1s -13400.2513  2s  -1758.5113  2p  -1556.3561  3s   -244.6158  3p   -178.9813
       3d    -69.7003
  17-  1s -13400.4908  2s  -1758.7532  2p  -1556.5976  3s   -244.8654  3p   -179.2312
       3d    -69.9510
  18-  1s -13400.4908  2s  -1758.7532  2p  -1556.5976  3s   -244.8654  3p   -179.2312
       3d    -69.9510
  19-  1s -13400.4908  2s  -1758.7532  2p  -1556.5976  3s   -244.8654  3p   -179.2312
       3d    -69.9510
  20-  1s -13400.4908  2s  -1758.7532  2p  -1556.5976  3s   -244.8654  3p   -179.2312
       3d    -69.9510
```

A level's depth is the highest filled level less its own energy:

| Site | Shell | Depth in r²SCAN (eV) | Depth in LAK (eV) |
| --- | --- | --- | --- |
| K1 | 2p | 285.385 | 288.410 |
| Mn1 | 2p | 639.588 | 644.366 |
| Br1 | 3d | 67.962 | 70.743 |
| Br2 | 3d | 68.293 | 71.054 |
| Br3 | 3d | 68.554 | 71.304 |

Its holes are made in a supercell of 60 atoms, in which a hole's images lie at least 10.1 Å away. The electron leaves the cell, whose charge a uniform background cancels.

The charge's images are screened by the electrons' permittivity, which r²SCAN gives, for independent particles, at zero frequency and on a 7×3×2 mesh, as:

```
  frequency dependent      REAL DIELECTRIC FUNCTION (independent particle, no local field effects) density-density
     E(ev)        X           Y           Z          XY          YZ          ZX
  --------------------------------------------------------------------------------------------------------------
    0.000000    3.544929    3.606067    3.569817    0.000000    0.000000    0.000000
```

With it, Ewald's sum for a point charge in this supercell gives 0.461 eV, which the images have taken off the hole's energy and is added back.

A hole in K1's 2p shell, on a 2×2×1 mesh, with a net moment of 60 μB before it. The net moment is held, since making a hole flips no spin. The settings with the hole are below, and then the last cycles without it and with it.

```
ENCUT = 450
LREAL = Auto
NBANDS = 298
ISMEAR = 0
SIGMA = 0.03
ISPIN = 2
LDAU = True
LDAUL = -1 -1 2 -1
LDAUU = 0.0 0.0 1.6 0.0
NELECT = 518.0
METAGGA = R2SCAN
ICORELEVEL = 2
CLNT = 1
CLN = 2
CLL = 1
CLZ = 1
NUPDOWN = 60

       N       E                     dE             d eps       ncg     rms          rms(c)
DAV:  19    -0.836437884582E+03   -0.25906E-04   -0.80994E-04  6208   0.149E-01    0.431E-02
DAV:  20    -0.836437853029E+03    0.31554E-04   -0.13158E-04  3652   0.876E-02
   1 F= -.83643785E+03 E0= -.83643785E+03  d E =-.229371E-60  mag=    60.0002
the core state eigenenergies are
   1-  1s  -3553.6636  2s   -358.1700  2p   -285.1237

       N       E                     dE             d eps       ncg     rms          rms(c)
DAV:  43    -0.974447309399E+03    0.76591E-04   -0.30422E-04  3648   0.720E-02    0.110E-01
DAV:  44    -0.974447301241E+03    0.81577E-05   -0.36761E-04  4256   0.927E-02
   1 F= -.97444730E+03 E0= -.97444730E+03  d E =-.218031E-12  mag=    60.0000
```

VASP's list of core levels for the supercell without the hole has it at -285.1237 eV. So the hole adds (-974.447) − (-836.438) + (-285.124) + 0.461 = -422.672 eV to the level's depth.

A hole in Mn1's 2p shell, on a 2×2×1 mesh, with a net moment of 60 μB before it. The atom's own moment goes from 4.52 to 3.93 μB. The net moment is held, since making a hole flips no spin. The settings with the hole are below, and then the last cycles without it and with it.

```
ENCUT = 450
LREAL = Auto
NBANDS = 297
ISMEAR = 0
SIGMA = 0.1
ISPIN = 2
LDAU = True
LDAUL = -1 2 2 -1
LDAUU = 0.0 1.6 1.6 0.0
METAGGA = R2SCAN
ICORELEVEL = 2
CLNT = 2
CLN = 2
CLL = 1
CLZ = 1
NELECT = 516.0
NUPDOWN = 60

       N       E                     dE             d eps       ncg     rms          rms(c)
DAV:  18    -0.833935238291E+03    0.12005E-03   -0.61813E-05  3424   0.994E-02    0.276E-02
DAV:  19    -0.833935268663E+03   -0.30373E-04   -0.88224E-05  3648   0.819E-02
   1 F= -.83393527E+03 E0= -.83393527E+03  d E =-.105871E-23  mag=    60.0001
the core state eigenenergies are
  13-  1s  -6473.7092  2s   -752.2339  2p   -639.3812

       N       E                     dE             d eps       ncg     rms          rms(c)
DAV:  23    -0.122137239088E+04   -0.18389E-02   -0.75673E-03  7552   0.340E-01    0.469E-01
DAV:  24    -0.122137237092E+04    0.19968E-04   -0.50636E-04  5648   0.136E-01
   1 F= -.12213724E+04 E0= -.12213721E+04  d E =-.453830E-03  mag=    60.0000
```

VASP's list of core levels for the supercell without the hole has it at -639.3812 eV. So the hole adds (-1221.372) − (-833.935) + (-639.381) + 0.461 = -1026.357 eV to the level's depth.

A hole in Br1's 3d shell, on a 2×2×1 mesh, with a net moment of 60 μB before it. The net moment is held, since making a hole flips no spin. The settings with the hole are below, and then the last cycles without it and with it.

```
ENCUT = 450
LREAL = Auto
NBANDS = 297
ISMEAR = 0
SIGMA = 0.03
ISPIN = 2
LDAU = True
LDAUL = -1 2 -1 -1
LDAUU = 0.0 1.6 0.0 0.0
METAGGA = R2SCAN
ICORELEVEL = 2
CLNT = 3
CLN = 3
CLL = 2
CLZ = 1
NELECT = 516.0
NUPDOWN = 60

       N       E                     dE             d eps       ncg     rms          rms(c)
DAV:  18    -0.833940833018E+03    0.11589E-03   -0.60415E-05  3424   0.996E-02    0.273E-02
DAV:  19    -0.833940864691E+03   -0.31673E-04   -0.81587E-05  3616   0.846E-02
   1 F= -.83394086E+03 E0= -.83394086E+03  d E =-.188829E-16  mag=    60.0001
the core state eigenenergies are
  25-  1s -13386.0675  2s  -1751.5844  2p  -1548.5914  3s   -241.7256  3p   -176.3750
       3d    -67.7925

       N       E                     dE             d eps       ncg     rms          rms(c)
DAV:  15    -0.900317605601E+03    0.57603E-04   -0.81634E-04  5736   0.148E-01    0.389E-02
DAV:  16    -0.900317653721E+03   -0.48120E-04   -0.37216E-04  4264   0.107E-01
   1 F= -.90031765E+03 E0= -.90031765E+03  d E =-.543838E-41  mag=    60.0000
```

VASP's list of core levels for the supercell without the hole has it at -67.7925 eV. So the hole adds (-900.318) − (-833.941) + (-67.793) + 0.461 = -133.708 eV to the level's depth.

A hole in Br2's 3d shell, on a 2×2×1 mesh, with a net moment of 60 μB before it. The net moment is held, since making a hole flips no spin. The settings with the hole are below, and then the last cycles without it and with it.

```
ENCUT = 450
LREAL = Auto
NBANDS = 297
ISMEAR = 0
SIGMA = 0.03
ISPIN = 2
LDAU = True
LDAUL = -1 2 -1 -1
LDAUU = 0.0 1.6 0.0 0.0
METAGGA = R2SCAN
ICORELEVEL = 2
CLNT = 3
CLN = 3
CLL = 2
CLZ = 1
NELECT = 516.0
NUPDOWN = 60

       N       E                     dE             d eps       ncg     rms          rms(c)
DAV:  18    -0.833941104579E+03    0.12156E-03   -0.69369E-05  3456   0.102E-01    0.268E-02
DAV:  19    -0.833941135753E+03   -0.31174E-04   -0.91868E-05  3656   0.808E-02
   1 F= -.83394114E+03 E0= -.83394114E+03  d E =-.645785E-15  mag=    60.0001
the core state eigenenergies are
  25-  1s -13386.4005  2s  -1751.9168  2p  -1548.9239  3s   -242.0594  3p   -176.7089
       3d    -68.1263

       N       E                     dE             d eps       ncg     rms          rms(c)
DAV:  17    -0.900080008050E+03   -0.85315E-04   -0.17800E-04  3728   0.128E-01    0.423E-02
DAV:  18    -0.900080025545E+03   -0.17495E-04   -0.57519E-05  3048   0.105E-01
   1 F= -.90008003E+03 E0= -.90008003E+03  d E =-.345997E-33  mag=    60.0000
```

VASP's list of core levels for the supercell without the hole has it at -68.1263 eV. So the hole adds (-900.080) − (-833.941) + (-68.126) + 0.461 = -133.804 eV to the level's depth.

| Site | Depth (eV) | Hole taken from | What it adds (eV) | Sum (eV) |
| --- | --- | --- | --- | --- |
| K1 | 285.385 | K1 | -422.672 | -137.287 |
| Mn1 | 639.588 | Mn1 | -1026.357 | -386.769 |
| Br1 | 67.962 | Br1 | -133.708 | -65.746 |
| Br2 | 68.293 | Br2 | -133.804 | -65.511 |
| Br3 | 68.554 | Br2 | -133.804 | -65.251 |

### MnSe, a competing phase

Within 0.02 Å its space group is Fm-3m, and its cell of 2 atoms has these vectors in Å, which fix x, y and z: a₁ = (0.0000, 2.7274, 2.7274); a₂ = (2.7274, 0.0000, 2.7274); a₃ = (2.7274, 2.7274, 0.0000). Each atom's number in VASP's tables for this cell (a supercell has its own), its site and its fractional coordinates are:

```
  1 Mn1   0.00000 0.00000 0.00000
  2 Se1   0.50000 0.50000 0.50000
```

| Site | Atoms in the cell | Neighbours (within 1.2 times either atom's nearest, as they are or scaled by covalent radii, with no atom but hydrogen between; a cation among anions lists only those) |
| --- | --- | --- |
| Mn1 | 1 | 6 Se at 2.73 Å |
| Se1 | 1 | 6 Mn at 2.73 Å |

The ground state in r²SCAN, on a 11×11×11 mesh, where the Fermi level is at 5.6726 eV. Its core levels, by atom, are:

```
       N       E                     dE             d eps       ncg     rms          rms(c)
DAV:  20    -0.324819426677E+02   -0.26369E-06   -0.48980E-08  3304   0.554E-03
   1 F= -.32481943E+02 E0= -.32481574E+02  d E =-.737613E-03  mag=     4.9911

the core state eigenenergies are
   1-  1s  -6470.1544  2s   -748.6975  2p   -635.8467
   2-  1s -12567.1042  2s  -1621.1548  2p  -1429.0497  3s   -213.1986  3p   -151.8887
       3d    -50.1487
```

The ground state in LAK, on a 11×11×11 mesh, where the Fermi level is at 5.9112 eV. Its core levels, by atom, are:

```
       N       E                     dE             d eps       ncg     rms          rms(c)
DAV:  22     0.125482413860E+02    0.23238E-06   -0.16414E-08  3160   0.242E-03
   1 F= 0.12548241E+02 E0= 0.12548266E+02  d E =-.491604E-04  mag=     4.9997

the core state eigenenergies are
   1-  1s  -6479.4367  2s   -752.8033  2p   -640.4717
   2-  1s -12581.1707  2s  -1628.1971  2p  -1436.9134  3s   -216.4423  3p   -154.8318
       3d    -52.3294
```

A level's depth is the Fermi level less its own energy:

| Site | Shell | Depth in r²SCAN (eV) | Depth in LAK (eV) |
| --- | --- | --- | --- |
| Mn1 | 2p | 641.519 | 646.383 |
| Se1 | 3d | 55.821 | 58.241 |

Its holes are made in a supercell of 26 atoms, in which a hole's images lie at least 8.6 Å away. It has no gap, so the electron stays in the cell, at the Fermi level.

The hole in Mn1 gave nothing, since the electrons didn't settle.

A hole in Se1's 3d shell, on a 4×4×4 mesh, with a net moment of 65 μB before it. The settings with the hole are below, and then the last cycles without it and with it.

```
ENCUT = 450
LREAL = Auto
NBANDS = 168
ISMEAR = 0
SIGMA = 0.1
ISPIN = 2
METAGGA = R2SCAN
ICORELEVEL = 2
CLNT = 2
CLN = 3
CLL = 2
CLZ = 1
NELECT = 248.0

       N       E                     dE             d eps       ncg     rms          rms(c)
DAV:  17    -0.401050123227E+03   -0.29302E-04   -0.11320E-04  9064   0.470E-02    0.685E-03
DAV:  18    -0.401050124447E+03   -0.12202E-05   -0.76974E-06  5256   0.955E-03
   1 F= -.40105012E+03 E0= -.40104579E+03  d E =-.867511E-02  mag=    64.8849
the core state eigenenergies are
  14-  1s -12567.1538  2s  -1621.2037  2p  -1429.0987  3s   -213.2463  3p   -151.9362
       3d    -50.1961

       N       E                     dE             d eps       ncg     rms          rms(c)
DAV:  11    -0.446165934020E+03   -0.63723E-04   -0.36999E-04  9120   0.511E-02    0.338E-02
DAV:  12    -0.446165948526E+03   -0.14506E-04   -0.26037E-05  6096   0.138E-02
   1 F= -.44616595E+03 E0= -.44615809E+03  d E =-.157113E-01  mag=    64.0907
```

VASP's list of core levels for the supercell without the hole has it at -50.1961 eV, and that run has its Fermi level at 5.6002 eV. So the hole adds (-446.158) − (-401.046) + (-50.196) − (5.600) = -100.909 eV to the level's depth.

| Site | Depth (eV) | Hole taken from | What it adds (eV) | Sum (eV) |
| --- | --- | --- | --- | --- |
| Se1 | 55.821 | Se1 | -100.909 | -45.087 |

### KBr, a competing phase

Within 0.02 Å its space group is Fm-3m, and its cell of 2 atoms has these vectors in Å, which fix x, y and z: a₁ = (0.0000, 3.2697, 3.2697); a₂ = (3.2697, 0.0000, 3.2697); a₃ = (3.2697, 3.2697, 0.0000). Each atom's number in VASP's tables for this cell (a supercell has its own), its site and its fractional coordinates are:

```
  1 K1    0.00000 0.00000 0.00000
  2 Br1   0.50000 0.50000 0.50000
```

| Site | Atoms in the cell | Neighbours (within 1.2 times either atom's nearest, as they are or scaled by covalent radii, with no atom but hydrogen between; a cation among anions lists only those) |
| --- | --- | --- |
| K1 | 1 | 6 Br at 3.27 Å |
| Br1 | 1 | 6 K at 3.27 Å |

The ground state in r²SCAN, on a 6×6×6 mesh, where the highest filled level is at -0.8664 and the lowest empty one at 4.2903 eV. Its core levels, by atom, are:

```
       N       E                     dE             d eps       ncg     rms          rms(c)
DAV:   8    -0.257001278848E+02   -0.18508E-06   -0.15987E-07   768   0.303E-03
   1 F= -.25700128E+02 E0= -.25700128E+02  d E =-.103949E-14

the core state eigenenergies are
   1-  1s  -3553.6012  2s   -358.1094  2p   -285.0630
   2-  1s -13385.9433  2s  -1751.4542  2p  -1548.4622  3s   -241.5784  3p   -176.2272
       3d    -67.6438
```

The ground state in LAK, on a 6×6×6 mesh, where the highest filled level is at -0.8934 and the lowest empty one at 4.1936 eV. Its core levels, by atom, are:

```
       N       E                     dE             d eps       ncg     rms          rms(c)
DAV:   7     0.133250775059E+02    0.32584E-06   -0.84016E-07   544   0.748E-03
   1 F= 0.13325078E+02 E0= 0.13325078E+02  d E =-.126062E-19

the core state eigenenergies are
   1-  1s  -3559.6433  2s   -361.1063  2p   -288.1022
   2-  1s -13401.1131  2s  -1759.3600  2p  -1557.2069  3s   -245.4333  3p   -179.7977
       3d    -70.5154
```

A level's depth is the highest filled level less its own energy:

| Site | Shell | Depth in r²SCAN (eV) | Depth in LAK (eV) |
| --- | --- | --- | --- |
| K1 | 2p | 284.197 | 287.209 |
| Br1 | 3d | 66.777 | 69.622 |

Its holes are made in a supercell of 26 atoms, in which a hole's images lie at least 10.3 Å away. The electron leaves the cell, whose charge a uniform background cancels.

The charge's images are screened by the electrons' permittivity, which r²SCAN gives, for independent particles, at zero frequency and on a 6×6×6 mesh, as:

```
  frequency dependent      REAL DIELECTRIC FUNCTION (independent particle, no local field effects) density-density
     E(ev)        X           Y           Z          XY          YZ          ZX
  --------------------------------------------------------------------------------------------------------------
    0.000000    2.679189    2.679189    2.679189    0.000000    0.000000    0.000000
```

With it, Ewald's sum for a point charge in this supercell gives 0.800 eV, which the images have taken off the hole's energy and is added back.

A hole in K1's 2p shell, on a 2×2×2 mesh. The settings with the hole are below, and then the last cycles without it and with it.

```
ENCUT = 450
LREAL = Auto
NBANDS = 100
ISMEAR = 0
SIGMA = 0.03
NELECT = 184.0
METAGGA = R2SCAN
ICORELEVEL = 2
CLNT = 1
CLN = 2
CLL = 1
CLZ = 1

       N       E                     dE             d eps       ncg     rms          rms(c)
DAV:   6    -0.303926134764E+03   -0.42630E-04   -0.24376E-04  1072   0.661E-02    0.465E-02
DAV:   7    -0.303926159411E+03   -0.24648E-04   -0.19550E-04   784   0.523E-02
   1 F= -.30392616E+03 E0= -.30392616E+03  d E =-.133199E-22
the core state eigenenergies are
   1-  1s  -3555.7022  2s   -360.2197  2p   -287.1724

       N       E                     dE             d eps       ncg     rms          rms(c)
DAV:  13    -0.439969628384E+03    0.75144E-04   -0.26088E-04   736   0.693E-02    0.409E-02
DAV:  14    -0.439969647526E+03   -0.19141E-04   -0.22686E-04   800   0.678E-02
   1 F= -.43996965E+03 E0= -.43996965E+03  d E =-.334794E-13
```

VASP's list of core levels for the supercell without the hole has it at -287.1724 eV. So the hole adds (-439.970) − (-303.926) + (-287.172) + 0.800 = -422.416 eV to the level's depth.

A hole in Br1's 3d shell, on a 2×2×2 mesh. The settings with the hole are below, and then the last cycles without it and with it.

```
ENCUT = 450
LREAL = Auto
NBANDS = 99
ISMEAR = 0
SIGMA = 0.03
METAGGA = R2SCAN
ICORELEVEL = 2
CLNT = 2
CLN = 3
CLL = 2
CLZ = 1
NELECT = 182.0

       N       E                     dE             d eps       ncg     rms          rms(c)
DAV:   5    -0.301422809774E+03   -0.42327E-03   -0.17955E-04   700   0.467E-02    0.178E-02
DAV:   6    -0.301422799476E+03    0.10298E-04   -0.10719E-05   520   0.117E-02
   1 F= -.30142280E+03 E0= -.30142280E+03  d E =-.341613E-18
the core state eigenenergies are
  14-  1s -13388.2444  2s  -1753.7558  2p  -1550.7638  3s   -243.8809  3p   -178.5298
       3d    -69.9464

       N       E                     dE             d eps       ncg     rms          rms(c)
DAV:  12    -0.365605435028E+03    0.12135E-03   -0.17578E-04   672   0.321E-02    0.211E-02
DAV:  13    -0.365605422211E+03    0.12817E-04   -0.16709E-05   512   0.134E-02
   1 F= -.36560542E+03 E0= -.36560542E+03  d E =-.117350E-14
```

VASP's list of core levels for the supercell without the hole has it at -69.9464 eV. So the hole adds (-365.605) − (-301.423) + (-69.946) + 0.800 = -133.329 eV to the level's depth.

| Site | Depth (eV) | Hole taken from | What it adds (eV) | Sum (eV) |
| --- | --- | --- | --- | --- |
| K1 | 284.197 | K1 | -422.416 | -138.219 |
| Br1 | 66.777 | Br1 | -133.329 | -66.551 |

### Shifts

The mean of K's sums in KMnBr3, weighted by atoms, is -137.287 eV. So K1's line lies at -136.485 − (-137.287) = +0.80 eV from it. The column without the hole is the same difference of the depths alone, and the error bar is how much that changes in LAK.

| Element | Reference | Mean of its sums (eV) |
| --- | --- | --- |
| K | KMnBr3 | -137.287 |
| Mn | KMnBr3 | -386.769 |
| Se | MnSe | -45.087 |
| Br | KMnBr3 | -65.503 |

| Line | Phase | Site | Atoms | Reference | Shift (eV) | That shell's level, without the hole (eV) | Own hole |
| --- | --- | --- | --- | --- | --- | --- | --- |
| K 2p | S12 | K1 | 1 | KMnBr3 | +0.80 ± 0.03 | +0.98 | yes |
| K 2p | S12 | K2 | 1 | KMnBr3 | +1.37 ± 0.07 | +1.44 | yes |
| K 2p | S12 | K3 | 1 | KMnBr3 | +1.30 ± 0.07 | +1.37 | no |
| K 2p | S12 | K4 | 1 | KMnBr3 | +1.35 ± 0.05 | +1.42 | no |
| K 2p | S12 | K5 | 1 | KMnBr3 | +1.32 ± 0.06 | +1.39 | yes |
| K 2p | KBr | K1 | 1 | KMnBr3 | -0.93 ± 0.01 | -1.19 | yes |
| Mn 2p | S12 | Mn1 | 1 | KMnBr3 | +0.19 ± 0.03 | +0.73 | yes |
| Mn 2p | S12 | Mn2 | 1 | KMnBr3 | +0.73 ± 0.06 | +1.20 | no |
| Mn 2p | S12 | Mn3 | 1 | KMnBr3 | +0.72 ± 0.06 | +1.20 | yes |
| Mn 2p | S12 | Mn4 | 1 | KMnBr3 | +0.47 ± 0.05 | +0.94 | no |
| Mn 2p | S12 | Mn5 | 1 | KMnBr3 | +0.85 ± 0.07 | +1.33 | yes |
| Se 3d | S12 | Se1 | 1 | MnSe | -0.67 ± 0.02 | -1.01 | yes |
| Se 3d | S12 | Se2 | 1 | MnSe | -0.86 ± 0.02 | -1.40 | yes |
| Se 3d | S12 | Se3 | 1 | MnSe | -0.63 ± 0.02 | -0.97 | no |
| Br 3d | S12 | Br1 | 1 | KMnBr3 | +0.99 ± 0.09 | +1.17 | no |
| Br 3d | S12 | Br2 | 1 | KMnBr3 | +1.12 ± 0.06 | +1.29 | yes |
| Br 3d | S12 | Br3 | 1 | KMnBr3 | +0.79 ± 0.10 | +0.61 | yes |
| Br 3d | S12 | Br4 | 1 | KMnBr3 | +1.23 ± 0.08 | +1.41 | no |
| Br 3d | S12 | Br5 | 1 | KMnBr3 | +0.90 ± 0.12 | +0.72 | no |
| Br 3d | S12 | Br6 | 1 | KMnBr3 | +1.12 ± 0.07 | +1.30 | no |
| Br 3d | S12 | Br7 | 1 | KMnBr3 | +1.40 ± 0.06 | +1.65 | yes |
| Br 3d | S12 | Br8 | 1 | KMnBr3 | +1.26 ± 0.08 | +1.52 | no |
| Br 3d | S12 | Br9 | 1 | KMnBr3 | +0.99 ± 0.07 | +1.24 | no |
| Br 3d | KMnBr3 | Br1 | 4 | KMnBr3 | -0.24 ± 0.02 | -0.31 | yes |
| Br 3d | KMnBr3 | Br2 | 4 | KMnBr3 | -0.01 ± <0.01 | +0.02 | yes |
| Br 3d | KMnBr3 | Br3 | 4 | KMnBr3 | +0.25 ± 0.01 | +0.28 | no |
| Br 3d | KBr | Br1 | 1 | KMnBr3 | -1.05 ± 0.08 | -1.49 | yes |

The spacing of two elements' lines needs no valence top, and no correction for images while both holes stay compact, so its change from a competing phase is the surer mark. Its error bar is how much the same change, taken from the depths alone, differs in LAK.

| Lines | Phase | Competing phase | Difference of the mean sums (eV) | The same in the competing phase (eV) | Change (eV) |
| --- | --- | --- | --- | --- | --- |
| Mn 2p − K 2p | S12 | KMnBr3 | -250.118 | -249.482 | -0.64 ± <0.01 |
| Br 3d − K 2p | S12 | KMnBr3 | 71.644 | 71.784 | -0.14 ± 0.03 |
| Br 3d − K 2p | S12 | KBr | 71.644 | 71.668 | -0.02 ± 0.07 |
| Br 3d − Mn 2p | S12 | KMnBr3 | 321.762 | 321.266 | +0.50 ± 0.03 |

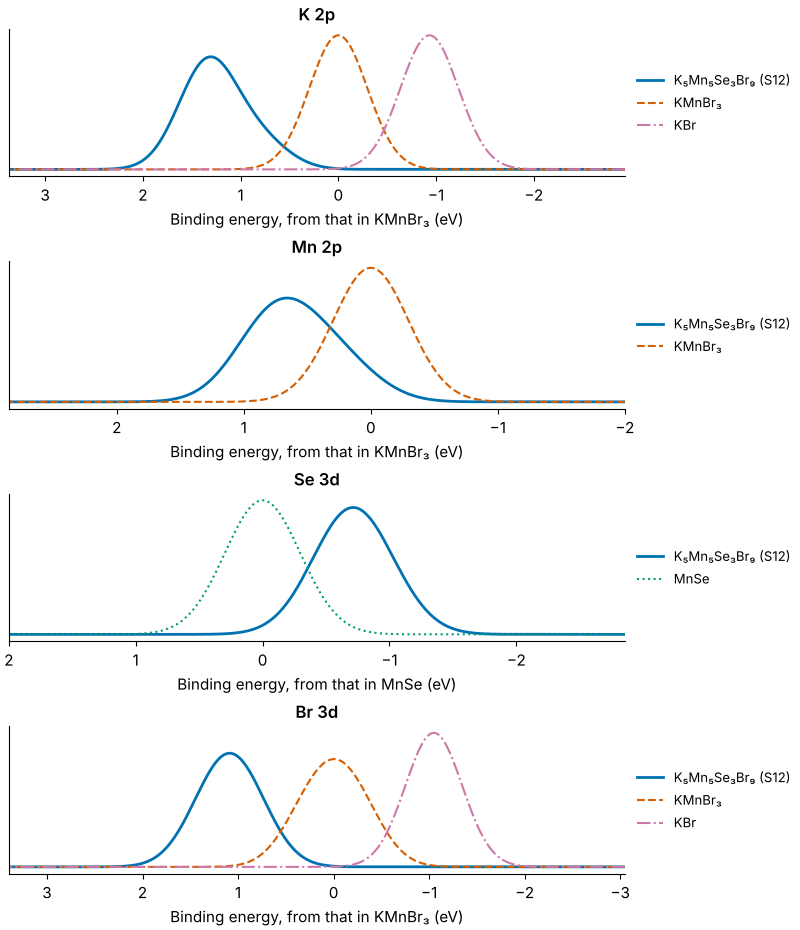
The core-level photoemission lines of K5Mn5Se3Br9 (S12) and of its competing phases, with a core hole, in r²SCAN+U (with no U in MnSe). Each crystal's energies are counted from its own valence top, or Fermi level if it has no gap, so unless both are metals, an offset between two crystals' lines includes the difference between those zeros. Each panel's zero is the mean line of the phase that its axis names. Lines are drawn 0.7 eV wide, without spin–orbit partners or satellites.


Each is the whole time from the start to the converged result. Like runs can differ several times over from one machine to another.

```
```

## Valence photoemission of K5Mn5Se3Br9, polymorph S12

An X-ray ejects a valence electron from close to a nucleus, where its orbital is much as in the free atom. So the spectrum is the density of filled states, with each element's s, p, d and f parts weighted by that atomic shell's cross-section: I(E) = Σ (σ/s) × D(E), with s the share that is explained below. The weights fall at different rates as the photons harden, so two photon energies tell the orbitals apart.

The states are from r²SCAN+U, at a cutoff of 500 eV, on the structure that r²SCAN+rVV10 relaxed, and are repeated in LAK, a meta-GGA of another design, for an error bar. Their energies are Kohn–Sham levels, which put localised bands at too small a binding energy. Spin–orbit splitting, satellites, lifetimes and the angle of emission are left out. Spectra are broadened to 0.6 eV at half height.

A cross-section is for a whole electron, while D(E) counts only the part of each state that lies inside the atoms' spheres. So each cross-section is divided by the share of the free atom's orbital that lies inside the same sphere. That is rough where the share is small, as for a cation's empty outer shells.

Nothing bound by more than 34 eV is shown.

Polymorph S12 has the space group Pm and 22 atoms in its cell. Taken as metals: MnSe.

Spins in S12 are collinear and opposed, the lowest order that the magnetic study's r²SCAN+U in our DFT code found in this cell, with its own U and structure; in KMnBr3 are parallel (ferromagnetic), as relaxed, which need not be the lowest order; in MnSe are parallel (ferromagnetic), as relaxed, which need not be the lowest order. Other methods can rank the orders differently. The atoms of S12 stay where they were relaxed with parallel spins, and ± leaves out relaxing them again. U − J is 1.6 eV on Mn (set by HSE06's moment in polymorph F1), in r²SCAN and LAK alike. The orbitals' filling isn't controlled, so a shell that can be filled in several ways need not be in the lowest, or in the same one in every run. There is no Hubbard U in MnSe, since metals and phases without spin get none, so a comparison between a phase with it and one without mixes two methods, which ± leaves out.

For reference, KMnBr3, MnSe and KBr are relaxed in r²SCAN+rVV10 with no U and put through the same calculation, but for the U. They made up the lowest mixture of competing phases at 0 K in the learned potential of the structure search. DFT may favour another mixture, so a sample that split could hold other phases, with other spectra.

The cross-sections are calculated for free atoms in their ground configurations, in the Hartree–Fock–Slater model, without relativity. For each electron of a shell l they are σ = (4π²αω/3)[l R(l − 1)² + (l + 1) R(l + 1)²]/(2l + 1), with R the radial dipole integral to the continuum. Each orbital is given the cross-section of the element's outermost shell of that kind. Where the filled s or p shell beneath is in the valence too, states within 6 eV of that deep band's peak are given the deep shell's cross-section instead. A d or f part with no such shell in the valence is mostly the neighbours' tails, and gets no weight.

| Shell | Level in the free atom (eV) | Barns per electron at 1.5 keV | Barns per electron at 6 keV | Radius set for the sphere (Å) | Share inside it |
| --- | --- | --- | --- | --- | --- |
| K 4s | -4.2 | 92.7 | 3.65 | 1.45 | 0.0918 |
| K 3s | -40.2 | 1890 | 75.2 | 1.45 | 0.992 |
| K 4p | -2.7 | 19.1 | 0.226 | 1.45 | 0.0236 |
| K 3p | -23.6 | 799 | 9.34 | 1.45 | 0.975 |
| K 3d | -1.8 | 2.96 | 0.00784 | 1.45 | 0.185 |
| Mn 4s | -7.2 | 308 | 14.9 | 1.39 | 0.402 |
| Mn 4p | -3.6 | 81 | 1.36 | 1.39 | 0.135 |
| Mn 3d | -12.1 | 278 | 1.03 | 1.39 | 0.973 |
| Se 4s | -20.4 | 1070 | 63.6 | 1.2 | 0.805 |
| Se 4p | -9.6 | 695 | 18 | 1.2 | 0.602 |
| Br 4s | -23.4 | 1240 | 75.1 | 1.2 | 0.854 |
| Br 4p | -11.2 | 868 | 23.5 | 1.2 | 0.684 |

### K5Mn5Se3Br9, polymorph S12

In r²SCAN+U, on a 7×3×2 mesh, the highest filled level is at 2.5569 eV. The settings and the last cycles are below, and then, as a sample of VASP's projections, those of the highest filled band of spin up at the first k-point. The atoms are 5 K, 5 Mn, 3 Se, 9 Br, in that order.

```
ENCUT = 500
ISMEAR = 0
SIGMA = 0.03
ISPIN = 2
LDAU = True
LDAUL = -1 2 -1 -1
LDAUU = 0.0 1.6 0.0 0.0
METAGGA = R2SCAN
LORBIT = 1
RWIGS = 1.45 1.39 1.2 1.2

       N       E                     dE             d eps       ncg     rms          rms(c)
DAV:  21    -0.316227619403E+03   -0.36008E-04   -0.58062E-05  9712   0.116E-01    0.109E-02
DAV:  22    -0.316227614992E+03    0.44112E-05   -0.38210E-05  9584   0.688E-02
   1 F= -.31622761E+03 E0= -.31622761E+03  d E =-.178589E-50  mag=     5.0000

band   103 # energy    2.55425187 # occ.  1.00000000
ion      s     py     pz     px    dxy    dyz    dz2    dxz  x2-y2  fy3x2   fxyz   fyz2    fz3   fxz2   fzx2    fx3    tot
    1  0.000  0.000  0.000  0.000  0.000  0.000  0.000  0.000  0.000  0.000  0.000  0.000  0.000  0.000  0.000  0.000  0.001
    2  0.000  0.000  0.000  0.000  0.000  0.000  0.000  0.000  0.000  0.000  0.000  0.000  0.000  0.000  0.000  0.000  0.000
    3  0.000  0.000  0.000  0.000  0.000  0.000  0.000  0.000  0.000  0.000  0.000  0.000  0.000  0.000  0.000  0.000  0.000
    4  0.000  0.000  0.000  0.000  0.000  0.000  0.000  0.000  0.000  0.000  0.000  0.000  0.000  0.000  0.000  0.000  0.000
    5  0.000  0.000  0.000  0.000  0.000  0.000  0.000  0.000  0.000  0.000  0.000  0.000  0.000  0.000  0.000  0.000  0.000
    6  0.000  0.000  0.000  0.050  0.208  0.000  0.000  0.000  0.000  0.000  0.000  0.000  0.000  0.001  0.000  0.002  0.261
    7  0.000  0.000  0.000  0.000  0.000  0.000  0.000  0.002  0.000  0.000  0.000  0.000  0.000  0.000  0.000  0.000  0.002
    8  0.000  0.000  0.000  0.000  0.000  0.000  0.000  0.000  0.000  0.000  0.000  0.000  0.000  0.000  0.000  0.000  0.001
    9  0.000  0.000  0.000  0.000  0.010  0.000  0.000  0.022  0.000  0.000  0.000  0.000  0.000  0.001  0.000  0.000  0.032
   10  0.000  0.000  0.000  0.000  0.000  0.000  0.000  0.000  0.000  0.000  0.000  0.000  0.000  0.000  0.000  0.000  0.001
   11  0.000  0.000  0.000  0.001  0.000  0.000  0.000  0.000  0.000  0.000  0.000  0.000  0.000  0.000  0.000  0.000  0.001
   12  0.000  0.000  0.000  0.347  0.000  0.000  0.000  0.000  0.000  0.000  0.000  0.000  0.000  0.000  0.000  0.000  0.347
   13  0.000  0.000  0.000  0.019  0.000  0.000  0.000  0.001  0.000  0.000  0.000  0.000  0.000  0.000  0.000  0.000  0.020
   14  0.000  0.000  0.000  0.016  0.000  0.000  0.000  0.000  0.000  0.000  0.000  0.000  0.000  0.000  0.000  0.000  0.017
   15  0.000  0.000  0.000  0.003  0.000  0.000  0.000  0.000  0.000  0.000  0.000  0.000  0.000  0.000  0.000  0.000  0.003
   16  0.000  0.000  0.000  0.000  0.000  0.000  0.000  0.000  0.000  0.000  0.000  0.000  0.000  0.000  0.000  0.000  0.000
   17  0.000  0.000  0.000  0.000  0.000  0.000  0.000  0.000  0.000  0.000  0.000  0.000  0.000  0.000  0.000  0.000  0.000
   18  0.000  0.000  0.000  0.000  0.000  0.000  0.000  0.000  0.000  0.000  0.000  0.000  0.000  0.000  0.000  0.000  0.000
   19  0.000  0.000  0.000  0.000  0.000  0.000  0.000  0.000  0.000  0.000  0.000  0.000  0.000  0.000  0.000  0.000  0.000
   20  0.000  0.000  0.000  0.001  0.000  0.000  0.000  0.000  0.000  0.000  0.000  0.000  0.000  0.000  0.000  0.000  0.001
   21  0.000  0.000  0.000  0.000  0.000  0.000  0.000  0.000  0.000  0.000  0.000  0.000  0.000  0.000  0.000  0.000  0.000
   22  0.000  0.000  0.000  0.000  0.000  0.000  0.000  0.000  0.000  0.000  0.000  0.000  0.000  0.000  0.000  0.000  0.000
tot    0.000  0.000  0.000  0.438  0.220  0.000  0.000  0.026  0.000  0.000  0.000  0.000  0.000  0.002  0.000  0.003  0.688
```

In LAK+U, on a 7×3×2 mesh, the highest filled level is at 2.6552 eV. The settings and the last cycles are below, and then, as a sample of VASP's projections, those of the highest filled band of spin up at the first k-point. The atoms are 5 K, 5 Mn, 3 Se, 9 Br, in that order.

```
ENCUT = 500
ISMEAR = 0
SIGMA = 0.03
ISPIN = 2
LDAU = True
LDAUL = -1 2 -1 -1
LDAUU = 0.0 1.6 0.0 0.0
METAGGA = LAK
LORBIT = 1
RWIGS = 1.45 1.39 1.2 1.2

       N       E                     dE             d eps       ncg     rms          rms(c)
DAV:  20     0.167767765043E+03    0.39988E-04   -0.29386E-04 13760   0.156E-01    0.162E-02
DAV:  21     0.167767750336E+03   -0.14707E-04   -0.87653E-05 10816   0.939E-02
   1 F= 0.16776775E+03 E0= 0.16776775E+03  d E =-.157842E-14  mag=     4.9999

band   103 # energy    2.65284456 # occ.  1.00000000
ion      s     py     pz     px    dxy    dyz    dz2    dxz  x2-y2  fy3x2   fxyz   fyz2    fz3   fxz2   fzx2    fx3    tot
    1  0.000  0.000  0.000  0.000  0.000  0.000  0.000  0.000  0.000  0.000  0.000  0.000  0.000  0.000  0.000  0.000  0.001
    2  0.000  0.000  0.000  0.000  0.000  0.000  0.000  0.000  0.000  0.000  0.000  0.000  0.000  0.000  0.000  0.000  0.000
    3  0.000  0.000  0.000  0.000  0.000  0.000  0.000  0.000  0.000  0.000  0.000  0.000  0.000  0.000  0.000  0.000  0.000
    4  0.000  0.000  0.000  0.000  0.000  0.000  0.000  0.000  0.000  0.000  0.000  0.000  0.000  0.000  0.000  0.000  0.000
    5  0.000  0.000  0.000  0.000  0.000  0.000  0.000  0.000  0.000  0.000  0.000  0.000  0.000  0.000  0.000  0.000  0.000
    6  0.000  0.000  0.000  0.050  0.209  0.000  0.000  0.000  0.000  0.000  0.000  0.000  0.000  0.001  0.000  0.002  0.262
    7  0.000  0.000  0.000  0.000  0.000  0.000  0.000  0.002  0.000  0.000  0.000  0.000  0.000  0.000  0.000  0.000  0.002
    8  0.000  0.000  0.000  0.000  0.000  0.000  0.000  0.000  0.000  0.000  0.000  0.000  0.000  0.000  0.000  0.000  0.000
    9  0.000  0.000  0.000  0.000  0.009  0.000  0.000  0.020  0.000  0.000  0.000  0.000  0.000  0.001  0.000  0.000  0.030
   10  0.000  0.000  0.000  0.000  0.000  0.000  0.000  0.000  0.000  0.000  0.000  0.000  0.000  0.000  0.000  0.000  0.000
   11  0.000  0.000  0.000  0.001  0.000  0.000  0.000  0.000  0.000  0.000  0.000  0.000  0.000  0.000  0.000  0.000  0.001
   12  0.000  0.000  0.000  0.348  0.000  0.000  0.000  0.000  0.000  0.000  0.000  0.000  0.000  0.000  0.000  0.000  0.348
   13  0.000  0.000  0.000  0.019  0.000  0.000  0.000  0.001  0.000  0.000  0.000  0.000  0.000  0.000  0.000  0.000  0.019
   14  0.000  0.000  0.000  0.014  0.000  0.000  0.000  0.000  0.000  0.000  0.000  0.000  0.000  0.000  0.000  0.000  0.015
   15  0.000  0.000  0.000  0.003  0.000  0.000  0.000  0.000  0.000  0.000  0.000  0.000  0.000  0.000  0.000  0.000  0.003
   16  0.000  0.000  0.000  0.000  0.000  0.000  0.000  0.000  0.000  0.000  0.000  0.000  0.000  0.000  0.000  0.000  0.000
   17  0.000  0.000  0.000  0.000  0.000  0.000  0.000  0.000  0.000  0.000  0.000  0.000  0.000  0.000  0.000  0.000  0.000
   18  0.000  0.000  0.000  0.000  0.000  0.000  0.000  0.000  0.000  0.000  0.000  0.000  0.000  0.000  0.000  0.000  0.000
   19  0.000  0.000  0.000  0.000  0.000  0.000  0.000  0.000  0.000  0.000  0.000  0.000  0.000  0.000  0.000  0.000  0.000
   20  0.000  0.000  0.000  0.001  0.000  0.000  0.000  0.000  0.000  0.000  0.000  0.000  0.000  0.000  0.000  0.000  0.001
   21  0.000  0.000  0.000  0.000  0.000  0.000  0.000  0.000  0.000  0.000  0.000  0.000  0.000  0.000  0.000  0.000  0.000
   22  0.000  0.000  0.000  0.000  0.000  0.000  0.000  0.000  0.000  0.000  0.000  0.000  0.000  0.000  0.000  0.000  0.000
tot    0.000  0.000  0.000  0.437  0.220  0.000  0.000  0.024  0.000  0.000  0.000  0.000  0.000  0.002  0.000  0.003  0.685
```

The filled states of r²SCAN+U, per eV and atom, summed from VASP's projections with a Gaussian of standard deviation 0.15 eV, and the two spectra in barns per eV and atom, are below. Rows with next to no filled states are left out.

| Binding energy (eV) | K s | K p | K d | Mn s | Mn p | Mn d | Se s | Se p | Br s | Br p | At 1.5 keV | At 6 keV |
| --- | --- | --- | --- | --- | --- | --- | --- | --- | --- | --- | --- | --- |
| -0.2 | 0.000 | 0.000 | 0.000 | 0.000 | 0.000 | 0.002 | 0.000 | 0.003 | 0.000 | 0.000 | 5.17 | 0.118 |
| 0.0 | 0.000 | 0.000 | 0.000 | 0.000 | 0.001 | 0.004 | 0.000 | 0.007 | 0.000 | 0.000 | 12.1 | 0.28 |
| 0.2 | 0.000 | 0.000 | 0.000 | 0.000 | 0.001 | 0.006 | 0.000 | 0.009 | 0.000 | 0.001 | 28.6 | 0.673 |
| 0.4 | 0.000 | 0.000 | 0.000 | 0.001 | 0.003 | 0.021 | 0.000 | 0.031 | 0.000 | 0.006 | 62.6 | 1.49 |
| 0.6 | 0.000 | 0.000 | 0.000 | 0.001 | 0.005 | 0.045 | 0.000 | 0.066 | 0.000 | 0.017 | 110 | 2.62 |
| 0.8 | 0.000 | 0.000 | 0.000 | 0.001 | 0.006 | 0.061 | 0.001 | 0.086 | 0.000 | 0.027 | 159 | 3.82 |
| 1.0 | 0.000 | 0.001 | 0.001 | 0.002 | 0.007 | 0.083 | 0.001 | 0.100 | 0.001 | 0.044 | 211 | 5.07 |
| 1.2 | 0.000 | 0.001 | 0.001 | 0.004 | 0.009 | 0.116 | 0.002 | 0.127 | 0.001 | 0.067 | 259 | 6.26 |
| 1.4 | 0.000 | 0.001 | 0.001 | 0.005 | 0.011 | 0.118 | 0.002 | 0.147 | 0.001 | 0.072 | 284 | 6.91 |
| 1.6 | 0.000 | 0.001 | 0.001 | 0.004 | 0.011 | 0.089 | 0.001 | 0.129 | 0.001 | 0.065 | 288 | 7.1 |
| 1.8 | 0.000 | 0.001 | 0.001 | 0.004 | 0.009 | 0.079 | 0.001 | 0.104 | 0.000 | 0.103 | 312 | 7.83 |
| 2.0 | 0.000 | 0.001 | 0.002 | 0.003 | 0.007 | 0.072 | 0.001 | 0.064 | 0.000 | 0.183 | 395 | 10.1 |
| 2.2 | 0.000 | 0.003 | 0.003 | 0.003 | 0.008 | 0.082 | 0.001 | 0.046 | 0.001 | 0.337 | 560 | 14.6 |
| 2.4 | 0.001 | 0.005 | 0.005 | 0.004 | 0.011 | 0.103 | 0.001 | 0.052 | 0.001 | 0.554 | 767 | 20 |
| 2.6 | 0.002 | 0.008 | 0.007 | 0.004 | 0.012 | 0.113 | 0.001 | 0.053 | 0.001 | 0.703 | 912 | 23.9 |
| 2.8 | 0.003 | 0.009 | 0.007 | 0.004 | 0.012 | 0.146 | 0.002 | 0.049 | 0.001 | 0.690 | 926 | 24.1 |
| 3.0 | 0.003 | 0.006 | 0.004 | 0.005 | 0.014 | 0.183 | 0.002 | 0.048 | 0.001 | 0.548 | 838 | 21.5 |
| 3.2 | 0.002 | 0.005 | 0.003 | 0.006 | 0.015 | 0.220 | 0.002 | 0.048 | 0.001 | 0.445 | 730 | 18.3 |
| 3.4 | 0.002 | 0.004 | 0.002 | 0.009 | 0.014 | 0.277 | 0.003 | 0.041 | 0.002 | 0.379 | 649 | 15.7 |
| 3.6 | 0.002 | 0.003 | 0.001 | 0.010 | 0.014 | 0.392 | 0.002 | 0.034 | 0.002 | 0.315 | 605 | 13.9 |
| 3.8 | 0.001 | 0.003 | 0.001 | 0.011 | 0.015 | 0.525 | 0.002 | 0.034 | 0.002 | 0.298 | 588 | 12.9 |
| 4.0 | 0.001 | 0.002 | 0.001 | 0.011 | 0.016 | 0.574 | 0.003 | 0.040 | 0.002 | 0.271 | 573 | 12.2 |
| 4.2 | 0.001 | 0.002 | 0.001 | 0.014 | 0.016 | 0.533 | 0.003 | 0.048 | 0.002 | 0.250 | 543 | 11.6 |
| 4.4 | 0.001 | 0.002 | 0.001 | 0.015 | 0.015 | 0.415 | 0.002 | 0.044 | 0.002 | 0.239 | 498 | 10.8 |
| 4.6 | 0.001 | 0.002 | 0.001 | 0.014 | 0.012 | 0.356 | 0.001 | 0.035 | 0.002 | 0.209 | 457 | 10.1 |
| 4.8 | 0.001 | 0.002 | 0.000 | 0.018 | 0.010 | 0.363 | 0.001 | 0.037 | 0.002 | 0.208 | 431 | 9.69 |
| 5.0 | 0.000 | 0.001 | 0.000 | 0.025 | 0.008 | 0.337 | 0.001 | 0.044 | 0.002 | 0.198 | 392 | 9.09 |
| 5.2 | 0.000 | 0.001 | 0.000 | 0.033 | 0.006 | 0.195 | 0.001 | 0.041 | 0.002 | 0.153 | 309 | 7.54 |
| 5.4 | 0.000 | 0.001 | 0.000 | 0.027 | 0.004 | 0.076 | 0.001 | 0.033 | 0.002 | 0.079 | 196 | 5.06 |
| 5.6 | 0.000 | 0.000 | 0.000 | 0.010 | 0.001 | 0.020 | 0.001 | 0.014 | 0.001 | 0.020 | 98.4 | 2.66 |
| 5.8 | 0.000 | 0.000 | 0.000 | 0.007 | 0.001 | 0.007 | 0.000 | 0.009 | 0.000 | 0.008 | 44.9 | 1.28 |
| 6.0 | 0.000 | 0.000 | 0.000 | 0.007 | 0.001 | 0.006 | 0.000 | 0.008 | 0.000 | 0.006 | 23.2 | 0.686 |
| 6.2 | 0.000 | 0.000 | 0.000 | 0.002 | 0.000 | 0.002 | 0.000 | 0.002 | 0.000 | 0.002 | 11.1 | 0.33 |
| 11.8 | 0.000 | 0.000 | 0.000 | 0.000 | 0.000 | 0.000 | 0.001 | 0.000 | 0.000 | 0.000 | 18.6 | 1.06 |
| 12.0 | 0.000 | 0.001 | 0.000 | 0.000 | 0.001 | 0.001 | 0.023 | 0.000 | 0.000 | 0.000 | 63.3 | 3.62 |
| 12.2 | 0.000 | 0.005 | 0.000 | 0.001 | 0.003 | 0.003 | 0.110 | 0.000 | 0.000 | 0.000 | 131 | 7.52 |
| 12.4 | 0.000 | 0.006 | 0.000 | 0.002 | 0.003 | 0.004 | 0.145 | 0.000 | 0.000 | 0.000 | 187 | 10.8 |
| 12.6 | 0.000 | 0.002 | 0.000 | 0.002 | 0.003 | 0.004 | 0.158 | 0.000 | 0.001 | 0.000 | 217 | 12.6 |
| 12.8 | 0.000 | 0.001 | 0.000 | 0.003 | 0.004 | 0.004 | 0.187 | 0.000 | 0.002 | 0.000 | 218 | 12.6 |
| 13.0 | 0.000 | 0.001 | 0.000 | 0.003 | 0.003 | 0.002 | 0.127 | 0.000 | 0.002 | 0.000 | 192 | 10.6 |
| 13.2 | 0.000 | 0.013 | 0.000 | 0.003 | 0.002 | 0.001 | 0.087 | 0.000 | 0.003 | 0.000 | 195 | 8.16 |
| 13.4 | 0.000 | 0.156 | 0.000 | 0.001 | 0.001 | 0.000 | 0.029 | 0.000 | 0.014 | 0.000 | 321 | 7.69 |
| 13.6 | 0.000 | 0.584 | 0.000 | 0.000 | 0.000 | 0.000 | 0.005 | 0.000 | 0.033 | 0.000 | 648 | 10.8 |
| 13.8 | 0.000 | 1.216 | 0.000 | 0.000 | 0.000 | 0.000 | 0.004 | 0.000 | 0.046 | 0.001 | 1130 | 16.6 |
| 14.0 | 0.000 | 2.404 | 0.000 | 0.000 | 0.000 | 0.000 | 0.002 | 0.000 | 0.058 | 0.002 | 1410 | 19.7 |
| 14.2 | 0.000 | 1.521 | 0.000 | 0.000 | 0.000 | 0.000 | 0.001 | 0.000 | 0.026 | 0.001 | 1110 | 15.1 |
| 14.4 | 0.000 | 0.215 | 0.000 | 0.000 | 0.000 | 0.000 | 0.000 | 0.000 | 0.003 | 0.000 | 524 | 7.58 |
| 14.6 | 0.000 | 0.008 | 0.000 | 0.000 | 0.000 | 0.000 | 0.000 | 0.000 | 0.008 | 0.000 | 203 | 5.62 |
| 14.8 | 0.000 | 0.021 | 0.000 | 0.000 | 0.000 | 0.000 | 0.000 | 0.000 | 0.093 | 0.000 | 220 | 11.4 |
| 15.0 | 0.000 | 0.056 | 0.000 | 0.000 | 0.000 | 0.000 | 0.000 | 0.000 | 0.267 | 0.000 | 379 | 21.3 |
| 15.2 | 0.000 | 0.041 | 0.000 | 0.000 | 0.001 | 0.001 | 0.000 | 0.000 | 0.309 | 0.000 | 567 | 32.7 |
| 15.4 | 0.000 | 0.021 | 0.000 | 0.002 | 0.002 | 0.002 | 0.000 | 0.000 | 0.543 | 0.000 | 769 | 45.2 |
| 15.6 | 0.000 | 0.025 | 0.000 | 0.002 | 0.003 | 0.003 | 0.001 | 0.000 | 0.720 | 0.000 | 867 | 51.3 |
| 15.8 | 0.000 | 0.017 | 0.000 | 0.002 | 0.002 | 0.002 | 0.001 | 0.000 | 0.546 | 0.000 | 734 | 43.5 |
| 16.0 | 0.000 | 0.006 | 0.000 | 0.002 | 0.001 | 0.001 | 0.001 | 0.000 | 0.276 | 0.000 | 456 | 27.1 |
| 16.2 | 0.000 | 0.002 | 0.000 | 0.001 | 0.000 | 0.000 | 0.000 | 0.000 | 0.085 | 0.000 | 206 | 12.2 |
| 16.4 | 0.000 | 0.000 | 0.000 | 0.000 | 0.000 | 0.000 | 0.000 | 0.000 | 0.009 | 0.000 | 64.5 | 3.85 |
| 30.6 | 0.011 | 0.000 | 0.000 | 0.000 | 0.000 | 0.000 | 0.000 | 0.000 | 0.000 | 0.000 | 106 | 4.2 |
| 30.8 | 0.124 | 0.000 | 0.000 | 0.000 | 0.000 | 0.000 | 0.000 | 0.000 | 0.000 | 0.000 | 312 | 12.4 |
| 31.0 | 0.291 | 0.000 | 0.000 | 0.000 | 0.000 | 0.000 | 0.000 | 0.000 | 0.000 | 0.000 | 664 | 26.4 |
| 31.2 | 0.638 | 0.000 | 0.000 | 0.000 | 0.000 | 0.000 | 0.000 | 0.000 | 0.000 | 0.000 | 1040 | 41.2 |
| 31.4 | 0.849 | 0.000 | 0.000 | 0.000 | 0.000 | 0.000 | 0.000 | 0.000 | 0.000 | 0.000 | 1060 | 42.1 |
| 31.6 | 0.223 | 0.000 | 0.000 | 0.000 | 0.000 | 0.000 | 0.000 | 0.000 | 0.000 | 0.000 | 635 | 25.3 |
| 31.8 | 0.010 | 0.000 | 0.000 | 0.000 | 0.000 | 0.000 | 0.000 | 0.000 | 0.000 | 0.000 | 213 | 8.46 |

The peaks at 1.5 keV are below. A peak's place in LAK is the energy that has the same share of the electrons above it.

| Phase | Binding energy (eV) | In LAK (eV) | Height (b/eV per atom) | Made of |
| --- | --- | --- | --- | --- |
| S12 | 2.7 ± 0.1 | 2.8 | 937 | Br p 87% |
| S12 | 14.0 ± 0.2 | 14.2 | 1410 | K p 95% |
| S12 | 15.6 ± 0.1 | 15.7 | 867 | Br s 97% |
| S12 | 31.3 ± 0.5 | 31.8 | 1110 | K s 100% |

### KMnBr3, a competing phase

In r²SCAN+U, on a 7×3×2 mesh, the highest filled level is at 1.3317 eV. The settings and the last cycles are below, and then, as a sample of VASP's projections, those of the highest filled band of spin up at the first k-point. The atoms are 4 K, 4 Mn, 12 Br, in that order.

```
ENCUT = 500
ISMEAR = 0
SIGMA = 0.03
ISPIN = 2
LDAU = True
LDAUL = -1 2 -1
LDAUU = 0.0 1.6 0.0
METAGGA = R2SCAN
LORBIT = 1
RWIGS = 1.45 1.39 1.2

       N       E                     dE             d eps       ncg     rms          rms(c)
DAV:  16    -0.288077583859E+03    0.17534E-03   -0.58085E-04 11944   0.161E-01    0.352E-02
DAV:  17    -0.288077564416E+03    0.19442E-04   -0.19455E-04 10512   0.919E-02
   1 F= -.28807756E+03 E0= -.28807756E+03  d E =-.231361E-68  mag=    20.0000

band   100 # energy    1.17438186 # occ.  1.00000000
ion      s     py     pz     px    dxy    dyz    dz2    dxz  x2-y2  fy3x2   fxyz   fyz2    fz3   fxz2   fzx2    fx3    tot
    1  0.000  0.000  0.001  0.000  0.000  0.000  0.000  0.000  0.000  0.000  0.000  0.000  0.000  0.000  0.000  0.000  0.001
    2  0.000  0.000  0.001  0.000  0.000  0.000  0.000  0.000  0.000  0.000  0.000  0.000  0.000  0.000  0.000  0.000  0.001
    3  0.000  0.000  0.001  0.000  0.000  0.000  0.000  0.000  0.000  0.000  0.000  0.000  0.000  0.000  0.000  0.000  0.001
    4  0.000  0.000  0.001  0.000  0.000  0.000  0.000  0.000  0.000  0.000  0.000  0.000  0.000  0.000  0.000  0.000  0.001
    5  0.001  0.000  0.000  0.001  0.000  0.000  0.048  0.020  0.013  0.000  0.000  0.000  0.000  0.000  0.000  0.000  0.082
    6  0.001  0.000  0.000  0.001  0.000  0.000  0.048  0.020  0.013  0.000  0.000  0.000  0.000  0.000  0.000  0.000  0.082
    7  0.001  0.000  0.000  0.001  0.000  0.000  0.048  0.020  0.013  0.000  0.000  0.000  0.000  0.000  0.000  0.000  0.082
    8  0.001  0.000  0.000  0.001  0.000  0.000  0.048  0.020  0.013  0.000  0.000  0.000  0.000  0.000  0.000  0.000  0.082
    9  0.000  0.000  0.034  0.018  0.000  0.000  0.000  0.000  0.000  0.000  0.000  0.000  0.000  0.000  0.000  0.000  0.052
   10  0.000  0.000  0.034  0.018  0.000  0.000  0.000  0.000  0.000  0.000  0.000  0.000  0.000  0.000  0.000  0.000  0.052
   11  0.000  0.000  0.034  0.018  0.000  0.000  0.000  0.000  0.000  0.000  0.000  0.000  0.000  0.000  0.000  0.000  0.052
   12  0.000  0.000  0.034  0.018  0.000  0.000  0.000  0.000  0.000  0.000  0.000  0.000  0.000  0.000  0.000  0.000  0.052
   13  0.001  0.000  0.006  0.006  0.000  0.000  0.000  0.000  0.000  0.000  0.000  0.000  0.000  0.000  0.000  0.000  0.013
   14  0.001  0.000  0.006  0.006  0.000  0.000  0.000  0.000  0.000  0.000  0.000  0.000  0.000  0.000  0.000  0.000  0.013
   15  0.001  0.000  0.006  0.006  0.000  0.000  0.000  0.000  0.000  0.000  0.000  0.000  0.000  0.000  0.000  0.000  0.013
   16  0.001  0.000  0.006  0.006  0.000  0.000  0.000  0.000  0.000  0.000  0.000  0.000  0.000  0.000  0.000  0.000  0.013
   17  0.000  0.000  0.001  0.041  0.000  0.000  0.000  0.000  0.000  0.000  0.000  0.000  0.000  0.000  0.000  0.000  0.042
   18  0.000  0.000  0.001  0.041  0.000  0.000  0.000  0.000  0.000  0.000  0.000  0.000  0.000  0.000  0.000  0.000  0.042
   19  0.000  0.000  0.001  0.041  0.000  0.000  0.000  0.000  0.000  0.000  0.000  0.000  0.000  0.000  0.000  0.000  0.042
   20  0.000  0.000  0.001  0.041  0.000  0.000  0.000  0.000  0.000  0.000  0.000  0.000  0.000  0.000  0.000  0.000  0.042
tot    0.007  0.000  0.169  0.261  0.000  0.000  0.192  0.078  0.051  0.000  0.000  0.000  0.000  0.000  0.000  0.000  0.759
```

In LAK+U, on a 7×3×2 mesh, the highest filled level is at 1.3648 eV. The settings and the last cycles are below, and then, as a sample of VASP's projections, those of the highest filled band of spin up at the first k-point. The atoms are 4 K, 4 Mn, 12 Br, in that order.

```
ENCUT = 500
ISMEAR = 0
SIGMA = 0.03
ISPIN = 2
LDAU = True
LDAUL = -1 2 -1
LDAUU = 0.0 1.6 0.0
METAGGA = LAK
LORBIT = 1
RWIGS = 1.45 1.39 1.2

       N       E                     dE             d eps       ncg     rms          rms(c)
DAV:  21     0.176209344731E+03   -0.21475E-04   -0.87765E-06  6856   0.529E-02    0.204E-03
DAV:  22     0.176209339965E+03   -0.47658E-05   -0.61862E-06  6744   0.414E-02
   1 F= 0.17620934E+03 E0= 0.17620934E+03  d E =-.475447E-33  mag=    20.0000

band   100 # energy    1.21502100 # occ.  1.00000000
ion      s     py     pz     px    dxy    dyz    dz2    dxz  x2-y2  fy3x2   fxyz   fyz2    fz3   fxz2   fzx2    fx3    tot
    1  0.000  0.000  0.001  0.000  0.000  0.000  0.000  0.000  0.000  0.000  0.000  0.000  0.000  0.000  0.000  0.000  0.001
    2  0.000  0.000  0.001  0.000  0.000  0.000  0.000  0.000  0.000  0.000  0.000  0.000  0.000  0.000  0.000  0.000  0.001
    3  0.000  0.000  0.001  0.000  0.000  0.000  0.000  0.000  0.000  0.000  0.000  0.000  0.000  0.000  0.000  0.000  0.001
    4  0.000  0.000  0.001  0.000  0.000  0.000  0.000  0.000  0.000  0.000  0.000  0.000  0.000  0.000  0.000  0.000  0.001
    5  0.000  0.000  0.000  0.001  0.000  0.000  0.048  0.020  0.012  0.000  0.000  0.000  0.000  0.000  0.000  0.000  0.082
    6  0.000  0.000  0.000  0.001  0.000  0.000  0.048  0.020  0.012  0.000  0.000  0.000  0.000  0.000  0.000  0.000  0.082
    7  0.000  0.000  0.000  0.001  0.000  0.000  0.048  0.020  0.012  0.000  0.000  0.000  0.000  0.000  0.000  0.000  0.082
    8  0.000  0.000  0.000  0.001  0.000  0.000  0.048  0.020  0.012  0.000  0.000  0.000  0.000  0.000  0.000  0.000  0.082
    9  0.000  0.000  0.035  0.018  0.000  0.000  0.000  0.000  0.000  0.000  0.000  0.000  0.000  0.000  0.000  0.000  0.052
   10  0.000  0.000  0.035  0.018  0.000  0.000  0.000  0.000  0.000  0.000  0.000  0.000  0.000  0.000  0.000  0.000  0.052
   11  0.000  0.000  0.035  0.018  0.000  0.000  0.000  0.000  0.000  0.000  0.000  0.000  0.000  0.000  0.000  0.000  0.052
   12  0.000  0.000  0.035  0.018  0.000  0.000  0.000  0.000  0.000  0.000  0.000  0.000  0.000  0.000  0.000  0.000  0.052
   13  0.001  0.000  0.006  0.005  0.000  0.000  0.000  0.000  0.000  0.000  0.000  0.000  0.000  0.000  0.000  0.000  0.012
   14  0.001  0.000  0.006  0.005  0.000  0.000  0.000  0.000  0.000  0.000  0.000  0.000  0.000  0.000  0.000  0.000  0.012
   15  0.001  0.000  0.006  0.005  0.000  0.000  0.000  0.000  0.000  0.000  0.000  0.000  0.000  0.000  0.000  0.000  0.012
   16  0.001  0.000  0.006  0.005  0.000  0.000  0.000  0.000  0.000  0.000  0.000  0.000  0.000  0.000  0.000  0.000  0.012
   17  0.000  0.000  0.001  0.041  0.000  0.000  0.000  0.000  0.000  0.000  0.000  0.000  0.000  0.000  0.000  0.000  0.042
   18  0.000  0.000  0.001  0.041  0.000  0.000  0.000  0.000  0.000  0.000  0.000  0.000  0.000  0.000  0.000  0.000  0.042
   19  0.000  0.000  0.001  0.041  0.000  0.000  0.000  0.000  0.000  0.000  0.000  0.000  0.000  0.000  0.000  0.000  0.042
   20  0.000  0.000  0.001  0.041  0.000  0.000  0.000  0.000  0.000  0.000  0.000  0.000  0.000  0.000  0.000  0.000  0.042
tot    0.007  0.000  0.170  0.257  0.000  0.000  0.193  0.081  0.050  0.000  0.000  0.000  0.000  0.000  0.000  0.000  0.759
```

The filled states of r²SCAN+U, per eV and atom, summed from VASP's projections with a Gaussian of standard deviation 0.15 eV, and the two spectra in barns per eV and atom, are below. Rows with next to no filled states are left out.

| Binding energy (eV) | K s | K p | K d | Mn s | Mn p | Mn d | Br s | Br p | At 1.5 keV | At 6 keV |
| --- | --- | --- | --- | --- | --- | --- | --- | --- | --- | --- |
| -0.4 | 0.000 | 0.000 | 0.000 | 0.000 | 0.000 | 0.000 | 0.000 | 0.001 | 19.4 | 0.47 |
| -0.2 | 0.000 | 0.000 | 0.000 | 0.000 | 0.000 | 0.012 | 0.000 | 0.019 | 74.5 | 1.81 |
| 0.0 | 0.000 | 0.000 | 0.000 | 0.000 | 0.001 | 0.076 | 0.000 | 0.120 | 177 | 4.3 |
| 0.2 | 0.000 | 0.000 | 0.001 | 0.000 | 0.001 | 0.141 | 0.001 | 0.220 | 287 | 6.99 |
| 0.4 | 0.000 | 0.001 | 0.001 | 0.001 | 0.001 | 0.159 | 0.002 | 0.252 | 370 | 9.16 |
| 0.6 | 0.000 | 0.001 | 0.001 | 0.000 | 0.002 | 0.141 | 0.002 | 0.305 | 447 | 11.3 |
| 0.8 | 0.000 | 0.001 | 0.002 | 0.000 | 0.002 | 0.072 | 0.001 | 0.388 | 553 | 14.4 |
| 1.0 | 0.000 | 0.002 | 0.003 | 0.001 | 0.004 | 0.040 | 0.001 | 0.518 | 714 | 18.9 |
| 1.2 | 0.001 | 0.004 | 0.004 | 0.001 | 0.007 | 0.059 | 0.001 | 0.710 | 907 | 24.1 |
| 1.4 | 0.002 | 0.007 | 0.006 | 0.001 | 0.010 | 0.101 | 0.002 | 0.878 | 1040 | 27.6 |
| 1.6 | 0.002 | 0.006 | 0.005 | 0.001 | 0.012 | 0.130 | 0.003 | 0.834 | 1040 | 27.5 |
| 1.8 | 0.002 | 0.004 | 0.003 | 0.002 | 0.015 | 0.129 | 0.003 | 0.655 | 958 | 25 |
| 2.0 | 0.002 | 0.004 | 0.002 | 0.002 | 0.021 | 0.156 | 0.003 | 0.650 | 884 | 22.8 |
| 2.2 | 0.002 | 0.004 | 0.002 | 0.003 | 0.026 | 0.210 | 0.002 | 0.619 | 802 | 20.4 |
| 2.4 | 0.001 | 0.003 | 0.001 | 0.004 | 0.020 | 0.237 | 0.002 | 0.437 | 684 | 16.9 |
| 2.6 | 0.001 | 0.002 | 0.001 | 0.007 | 0.015 | 0.307 | 0.003 | 0.341 | 588 | 13.9 |
| 2.8 | 0.001 | 0.002 | 0.001 | 0.010 | 0.015 | 0.416 | 0.003 | 0.314 | 550 | 12.4 |
| 3.0 | 0.001 | 0.002 | 0.001 | 0.010 | 0.015 | 0.477 | 0.003 | 0.294 | 547 | 12.1 |
| 3.2 | 0.001 | 0.002 | 0.001 | 0.010 | 0.018 | 0.476 | 0.005 | 0.329 | 549 | 12.3 |
| 3.4 | 0.001 | 0.002 | 0.001 | 0.010 | 0.017 | 0.336 | 0.005 | 0.312 | 542 | 12.5 |
| 3.6 | 0.001 | 0.002 | 0.000 | 0.021 | 0.011 | 0.301 | 0.007 | 0.310 | 550 | 13.1 |
| 3.8 | 0.001 | 0.002 | 0.000 | 0.033 | 0.008 | 0.435 | 0.007 | 0.380 | 551 | 13.3 |
| 4.0 | 0.000 | 0.001 | 0.000 | 0.030 | 0.006 | 0.326 | 0.005 | 0.297 | 473 | 11.6 |
| 4.2 | 0.000 | 0.001 | 0.000 | 0.033 | 0.003 | 0.136 | 0.005 | 0.188 | 335 | 8.56 |
| 4.4 | 0.000 | 0.000 | 0.000 | 0.028 | 0.001 | 0.055 | 0.003 | 0.119 | 199 | 5.37 |
| 4.6 | 0.000 | 0.000 | 0.000 | 0.010 | 0.000 | 0.015 | 0.001 | 0.039 | 93.8 | 2.62 |
| 4.8 | 0.000 | 0.000 | 0.000 | 0.001 | 0.000 | 0.001 | 0.000 | 0.004 | 30.6 | 0.869 |
| 12.0 | 0.000 | 0.001 | 0.000 | 0.000 | 0.000 | 0.000 | 0.000 | 0.000 | 65.5 | 0.929 |
| 12.2 | 0.000 | 0.053 | 0.000 | 0.000 | 0.000 | 0.000 | 0.002 | 0.000 | 328 | 4.57 |
| 12.4 | 0.000 | 0.814 | 0.000 | 0.000 | 0.000 | 0.000 | 0.024 | 0.000 | 910 | 12.5 |
| 12.6 | 0.000 | 2.620 | 0.000 | 0.000 | 0.000 | 0.000 | 0.059 | 0.002 | 1400 | 19 |
| 12.8 | 0.000 | 1.719 | 0.000 | 0.000 | 0.000 | 0.000 | 0.031 | 0.001 | 1190 | 16 |
| 13.0 | 0.000 | 0.229 | 0.000 | 0.000 | 0.000 | 0.000 | 0.004 | 0.000 | 563 | 7.51 |
| 13.2 | 0.000 | 0.006 | 0.000 | 0.000 | 0.000 | 0.000 | 0.000 | 0.000 | 153 | 2.32 |
| 13.4 | 0.000 | 0.000 | 0.000 | 0.000 | 0.000 | 0.000 | 0.001 | 0.000 | 72.6 | 3.31 |
| 13.6 | 0.000 | 0.001 | 0.000 | 0.000 | 0.000 | 0.000 | 0.033 | 0.000 | 236 | 13.8 |
| 13.8 | 0.000 | 0.017 | 0.000 | 0.001 | 0.002 | 0.002 | 0.356 | 0.000 | 626 | 36.9 |
| 14.0 | 0.000 | 0.041 | 0.000 | 0.002 | 0.004 | 0.005 | 0.878 | 0.000 | 1060 | 62.4 |
| 14.2 | 0.000 | 0.031 | 0.000 | 0.002 | 0.004 | 0.005 | 0.909 | 0.000 | 1260 | 74.9 |
| 14.4 | 0.000 | 0.018 | 0.000 | 0.002 | 0.005 | 0.004 | 0.906 | 0.000 | 1210 | 71.8 |
| 14.6 | 0.000 | 0.009 | 0.000 | 0.003 | 0.004 | 0.003 | 0.684 | 0.000 | 946 | 56.5 |
| 14.8 | 0.000 | 0.003 | 0.000 | 0.004 | 0.002 | 0.001 | 0.355 | 0.001 | 600 | 35.9 |
| 15.0 | 0.000 | 0.001 | 0.000 | 0.003 | 0.001 | 0.000 | 0.172 | 0.000 | 306 | 18.3 |
| 15.2 | 0.000 | 0.000 | 0.000 | 0.001 | 0.000 | 0.000 | 0.034 | 0.000 | 119 | 7.1 |
| 15.4 | 0.000 | 0.000 | 0.000 | 0.000 | 0.000 | 0.000 | 0.002 | 0.000 | 31.2 | 1.87 |
| 29.4 | 0.001 | 0.000 | 0.000 | 0.000 | 0.000 | 0.000 | 0.000 | 0.000 | 110 | 4.39 |
| 29.6 | 0.067 | 0.000 | 0.000 | 0.000 | 0.000 | 0.000 | 0.000 | 0.000 | 441 | 17.5 |
| 29.8 | 0.612 | 0.000 | 0.000 | 0.000 | 0.000 | 0.000 | 0.000 | 0.000 | 950 | 37.8 |
| 30.0 | 0.950 | 0.000 | 0.000 | 0.000 | 0.000 | 0.000 | 0.000 | 0.000 | 1110 | 44 |
| 30.2 | 0.249 | 0.000 | 0.000 | 0.000 | 0.000 | 0.000 | 0.000 | 0.000 | 696 | 27.7 |
| 30.4 | 0.011 | 0.000 | 0.000 | 0.000 | 0.000 | 0.000 | 0.000 | 0.000 | 236 | 9.4 |

The peaks at 1.5 keV are below. A peak's place in LAK is the energy that has the same share of the electrons above it.

| Phase | Binding energy (eV) | In LAK (eV) | Height (b/eV per atom) | Made of |
| --- | --- | --- | --- | --- |
| KMnBr3 | 1.5 ± <0.1 | 1.5 | 1060 | Br p 95% |
| KMnBr3 | 12.6 ± 0.1 | 12.7 | 1400 | K p 96% |
| KMnBr3 | 14.3 ± <0.1 | 14.3 | 1260 | Br s 98% |
| KMnBr3 | 29.9 ± 0.4 | 30.3 | 1110 | K s 100% |

### MnSe, a competing phase

In r²SCAN, on a 12×12×12 mesh, the Fermi level is at 5.6704 eV. The settings and the last cycles are below, and then, as a sample of VASP's projections, those of the highest filled band of spin up at the first k-point. The atoms are 1 Mn, 1 Se, in that order.

```
ENCUT = 500
ISMEAR = 0
SIGMA = 0.1
ISPIN = 2
METAGGA = R2SCAN
LORBIT = 1
RWIGS = 1.39 1.2

       N       E                     dE             d eps       ncg     rms          rms(c)
DAV:  16    -0.324819297655E+02    0.10494E-03   -0.16500E-05  7968   0.945E-02    0.569E-03
DAV:  17    -0.324819293967E+02    0.36883E-06   -0.13981E-06  4368   0.528E-02
   1 F= -.32481929E+02 E0= -.32481562E+02  d E =-.734829E-03  mag=     4.9917

band    13 # energy    3.99683686 # occ.  1.00000000
ion      s     py     pz     px    dxy    dyz    dz2    dxz  x2-y2  fy3x2   fxyz   fyz2    fz3   fxz2   fzx2    fx3    tot
    1  0.000  0.015  0.015  0.015  0.000  0.000  0.000  0.000  0.000  0.004  0.000  0.002  0.006  0.002  0.000  0.004  0.062
    2  0.000  0.190  0.189  0.189  0.000  0.000  0.000  0.000  0.000  0.000  0.000  0.000  0.000  0.000  0.000  0.000  0.568
tot    0.000  0.204  0.204  0.204  0.000  0.000  0.000  0.000  0.000  0.004  0.000  0.002  0.006  0.002  0.000  0.004  0.631
```

In LAK, on a 12×12×12 mesh, the Fermi level is at 5.9113 eV. The settings and the last cycles are below, and then, as a sample of VASP's projections, those of the highest filled band of spin up at the first k-point. The atoms are 1 Mn, 1 Se, in that order.

```
ENCUT = 500
ISMEAR = 0
SIGMA = 0.1
ISPIN = 2
METAGGA = LAK
LORBIT = 1
RWIGS = 1.39 1.2

       N       E                     dE             d eps       ncg     rms          rms(c)
DAV:  18     0.125481996793E+02   -0.25052E-04   -0.16160E-06  5624   0.238E-02    0.187E-03
DAV:  19     0.125482008630E+02    0.11837E-05   -0.53157E-07  3620   0.164E-02
   1 F= 0.12548201E+02 E0= 0.12548221E+02  d E =-.406138E-04  mag=     4.9998

band    13 # energy    4.13065024 # occ.  1.00000000
ion      s     py     pz     px    dxy    dyz    dz2    dxz  x2-y2  fy3x2   fxyz   fyz2    fz3   fxz2   fzx2    fx3    tot
    1  0.000  0.022  0.004  0.016  0.000  0.000  0.000  0.000  0.000  0.006  0.000  0.004  0.002  0.002  0.000  0.004  0.060
    2  0.000  0.297  0.060  0.208  0.000  0.000  0.000  0.000  0.000  0.000  0.000  0.000  0.000  0.000  0.000  0.000  0.565
tot    0.000  0.319  0.064  0.223  0.000  0.000  0.000  0.000  0.000  0.006  0.000  0.004  0.002  0.003  0.000  0.004  0.625
```

The filled states of r²SCAN, per eV and atom, summed from VASP's projections with a Gaussian of standard deviation 0.15 eV, and the two spectra in barns per eV and atom, are below. Rows with next to no filled states are left out.

| Binding energy (eV) | Mn s | Mn p | Mn d | Mn f | Se s | Se p | Se d | At 1.5 keV | At 6 keV |
| --- | --- | --- | --- | --- | --- | --- | --- | --- | --- |
| -0.2 | 0.000 | 0.000 | 0.004 | 0.000 | 0.000 | 0.004 | 0.000 | 18.1 | 0.395 |
| 0.0 | 0.000 | 0.000 | 0.026 | 0.000 | 0.000 | 0.028 | 0.000 | 48.2 | 1.07 |
| 0.2 | 0.000 | 0.001 | 0.053 | 0.000 | 0.000 | 0.063 | 0.000 | 90.8 | 2.03 |
| 0.4 | 0.000 | 0.005 | 0.087 | 0.001 | 0.001 | 0.102 | 0.001 | 129 | 2.9 |
| 0.6 | 0.001 | 0.007 | 0.097 | 0.001 | 0.002 | 0.115 | 0.001 | 143 | 3.21 |
| 0.8 | 0.001 | 0.006 | 0.064 | 0.001 | 0.001 | 0.079 | 0.001 | 138 | 3.13 |
| 1.0 | 0.002 | 0.009 | 0.077 | 0.001 | 0.002 | 0.087 | 0.001 | 146 | 3.33 |
| 1.2 | 0.002 | 0.014 | 0.114 | 0.001 | 0.004 | 0.120 | 0.002 | 167 | 3.81 |
| 1.4 | 0.003 | 0.014 | 0.103 | 0.002 | 0.003 | 0.118 | 0.002 | 179 | 4.12 |
| 1.6 | 0.004 | 0.014 | 0.085 | 0.002 | 0.002 | 0.116 | 0.001 | 190 | 4.4 |
| 1.8 | 0.004 | 0.018 | 0.108 | 0.003 | 0.003 | 0.140 | 0.002 | 215 | 4.99 |
| 2.0 | 0.006 | 0.022 | 0.154 | 0.003 | 0.005 | 0.169 | 0.002 | 243 | 5.6 |
| 2.2 | 0.007 | 0.020 | 0.146 | 0.003 | 0.004 | 0.161 | 0.002 | 261 | 6.01 |
| 2.4 | 0.008 | 0.020 | 0.151 | 0.003 | 0.004 | 0.171 | 0.002 | 292 | 6.72 |
| 2.6 | 0.012 | 0.023 | 0.214 | 0.003 | 0.006 | 0.212 | 0.002 | 361 | 8.32 |
| 2.8 | 0.014 | 0.027 | 0.264 | 0.004 | 0.008 | 0.294 | 0.002 | 469 | 10.8 |
| 3.0 | 0.019 | 0.031 | 0.357 | 0.004 | 0.010 | 0.401 | 0.002 | 589 | 13.4 |
| 3.2 | 0.032 | 0.038 | 0.554 | 0.005 | 0.014 | 0.445 | 0.003 | 661 | 14.4 |
| 3.4 | 0.042 | 0.032 | 0.771 | 0.003 | 0.011 | 0.331 | 0.003 | 656 | 12.9 |
| 3.6 | 0.031 | 0.022 | 0.921 | 0.002 | 0.007 | 0.213 | 0.002 | 638 | 10.2 |
| 3.8 | 0.014 | 0.019 | 1.685 | 0.002 | 0.006 | 0.165 | 0.003 | 648 | 8.21 |
| 4.0 | 0.009 | 0.018 | 1.865 | 0.001 | 0.005 | 0.142 | 0.005 | 596 | 6.74 |
| 4.2 | 0.006 | 0.015 | 0.845 | 0.001 | 0.003 | 0.110 | 0.003 | 451 | 5.53 |
| 4.4 | 0.008 | 0.014 | 0.389 | 0.001 | 0.003 | 0.113 | 0.003 | 338 | 5.09 |
| 4.6 | 0.010 | 0.016 | 0.429 | 0.001 | 0.004 | 0.137 | 0.003 | 331 | 5.7 |
| 4.8 | 0.012 | 0.016 | 0.520 | 0.001 | 0.004 | 0.162 | 0.003 | 408 | 7.45 |
| 5.0 | 0.021 | 0.026 | 0.700 | 0.002 | 0.006 | 0.273 | 0.003 | 525 | 10.1 |
| 5.2 | 0.033 | 0.039 | 0.729 | 0.002 | 0.007 | 0.379 | 0.002 | 578 | 11.9 |
| 5.4 | 0.040 | 0.039 | 0.366 | 0.001 | 0.007 | 0.320 | 0.002 | 499 | 11.1 |
| 5.6 | 0.035 | 0.021 | 0.111 | 0.001 | 0.005 | 0.180 | 0.001 | 362 | 8.82 |
| 5.8 | 0.037 | 0.019 | 0.080 | 0.001 | 0.004 | 0.154 | 0.001 | 280 | 7.3 |
| 6.0 | 0.045 | 0.018 | 0.100 | 0.001 | 0.005 | 0.164 | 0.000 | 249 | 6.68 |
| 6.2 | 0.046 | 0.011 | 0.091 | 0.000 | 0.004 | 0.135 | 0.000 | 211 | 5.76 |
| 6.4 | 0.035 | 0.005 | 0.056 | 0.000 | 0.003 | 0.083 | 0.000 | 154 | 4.29 |
| 6.6 | 0.024 | 0.002 | 0.031 | 0.000 | 0.001 | 0.051 | 0.000 | 99.5 | 2.83 |
| 6.8 | 0.016 | 0.001 | 0.016 | 0.000 | 0.001 | 0.031 | 0.000 | 59.3 | 1.72 |
| 7.0 | 0.008 | 0.000 | 0.008 | 0.000 | 0.000 | 0.015 | 0.000 | 31.1 | 0.916 |
| 7.2 | 0.002 | 0.000 | 0.002 | 0.000 | 0.000 | 0.004 | 0.000 | 12.8 | 0.379 |
| 7.4 | 0.000 | 0.000 | 0.000 | 0.000 | 0.000 | 0.000 | 0.000 | 3.61 | 0.107 |
| 13.0 | 0.000 | 0.000 | 0.000 | 0.000 | 0.002 | 0.000 | 0.000 | 52.2 | 3.06 |
| 13.2 | 0.000 | 0.001 | 0.002 | 0.000 | 0.056 | 0.000 | 0.000 | 205 | 12 |
| 13.4 | 0.001 | 0.006 | 0.009 | 0.001 | 0.342 | 0.000 | 0.000 | 499 | 29.3 |
| 13.6 | 0.004 | 0.014 | 0.018 | 0.002 | 0.708 | 0.000 | 0.000 | 804 | 47.1 |
| 13.8 | 0.008 | 0.019 | 0.020 | 0.002 | 0.818 | 0.001 | 0.000 | 901 | 52.8 |
| 14.0 | 0.010 | 0.014 | 0.010 | 0.002 | 0.556 | 0.001 | 0.000 | 744 | 43.6 |
| 14.2 | 0.011 | 0.007 | 0.003 | 0.001 | 0.314 | 0.001 | 0.000 | 499 | 29.2 |
| 14.4 | 0.010 | 0.004 | 0.001 | 0.000 | 0.198 | 0.001 | 0.000 | 311 | 18.2 |
| 14.6 | 0.009 | 0.002 | 0.000 | 0.000 | 0.127 | 0.000 | 0.000 | 191 | 11.2 |
| 14.8 | 0.006 | 0.001 | 0.000 | 0.000 | 0.070 | 0.000 | 0.000 | 109 | 6.4 |
| 15.0 | 0.003 | 0.000 | 0.000 | 0.000 | 0.028 | 0.000 | 0.000 | 52.6 | 3.08 |
| 15.2 | 0.001 | 0.000 | 0.000 | 0.000 | 0.006 | 0.000 | 0.000 | 19.4 | 1.13 |

The peaks at 1.5 keV are below. A peak's place in LAK is the energy that has the same share of the electrons above it.

| Phase | Binding energy (eV) | In LAK (eV) | Height (b/eV per atom) | Made of |
| --- | --- | --- | --- | --- |
| MnSe | 3.3 ± <0.1 | 3.3 | 666 | Se p 62%, Mn d 29% |
| MnSe | 5.2 ± <0.1 | 5.2 | 578 | Se p 62%, Mn d 29% |
| MnSe | 13.8 ± <0.1 | 13.8 | 901 | Se s 98% |

### KBr, a competing phase

In r²SCAN, on a 7×7×7 mesh, the highest filled level is at -0.8659 eV. The settings and the last cycles are below, and then, as a sample of VASP's projections, those of the highest filled band at the first k-point. The atoms are 1 K, 1 Br, in that order.

```
ENCUT = 500
ISMEAR = 0
SIGMA = 0.03
METAGGA = R2SCAN
LORBIT = 1
RWIGS = 1.45 1.2

       N       E                     dE             d eps       ncg     rms          rms(c)
DAV:   5    -0.257000929644E+02   -0.42837E-04   -0.82878E-05   880   0.685E-02    0.318E-02
DAV:   6    -0.257000940214E+02   -0.10570E-05   -0.32463E-06  1088   0.129E-02
   1 F= -.25700094E+02 E0= -.25700094E+02  d E =-.833216E-15

band     8 # energy   -0.86585427 # occ.  2.00000000
ion      s     py     pz     px    dxy    dyz    dz2    dxz  x2-y2    tot
    1  0.000  0.002  0.002  0.002  0.000  0.000  0.000  0.000  0.000  0.007
    2  0.000  0.202  0.189  0.202  0.000  0.000  0.000  0.000  0.000  0.593
tot    0.000  0.204  0.191  0.205  0.000  0.000  0.000  0.000  0.000  0.601
```

In LAK, on a 7×7×7 mesh, the highest filled level is at -0.8934 eV. The settings and the last cycles are below, and then, as a sample of VASP's projections, those of the highest filled band at the first k-point. The atoms are 1 K, 1 Br, in that order.

```
ENCUT = 500
ISMEAR = 0
SIGMA = 0.03
METAGGA = LAK
LORBIT = 1
RWIGS = 1.45 1.2

       N       E                     dE             d eps       ncg     rms          rms(c)
DAV:   6     0.133250981003E+02   -0.28618E-05   -0.35224E-06  1184   0.146E-02    0.419E-03
DAV:   7     0.133250983287E+02    0.22832E-06   -0.80715E-07   608   0.729E-03
   1 F= 0.13325098E+02 E0= 0.13325098E+02  d E =-.790356E-20

band     8 # energy   -0.89340862 # occ.  2.00000000
ion      s     py     pz     px    dxy    dyz    dz2    dxz  x2-y2    tot
    1  0.000  0.005  0.000  0.002  0.000  0.000  0.000  0.000  0.000  0.007
    2  0.000  0.387  0.023  0.182  0.000  0.000  0.000  0.000  0.000  0.592
tot    0.000  0.392  0.023  0.184  0.000  0.000  0.000  0.000  0.000  0.599
```

The filled states of r²SCAN, per eV and atom, summed from VASP's projections with a Gaussian of standard deviation 0.15 eV, and the two spectra in barns per eV and atom, are below. Rows with next to no filled states are left out.

| Binding energy (eV) | K s | K p | K d | Br s | Br p | At 1.5 keV | At 6 keV |
| --- | --- | --- | --- | --- | --- | --- | --- |
| -0.4 | 0.000 | 0.000 | 0.000 | 0.000 | 0.002 | 65.1 | 1.75 |
| -0.2 | 0.000 | 0.001 | 0.000 | 0.000 | 0.050 | 320 | 8.63 |
| 0.0 | 0.000 | 0.006 | 0.005 | 0.000 | 0.476 | 973 | 26.2 |
| 0.2 | 0.001 | 0.025 | 0.025 | 0.000 | 1.738 | 1840 | 49.4 |
| 0.4 | 0.003 | 0.039 | 0.035 | 0.000 | 2.299 | 2210 | 59.5 |
| 0.6 | 0.007 | 0.030 | 0.016 | 0.001 | 1.299 | 1890 | 50.9 |
| 0.8 | 0.015 | 0.026 | 0.009 | 0.001 | 1.034 | 1390 | 37.4 |
| 1.0 | 0.017 | 0.015 | 0.007 | 0.001 | 0.789 | 924 | 25 |
| 1.2 | 0.007 | 0.003 | 0.002 | 0.000 | 0.250 | 475 | 12.9 |
| 1.4 | 0.001 | 0.000 | 0.000 | 0.000 | 0.031 | 163 | 4.45 |
| 1.6 | 0.000 | 0.000 | 0.000 | 0.000 | 0.001 | 35.4 | 0.966 |
| 10.8 | 0.000 | 0.005 | 0.000 | 0.001 | 0.000 | 177 | 3.14 |
| 11.0 | 0.000 | 0.186 | 0.000 | 0.022 | 0.000 | 807 | 13.4 |
| 11.2 | 0.000 | 1.859 | 0.000 | 0.145 | 0.001 | 2160 | 33.3 |
| 11.4 | 0.000 | 5.716 | 0.000 | 0.198 | 0.005 | 3380 | 48.6 |
| 11.6 | 0.000 | 4.812 | 0.000 | 0.057 | 0.005 | 3040 | 41.3 |
| 11.8 | 0.000 | 0.860 | 0.000 | 0.004 | 0.001 | 1560 | 20.3 |
| 12.0 | 0.000 | 0.029 | 0.000 | 0.000 | 0.000 | 459 | 6.31 |
| 12.2 | 0.000 | 0.000 | 0.000 | 0.001 | 0.000 | 169 | 6.51 |
| 12.4 | 0.000 | 0.005 | 0.000 | 0.059 | 0.000 | 451 | 25.6 |
| 12.6 | 0.000 | 0.076 | 0.001 | 0.667 | 0.000 | 1130 | 64.4 |
| 12.8 | 0.001 | 0.220 | 0.001 | 1.643 | 0.000 | 1590 | 90.5 |
| 13.0 | 0.001 | 0.129 | 0.001 | 0.856 | 0.000 | 1250 | 70.7 |
| 13.2 | 0.000 | 0.015 | 0.000 | 0.090 | 0.000 | 541 | 30.6 |
| 13.4 | 0.000 | 0.000 | 0.000 | 0.002 | 0.000 | 130 | 7.35 |
| 28.2 | 0.002 | 0.000 | 0.000 | 0.000 | 0.000 | 224 | 8.89 |
| 28.4 | 0.113 | 0.000 | 0.000 | 0.000 | 0.000 | 962 | 38.3 |
| 28.6 | 1.286 | 0.000 | 0.000 | 0.000 | 0.000 | 2240 | 88.9 |
| 28.8 | 2.475 | 0.000 | 0.000 | 0.000 | 0.000 | 2810 | 112 |
| 29.0 | 0.806 | 0.000 | 0.000 | 0.000 | 0.000 | 1900 | 75.6 |
| 29.2 | 0.044 | 0.000 | 0.000 | 0.000 | 0.000 | 696 | 27.7 |

The peaks at 1.5 keV are below. A peak's place in LAK is the energy that has the same share of the electrons above it.

| Phase | Binding energy (eV) | In LAK (eV) | Height (b/eV per atom) | Made of |
| --- | --- | --- | --- | --- |
| KBr | 0.4 ± <0.1 | 0.4 | 2210 | Br p 99% |
| KBr | 11.5 ± 0.1 | 11.6 | 3440 | K p 95% |
| KBr | 12.8 ± <0.1 | 12.8 | 1590 | Br s 93% |
| KBr | 28.8 ± 0.4 | 29.2 | 2810 | K s 100% |

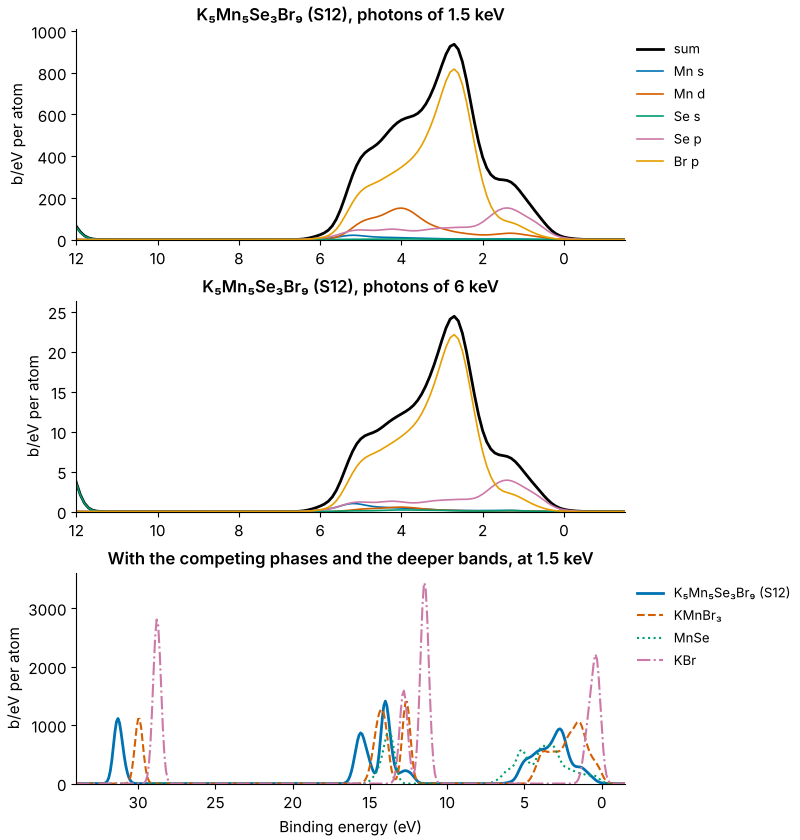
The valence photoemission of K5Mn5Se3Br9 (S12) in r²SCAN+U (with no U in MnSe) without spin–orbit coupling, by orbital at two photon energies, and beside its competing phases. Each crystal's energies are counted from its own valence top, or Fermi level if it has no gap, and lines are drawn 0.6 eV wide. The first two panels are scaled to the upper band, so a deeper peak may run off them.


Each is the whole time from the start to the converged result. Like runs can differ several times over from one machine to another.

```
```

## X-ray absorption at the K edges of K5Mn5Se3Br9, polymorph S12

At a K edge an X-ray lifts a 1s electron into the empty states that have p character at the same atom. The edge's place follows the atom's charge, and its shape the neighbours' arrangement, so it is a fingerprint of the site that needs no long-range order. An electron-loss spectrum at small angles has the same shape.

The hole pulls those states down, so it is put in. For each absorbing site a supercell is converged in r²SCAN+U at a cutoff of 450 eV, with the atoms held and one electron taken from that atom's 1s shell. With that density held, many more bands are found on a mesh at least as fine, and VASP sums the dipole transitions into the imaginary permittivity ε₂. It prints that multiplied by the factor CH_AMPLIFICATION, and the cross-section is σ = ωε₂V/c, with V the supercell's volume.

A transition's energy is the cost of making the hole, plus the empty level's own energy, which in a metal is counted from the Fermi level. That holds a constant of the absorber's PAW file, so only differences between crystals have meaning. The absorbing atom can have a fuller PAW file than the others, with its hole or without, so one supercell's energy and count of electrons can differ from one absorbing element to the next. The holes are made on sites that are picked to differ in the ground state's core levels and in neighbours, and each stands for the sites that are most like it in both. Quadrupole transitions, spin–orbit coupling, vibrations, multiplets and the hole's lifetime are left out.

Polymorph S12 has the space group Pm and 22 atoms in its cell. Taken as metals: MnSe.

Spins in S12 are collinear and opposed, the lowest order that the magnetic study's r²SCAN+U in our DFT code found in this cell, with its own U and structure; in KMnBr3 are parallel (ferromagnetic), as relaxed, which need not be the lowest order; in MnSe are parallel (ferromagnetic), as relaxed, which need not be the lowest order. Other methods can rank the orders differently. The atoms of S12 stay where they were relaxed with parallel spins, and ± leaves out relaxing them again. A hole's supercell may have them parallel. U − J is 1.6 eV on Mn (set by HSE06's moment in polymorph F1), in r²SCAN and LAK alike. The orbitals' filling isn't controlled, so a shell that can be filled in several ways need not be in the lowest, or in the same one in every run. There is no Hubbard U in MnSe, since metals and phases without spin get none, so a comparison between a phase with it and one without mixes two methods, which ± leaves out.

For reference, KMnBr3, MnSe and KBr are relaxed in r²SCAN+rVV10 with no U and put through the same calculation, but for the U. They made up the lowest mixture of competing phases at 0 K in the learned potential of the structure search. DFT may favour another mixture, so a sample that split could hold other phases, with other spectra.

### K5Mn5Se3Br9, polymorph S12

Within 0.02 Å its space group is Pm, and its cell of 22 atoms has these vectors in Å, which fix x, y and z: a₁ = (4.0150, -0.0008, -0.0011); a₂ = (0.0021, 12.3101, -0.0039); a₃ = (0.0037, 1.4159, 12.5140). Each atom's number in VASP's tables for this cell (a supercell has its own), its site and its fractional coordinates are:

(This output is printed above, under “Field gradients and hyperfine fields at the nuclei of K5Mn5Se3Br9, polymorph S12”.)

(This table is printed above, under “Field gradients and hyperfine fields at the nuclei of K5Mn5Se3Br9, polymorph S12”.)

Its holes are made in a supercell of 66 atoms, in which a hole's images lie at least 12.0 Å away. The electron leaves the cell, whose charge a uniform background cancels.

With this electronic permittivity, from r²SCAN for independent particles, the images' energy is 0.413 eV.

(This output is printed above, under “Core-level photoemission of K5Mn5Se3Br9, polymorph S12”.)

A hole in K1's 1s shell, on a 2×2×2 mesh, with a net moment of 75 μB before it. The net moment is held, since making a hole flips no spin. The settings with the hole are below, and then the last cycles without it and with it.

```
ENCUT = 450
LREAL = Auto
NBANDS = 335
ISMEAR = 0
SIGMA = 0.03
ISPIN = 2
LDAU = True
LDAUL = -1 -1 2 -1 -1
LDAUU = 0.0 0.0 1.6 0.0 0.0
NELECT = 575.0
METAGGA = R2SCAN
ICORELEVEL = 2
CLNT = 1
CLN = 1
CLL = 0
CLZ = 1
NUPDOWN = 75

       N       E                     dE             d eps       ncg     rms          rms(c)
DAV:  18    -0.912516835053E+03    0.24547E-03   -0.77383E-04 15690   0.194E-01    0.681E-02
DAV:  19    -0.912516878663E+03   -0.43610E-04   -0.17855E-04 10035   0.887E-02
   1 F= -.91251688E+03 E0= -.91251688E+03  d E =-.395268E-15  mag=    74.9983
the core state eigenenergies are
   1-  1s  -3553.5383  2s   -358.0584  2p   -285.0107

       N       E                     dE             d eps       ncg     rms          rms(c)
DAV:  27    -0.929684404142E+03    0.77766E-04   -0.10328E-04  9780   0.115E-01    0.732E-02
DAV:  28    -0.929684394683E+03    0.94592E-05   -0.22577E-04 10500   0.139E-01
   1 F= -.92968439E+03 E0= -.92968439E+03  d E =-.147873E-23  mag=    75.0000
```

The transitions use 1380 bands on a 2×2×2 mesh, and are amplified 500000 times. These are VASP's rows round the strongest, with the energy in eV on its own scale and ε₂ along xx, yy and zz, cut of the off-diagonal columns, which aren't used:

```
   3535.879113200174      0.223267946905      0.165989343417      0.149145912709
   3535.906645649733      0.221617464700      0.166494771302      0.142326808568
   3535.934178099292      0.217922358026      0.191996162067      0.158960033626
   3535.961710548851      0.215049456353      0.223368586166      0.182552203560
   3535.989242998410      0.272964999174      0.247128475505      0.186674224222
   3536.016775447968      0.358697918176      0.263504981878      0.180030820954
   3536.044307897527      0.374652086025      0.272352526600      0.176535057635
   3536.071840347086      0.331417461686      0.269534521981      0.176541451224
   3536.099372796645      0.298261129921      0.258354674004      0.192975728057
   3536.126905246204      0.297949309960      0.242236695932      0.215607992905
   3536.154437695763      0.342609537078      0.225453118005      0.215525972897
   3536.181970145322      0.399850753958      0.208892756010      0.202327349681
   3536.209502594881      0.389326228750      0.184067907251      0.189971829946
```

In the strongest row the mean of xx, yy and zz is 0.275, so before any further broadening σ = 3536.0 eV × (0.275/500000) × 1856 Å³/(ħc = 1973.3 eV Å) = 0.183 Mb, as 1 Å² is 100 Mb. The table's scale differs from the bands' by a constant, and on theirs that row is at 11.83 eV.

With the PAW file's arbitrary constant, the hole changes the energy by (-929.684) − (-912.517) = -17.168 eV, and the lowest empty level is at 2.891 eV. So on the scale with that constant, which isn't the photon's energy, the transitions begin at -14.276 eV. This site stands for K1.

A hole in K2's 1s shell, on a 2×2×2 mesh, with a net moment of 75 μB before it. The net moment is held, since making a hole flips no spin. The settings with the hole are below, and then the last cycles without it and with it.

```
ENCUT = 450
LREAL = Auto
NBANDS = 335
ISMEAR = 0
SIGMA = 0.03
ISPIN = 2
LDAU = True
LDAUL = -1 -1 2 -1 -1
LDAUU = 0.0 0.0 1.6 0.0 0.0
NELECT = 575.0
METAGGA = R2SCAN
ICORELEVEL = 2
CLNT = 1
CLN = 1
CLL = 0
CLZ = 1
NUPDOWN = 75

       N       E                     dE             d eps       ncg     rms          rms(c)
DAV:  18    -0.912501232406E+03    0.19993E-03   -0.95907E-04 15840   0.131E-01    0.515E-02
DAV:  19    -0.912501260104E+03   -0.27698E-04   -0.11022E-04  9435   0.814E-02
   1 F= -.91250126E+03 E0= -.91250126E+03  d E =-.620516E-72  mag=    74.9990
the core state eigenenergies are
   1-  1s  -3554.0275  2s   -358.5353  2p   -285.4889

       N       E                     dE             d eps       ncg     rms          rms(c)
DAV:  29    -0.929084305595E+03   -0.11186E-03   -0.72518E-05  8850   0.773E-02    0.671E-02
DAV:  30    -0.929084333069E+03   -0.27474E-04   -0.10722E-04  8190   0.563E-02
   1 F= -.92908433E+03 E0= -.92908433E+03  d E =-.909182E-58  mag=    75.0000
```

The transitions use 1380 bands on a 2×2×2 mesh, and are amplified 500000 times. These are VASP's rows round the strongest, with the energy in eV on its own scale and ε₂ along xx, yy and zz, cut of the off-diagonal columns, which aren't used:

```
   3530.600060848716      0.119959777452      0.214994376906      0.225404746517
   3530.627593849070      0.115237546975      0.238725651864      0.249691826280
   3530.655126849425      0.114859278200      0.260725070154      0.250673925228
   3530.682659849779      0.120016294416      0.323479511808      0.268294431516
   3530.710192850132      0.119673481325      0.375003920360      0.296549202326
   3530.737725850487      0.109430516357      0.384473752457      0.322705066569
   3530.765258850841      0.098175644756      0.394798630541      0.327192501993
   3530.792791851195      0.094530786170      0.383075558285      0.285223765256
   3530.820324851549      0.093812879967      0.298838999532      0.218990979171
   3530.847857851903      0.086712733447      0.200006983539      0.162972278277
   3530.875390852258      0.078210011822      0.171040982041      0.135199654713
   3530.902923852611      0.075698810954      0.217397320023      0.146320732120
   3530.930456852966      0.077744215187      0.278962695013      0.176501869731
```

In the strongest row the mean of xx, yy and zz is 0.273, so before any further broadening σ = 3530.8 eV × (0.273/500000) × 1856 Å³/(ħc = 1973.3 eV Å) = 0.182 Mb, as 1 Å² is 100 Mb. The table's scale differs from the bands' by a constant, and on theirs that row is at 6.55 eV.

With the PAW file's arbitrary constant, the hole changes the energy by (-929.084) − (-912.501) = -16.583 eV, and the lowest empty level is at 2.795 eV. So on the scale with that constant, which isn't the photon's energy, the transitions begin at -13.788 eV. This site stands for K2, K3, K4.

A hole in K5's 1s shell, on a 2×2×2 mesh, with a net moment of 75 μB before it. The net moment is held, since making a hole flips no spin. The settings with the hole are below, and then the last cycles without it and with it.

```
ENCUT = 450
LREAL = Auto
NBANDS = 335
ISMEAR = 0
SIGMA = 0.03
ISPIN = 2
LDAU = True
LDAUL = -1 -1 2 -1 -1
LDAUU = 0.0 0.0 1.6 0.0 0.0
NELECT = 575.0
METAGGA = R2SCAN
ICORELEVEL = 2
CLNT = 1
CLN = 1
CLL = 0
CLZ = 1
NUPDOWN = 75

       N       E                     dE             d eps       ncg     rms          rms(c)
DAV:  18    -0.912499888552E+03    0.23771E-03   -0.63954E-04 13710   0.149E-01    0.585E-02
DAV:  19    -0.912499893556E+03   -0.50045E-05   -0.21806E-04 10500   0.965E-02
   1 F= -.91249989E+03 E0= -.91249989E+03  d E =-.307982E-15  mag=    74.9988
the core state eigenenergies are
   1-  1s  -3553.9601  2s   -358.4665  2p   -285.4203

       N       E                     dE             d eps       ncg     rms          rms(c)
DAV:  13    -0.929137521532E+03    0.12547E-03   -0.16185E-03 16470   0.155E-01    0.295E-01
DAV:  14    -0.929137512065E+03    0.94667E-05   -0.45412E-04 13845   0.114E-01
   1 F= -.92913751E+03 E0= -.92913751E+03  d E =-.297335E-14  mag=    75.0000
```

The transitions use 1380 bands on a 2×2×2 mesh, and are amplified 500000 times. These are VASP's rows round the strongest, with the energy in eV on its own scale and ε₂ along xx, yy and zz, cut of the off-diagonal columns, which aren't used:

```
   3529.880762630242      0.274189494734      0.078266654030      0.087358272073
   3529.908291132886      0.198828401617      0.081959238850      0.100994156531
   3529.935819635530      0.226823710575      0.075794252721      0.096509149441
   3529.963348138175      0.318970011473      0.063047302344      0.086854753421
   3529.990876640819      0.476414584216      0.065971778821      0.101970461470
   3530.018405143463      0.631820109109      0.091502422722      0.131054489933
   3530.045933646107      0.674456639056      0.108295484436      0.129965972323
   3530.073462148752      0.568664854902      0.101826635135      0.100796530327
   3530.100990651396      0.383766587438      0.097690616949      0.074178056760
   3530.128519154040      0.229225881759      0.111741895186      0.068602391036
   3530.156047656684      0.151741573243      0.135423485336      0.094755016579
   3530.183576159329      0.136006986473      0.148349493981      0.133337978150
   3530.211104661973      0.140207176284      0.136111219586      0.139606009785
```

In the strongest row the mean of xx, yy and zz is 0.304, so before any further broadening σ = 3530.0 eV × (0.304/500000) × 1856 Å³/(ħc = 1973.3 eV Å) = 0.202 Mb, as 1 Å² is 100 Mb. The table's scale differs from the bands' by a constant, and on theirs that row is at 5.83 eV.

With the PAW file's arbitrary constant, the hole changes the energy by (-929.138) − (-912.500) = -16.638 eV, and the lowest empty level is at 2.843 eV. So on the scale with that constant, which isn't the photon's energy, the transitions begin at -13.795 eV. This site stands for K5.

A hole in Mn1's 1s shell, on a 2×2×2 mesh, with a net moment of 75 μB before it. The atom's own moment goes from 4.41 to 3.97 μB. The net moment is held, since making a hole flips no spin. The settings with the hole are below, and then the last cycles without it and with it.

```
ENCUT = 450
LREAL = Auto
NBANDS = 334
ISMEAR = 0
SIGMA = 0.1
ISPIN = 2
LDAU = True
LDAUL = -1 2 2 -1 -1
LDAUU = 0.0 1.6 1.6 0.0 0.0
METAGGA = R2SCAN
ICORELEVEL = 2
CLNT = 2
CLN = 1
CLL = 0
CLZ = 1
NELECT = 573.0
NUPDOWN = 75

       N       E                     dE             d eps       ncg     rms          rms(c)
DAV:  18    -0.909998143810E+03    0.22026E-03   -0.51011E-04 13575   0.106E-01    0.418E-02
DAV:  19    -0.909998190748E+03   -0.46937E-04   -0.10815E-04  9420   0.792E-02
   1 F= -.90999819E+03 E0= -.90999819E+03  d E =-.731534E-15  mag=    74.9993
the core state eigenenergies are
  16-  1s  -6473.2224  2s   -751.8747  2p   -639.0116

       N       E                     dE             d eps       ncg     rms          rms(c)
DAV:  23    -0.114764230062E+04    0.24417E-03   -0.87735E-04 14970   0.121E-01    0.325E-01
DAV:  24    -0.114764232647E+04   -0.25850E-04   -0.42996E-04 14085   0.871E-02
   1 F= -.11476423E+04 E0= -.11476423E+04  d E =-.948025E-14  mag=    75.0000
```

The transitions use 1380 bands on a 2×2×2 mesh, and are amplified 2e+06 times. These are VASP's rows round the strongest, with the energy in eV on its own scale and ε₂ along xx, yy and zz, cut of the off-diagonal columns, which aren't used:

```
   6431.319242718167      0.248589500873      0.203518431760      0.155688115128
   6431.346062029594      0.214714838636      0.178436492846      0.151504396176
   6431.372881341020      0.176820319739      0.154815673462      0.163605919358
   6431.399700652447      0.192222037463      0.138477589732      0.195652565528
   6431.426519963873      0.297151728255      0.126048126284      0.232201545505
   6431.453339275300      0.431571123668      0.122548970873      0.258184610870
   6431.480158586726      0.459588666846      0.130813001398      0.259992596699
   6431.506977898153      0.369157444246      0.140539987116      0.233051984874
   6431.533797209579      0.271827364177      0.139189858956      0.190372584883
   6431.560616521007      0.231333486312      0.128224551581      0.156401523293
   6431.587435832433      0.242572570412      0.117815673900      0.145455536195
   6431.614255143860      0.267210087124      0.110253065084      0.150495642376
   6431.641074455286      0.271236540655      0.105914078060      0.164405330843
```

In the strongest row the mean of xx, yy and zz is 0.283, so before any further broadening σ = 6431.5 eV × (0.283/2e+06) × 1856 Å³/(ħc = 1973.3 eV Å) = 0.0857 Mb, as 1 Å² is 100 Mb. The table's scale differs from the bands' by a constant, and on theirs that row is at 8.65 eV.

With the PAW file's arbitrary constant, the hole changes the energy by (-1147.642) − (-909.998) = -237.644 eV, and the lowest empty level is at 0.971 eV. So on the scale with that constant, which isn't the photon's energy, the transitions begin at -236.673 eV. This site stands for Mn1.

A hole in Mn3's 1s shell, on a 2×2×2 mesh, with a net moment of 75 μB before it. The atom's own moment goes from 4.48 to 3.97 μB. The net moment is held, since making a hole flips no spin. The settings with the hole are below, and then the last cycles without it and with it.

```
ENCUT = 450
LREAL = Auto
NBANDS = 334
ISMEAR = 0
SIGMA = 0.1
ISPIN = 2
LDAU = True
LDAUL = -1 2 2 -1 -1
LDAUU = 0.0 1.6 1.6 0.0 0.0
METAGGA = R2SCAN
ICORELEVEL = 2
CLNT = 2
CLN = 1
CLL = 0
CLZ = 1
NELECT = 573.0
NUPDOWN = 75

       N       E                     dE             d eps       ncg     rms          rms(c)
DAV:  18    -0.909998143811E+03    0.22026E-03   -0.51011E-04 13575   0.106E-01    0.418E-02
DAV:  19    -0.909998190748E+03   -0.46937E-04   -0.10815E-04  9420   0.792E-02
   1 F= -.90999819E+03 E0= -.90999819E+03  d E =-.731534E-15  mag=    74.9993
the core state eigenenergies are
  16-  1s  -6473.8258  2s   -752.3616  2p   -639.5084

       N       E                     dE             d eps       ncg     rms          rms(c)
DAV:  18    -0.114699763807E+04    0.73502E-04   -0.32052E-04 11715   0.100E-01    0.580E-02
DAV:  19    -0.114699769639E+04   -0.58321E-04   -0.61986E-04 14070   0.158E-01
   1 F= -.11469977E+04 E0= -.11469977E+04  d E =-.117682E-08  mag=    75.0000
```

The transitions use 1380 bands on a 2×2×2 mesh, and are amplified 2e+06 times. These are VASP's rows round the strongest, with the energy in eV on its own scale and ε₂ along xx, yy and zz, cut of the off-diagonal columns, which aren't used:

```
   6430.447106565985      0.243512668150      0.216355131670      0.187645590676
   6430.473944130224      0.286955014379      0.231849330769      0.208792215675
   6430.500781694464      0.333973492622      0.213888674680      0.223034637433
   6430.527619258703      0.373972915035      0.191639758361      0.224878625987
   6430.554456822942      0.452135597961      0.175813644185      0.226299661840
   6430.581294387182      0.571235754760      0.180477966539      0.245568529494
   6430.608131951421      0.579056308827      0.214071911946      0.272027980738
   6430.634969515660      0.418010750208      0.241730754815      0.265925802932
   6430.661807079899      0.237867289833      0.241145916725      0.225865826990
   6430.688644644138      0.145276391157      0.228241939428      0.198068801309
   6430.715482208377      0.128354384141      0.206196432555      0.198796510573
   6430.742319772616      0.146741358064      0.167301482026      0.203269538973
   6430.769157336855      0.166688727209      0.128812235133      0.195669598927
```

In the strongest row the mean of xx, yy and zz is 0.355, so before any further broadening σ = 6430.6 eV × (0.355/2e+06) × 1856 Å³/(ħc = 1973.3 eV Å) = 0.107 Mb, as 1 Å² is 100 Mb. The table's scale differs from the bands' by a constant, and on theirs that row is at 7.78 eV.

With the PAW file's arbitrary constant, the hole changes the energy by (-1146.998) − (-909.998) = -237.000 eV, and the lowest empty level is at 0.669 eV. So on the scale with that constant, which isn't the photon's energy, the transitions begin at -236.331 eV. This site stands for Mn2, Mn3, Mn4.

A hole in Mn5's 1s shell, on a 2×2×2 mesh, with a net moment of 75 μB before it. The atom's own moment goes from 4.48 to 3.96 μB. The net moment is held, since making a hole flips no spin. The settings with the hole are below, and then the last cycles without it and with it.

```
ENCUT = 450
LREAL = Auto
NBANDS = 334
ISMEAR = 0
SIGMA = 0.1
ISPIN = 2
LDAU = True
LDAUL = -1 2 2 -1 -1
LDAUU = 0.0 1.6 1.6 0.0 0.0
METAGGA = R2SCAN
ICORELEVEL = 2
CLNT = 2
CLN = 1
CLL = 0
CLZ = 1
NELECT = 573.0
NUPDOWN = 75

       N       E                     dE             d eps       ncg     rms          rms(c)
DAV:  18    -0.909998143810E+03    0.22026E-03   -0.51011E-04 13575   0.106E-01    0.418E-02
DAV:  19    -0.909998190748E+03   -0.46938E-04   -0.10815E-04  9420   0.792E-02
   1 F= -.90999819E+03 E0= -.90999819E+03  d E =-.731534E-15  mag=    74.9993
the core state eigenenergies are
  16-  1s  -6473.9572  2s   -752.4859  2p   -639.6332

       N       E                     dE             d eps       ncg     rms          rms(c)
DAV:  17    -0.114687442969E+04    0.91046E-04   -0.11834E-03 15690   0.249E-01    0.194E-01
DAV:  18    -0.114687447461E+04   -0.44925E-04   -0.35253E-04 12030   0.135E-01
   1 F= -.11468745E+04 E0= -.11468745E+04  d E =-.984529E-07  mag=    75.0000
```

The transitions use 1380 bands on a 2×2×2 mesh, and are amplified 2e+06 times. These are VASP's rows round the strongest, with the energy in eV on its own scale and ε₂ along xx, yy and zz, cut of the off-diagonal columns, which aren't used:

```
   6430.381841454888      0.152694314215      0.154960494815      0.127713463544
   6430.408681865879      0.135742301802      0.126329930011      0.119520380877
   6430.435522276870      0.166880070868      0.127327519916      0.134886483189
   6430.462362687860      0.237609172722      0.175318749997      0.188389427827
   6430.489203098851      0.365144381144      0.237170081528      0.263567437379
   6430.516043509842      0.538154327603      0.265386568243      0.318626219808
   6430.542883920833      0.652405497458      0.252360011133      0.334238385485
   6430.569724331825      0.620145896998      0.234135660821      0.320978568666
   6430.596564742816      0.486216047233      0.255427180421      0.309419226478
   6430.623405153807      0.352590183977      0.303811328754      0.317962222146
   6430.650245564798      0.254931933774      0.306538992221      0.304570810116
   6430.677085975789      0.185455511399      0.250055678329      0.256096361417
   6430.703926386780      0.144199380192      0.194680280072      0.238517215089
```

In the strongest row the mean of xx, yy and zz is 0.413, so before any further broadening σ = 6430.5 eV × (0.413/2e+06) × 1856 Å³/(ħc = 1973.3 eV Å) = 0.125 Mb, as 1 Å² is 100 Mb. The table's scale differs from the bands' by a constant, and on theirs that row is at 7.71 eV.

With the PAW file's arbitrary constant, the hole changes the energy by (-1146.874) − (-909.998) = -236.876 eV, and the lowest empty level is at 0.611 eV. So on the scale with that constant, which isn't the photon's energy, the transitions begin at -236.266 eV. This site stands for Mn5.

A hole in Se1's 1s shell, on a 2×2×2 mesh, with a net moment of 75 μB before it. The net moment is held, since making a hole flips no spin. The settings with the hole are below, and then the last cycles without it and with it.

```
ENCUT = 450
LREAL = Auto
NBANDS = 334
ISMEAR = 0
SIGMA = 0.03
ISPIN = 2
LDAU = True
LDAUL = -1 2 -1 -1 -1
LDAUU = 0.0 1.6 0.0 0.0 0.0
METAGGA = R2SCAN
ICORELEVEL = 2
CLNT = 3
CLN = 1
CLL = 0
CLZ = 1
NELECT = 573.0
NUPDOWN = 75

       N       E                     dE             d eps       ncg     rms          rms(c)
DAV:  18    -0.910003652789E+03    0.22380E-03   -0.57845E-04 13905   0.109E-01    0.412E-02
DAV:  19    -0.910003706463E+03   -0.53673E-04   -0.97281E-05  9300   0.788E-02
   1 F= -.91000371E+03 E0= -.91000371E+03  d E =-.978196E-19  mag=    74.9993
the core state eigenenergies are
  31-  1s -12570.4739  2s  -1624.5222  2p  -1432.4177  3s   -216.5543  3p   -155.2440
       3d    -53.5033

       N       E                     dE             d eps       ncg     rms          rms(c)
DAV:  12    -0.604887201282E+03    0.56282E-04   -0.24544E-03 16425   0.187E-01    0.107E-01
DAV:  13    -0.604887167946E+03    0.33336E-04   -0.57112E-04 12840   0.999E-02
   1 F= -.60488717E+03 E0= -.60488717E+03  d E =-.315390E-33  mag=    75.0000
```

The transitions use 1380 bands on a 2×2×2 mesh, and are amplified 6e+06 times. These are VASP's rows round the strongest, with the energy in eV on its own scale and ε₂ along xx, yy and zz, cut of the off-diagonal columns, which aren't used:

```
  12507.764996474700      0.185135625534      0.120361253687      0.146391720537
  12507.790789069002      0.225935729082      0.224662973344      0.234914937217
  12507.816581663306      0.268140508220      0.316972748379      0.309896565777
  12507.842374257609      0.240794652291      0.336548945088      0.321373015282
  12507.868166851913      0.234481281441      0.316762862716      0.292351843143
  12507.893959446217      0.318949238141      0.315680696675      0.281381884712
  12507.919752040520      0.414461332700      0.320356063321      0.284582723531
  12507.945544634824      0.453645621974      0.280301813692      0.252464368269
  12507.971337229126      0.422132005439      0.191202382726      0.182701796008
  12507.997129823430      0.310157330684      0.105117525082      0.116383536249
  12508.022922417735      0.194424724370      0.064938111042      0.076348455768
  12508.048715012037      0.160386446120      0.075104018780      0.065871125271
  12508.074507606341      0.183774813191      0.118651616257      0.084978100098
```

In the strongest row the mean of xx, yy and zz is 0.34, so before any further broadening σ = 12507.9 eV × (0.34/6e+06) × 1856 Å³/(ħc = 1973.3 eV Å) = 0.0666 Mb, as 1 Å² is 100 Mb. The table's scale differs from the bands' by a constant, and on theirs that row is at 4.38 eV.

With the PAW file's arbitrary constant, the hole changes the energy by (-604.887) − (-910.004) = 305.117 eV, and the lowest empty level is at 2.214 eV. So on the scale with that constant, which isn't the photon's energy, the transitions begin at 307.330 eV. This site stands for Se1, Se3.

A hole in Se2's 1s shell, on a 2×2×2 mesh, with a net moment of 75 μB before it. The net moment is held, since making a hole flips no spin. The settings with the hole are below, and then the last cycles without it and with it.

```
ENCUT = 450
LREAL = Auto
NBANDS = 334
ISMEAR = 0
SIGMA = 0.03
ISPIN = 2
LDAU = True
LDAUL = -1 2 -1 -1 -1
LDAUU = 0.0 1.6 0.0 0.0 0.0
METAGGA = R2SCAN
ICORELEVEL = 2
CLNT = 3
CLN = 1
CLL = 0
CLZ = 1
NELECT = 573.0
NUPDOWN = 75

       N       E                     dE             d eps       ncg     rms          rms(c)
DAV:  18    -0.910003580549E+03    0.22260E-03   -0.46718E-04 13200   0.107E-01    0.424E-02
DAV:  19    -0.910003621707E+03   -0.41158E-04   -0.12791E-04  9690   0.808E-02
   1 F= -.91000362E+03 E0= -.91000362E+03  d E =-.103306E-18  mag=    74.9993
the core state eigenenergies are
  31-  1s -12570.0697  2s  -1624.1194  2p  -1432.0147  3s   -216.1547  3p   -154.8445
       3d    -53.1047

       N       E                     dE             d eps       ncg     rms          rms(c)
DAV:  12    -0.605088086882E+03   -0.41603E-03   -0.53973E-03 17055   0.388E-01    0.195E-01
DAV:  13    -0.605088076422E+03    0.10460E-04   -0.28429E-04 11505   0.147E-01
   1 F= -.60508808E+03 E0= -.60508808E+03  d E =-.156225E-35  mag=    75.0000
```

The transitions use 1380 bands on a 2×2×2 mesh, and are amplified 6e+06 times. These are VASP's rows round the strongest, with the energy in eV on its own scale and ε₂ along xx, yy and zz, cut of the off-diagonal columns, which aren't used:

```
  12507.892468301285      0.308899107181      0.124617476988      0.340040871647
  12507.918257684072      0.228054433664      0.089722333971      0.468310127596
  12507.944047066860      0.149842326164      0.058460714773      0.506577113098
  12507.969836449645      0.103181516700      0.060667046564      0.449022303484
  12507.995625832433      0.098563827951      0.108792465179      0.406050269071
  12508.021415215218      0.130134868138      0.172836935175      0.427734536266
  12508.047204598006      0.170303083676      0.197173950066      0.450970233207
  12508.072993980793      0.184231606481      0.165649001420      0.405591286443
  12508.098783363579      0.164186761487      0.121371478140      0.303795097679
  12508.124572746367      0.131653720671      0.100992699252      0.210921765905
  12508.150362129154      0.109187354982      0.099878787578      0.164058877997
  12508.176151511940      0.109327627849      0.103378911736      0.146850444755
  12508.201940894727      0.127158732723      0.103295778502      0.125405259385
```

In the strongest row the mean of xx, yy and zz is 0.273, so before any further broadening σ = 12508.0 eV × (0.273/6e+06) × 1856 Å³/(ħc = 1973.3 eV Å) = 0.0535 Mb, as 1 Å² is 100 Mb. The table's scale differs from the bands' by a constant, and on theirs that row is at 4.51 eV.

With the PAW file's arbitrary constant, the hole changes the energy by (-605.088) − (-910.004) = 304.916 eV, and the lowest empty level is at 2.742 eV. So on the scale with that constant, which isn't the photon's energy, the transitions begin at 307.657 eV. This site stands for Se2.

A hole in Br2's 1s shell, on a 2×2×2 mesh, with a net moment of 75 μB before it. The net moment is held, since making a hole flips no spin. The settings with the hole are below, and then the last cycles without it and with it.

```
ENCUT = 450
LREAL = Auto
NBANDS = 334
ISMEAR = 0
SIGMA = 0.03
ISPIN = 2
LDAU = True
LDAUL = -1 2 -1 -1 -1
LDAUU = 0.0 1.6 0.0 0.0 0.0
METAGGA = R2SCAN
ICORELEVEL = 2
CLNT = 4
CLN = 1
CLL = 0
CLZ = 1
NELECT = 573.0
NUPDOWN = 75

       N       E                     dE             d eps       ncg     rms          rms(c)
DAV:  18    -0.910003364796E+03    0.22277E-03   -0.51138E-04 13605   0.107E-01    0.411E-02
DAV:  19    -0.910003417360E+03   -0.52564E-04   -0.10982E-04  9420   0.799E-02
   1 F= -.91000342E+03 E0= -.91000342E+03  d E =-.144753E-18  mag=    74.9993
the core state eigenenergies are
  40-  1s -13386.5936  2s  -1752.1076  2p  -1549.1151  3s   -242.2447  3p   -176.8940
       3d    -68.3111

       N       E                     dE             d eps       ncg     rms          rms(c)
DAV:  12    -0.616673230156E+03   -0.28284E-03   -0.32232E-03 17040   0.227E-01    0.119E-01
DAV:  13    -0.616673269797E+03   -0.39641E-04   -0.60727E-04 11670   0.115E-01
   1 F= -.61667327E+03 E0= -.61667327E+03  d E =-.410195E-13  mag=    75.0000
```

The transitions use 1380 bands on a 2×2×2 mesh, and are amplified 7e+06 times. These are VASP's rows round the strongest, with the energy in eV on its own scale and ε₂ along xx, yy and zz, cut of the off-diagonal columns, which aren't used:

```
  13322.947495681678      0.173420808393      0.084761946017      0.093283345366
  13322.973230279853      0.146464257910      0.106899065202      0.082221695205
  13322.998964878028      0.162138679157      0.131692933048      0.081724931654
  13323.024699476204      0.240084672491      0.154636585224      0.088081230053
  13323.050434074379      0.354198608637      0.169714645462      0.095206402446
  13323.076168672555      0.451462336353      0.163200141588      0.097535477470
  13323.101903270730      0.482637273508      0.134776945777      0.099580136255
  13323.127637868905      0.443034077519      0.108808584214      0.109095232519
  13323.153372467081      0.380447676116      0.104835962826      0.123144104769
  13323.179107065254      0.315000614575      0.116239866469      0.132134648689
  13323.204841663430      0.238469921133      0.130222855708      0.132199549438
  13323.230576261605      0.176358917162      0.141522761320      0.127604665894
  13323.256310859781      0.152883202861      0.142577942031      0.125588086518
```

In the strongest row the mean of xx, yy and zz is 0.239, so before any further broadening σ = 13323.1 eV × (0.239/7e+06) × 1856 Å³/(ħc = 1973.3 eV Å) = 0.0428 Mb, as 1 Å² is 100 Mb. The table's scale differs from the bands' by a constant, and on theirs that row is at 6.74 eV.

With the PAW file's arbitrary constant, the hole changes the energy by (-616.673) − (-910.003) = 293.330 eV, and the lowest empty level is at 2.702 eV. So on the scale with that constant, which isn't the photon's energy, the transitions begin at 296.032 eV. This site stands for Br1, Br2, Br4, Br6.

A hole in Br3's 1s shell, on a 2×2×2 mesh, with a net moment of 75 μB before it. The net moment is held, since making a hole flips no spin. The settings with the hole are below, and then the last cycles without it and with it.

```
ENCUT = 450
LREAL = Auto
NBANDS = 334
ISMEAR = 0
SIGMA = 0.03
ISPIN = 2
LDAU = True
LDAUL = -1 2 -1 -1 -1
LDAUU = 0.0 1.6 0.0 0.0 0.0
METAGGA = R2SCAN
ICORELEVEL = 2
CLNT = 4
CLN = 1
CLL = 0
CLZ = 1
NELECT = 573.0
NUPDOWN = 75

       N       E                     dE             d eps       ncg     rms          rms(c)
DAV:  18    -0.910002978191E+03    0.22045E-03   -0.47654E-04 13335   0.107E-01    0.414E-02
DAV:  19    -0.910003025826E+03   -0.47635E-04   -0.11363E-04  9480   0.806E-02
   1 F= -.91000303E+03 E0= -.91000303E+03  d E =-.712523E-19  mag=    74.9992
the core state eigenenergies are
  40-  1s -13385.8912  2s  -1751.4074  2p  -1548.4148  3s   -241.5415  3p   -176.1907
       3d    -67.6081

       N       E                     dE             d eps       ncg     rms          rms(c)
DAV:  15    -0.617013005324E+03   -0.95398E-04   -0.84866E-04 15345   0.769E-02    0.431E-02
DAV:  16    -0.617013009418E+03   -0.40936E-05   -0.84661E-05  9750   0.646E-02
   1 F= -.61701301E+03 E0= -.61701301E+03  d E =-.922019E-23  mag=    75.0000
```

The transitions use 1380 bands on a 2×2×2 mesh, and are amplified 7e+06 times. These are VASP's rows round the strongest, with the energy in eV on its own scale and ε₂ along xx, yy and zz, cut of the off-diagonal columns, which aren't used:

```
  13322.801998431318      0.165849080509      0.135710116589      0.160626409245
  13322.827729241895      0.201919328742      0.192065610825      0.166327710359
  13322.853460052473      0.254915649762      0.243352159851      0.170945969604
  13322.879190863050      0.311166176408      0.255001507934      0.168014016804
  13322.904921673628      0.393852467484      0.218686921781      0.155958622757
  13322.930652484207      0.527592132109      0.164674212784      0.143570163062
  13322.956383294784      0.634963021891      0.127671345859      0.143400592832
  13322.982114105362      0.612273965719      0.119238527702      0.155267619338
  13323.007844915939      0.477661637660      0.132171846114      0.167576388330
  13323.033575726517      0.325027190083      0.150454148823      0.173137640117
  13323.059306537094      0.214656875030      0.155958959262      0.178419661298
  13323.085037347671      0.163877130364      0.146392115589      0.181420532114
  13323.110768158249      0.162436319807      0.145505385431      0.173190083589
```

In the strongest row the mean of xx, yy and zz is 0.302, so before any further broadening σ = 13323.0 eV × (0.302/7e+06) × 1856 Å³/(ħc = 1973.3 eV Å) = 0.0541 Mb, as 1 Å² is 100 Mb. The table's scale differs from the bands' by a constant, and on theirs that row is at 6.60 eV.

With the PAW file's arbitrary constant, the hole changes the energy by (-617.013) − (-910.003) = 292.990 eV, and the lowest empty level is at 2.815 eV. So on the scale with that constant, which isn't the photon's energy, the transitions begin at 295.805 eV. This site stands for Br3, Br5.

A hole in Br7's 1s shell, on a 2×2×2 mesh, with a net moment of 75 μB before it. The net moment is held, since making a hole flips no spin. The settings with the hole are below, and then the last cycles without it and with it.

```
ENCUT = 450
LREAL = Auto
NBANDS = 334
ISMEAR = 0
SIGMA = 0.03
ISPIN = 2
LDAU = True
LDAUL = -1 2 -1 -1 -1
LDAUU = 0.0 1.6 0.0 0.0 0.0
METAGGA = R2SCAN
ICORELEVEL = 2
CLNT = 4
CLN = 1
CLL = 0
CLZ = 1
NELECT = 573.0
NUPDOWN = 75

       N       E                     dE             d eps       ncg     rms          rms(c)
DAV:  18    -0.910004064569E+03    0.22592E-03   -0.49902E-04 13395   0.107E-01    0.420E-02
DAV:  19    -0.910004107611E+03   -0.43042E-04   -0.11073E-04  9450   0.802E-02
   1 F= -.91000411E+03 E0= -.91000411E+03  d E =-.650944E-19  mag=    74.9993
the core state eigenenergies are
  40-  1s -13386.9537  2s  -1752.4692  2p  -1549.4764  3s   -242.6132  3p   -177.2627
       3d    -68.6800

       N       E                     dE             d eps       ncg     rms          rms(c)
DAV:  12    -0.616388850731E+03   -0.17851E-03   -0.46228E-03 16380   0.240E-01    0.122E-01
DAV:  13    -0.616388830495E+03    0.20235E-04   -0.44159E-04 13740   0.105E-01
   1 F= -.61638883E+03 E0= -.61638883E+03  d E =-.207043E-29  mag=    75.0000
```

The transitions use 1380 bands on a 2×2×2 mesh, and are amplified 7e+06 times. These are VASP's rows round the strongest, with the energy in eV on its own scale and ε₂ along xx, yy and zz, cut of the off-diagonal columns, which aren't used:

```
  13324.187749468465      0.137357546877      0.157217022384      0.236463615665
  13324.213490097123      0.118722840675      0.147596150478      0.230180423528
  13324.239230725781      0.102389066906      0.138878689861      0.221673580222
  13324.264971354440      0.104893778059      0.156994485758      0.226958264859
  13324.290711983098      0.123191775535      0.220537032096      0.258664567988
  13324.316452611758      0.144686295494      0.306303842173      0.307933391305
  13324.342193240416      0.166806612017      0.358330816177      0.326503481225
  13324.367933869074      0.191146382095      0.343443607986      0.285588457375
  13324.393674497733      0.209576164004      0.291992335509      0.223531078732
  13324.419415126391      0.211300985766      0.264874531519      0.200816430718
  13324.445155755049      0.194203744330      0.279241283305      0.240872165848
  13324.470896383707      0.165779482879      0.304428876215      0.315801485861
  13324.496637012366      0.137994740246      0.324670906228      0.367230628627
```

In the strongest row the mean of xx, yy and zz is 0.284, so before any further broadening σ = 13324.3 eV × (0.284/7e+06) × 1856 Å³/(ħc = 1973.3 eV Å) = 0.0508 Mb, as 1 Å² is 100 Mb. The table's scale differs from the bands' by a constant, and on theirs that row is at 7.98 eV.

With the PAW file's arbitrary constant, the hole changes the energy by (-616.389) − (-910.004) = 293.615 eV, and the lowest empty level is at 2.494 eV. So on the scale with that constant, which isn't the photon's energy, the transitions begin at 296.109 eV. This site stands for Br7, Br8, Br9.

### KMnBr3, a competing phase

Within 0.02 Å its space group is Pnma, and its cell of 20 atoms has these vectors in Å, which fix x, y and z: a₁ = (0.0000, -4.0359, 0.0000); a₂ = (-9.2160, 0.0000, 0.0000); a₃ = (0.0000, 0.0000, -14.9902). Each atom's number in VASP's tables for this cell (a supercell has its own), its site and its fractional coordinates are:

(This output is printed above, under “Field gradients and hyperfine fields at the nuclei of K5Mn5Se3Br9, polymorph S12”.)

(This table is printed above, under “Field gradients and hyperfine fields at the nuclei of K5Mn5Se3Br9, polymorph S12”.)

Its holes are made in a supercell of 60 atoms, in which a hole's images lie at least 10.1 Å away. The electron leaves the cell, whose charge a uniform background cancels.

With this electronic permittivity, from r²SCAN for independent particles, the images' energy is 0.461 eV.

(This output is printed above, under “Core-level photoemission of K5Mn5Se3Br9, polymorph S12”.)

A hole in K1's 1s shell, on a 2×2×1 mesh, with a net moment of 60 μB before it. The net moment is held, since making a hole flips no spin. The settings with the hole are below, and then the last cycles without it and with it.

```
ENCUT = 450
LREAL = Auto
NBANDS = 298
ISMEAR = 0
SIGMA = 0.03
ISPIN = 2
LDAU = True
LDAUL = -1 -1 2 -1
LDAUU = 0.0 0.0 1.6 0.0
NELECT = 518.0
METAGGA = R2SCAN
ICORELEVEL = 2
CLNT = 1
CLN = 1
CLL = 0
CLZ = 1
NUPDOWN = 60

       N       E                     dE             d eps       ncg     rms          rms(c)
DAV:  21    -0.836437950102E+03   -0.14499E-03   -0.27133E-04  4755   0.987E-02    0.176E-02
DAV:  22    -0.836437974510E+03   -0.24408E-04   -0.98816E-05  3675   0.752E-02
   1 F= -.83643797E+03 E0= -.83643797E+03  d E =-.255124E-16  mag=    59.9997
the core state eigenenergies are
   1-  1s  -3553.6627  2s   -358.1676  2p   -285.1215

       N       E                     dE             d eps       ncg     rms          rms(c)
DAV:  18    -0.853359681667E+03   -0.27263E-03   -0.25853E-03  7980   0.488E-01    0.196E-01
DAV:  19    -0.853359722809E+03   -0.41142E-04   -0.13076E-04  4320   0.862E-02
   1 F= -.85335972E+03 E0= -.85335972E+03  d E =-.385032E-29  mag=    60.0000
```

The transitions use 1260 bands on a 3×3×2 mesh, and are amplified 500000 times. These are VASP's rows round the strongest, with the energy in eV on its own scale and ε₂ along xx, yy and zz, cut of the off-diagonal columns, which aren't used:

```
   3530.203986405681      0.009656464045      0.381947091203      0.057477881658
   3530.231558833265      0.005816046338      0.226450147207      0.046599603993
   3530.259131260850      0.008506977301      0.285854490325      0.040435484096
   3530.286703688434      0.019684709983      0.605889232101      0.044876296838
   3530.314276116019      0.034138573121      0.964463421799      0.054166307197
   3530.341848543603      0.039686180389      1.195398306770      0.051171525670
   3530.369420971188      0.036248289871      1.331561636661      0.035856665220
   3530.396993398772      0.041615508670      1.276389039336      0.023393545928
   3530.424565826357      0.056203900793      0.967790866533      0.018380788101
   3530.452138253941      0.056749263576      0.575176121626      0.015848653465
   3530.479710681526      0.043728236627      0.263971051072      0.018751626718
   3530.507283109111      0.046912177994      0.114887006492      0.042203841643
   3530.534855536695      0.071300569832      0.102043329036      0.096545944304
```

In the strongest row the mean of xx, yy and zz is 0.468, so before any further broadening σ = 3530.4 eV × (0.468/500000) × 1673 Å³/(ħc = 1973.3 eV Å) = 0.28 Mb, as 1 Å² is 100 Mb. The table's scale differs from the bands' by a constant, and on theirs that row is at 6.16 eV.

With the PAW file's arbitrary constant, the hole changes the energy by (-853.360) − (-836.438) = -16.922 eV, and the lowest empty level is at 3.628 eV. So on the scale with that constant, which isn't the photon's energy, the transitions begin at -13.294 eV. This site stands for K1.

A hole in Mn1's 1s shell, on a 2×2×1 mesh, with a net moment of 60 μB before it. The atom's own moment goes from 4.52 to 4.04 μB. The net moment is held, since making a hole flips no spin. The settings with the hole are below, and then the last cycles without it and with it.

```
ENCUT = 450
LREAL = Auto
NBANDS = 297
ISMEAR = 0
SIGMA = 0.1
ISPIN = 2
LDAU = True
LDAUL = -1 2 2 -1
LDAUU = 0.0 1.6 1.6 0.0
METAGGA = R2SCAN
ICORELEVEL = 2
CLNT = 2
CLN = 1
CLL = 0
CLZ = 1
NELECT = 516.0
NUPDOWN = 60

       N       E                     dE             d eps       ncg     rms          rms(c)
DAV:  18    -0.833935306404E+03    0.22582E-03   -0.19262E-04  3990   0.783E-02    0.309E-02
DAV:  19    -0.833935280547E+03    0.25857E-04   -0.54442E-05  3510   0.798E-02
   1 F= -.83393528E+03 E0= -.83393528E+03  d E =-.911648E-25  mag=    60.0000
the core state eigenenergies are
  13-  1s  -6473.7080  2s   -752.2328  2p   -639.3802

       N       E                     dE             d eps       ncg     rms          rms(c)
DAV:  24    -0.107067588348E+04   -0.10434E-03   -0.24801E-04  4365   0.112E-01    0.564E-02
DAV:  25    -0.107067587700E+04    0.64742E-05   -0.10936E-04  3345   0.652E-02
   1 F= -.10706759E+04 E0= -.10706758E+04  d E =-.126431E-03  mag=    60.0000
```

The transitions use 1260 bands on a 3×3×2 mesh, and are amplified 2e+06 times. These are VASP's rows round the strongest, with the energy in eV on its own scale and ε₂ along xx, yy and zz, cut of the off-diagonal columns, which aren't used:

```
   6428.623034797778      0.064202209704      0.022891155459      0.030681304738
   6428.649931431264      0.086550949666      0.021939246186      0.033979056624
   6428.676828064750      0.166609973738      0.025975361691      0.059117449800
   6428.703724698236      0.400262654771      0.026632411388      0.127387338946
   6428.730621331722      0.775163873685      0.019858869812      0.230657221432
   6428.757517965209      1.110583415393      0.013688249844      0.320172095099
   6428.784414598695      1.172866912947      0.014153848577      0.334136296860
   6428.811311232181      0.901060106981      0.019970951179      0.253281736106
   6428.838207865667      0.532512373774      0.026966570366      0.142598086677
   6428.865104499153      0.298100896248      0.031088606741      0.074806046963
   6428.892001132639      0.222955943151      0.035169954124      0.063533883313
   6428.918897766125      0.247823657080      0.043786751468      0.088671949419
   6428.945794399611      0.269872033810      0.057343004750      0.115938159155
```

In the strongest row the mean of xx, yy and zz is 0.507, so before any further broadening σ = 6428.8 eV × (0.507/2e+06) × 1673 Å³/(ħc = 1973.3 eV Å) = 0.138 Mb, as 1 Å² is 100 Mb. The table's scale differs from the bands' by a constant, and on theirs that row is at 5.95 eV.

With the PAW file's arbitrary constant, the hole changes the energy by (-1070.676) − (-833.935) = -236.741 eV, and the lowest empty level is at 0.233 eV. So on the scale with that constant, which isn't the photon's energy, the transitions begin at -236.508 eV. This site stands for Mn1.

A hole in Br1's 1s shell, on a 2×2×1 mesh, with a net moment of 60 μB before it. The net moment is held, since making a hole flips no spin. The settings with the hole are below, and then the last cycles without it and with it.

```
ENCUT = 450
LREAL = Auto
NBANDS = 297
ISMEAR = 0
SIGMA = 0.03
ISPIN = 2
LDAU = True
LDAUL = -1 2 -1 -1
LDAUU = 0.0 1.6 0.0 0.0
METAGGA = R2SCAN
ICORELEVEL = 2
CLNT = 3
CLN = 1
CLL = 0
CLZ = 1
NELECT = 516.0
NUPDOWN = 60

       N       E                     dE             d eps       ncg     rms          rms(c)
DAV:  18    -0.833940862443E+03    0.25056E-03   -0.17840E-04  3900   0.822E-02    0.276E-02
DAV:  19    -0.833940870026E+03   -0.75829E-05   -0.55818E-05  3480   0.779E-02
   1 F= -.83394087E+03 E0= -.83394087E+03  d E =-.619291E-19  mag=    60.0000
the core state eigenenergies are
  25-  1s -13386.0678  2s  -1751.5847  2p  -1548.5917  3s   -241.7259  3p   -176.3753
       3d    -67.7929

       N       E                     dE             d eps       ncg     rms          rms(c)
DAV:  15    -0.540930794042E+03   -0.12080E-05   -0.73338E-04  6150   0.114E-01    0.494E-02
DAV:  16    -0.540930781500E+03    0.12543E-04   -0.93848E-05  3720   0.685E-02
   1 F= -.54093078E+03 E0= -.54093078E+03  d E =-.109850E-14  mag=    60.0000
```

The transitions use 1260 bands on a 3×3×2 mesh, and are amplified 7e+06 times. These are VASP's rows round the strongest, with the energy in eV on its own scale and ε₂ along xx, yy and zz, cut of the off-diagonal columns, which aren't used:

```
  13323.960595954524      0.116923862646      0.309562640580      0.288678270808
  13323.986357961641      0.134249353190      0.315774639745      0.280974678505
  13324.012119968758      0.144222118932      0.315751013077      0.274356147861
  13324.037881975875      0.146122248781      0.315037938735      0.275388740450
  13324.063643982992      0.143033938234      0.336385798456      0.290620001059
  13324.089405990109      0.134011774870      0.372210558014      0.310543462873
  13324.115167997226      0.125429679480      0.385996662388      0.311359585952
  13324.140930004343      0.126143866155      0.364940730055      0.286677789417
  13324.166692011462      0.135472376303      0.324353747219      0.258689613005
  13324.192454018579      0.145265407300      0.283065369626      0.247040994265
  13324.218216025696      0.148342297292      0.252656845562      0.250041040138
  13324.243978032813      0.149308423005      0.239879127598      0.266955286048
  13324.269740039930      0.155213935512      0.240399025139      0.292270478500
```

In the strongest row the mean of xx, yy and zz is 0.274, so before any further broadening σ = 13324.1 eV × (0.274/7e+06) × 1673 Å³/(ħc = 1973.3 eV Å) = 0.0443 Mb, as 1 Å² is 100 Mb. The table's scale differs from the bands' by a constant, and on theirs that row is at 7.76 eV.

With the PAW file's arbitrary constant, the hole changes the energy by (-540.931) − (-833.941) = 293.010 eV, and the lowest empty level is at 3.301 eV. So on the scale with that constant, which isn't the photon's energy, the transitions begin at 296.311 eV. This site stands for Br1.

A hole in Br2's 1s shell, on a 2×2×1 mesh, with a net moment of 60 μB before it. The net moment is held, since making a hole flips no spin. The settings with the hole are below, and then the last cycles without it and with it.

```
ENCUT = 450
LREAL = Auto
NBANDS = 297
ISMEAR = 0
SIGMA = 0.03
ISPIN = 2
LDAU = True
LDAUL = -1 2 -1 -1
LDAUU = 0.0 1.6 0.0 0.0
METAGGA = R2SCAN
ICORELEVEL = 2
CLNT = 3
CLN = 1
CLL = 0
CLZ = 1
NELECT = 516.0
NUPDOWN = 60

       N       E                     dE             d eps       ncg     rms          rms(c)
DAV:  18    -0.833941133625E+03    0.25959E-03   -0.19110E-04  3960   0.813E-02    0.282E-02
DAV:  19    -0.833941142129E+03   -0.85036E-05   -0.55249E-05  3480   0.807E-02
   1 F= -.83394114E+03 E0= -.83394114E+03  d E =-.268192E-22  mag=    60.0000
the core state eigenenergies are
  25-  1s -13386.4002  2s  -1751.9166  2p  -1548.9236  3s   -242.0593  3p   -176.7088
       3d    -68.1263

       N       E                     dE             d eps       ncg     rms          rms(c)
DAV:  15    -0.540696818644E+03   -0.21400E-03   -0.37948E-03  7275   0.261E-01    0.988E-02
DAV:  16    -0.540696816871E+03    0.17728E-05   -0.35529E-04  5310   0.118E-01
   1 F= -.54069682E+03 E0= -.54069682E+03  d E =-.186086E-14  mag=    60.0000
```

The transitions use 1260 bands on a 3×3×2 mesh, and are amplified 7e+06 times. These are VASP's rows round the strongest, with the energy in eV on its own scale and ε₂ along xx, yy and zz, cut of the off-diagonal columns, which aren't used:

```
  13320.073018160429      0.027357501671      0.045565138981      0.006138089495
  13320.098775246342      0.023821707586      0.026066157488      0.008639742399
  13320.124532332258      0.046442623725      0.034807440037      0.024910892061
  13320.150289418174      0.110230836271      0.084553605224      0.065124406579
  13320.176046504090      0.213821098021      0.182258381562      0.125824660034
  13320.201803590004      0.306745065035      0.333907399530      0.176735967900
  13320.227560675919      0.317643648870      0.506303896173      0.179414217487
  13320.253317761835      0.236306819902      0.607696122679      0.130612657755
  13320.279074847749      0.127424247213      0.564959065803      0.068258910400
  13320.304831933665      0.053093681017      0.391573106011      0.026341925212
  13320.330589019581      0.031347837811      0.192803007862      0.010965407430
  13320.356346105496      0.054706235157      0.074891324398      0.013665456825
  13320.382103191410      0.102585951356      0.043072931544      0.024285412527
```

In the strongest row the mean of xx, yy and zz is 0.334, so before any further broadening σ = 13320.2 eV × (0.334/7e+06) × 1673 Å³/(ħc = 1973.3 eV Å) = 0.0539 Mb, as 1 Å² is 100 Mb. The table's scale differs from the bands' by a constant, and on theirs that row is at 3.87 eV.

With the PAW file's arbitrary constant, the hole changes the energy by (-540.697) − (-833.941) = 293.244 eV, and the lowest empty level is at 3.067 eV. So on the scale with that constant, which isn't the photon's energy, the transitions begin at 296.311 eV. This site stands for Br2, Br3.

### MnSe, a competing phase

Within 0.02 Å its space group is Fm-3m, and its cell of 2 atoms has these vectors in Å, which fix x, y and z: a₁ = (0.0000, 2.7274, 2.7274); a₂ = (2.7274, 0.0000, 2.7274); a₃ = (2.7274, 2.7274, 0.0000). Each atom's number in VASP's tables for this cell (a supercell has its own), its site and its fractional coordinates are:

```
  1 Mn1   0.00000 0.00000 0.00000
  2 Se1   0.50000 0.50000 0.50000
```

| Site | Atoms in the cell | Neighbours (within 1.2 times either atom's nearest, as they are or scaled by covalent radii, with no atom but hydrogen between; a cation among anions lists only those) |
| --- | --- | --- |
| Mn1 | 1 | 6 Se at 2.73 Å |
| Se1 | 1 | 6 Mn at 2.73 Å |

Its holes are made in a supercell of 26 atoms, in which a hole's images lie at least 8.6 Å away. It has no gap, so the electron stays in the cell, at the Fermi level.

A hole in Mn1's 1s shell, on a 4×4×4 mesh, with a net moment of 65 μB before it. The atom's own moment goes from 4.52 to 3.57 μB. The settings with the hole are below, and then the last cycles without it and with it.

```
ENCUT = 450
LREAL = Auto
NBANDS = 169
ISMEAR = 0
SIGMA = 0.1
ISPIN = 2
NELECT = 250.0
METAGGA = R2SCAN
ICORELEVEL = 2
CLNT = 1
CLN = 1
CLL = 0
CLZ = 1

       N       E                     dE             d eps       ncg     rms          rms(c)
DAV:  17    -0.402662105374E+03   -0.38380E-04   -0.33302E-05  9045   0.831E-02    0.212E-02
DAV:  18    -0.402662086909E+03    0.18465E-04   -0.20395E-05  6165   0.335E-02
   1 F= -.40266209E+03 E0= -.40265774E+03  d E =-.870119E-02  mag=    64.8845
the core state eigenenergies are
   1-  1s  -6470.1340  2s   -748.7011  2p   -635.8467

       N       E                     dE             d eps       ncg     rms          rms(c)
DAV:  28    -0.639175962039E+03    0.69301E-04   -0.38529E-04  9945   0.175E-01    0.821E-02
DAV:  29    -0.639175983400E+03   -0.21361E-04   -0.18453E-04  8490   0.440E-02
   1 F= -.63917598E+03 E0= -.63913695E+03  d E =-.780575E-01  mag=    63.3206
```

The transitions use 480 bands on a 5×5×5 mesh, and are amplified 2e+06 times. These are VASP's rows round the strongest, with the energy in eV on its own scale and ε₂ along xx, yy and zz, cut of the off-diagonal columns, which aren't used:

```
   6439.466466486861      0.585201239524      0.585201239524      0.585201239524
   6439.493180093265      0.635500914202      0.635500914202      0.635500914202
   6439.519893699668      0.661714041040      0.661714041040      0.661714041040
   6439.546607306071      0.694229047752      0.694229047752      0.694229047752
   6439.573320912474      0.775485286159      0.775485286159      0.775485286159
   6439.600034518877      0.876653812222      0.876653812222      0.876653812222
   6439.626748125280      0.887615042436      0.887615042436      0.887615042436
   6439.653461731683      0.790005394587      0.790005394587      0.790005394587
   6439.680175338085      0.669471317877      0.669471317877      0.669471317877
   6439.706888944488      0.600946584259      0.600946584259      0.600946584259
   6439.733602550891      0.591375196949      0.591375196949      0.591375196949
   6439.760316157294      0.573947469275      0.573947469275      0.573947469275
   6439.787029763697      0.529145832200      0.529145832200      0.529145832200
```

In the strongest row the mean of xx, yy and zz is 0.888, so before any further broadening σ = 6439.6 eV × (0.888/2e+06) × 528 Å³/(ħc = 1973.3 eV Å) = 0.0764 Mb, as 1 Å² is 100 Mb. The table's scale differs from the bands' by a constant, and on theirs that row is at 16.79 eV.

With the PAW file's arbitrary constant, the hole changes the energy by (-639.137) − (-402.658) = -236.479 eV, and the lowest empty level is at 5.433 eV, with the Fermi level at 5.431. So on the scale with that constant, which isn't the photon's energy, the transitions begin at -236.477 eV. This site stands for Mn1.

A hole in Se1's 1s shell, on a 4×4×4 mesh, with a net moment of 65 μB before it. The settings with the hole are below, and then the last cycles without it and with it.

```
ENCUT = 450
LREAL = Auto
NBANDS = 168
ISMEAR = 0
SIGMA = 0.1
ISPIN = 2
METAGGA = R2SCAN
ICORELEVEL = 2
CLNT = 2
CLN = 1
CLL = 0
CLZ = 1
NELECT = 248.0

       N       E                     dE             d eps       ncg     rms          rms(c)
DAV:  16    -0.401050099334E+03   -0.97065E-04   -0.11800E-04 10035   0.280E-02    0.412E-02
DAV:  17    -0.401050123185E+03   -0.23851E-04   -0.36745E-05  7950   0.257E-02
   1 F= -.40105012E+03 E0= -.40104578E+03  d E =-.867757E-02  mag=    64.8852
the core state eigenenergies are
  14-  1s -12567.1529  2s  -1621.2028  2p  -1429.0979  3s   -213.2456  3p   -151.9356
       3d    -50.1955

       N       E                     dE             d eps       ncg     rms          rms(c)
DAV:  11    -0.935798951746E+02   -0.50908E-04   -0.44154E-05  8565   0.169E-02    0.184E-02
DAV:  12    -0.935799035154E+02   -0.83408E-05   -0.17789E-05  6960   0.111E-02
   1 F= -.93579904E+02 E0= -.93572023E+02  d E =-.157615E-01  mag=    64.0902
```

The transitions use 480 bands on a 5×5×5 mesh, and are amplified 6e+06 times. These are VASP's rows round the strongest, with the energy in eV on its own scale and ε₂ along xx, yy and zz, cut of the off-diagonal columns, which aren't used:

```
  12514.785813505910      0.806376340577      0.806376340577      0.806376340577
  12514.810877544782      0.744998390442      0.744998390442      0.744998390442
  12514.835941583653      0.690867556049      0.690867556049      0.690867556049
  12514.861005622522      0.719459630951      0.719459630951      0.719459630951
  12514.886069661394      0.865535370277      0.865535370277      0.865535370277
  12514.911133700263      1.056874042979      1.056874042979      1.056874042979
  12514.936197739135      1.137717673528      1.137717673528      1.137717673528
  12514.961261778004      1.066211980422      1.066211980422      1.066211980422
  12514.986325816875      0.911977489606      0.911977489606      0.911977489606
  12515.011389855747      0.729768913387      0.729768913387      0.729768913387
  12515.036453894616      0.567605416329      0.567605416329      0.567605416329
  12515.061517933487      0.477480617339      0.477480617339      0.477480617339
  12515.086581972357      0.482215496097      0.482215496097      0.482215496097
```

In the strongest row the mean of xx, yy and zz is 1.14, so before any further broadening σ = 12514.9 eV × (1.14/6e+06) × 528 Å³/(ħc = 1973.3 eV Å) = 0.0634 Mb, as 1 Å² is 100 Mb. The table's scale differs from the bands' by a constant, and on theirs that row is at 11.39 eV.

With the PAW file's arbitrary constant, the hole changes the energy by (-93.572) − (-401.046) = 307.474 eV, and the lowest empty level is at 6.080 eV, with the Fermi level at 6.022. So on the scale with that constant, which isn't the photon's energy, the transitions begin at 307.531 eV. This site stands for Se1.

### KBr, a competing phase

Within 0.02 Å its space group is Fm-3m, and its cell of 2 atoms has these vectors in Å, which fix x, y and z: a₁ = (0.0000, 3.2697, 3.2697); a₂ = (3.2697, 0.0000, 3.2697); a₃ = (3.2697, 3.2697, 0.0000). Each atom's number in VASP's tables for this cell (a supercell has its own), its site and its fractional coordinates are:

```
  1 K1    0.00000 0.00000 0.00000
  2 Br1   0.50000 0.50000 0.50000
```

| Site | Atoms in the cell | Neighbours (within 1.2 times either atom's nearest, as they are or scaled by covalent radii, with no atom but hydrogen between; a cation among anions lists only those) |
| --- | --- | --- |
| K1 | 1 | 6 Br at 3.27 Å |
| Br1 | 1 | 6 K at 3.27 Å |

Its holes are made in a supercell of 26 atoms, in which a hole's images lie at least 10.3 Å away. The electron leaves the cell, whose charge a uniform background cancels.

With this electronic permittivity, from r²SCAN for independent particles, the images' energy is 0.800 eV.

(This output is printed above, under “Core-level photoemission of K5Mn5Se3Br9, polymorph S12”.)

A hole in K1's 1s shell, on a 2×2×2 mesh. The settings with the hole are below, and then the last cycles without it and with it.

```
ENCUT = 450
LREAL = Auto
NBANDS = 100
ISMEAR = 0
SIGMA = 0.03
NELECT = 184.0
METAGGA = R2SCAN
ICORELEVEL = 2
CLNT = 1
CLN = 1
CLL = 0
CLZ = 1

       N       E                     dE             d eps       ncg     rms          rms(c)
DAV:   6    -0.303926134764E+03   -0.42630E-04   -0.24376E-04  1072   0.661E-02    0.465E-02
DAV:   7    -0.303926159412E+03   -0.24648E-04   -0.19550E-04   784   0.523E-02
   1 F= -.30392616E+03 E0= -.30392616E+03  d E =-.133199E-22
the core state eigenenergies are
   1-  1s  -3555.7022  2s   -360.2197  2p   -287.1724

       N       E                     dE             d eps       ncg     rms          rms(c)
DAV:  14    -0.318891816575E+03   -0.35175E-04   -0.78391E-05   804   0.338E-02    0.986E-02
DAV:  15    -0.318891812101E+03    0.44744E-05   -0.11133E-05   528   0.169E-02
   1 F= -.31889181E+03 E0= -.31889181E+03  d E =-.639298E-40
```

The transitions use 608 bands on a 3×3×3 mesh, and are amplified 500000 times. These are VASP's rows round the strongest, with the energy in eV on its own scale and ε₂ along xx, yy and zz, cut of the off-diagonal columns, which aren't used:

```
   3530.580757242387      0.333646506158      0.333646506158      0.333646506158
   3530.605460544301      0.356181405527      0.356181405527      0.356181405527
   3530.630163846216      0.435877542164      0.435877542164      0.435877542164
   3530.654867148131      0.618117717251      0.618117717251      0.618117717251
   3530.679570450046      0.925677865830      0.925677865830      0.925677865830
   3530.704273751960      1.226849746959      1.226849746959      1.226849746959
   3530.728977053875      1.328115964928      1.328115964928      1.328115964928
   3530.753680355790      1.236428625156      1.236428625156      1.236428625156
   3530.778383657704      1.112146954911      1.112146954911      1.112146954911
   3530.803086959619      1.000343979016      1.000343979016      1.000343979016
   3530.827790261533      0.885076159992      0.885076159992      0.885076159992
   3530.852493563448      0.829151750653      0.829151750653      0.829151750653
   3530.877196865363      0.836907009382      0.836907009382      0.836907009382
```

In the strongest row the mean of xx, yy and zz is 1.33, so before any further broadening σ = 3530.7 eV × (1.33/500000) × 909 Å³/(ħc = 1973.3 eV Å) = 0.432 Mb, as 1 Å² is 100 Mb. The table's scale differs from the bands' by a constant, and on theirs that row is at 6.52 eV.

With the PAW file's arbitrary constant, the hole changes the energy by (-318.892) − (-303.926) = -14.966 eV, and the lowest empty level is at 1.905 eV. So on the scale with that constant, which isn't the photon's energy, the transitions begin at -13.060 eV. This site stands for K1.

A hole in Br1's 1s shell, on a 2×2×2 mesh. The settings with the hole are below, and then the last cycles without it and with it.

```
ENCUT = 450
LREAL = Auto
NBANDS = 99
ISMEAR = 0
SIGMA = 0.03
METAGGA = R2SCAN
ICORELEVEL = 2
CLNT = 2
CLN = 1
CLL = 0
CLZ = 1
NELECT = 182.0

       N       E                     dE             d eps       ncg     rms          rms(c)
DAV:   5    -0.301422809774E+03   -0.42327E-03   -0.17955E-04   700   0.467E-02    0.178E-02
DAV:   6    -0.301422799477E+03    0.10297E-04   -0.10719E-05   520   0.117E-02
   1 F= -.30142280E+03 E0= -.30142280E+03  d E =-.341613E-18
the core state eigenenergies are
  14-  1s -13388.2444  2s  -1753.7558  2p  -1550.7638  3s   -243.8809  3p   -178.5298
       3d    -69.9464

       N       E                     dE             d eps       ncg     rms          rms(c)
DAV:  14    -0.620017274351E+01   -0.34514E-04   -0.58707E-05   616   0.250E-02    0.149E-02
DAV:  15    -0.620018668887E+01   -0.13945E-04   -0.23961E-05   576   0.139E-02
   1 F= -.62001867E+01 E0= -.62001867E+01  d E =-.356728E-20
```

The transitions use 608 bands on a 3×3×3 mesh, and are amplified 7e+06 times. These are VASP's rows round the strongest, with the energy in eV on its own scale and ε₂ along xx, yy and zz, cut of the off-diagonal columns, which aren't used:

```
  13320.111879232163      0.638182934047      0.638182934047      0.638182934047
  13320.136269902909      0.527222771364      0.527222771364      0.527222771364
  13320.160660573652      0.545519636721      0.545519636721      0.545519636721
  13320.185051244396      0.691667184259      0.691667184259      0.691667184259
  13320.209441915142      0.890651838434      0.890651838434      0.890651838434
  13320.233832585885      1.066732555034      1.066732555034      1.066732555034
  13320.258223256631      1.104475353341      1.104475353341      1.104475353341
  13320.282613927375      0.970507435150      0.970507435150      0.970507435150
  13320.307004598119      0.832898604032      0.832898604032      0.832898604032
  13320.331395268864      0.879761408112      0.879761408112      0.879761408112
  13320.355785939608      1.039182409977      1.039182409977      1.039182409977
  13320.380176610353      1.034250642485      1.034250642485      1.034250642485
  13320.404567281097      0.790736652640      0.790736652640      0.790736652640
```

In the strongest row the mean of xx, yy and zz is 1.1, so before any further broadening σ = 13320.3 eV × (1.1/7e+06) × 909 Å³/(ħc = 1973.3 eV Å) = 0.0968 Mb, as 1 Å² is 100 Mb. The table's scale differs from the bands' by a constant, and on theirs that row is at 3.90 eV.

With the PAW file's arbitrary constant, the hole changes the energy by (-6.200) − (-301.423) = 295.223 eV, and the lowest empty level is at 1.782 eV. So on the scale with that constant, which isn't the photon's energy, the transitions begin at 297.004 eV. This site stands for Br1.

### The spectra

Each is the mean over directions and sites, broadened by a Gaussian of 0.7 eV and a Lorentzian of 0.4 eV. Energies are counted from where the reference's curve first reaches half its greatest height. Two crystals' maxima need not be the same features. So the reference's whole curve is moved, in steps of 0.01 eV up to 4 either way, and scaled, until it fits the other best by least squares, leaving out the last 4 eV. The misfit is the root mean square of what is left, as a share of the curve's own, and the shift is given only where that is under 15%. Transitions are kept up to 20 eV above the lowest empty level (30 eV for Mn), or until bands run out, so an edge with weak low states ends soon after its main peak. A charged cell's images would raise a tightly bound final state by their energy and lower a free one by as much, so they aren't corrected for. The error bar is the largest of the difference between two crystals' image energies, the fit's own uncertainty, taken as half the range of shifts whose misfit is within a tenth of the best, and the spectra's step of 0.05 eV. In S12 these sites' edges stand in for their element's other sites: K1, K2 and K5 (of 5 sites); Mn1, Mn3 and Mn5 (of 5 sites); Se1 and Se2 (of 3 sites); Br2, Br3 and Br7 (of 9 sites). In S12 the edge of Mn2 is borrowed from a site whose neighbours aren't of the same elements, so that element's curve may lack peaks. In S12 the edge of Br1, Br8 and Br9 is borrowed from a site with a core level over 0.6 eV away, or with clearly more or fewer neighbours of the nearest element, which may be of another kind or oxidation state, so a peak that rests on that borrowing may be false. For scale, the shifts' largest ± is 26% of the Gaussian's width of 0.7 eV.

#### K

The curves' zero, the half height of KMnBr3's, lies at -11.24 eV on the scale with the file's constant. The cross-sections are in Mb per atom.

| Energy (eV) | K5Mn5Se3Br9 (S12) | KMnBr3 | KBr |
| --- | --- | --- | --- |
| -6.05 | 0 | 0 | 0 |
| -5.80 | 0.000123 | 0 | 0 |
| -5.55 | 0.000183 | 0.000125 | 0.000229 |
| -5.30 | 0.000248 | 0.000202 | 0.000299 |
| -5.05 | 0.00033 | 0.000279 | 0.000361 |
| -4.80 | 0.000426 | 0.000364 | 0.000412 |
| -4.55 | 0.000533 | 0.000452 | 0.000469 |
| -4.30 | 0.00065 | 0.000558 | 0.00054 |
| -4.05 | 0.000775 | 0.000676 | 0.000627 |
| -3.80 | 0.000915 | 0.000813 | 0.00073 |
| -3.55 | 0.00109 | 0.000976 | 0.000848 |
| -3.30 | 0.00131 | 0.00118 | 0.001 |
| -3.05 | 0.00161 | 0.00143 | 0.00128 |
| -2.80 | 0.00203 | 0.00175 | 0.00161 |
| -2.55 | 0.00268 | 0.0022 | 0.00198 |
| -2.30 | 0.00371 | 0.00291 | 0.00245 |
| -2.05 | 0.00535 | 0.00406 | 0.00312 |
| -1.80 | 0.00783 | 0.00587 | 0.00411 |
| -1.55 | 0.0112 | 0.00836 | 0.00562 |
| -1.30 | 0.0152 | 0.0114 | 0.00804 |
| -1.05 | 0.0203 | 0.015 | 0.0125 |
| -0.80 | 0.0272 | 0.0201 | 0.0221 |
| -0.55 | 0.0367 | 0.0274 | 0.0413 |
| -0.30 | 0.0494 | 0.0378 | 0.0697 |
| -0.05 | 0.0643 | 0.0532 | 0.0971 |
| +0.20 | 0.0786 | 0.0736 | 0.108 |
| +0.45 | 0.0898 | 0.092 | 0.0959 |
| +0.70 | 0.0976 | 0.101 | 0.0724 |
| +0.95 | 0.102 | 0.102 | 0.0526 |
| +1.20 | 0.102 | 0.101 | 0.043 |
| +1.45 | 0.0963 | 0.1 | 0.0421 |
| +1.70 | 0.0877 | 0.101 | 0.0461 |
| +1.95 | 0.0805 | 0.102 | 0.0535 |
| +2.20 | 0.0776 | 0.104 | 0.0689 |
| +2.45 | 0.0789 | 0.107 | 0.0979 |
| +2.70 | 0.0818 | 0.108 | 0.132 |
| +2.95 | 0.0834 | 0.105 | 0.147 |
| +3.20 | 0.082 | 0.0986 | 0.135 |
| +3.45 | 0.0777 | 0.0898 | 0.112 |
| +3.70 | 0.0727 | 0.081 | 0.09 |
| +3.95 | 0.0688 | 0.0737 | 0.0733 |
| +4.20 | 0.0671 | 0.0682 | 0.0632 |
| +4.45 | 0.0677 | 0.064 | 0.0604 |
| +4.70 | 0.07 | 0.0603 | 0.0608 |
| +4.95 | 0.0733 | 0.057 | 0.0607 |
| +5.20 | 0.0769 | 0.0545 | 0.0633 |
| +5.45 | 0.0808 | 0.0535 | 0.0747 |
| +5.70 | 0.0835 | 0.0541 | 0.0918 |
| +5.95 | 0.0832 | 0.0553 | 0.101 |
| +6.20 | 0.0794 | 0.0559 | 0.0949 |
| +6.45 | 0.0737 | 0.0555 | 0.079 |
| +6.70 | 0.0678 | 0.0548 | 0.0612 |
| +6.95 | 0.0623 | 0.0534 | 0.0467 |
| +7.20 | 0.0573 | 0.0518 | 0.0383 |
| +7.45 | 0.0523 | 0.0506 | 0.0374 |
| +7.70 | 0.0476 | 0.0502 | 0.0438 |
| +7.95 | 0.044 | 0.0504 | 0.0543 |
| +8.20 | 0.0418 | 0.0504 | 0.0613 |
| +8.45 | 0.0407 | 0.0501 | 0.0608 |
| +8.70 | 0.0404 | 0.05 | 0.0567 |
| +8.95 | 0.0407 | 0.0501 | 0.0528 |
| +9.20 | 0.0414 | 0.0504 | 0.0496 |
| +9.45 | 0.0423 | 0.0507 | 0.0464 |
| +9.70 | 0.0428 | 0.0508 | 0.0437 |
| +9.95 | 0.0427 | 0.0506 | 0.0415 |
| +10.20 | 0.0423 | 0.0503 | 0.0388 |
| +10.45 | 0.0424 | 0.0503 | 0.0359 |
| +10.70 | 0.0432 | 0.0503 | 0.0344 |
| +10.95 | 0.0446 | 0.0503 | 0.0356 |
| +11.20 | 0.0468 | 0.0509 | 0.0398 |
| +11.45 | 0.0497 | 0.0521 | 0.0449 |
| +11.70 | 0.0531 | 0.054 | 0.0462 |
| +11.95 | 0.0567 | 0.0561 | 0.0419 |
| +12.20 | 0.0605 | 0.0585 | 0.0353 |
| +12.45 | 0.0644 | 0.0614 | 0.0305 |
| +12.70 | 0.0681 | 0.0649 | 0.0301 |
| +12.95 | 0.0705 | 0.0678 | 0.0338 |
| +13.20 | 0.0711 | 0.0692 | 0.0397 |
| +13.45 | 0.0704 | 0.0688 | 0.0453 |
| +13.70 | 0.069 | 0.0675 | 0.0501 |
| +13.95 | 0.0679 | 0.066 | 0.055 |
| +14.20 | 0.0675 | 0.0649 | 0.0606 |
| +14.45 | 0.0675 | 0.0643 | 0.0669 |
| +14.70 | 0.067 | 0.064 | 0.0742 |
| +14.95 | 0.0661 | 0.0637 | 0.0838 |
| +15.20 | 0.0653 | 0.0632 | 0.0971 |
| +15.45 | 0.0652 | 0.0632 | 0.112 |
| +15.70 | 0.0652 | 0.0638 | 0.124 |
| +15.95 |  | 0.0648 | 0.127 |
| +16.20 |  | 0.066 | 0.121 |
| +16.45 |  | 0.067 | 0.108 |
| +16.70 |  | 0.067 | 0.0945 |
| +16.95 |  |  | 0.0839 |

#### Mn

The curves' zero, the half height of KMnBr3's, lies at -231.02 eV on the scale with the file's constant. The cross-sections are in Mb per atom.

| Energy (eV) | K5Mn5Se3Br9 (S12) | KMnBr3 | MnSe |
| --- | --- | --- | --- |
| -8.65 | 0 | 0 | 0 |
| -8.40 | 0 | 0 | 0 |
| -8.15 | 0 | 0 | 0 |
| -7.90 | 0 | 0 | 0.0000511 |
| -7.65 | 0 | 0 | 0.0000666 |
| -7.40 | 0.000066 | 0 | 0.0000832 |
| -7.15 | 0.000091 | 0 | 0.000104 |
| -6.90 | 0.000131 | 0 | 0.000126 |
| -6.65 | 0.000198 | 0 | 0.000156 |
| -6.40 | 0.000336 | 0 | 0.0002 |
| -6.15 | 0.000645 | 0 | 0.000261 |
| -5.90 | 0.00119 | 0.000114 | 0.000348 |
| -5.65 | 0.00174 | 0.000227 | 0.00045 |
| -5.40 | 0.0019 | 0.000342 | 0.000558 |
| -5.15 | 0.00157 | 0.000409 | 0.000697 |
| -4.90 | 0.00111 | 0.000387 | 0.000923 |
| -4.65 | 0.000815 | 0.000358 | 0.0013 |
| -4.40 | 0.000728 | 0.000374 | 0.00187 |
| -4.15 | 0.000791 | 0.000429 | 0.00269 |
| -3.90 | 0.000971 | 0.000507 | 0.00378 |
| -3.65 | 0.00128 | 0.000611 | 0.00516 |
| -3.40 | 0.00176 | 0.000735 | 0.00683 |
| -3.15 | 0.00248 | 0.00088 | 0.00868 |
| -2.90 | 0.00356 | 0.00107 | 0.0105 |
| -2.65 | 0.00502 | 0.00133 | 0.0121 |
| -2.40 | 0.00673 | 0.00172 | 0.0138 |
| -2.15 | 0.0086 | 0.00229 | 0.0157 |
| -1.90 | 0.0108 | 0.00304 | 0.0176 |
| -1.65 | 0.0136 | 0.00387 | 0.0191 |
| -1.40 | 0.0165 | 0.00482 | 0.0203 |
| -1.15 | 0.0192 | 0.00616 | 0.022 |
| -0.90 | 0.0218 | 0.00844 | 0.0252 |
| -0.65 | 0.0252 | 0.0127 | 0.0297 |
| -0.40 | 0.0303 | 0.0202 | 0.0339 |
| -0.15 | 0.0367 | 0.0317 | 0.0368 |
| +0.10 | 0.0429 | 0.0466 | 0.0387 |
| +0.35 | 0.0475 | 0.0617 | 0.0409 |
| +0.60 | 0.0507 | 0.0724 | 0.0437 |
| +0.85 | 0.053 | 0.0753 | 0.0458 |
| +1.10 | 0.0552 | 0.0728 | 0.0465 |
| +1.35 | 0.0575 | 0.071 | 0.0467 |
| +1.60 | 0.0599 | 0.0726 | 0.0474 |
| +1.85 | 0.0615 | 0.0761 | 0.0481 |
| +2.10 | 0.0623 | 0.0793 | 0.048 |
| +2.35 | 0.0632 | 0.0807 | 0.0468 |
| +2.60 | 0.0638 | 0.0804 | 0.0449 |
| +2.85 | 0.0628 | 0.0788 | 0.0426 |
| +3.10 | 0.0601 | 0.0749 | 0.0405 |
| +3.35 | 0.0566 | 0.0688 | 0.0391 |
| +3.60 | 0.0529 | 0.0617 | 0.038 |
| +3.85 | 0.0495 | 0.0548 | 0.0366 |
| +4.10 | 0.0464 | 0.0482 | 0.0348 |
| +4.35 | 0.0434 | 0.0423 | 0.0332 |
| +4.60 | 0.0408 | 0.037 | 0.0324 |
| +4.85 | 0.0391 | 0.0325 | 0.0327 |
| +5.10 | 0.0379 | 0.0288 | 0.0345 |
| +5.35 | 0.0369 | 0.0258 | 0.0377 |
| +5.60 | 0.0359 | 0.0239 | 0.0416 |
| +5.85 | 0.0352 | 0.0231 | 0.0441 |
| +6.10 | 0.0348 | 0.0233 | 0.0437 |
| +6.35 | 0.0346 | 0.0242 | 0.0416 |
| +6.60 | 0.0346 | 0.0256 | 0.0402 |
| +6.85 | 0.0349 | 0.027 | 0.0407 |
| +7.10 | 0.0351 | 0.0281 | 0.042 |
| +7.35 | 0.0351 | 0.0294 | 0.0424 |
| +7.60 | 0.0346 | 0.0314 | 0.0414 |
| +7.85 | 0.0337 | 0.0347 | 0.0398 |
| +8.10 | 0.0327 | 0.0382 | 0.0383 |
| +8.35 | 0.0322 | 0.0403 | 0.037 |
| +8.60 | 0.0326 | 0.0402 | 0.036 |
| +8.85 | 0.0335 | 0.0385 | 0.0357 |
| +9.10 | 0.0345 | 0.0361 | 0.0363 |
| +9.35 | 0.0349 | 0.0339 | 0.0368 |
| +9.60 | 0.0346 | 0.0324 | 0.0369 |
| +9.85 | 0.0336 | 0.0318 | 0.0372 |
| +10.10 | 0.0323 | 0.0321 | 0.0385 |
| +10.35 | 0.0311 | 0.0327 | 0.0404 |
| +10.60 | 0.0305 | 0.033 | 0.0414 |
| +10.85 | 0.0307 | 0.0329 | 0.0406 |
| +11.10 | 0.0316 | 0.0322 | 0.039 |
| +11.35 | 0.0326 | 0.0315 | 0.0376 |
| +11.60 | 0.0333 | 0.0312 | 0.0363 |
| +11.85 | 0.0337 | 0.0318 | 0.0347 |
| +12.10 | 0.0342 | 0.0331 | 0.0329 |
| +12.35 | 0.0351 | 0.0347 | 0.0311 |
| +12.60 | 0.0362 | 0.0359 | 0.0299 |
| +12.85 | 0.0368 | 0.0362 | 0.0295 |
| +13.10 | 0.0366 | 0.0357 | 0.0295 |
| +13.35 | 0.0362 | 0.0346 | 0.0297 |
| +13.60 | 0.0357 | 0.0332 | 0.0299 |
| +13.85 | 0.035 | 0.0318 | 0.0303 |
| +14.10 | 0.0342 | 0.0307 | 0.0312 |
| +14.35 | 0.0337 | 0.0303 | 0.0326 |
| +14.60 | 0.0334 | 0.0306 | 0.0338 |
| +14.85 | 0.0333 | 0.031 | 0.0344 |
| +15.10 | 0.0333 | 0.0315 | 0.0342 |
| +15.35 | 0.0331 | 0.0319 | 0.0336 |
| +15.60 | 0.033 | 0.0324 | 0.0333 |
| +15.85 | 0.0332 | 0.0331 | 0.0332 |
| +16.10 | 0.0336 | 0.034 | 0.0332 |
| +16.35 | 0.0339 | 0.035 | 0.0334 |
| +16.60 | 0.0339 | 0.0357 | 0.0341 |
| +16.85 | 0.0338 | 0.036 | 0.035 |
| +17.10 | 0.0335 | 0.0357 | 0.0355 |
| +17.35 | 0.0333 | 0.0349 | 0.0357 |
| +17.60 | 0.0333 | 0.0343 | 0.0354 |
| +17.85 | 0.0334 | 0.0342 | 0.0349 |
| +18.10 | 0.0336 | 0.0347 | 0.0342 |
| +18.35 | 0.0337 | 0.0354 | 0.0337 |
| +18.60 | 0.0335 | 0.0362 | 0.0339 |
| +18.85 | 0.0331 | 0.0368 | 0.0347 |
| +19.10 | 0.0329 | 0.0369 | 0.0353 |
| +19.35 | 0.0331 | 0.0366 | 0.0357 |
| +19.60 | 0.0336 | 0.0359 | 0.0364 |
| +19.85 | 0.0341 | 0.0352 | 0.038 |
| +20.10 | 0.0345 | 0.0345 | 0.0396 |
| +20.35 | 0.0347 | 0.0341 | 0.04 |
| +20.60 | 0.0346 | 0.0339 | 0.0389 |
| +20.85 | 0.0344 | 0.0337 | 0.0371 |
| +21.10 | 0.0344 | 0.0334 | 0.0358 |
| +21.35 | 0.0347 | 0.0333 | 0.0353 |
| +21.60 | 0.0353 | 0.0332 | 0.035 |
| +21.85 | 0.0359 | 0.0331 | 0.0343 |
| +22.10 | 0.036 | 0.033 | 0.0328 |
| +22.35 | 0.0358 | 0.0328 | 0.0307 |
| +22.60 | 0.0354 | 0.0326 | 0.0291 |
| +22.85 | 0.0346 | 0.0324 | 0.0287 |
| +23.10 | 0.0337 | 0.0322 | 0.029 |
| +23.35 |  | 0.0319 | 0.0287 |

#### Se

The curves' zero, the half height of MnSe's, lies at 310.04 eV on the scale with the file's constant. The cross-sections are in Mb per atom.

| Energy (eV) | K5Mn5Se3Br9 (S12) | MnSe |
| --- | --- | --- |
| -5.70 | 0.000123 | 0.000112 |
| -5.45 | 0.000151 | 0.00014 |
| -5.20 | 0.000179 | 0.000171 |
| -4.95 | 0.00021 | 0.000203 |
| -4.70 | 0.000247 | 0.000238 |
| -4.45 | 0.000295 | 0.000282 |
| -4.20 | 0.000356 | 0.00034 |
| -3.95 | 0.000437 | 0.000419 |
| -3.70 | 0.000544 | 0.000534 |
| -3.45 | 0.000678 | 0.00071 |
| -3.20 | 0.000853 | 0.000989 |
| -2.95 | 0.00114 | 0.00144 |
| -2.70 | 0.00169 | 0.00216 |
| -2.45 | 0.00274 | 0.00328 |
| -2.20 | 0.00424 | 0.0049 |
| -1.95 | 0.00577 | 0.00711 |
| -1.70 | 0.00735 | 0.00985 |
| -1.45 | 0.00999 | 0.0128 |
| -1.20 | 0.0147 | 0.0153 |
| -0.95 | 0.021 | 0.0169 |
| -0.70 | 0.0264 | 0.0179 |
| -0.45 | 0.0287 | 0.0191 |
| -0.20 | 0.0283 | 0.0209 |
| +0.05 | 0.0269 | 0.0229 |
| +0.30 | 0.0254 | 0.0241 |
| +0.55 | 0.0235 | 0.0235 |
| +0.80 | 0.0222 | 0.0214 |
| +1.05 | 0.0226 | 0.0195 |
| +1.30 | 0.0248 | 0.0193 |
| +1.55 | 0.0278 | 0.0213 |
| +1.80 | 0.0303 | 0.0248 |
| +2.05 | 0.0316 | 0.0289 |
| +2.30 | 0.0316 | 0.0327 |
| +2.55 | 0.0313 | 0.0355 |
| +2.80 | 0.0316 | 0.0367 |
| +3.05 | 0.0326 | 0.0369 |
| +3.30 | 0.0335 | 0.0373 |
| +3.55 | 0.034 | 0.0392 |
| +3.80 | 0.0342 | 0.0419 |
| +4.05 | 0.0343 | 0.0439 |
| +4.30 | 0.0342 | 0.044 |
| +4.55 | 0.0342 | 0.0426 |
| +4.80 | 0.0346 | 0.0403 |
| +5.05 | 0.0352 | 0.0379 |
| +5.30 | 0.0352 | 0.0355 |
| +5.55 | 0.0336 | 0.0329 |
| +5.80 | 0.0307 | 0.0302 |
| +6.05 | 0.0273 | 0.0275 |
| +6.30 | 0.0239 | 0.0248 |
| +6.55 | 0.0209 | 0.0226 |
| +6.80 | 0.0184 | 0.0209 |
| +7.05 | 0.0167 | 0.0195 |
| +7.30 | 0.0156 | 0.0183 |
| +7.55 | 0.015 | 0.0177 |
| +7.80 | 0.0146 | 0.0177 |
| +8.05 | 0.0143 | 0.0177 |
| +8.30 | 0.0141 | 0.0169 |
| +8.55 | 0.014 | 0.0153 |
| +8.80 | 0.0138 | 0.014 |
| +9.05 | 0.0135 | 0.0137 |
| +9.30 | 0.0135 | 0.0142 |
| +9.55 | 0.0137 | 0.0144 |
| +9.80 | 0.0141 | 0.0138 |
| +10.05 | 0.0142 | 0.0128 |
| +10.30 | 0.014 | 0.0119 |
| +10.55 | 0.0136 | 0.0113 |
| +10.80 | 0.0133 | 0.0111 |
| +11.05 | 0.0133 | 0.0111 |
| +11.30 | 0.0136 | 0.0115 |
| +11.55 | 0.0142 | 0.0121 |
| +11.80 | 0.0152 | 0.0126 |
| +12.05 | 0.0163 | 0.013 |
| +12.30 | 0.0173 | 0.014 |
| +12.55 | 0.0182 | 0.0159 |
| +12.80 | 0.019 | 0.0182 |
| +13.05 | 0.0197 | 0.02 |
| +13.30 | 0.0204 | 0.0209 |
| +13.55 | 0.0212 | 0.021 |
| +13.80 | 0.022 | 0.0209 |
| +14.05 | 0.0227 | 0.0205 |
| +14.30 | 0.0231 | 0.0197 |
| +14.55 | 0.023 | 0.0186 |
| +14.80 | 0.0222 | 0.0176 |
| +15.05 | 0.0213 | 0.0171 |
| +15.30 | 0.0206 | 0.017 |
| +15.55 | 0.0202 | 0.0172 |
| +15.80 | 0.0201 | 0.0176 |
| +16.05 | 0.02 | 0.0183 |
| +16.30 |  | 0.0193 |

#### Br

The curves' zero, the half height of KMnBr3's, lies at 299.12 eV on the scale with the file's constant. The cross-sections are in Mb per atom.

| Energy (eV) | K5Mn5Se3Br9 (S12) | KMnBr3 | KBr |
| --- | --- | --- | --- |
| -6.30 | 0.0000672 | 0.0000754 | 0 |
| -6.05 | 0.000083 | 0.000088 | 0 |
| -5.80 | 0.000103 | 0.000109 | 0.0000748 |
| -5.55 | 0.000129 | 0.000136 | 0.000106 |
| -5.30 | 0.000158 | 0.000168 | 0.000133 |
| -5.05 | 0.000192 | 0.000207 | 0.000161 |
| -4.80 | 0.000233 | 0.000255 | 0.000192 |
| -4.55 | 0.000283 | 0.000314 | 0.000224 |
| -4.30 | 0.000345 | 0.000394 | 0.000261 |
| -4.05 | 0.000425 | 0.000503 | 0.0003 |
| -3.80 | 0.000534 | 0.000669 | 0.000344 |
| -3.55 | 0.000697 | 0.000957 | 0.000401 |
| -3.30 | 0.000968 | 0.00151 | 0.000476 |
| -3.05 | 0.00145 | 0.00249 | 0.000574 |
| -2.80 | 0.00231 | 0.00404 | 0.000702 |
| -2.55 | 0.0037 | 0.0063 | 0.00088 |
| -2.30 | 0.00574 | 0.00915 | 0.00114 |
| -2.05 | 0.00847 | 0.0116 | 0.00154 |
| -1.80 | 0.0114 | 0.0127 | 0.00214 |
| -1.55 | 0.0134 | 0.0125 | 0.00308 |
| -1.30 | 0.0138 | 0.0116 | 0.00494 |
| -1.05 | 0.0134 | 0.0101 | 0.0087 |
| -0.80 | 0.0134 | 0.00914 | 0.0148 |
| -0.55 | 0.0145 | 0.00974 | 0.0226 |
| -0.30 | 0.0168 | 0.0124 | 0.0313 |
| -0.05 | 0.0197 | 0.0165 | 0.0383 |
| +0.20 | 0.0223 | 0.0206 | 0.0395 |
| +0.45 | 0.0242 | 0.0235 | 0.0353 |
| +0.70 | 0.0254 | 0.0253 | 0.03 |
| +0.95 | 0.0262 | 0.0268 | 0.026 |
| +1.20 | 0.027 | 0.0284 | 0.0227 |
| +1.45 | 0.0278 | 0.0301 | 0.0195 |
| +1.70 | 0.0287 | 0.0315 | 0.0166 |
| +1.95 | 0.03 | 0.0325 | 0.0153 |
| +2.20 | 0.0315 | 0.0332 | 0.0167 |
| +2.45 | 0.0326 | 0.0338 | 0.0203 |
| +2.70 | 0.0326 | 0.0339 | 0.0241 |
| +2.95 | 0.0314 | 0.0333 | 0.0265 |
| +3.20 | 0.0296 | 0.0317 | 0.0269 |
| +3.45 | 0.0275 | 0.0294 | 0.0254 |
| +3.70 | 0.0252 | 0.027 | 0.0226 |
| +3.95 | 0.0229 | 0.0249 | 0.0205 |
| +4.20 | 0.0209 | 0.0232 | 0.0214 |
| +4.45 | 0.0192 | 0.0216 | 0.0257 |
| +4.70 | 0.0179 | 0.0198 | 0.0308 |
| +4.95 | 0.0169 | 0.018 | 0.0323 |
| +5.20 | 0.0161 | 0.0165 | 0.0277 |
| +5.45 | 0.0155 | 0.0151 | 0.0205 |
| +5.70 | 0.0149 | 0.0138 | 0.0153 |
| +5.95 | 0.0146 | 0.0125 | 0.0128 |
| +6.20 | 0.0142 | 0.0113 | 0.0114 |
| +6.45 | 0.0136 | 0.0103 | 0.00967 |
| +6.70 | 0.0129 | 0.00948 | 0.00755 |
| +6.95 | 0.0122 | 0.00906 | 0.00568 |
| +7.20 | 0.0116 | 0.00895 | 0.00466 |
| +7.45 | 0.011 | 0.00912 | 0.00458 |
| +7.70 | 0.0105 | 0.00943 | 0.00552 |
| +7.95 | 0.0103 | 0.00969 | 0.00785 |
| +8.20 | 0.0102 | 0.00984 | 0.0117 |
| +8.45 | 0.0103 | 0.00996 | 0.0161 |
| +8.70 | 0.0105 | 0.0101 | 0.0194 |
| +8.95 | 0.0107 | 0.0102 | 0.0208 |
| +9.20 | 0.011 | 0.0103 | 0.0208 |
| +9.45 | 0.0113 | 0.0104 | 0.0198 |
| +9.70 | 0.0115 | 0.0106 | 0.0183 |
| +9.95 | 0.0115 | 0.011 | 0.0164 |
| +10.20 | 0.0116 | 0.0114 | 0.0145 |
| +10.45 | 0.0117 | 0.0121 | 0.0134 |
| +10.70 | 0.012 | 0.0129 | 0.0136 |
| +10.95 | 0.0125 | 0.0139 | 0.0149 |
| +11.20 | 0.0133 | 0.0151 | 0.0167 |
| +11.45 | 0.014 | 0.0164 | 0.0179 |
| +11.70 | 0.0148 | 0.0176 | 0.0182 |
| +11.95 | 0.0157 | 0.0188 | 0.0182 |
| +12.20 | 0.0168 | 0.02 | 0.0189 |
| +12.45 | 0.0181 | 0.021 | 0.0205 |
| +12.70 | 0.0193 | 0.0219 | 0.0219 |
| +12.95 | 0.0204 | 0.0225 | 0.0222 |
| +13.20 | 0.0213 | 0.0228 | 0.0217 |
| +13.45 | 0.0219 | 0.0228 | 0.0215 |
| +13.70 | 0.0223 | 0.0227 | 0.0216 |
| +13.95 | 0.0225 | 0.0225 | 0.0215 |
| +14.20 | 0.0225 | 0.0226 | 0.0212 |
| +14.45 | 0.0225 | 0.023 | 0.0209 |
| +14.70 | 0.0226 | 0.0237 | 0.0212 |
| +14.95 | 0.0229 | 0.0245 | 0.0212 |
| +15.20 | 0.0231 | 0.025 | 0.0202 |
| +15.45 | 0.0232 | 0.025 | 0.0187 |
| +15.70 |  | 0.0245 | 0.0174 |
| +15.95 |  | 0.0238 | 0.0164 |
| +16.20 |  |  | 0.0159 |
| +16.45 |  |  | 0.0157 |
| +16.70 |  |  | 0.0159 |

| Element | Phase | Fitted shift (eV) | The fit's uncertainty (eV) | Difference of image energies (eV) |
| --- | --- | --- | --- | --- |
| Br | K5Mn5Se3Br9 (S12) | -0.01 | 0.18 | 0.05 |

| Element | Phase | Reference | Up to five most prominent maxima, in eV (height in Mb) | Misfit to the reference (%) | Shift that aligns them (eV) |
| --- | --- | --- | --- | --- | --- |
| K | K5Mn5Se3Br9 (S12) | KMnBr3 | +1.0 (0.103), +2.9 (0.0834), +5.8 (0.0838), +13.1 (0.0711) | 18.7 | shapes differ |
| K | KMnBr3 | KMnBr3 | +2.6 (0.108), +13.2 (0.0692) | the reference |  |
| K | KBr | KMnBr3 | +0.2 (0.108), +2.9 (0.147), +5.9 (0.101), +8.3 (0.0619), +15.9 (0.128) | 36.4 | shapes differ |
| Mn | K5Mn5Se3Br9 (S12) | KMnBr3 | +2.6 (0.0638), +9.4 (0.0349), +12.9 (0.0368), +22.0 (0.036) | 19.0 | shapes differ |
| Mn | KMnBr3 | KMnBr3 | +0.8 (0.0753), +2.4 (0.0807), +8.4 (0.0405), +12.8 (0.0362), +19.0 (0.0369) | the reference |  |
| Mn | MnSe | KMnBr3 | +1.9 (0.0482), +5.9 (0.0443), +7.3 (0.0424), +10.6 (0.0414), +20.3 (0.0401) | 31.5 | shapes differ |
| Se | K5Mn5Se3Br9 (S12) | MnSe | -0.4 (0.0288), +5.2 (0.0354), +14.3 (0.0231) | 15.8 | shapes differ |
| Se | MnSe | MnSe | +0.3 (0.0241), +4.2 (0.0442), +13.5 (0.021) | the reference |  |
| Br | K5Mn5Se3Br9 (S12) | KMnBr3 | +2.6 (0.0327) | 11.4 | -0.01 ± 0.18 |
| Br | KMnBr3 | KMnBr3 | -1.7 (0.0127), +2.7 (0.034), +15.3 (0.025) | the reference |  |
| Br | KBr | KMnBr3 | +0.1 (0.0398), +3.2 (0.027), +4.9 (0.0325), +9.1 (0.021), +12.9 (0.0222) | 41.7 | shapes differ |

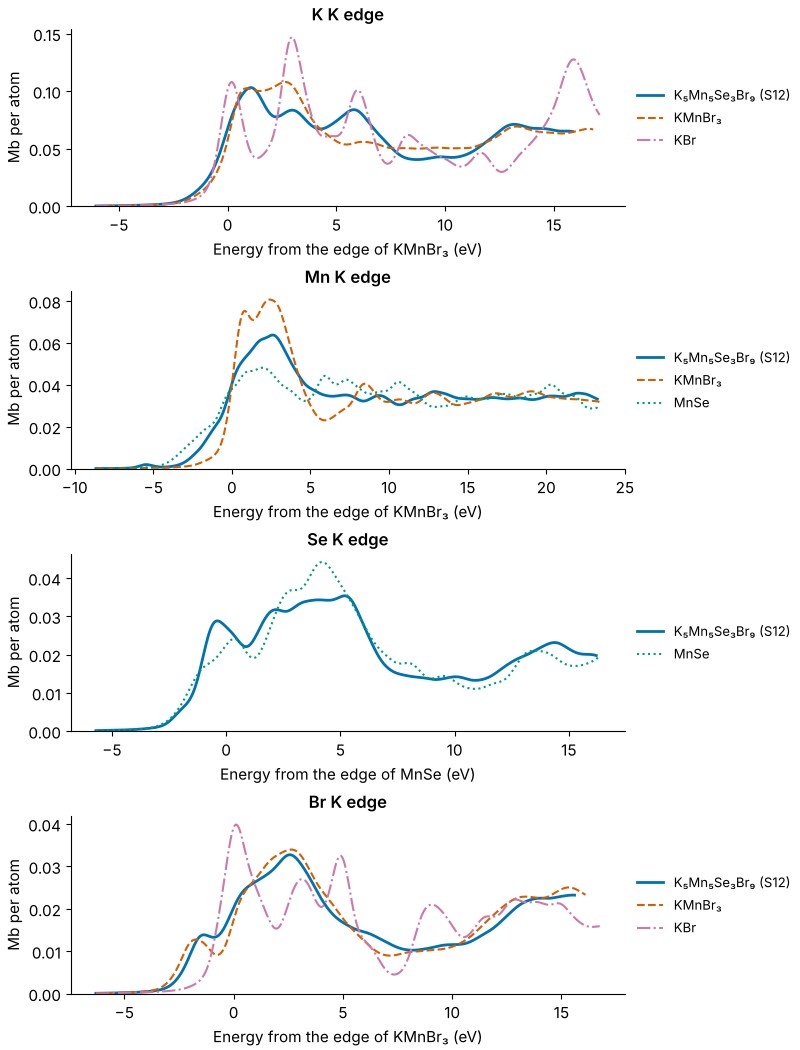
The K edges of a powder of K5Mn5Se3Br9 (S12) and of its competing phases, with a whole core hole, in r²SCAN+U (with no U in MnSe). Lines are broadened by a Gaussian of 0.7 eV and a Lorentzian of 0.4 eV. The hole's lifetime isn't included, and would blur a heavy element's edge much more.

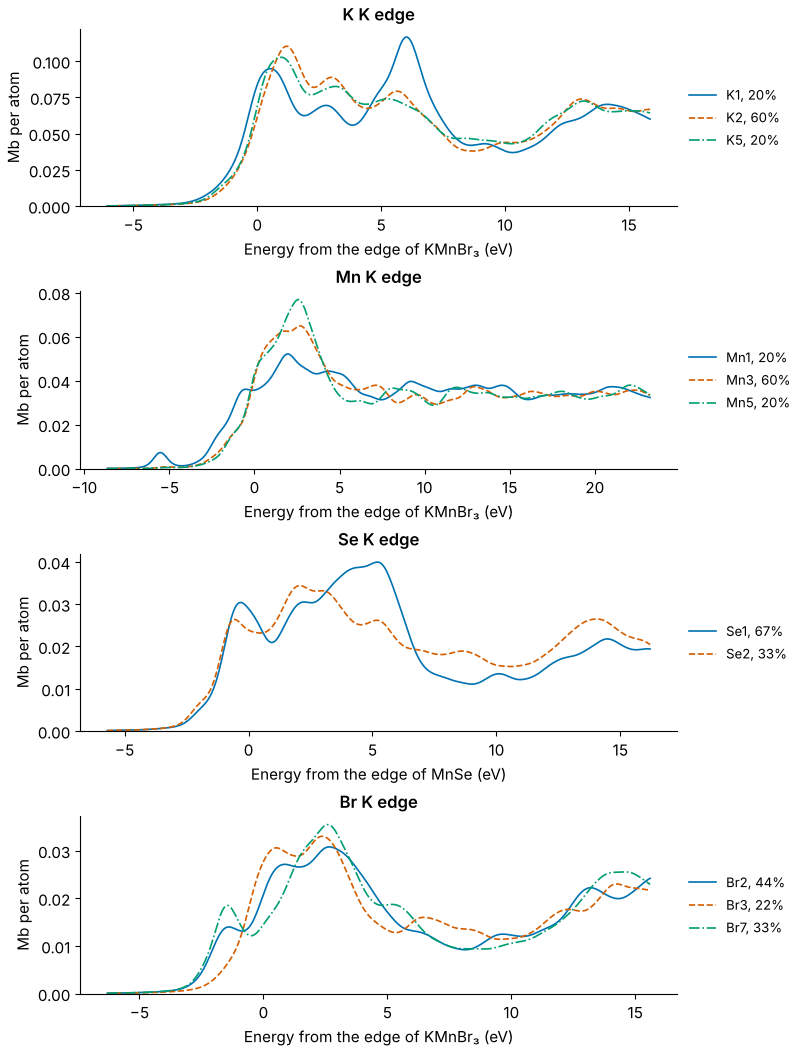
The K edges of single sites of K5Mn5Se3Br9 (S12), each with the share of the element's atoms that it stands for.


Each is the whole time from the start to the converged result. Like runs can differ several times over from one machine to another.

```
```

## Surface energies, cleavage and equilibrium shape of K₅Mn₅Se₃Br₉, polymorph S12

### Set-up

The slabs are cut from polymorph S12, as DFT relaxed it. Some spins start up and the others down, as in the lowest order that fits the crystal's cell by the magnetic study's r²SCAN+U in our DFT code. No other order or filling of the orbitals was tried in the slabs. Here U is 1.6 eV on Mn, as calculated for polymorph F1. The crystal's cell and atoms were relaxed without U, and are kept. Miller indices refer to the conventional Pm cell with a = 12.310, b = 4.015 and c = 12.594 Å, α = 90.0°, β = 96.4° and γ = 90.0°.

A face's energy γ is what it costs to make a unit of its area, found from a slab with two faces: γ = (E_slab − N e_crystal)/2A, where the slab has N atoms and A is the area of one side. It sets which faces a crystal shows, where it cleaves, and how much small particles or thin films pay for their surface.

The many faces and cuts are ranked first in PET-OMat, an open machine-learned potential trained on PBE and PBE+U, with the D3 dispersion correction added. D3 alone treats Mn as Cu. The faces tried are the lattice's densest planes and those whose planes of atoms lie furthest apart. Each is cut between every two planes of atoms, through a plane whose atoms can be shared between the two sides, and along the path that breaks the weakest bonds, which needn't be flat. Every slab has the crystal's own composition. The lowest cuts are relaxed with their middle held, first in their own symmetry and then after a random shake of 0.1 Å.

### The ranking in PET-OMat

| Face | Spacing of lattice planes (Å) | Widest empty space between planes of atoms (Å) | Faces of its kind, with their opposites |
| --- | --- | --- | --- |
| (001) | 12.51 | 1.41 | 2 |
| (100) | 12.23 | 1.30 | 2 |
| (1 0 −1) | 9.28 | 1.70 | 2 |
| (101) | 8.29 | 1.20 | 2 |
| (1 0 −2) | 5.84 | 0.79 | 2 |
| (2 0 −1) | 5.76 | 0.80 | 2 |
| (102) | 5.33 | 0.63 | 2 |
| (201) | 5.27 | 0.49 | 2 |
| (1 0 −3) | 4.09 | 0.55 | 2 |
| (010) | 4.01 | 2.00 | 2 |

For the cuts that were relaxed the program returned the following, with energies in J/m². Each relaxation has at most 90 steps, and a shake is kept only if it gains over 0.02 J/m² and 4%. A result is rejected if an atom moves over 3 Å, atoms come too close, the slab swells by 2.4 Å or its surface energy falls below −0.03 J/m², which may also drop a real reconstruction. Broken bonds are counted for one surface cell, whose area is given. A bond's cutoff is put in the widest gap among that pair's distances in the crystal, between 1.15 and 1.4 times the shortest, which gives 4.10 Å for K–Br, 3.22 Å for Mn–Br, 4.04 Å for K–Se and 3.20 Å for Mn–Se.

| Face | Atoms | Area (Å²) | Like sides | Broken bonds | Largest move (Å) | As cut | Relaxed | Shaken |
| --- | --- | --- | --- | --- | --- | --- | --- | --- |
| (1 0 −1) | 44 | 66.6 | no | 12 K–Br | 0.67 | 0.398 | 0.297 | 0.297 |
| (001) | 88 | 98.8 | no | 15 K–Br, 1 K–Se | 0.47 | 0.397 | 0.322 | 0.322 |
| (001) | 88 | 98.8 | no | 14 K–Br, 2 Mn–Br | 0.43 | 0.392 | 0.324 | 0.324 |
| (100) | 88 | 101.1 | no | 15 K–Br, 3 K–Se | 0.68 | 0.423 | 0.332 | 0.332 |
| (101) | 88 | 149.1 | no | 14 K–Br, 3 K–Se, 4 Mn–Se, 4 Mn–Br | 1.37 | 0.509 | 0.337 | 0.332 |
| (1 0 −1) | 88 | 133.3 | no | 25 K–Br, 1 K–Se | 0.73 | 0.443 | 0.338 | 0.329 |
| (100) | 88 | 101.1 | no | 14 K–Br, 2 Mn–Br | 0.42 | 0.405 | 0.340 | 0.340 |
| (102) | 66 | 116.0 | no | 1 Mn–Br, 12 K–Br, 2 Mn–Se, 1 K–Se | 0.78 | 0.442 | 0.346 | 0.346 |
| (201) | 66 | 117.4 | no | 1 Mn–Br, 12 K–Br, 2 Mn–Se, 2 K–Se | 1.09 | 0.458 | 0.358 | 0.358 |
| (1 0 −1) | 88 | 133.3 | no | 25 K–Br | 0.62 | 0.451 | 0.358 | 0.353 |
| (102) | 66 | 116.0 | no | 3 Mn–Se, 2 Mn–Br, 12 K–Br, 1 K–Se | 1.73 | 0.521 | 0.371 | 0.371 |
| (101) | 44 | 74.6 | no | 11 K–Br, 2 K–Se | 0.62 | 0.505 | 0.381 | 0.378 |
| (001) | 44 | 49.4 | no | 9 K–Br | 0.80 | 0.475 | 0.384 | 0.384 |
| (1 0 −1) | 88 | 133.3 | no | 25 K–Br, 1 K–Se | 0.75 | 0.502 | 0.387 | 0.385 |
| (010) | 66 | 154.1 | no | 14 K–Br, 5 Mn–Se, 4 Mn–Br | 1.87 | 0.625 | 0.390 | 0.390 |
| (100) | 88 | 101.1 | no | 14 K–Br, 2 Mn–Br | 1.08 | 0.499 | 0.391 | 0.391 |
| (010) | 66 | 154.1 | no | 14 K–Br, 4 Mn–Br, 5 Mn–Se | 1.87 | 0.625 | 0.391 | 0.391 |
| (201) | 132 | 234.9 | no | 5 Mn–Se, 3 Mn–Br, 24 K–Br, 4 K–Se | 2.73 | 0.558 | 0.396 (cut to 40 steps, as more were rejected) | rejected |
| (201) | 66 | 117.4 | no | 3 Mn–Se, 1 Mn–Br, 12 K–Br, 2 K–Se | 1.58 | 0.559 | 0.397 | 0.397 |
| (102) | 132 | 231.9 | no | 25 K–Br, 3 K–Se, 6 Mn–Se, 4 Mn–Br | 1.89 | 0.545 | 0.397 | 0.397 |
| (001) | 44 | 49.4 | no | 8 K–Br | 0.60 | 0.490 | 0.404 | 0.401 |
| (1 0 −2) | 66 | 105.9 | no | 21 K–Br | 0.51 | 0.486 | 0.405 | 0.403 |
| (100) | 44 | 50.6 | no | 9 K–Br | 0.38 | 0.495 | 0.405 | 0.405 |
| (201) | 66 | 117.4 | no | 2 Mn–Se, 11 K–Br, 3 Mn–Br, 2 K–Se | 2.09 | 0.545 | 0.407 | 0.407 |
| (1 0 −2) | 66 | 105.9 | no | 12 K–Br, 3 Mn–Br | 0.88 | 0.512 | 0.408 | 0.408 |
| (101) | 44 | 74.6 | no | 2 Mn–Se, 7 K–Br, 1 Mn–Br | 0.96 | 0.535 | 0.408 | 0.408 |
| (2 0 −1) | 66 | 107.5 | no | 21 K–Br | 0.70 | 0.494 | 0.410 | 0.411 |
| (102) | 66 | 116.0 | no | 2 Mn–Se, 11 K–Br, 3 Mn–Br, 1 K–Se | 2.07 | 0.532 | 0.413 | 0.413 |
| (001) | 44 | 49.4 | no | 1 K–Se, 1 Mn–Br, 3 K–Br | 0.51 | 0.478 | 0.418 | 0.418 |
| (101) | 44 | 74.6 | no | 8 K–Br, 2 Mn–Br, 2 Mn–Se | 2.00 | 0.568 | 0.425 | 0.424 |
| (1 0 −3) | 132 | 302.4 | no | 7 Mn–Se, 7 Mn–Br, 34 K–Br, 2 K–Se | 2.34 | 0.619 | 0.426 | 0.426 |
| (2 0 −1) | 66 | 107.5 | no | 11 K–Br, 3 Mn–Se, 2 Mn–Br | 0.64 | 0.525 | 0.432 | 0.432 |
| (010) | 66 | 154.1 | no | 14 K–Br, 4 Mn–Br, 5 Mn–Se | 1.74 | 0.633 | 0.432 | 0.432 |
| (010) | 66 | 154.1 | no | 14 K–Br, 4 Mn–Br, 5 Mn–Se | 1.64 | 0.606 | 0.434 | 0.434 |
| (1 0 −2) | 66 | 105.9 | no | 20 K–Br | 2.15 | 0.603 | 0.437 | 0.433 |
| (100) | 44 | 50.6 | no | 7 K–Br, 2 K–Se | 0.47 | 0.540 | 0.437 | 0.437 |
| (2 0 −1) | 66 | 107.5 | no | 20 K–Br, 1 K–Se | 2.49 | 0.593 | 0.480 | 0.443 |
| (102) | 66 | 116.0 | no | 20 K–Br, 2 K–Se | 0.84 | 0.530 | 0.446 | 0.446 |
| (1 0 −2) | 66 | 105.9 | no | 11 K–Br, 5 Mn–Se, 1 Mn–Br, 1 K–Se | 2.79 | 0.663 | 0.447 | 0.447 |
| (1 0 −2) | 132 | 211.7 | no | 24 K–Br, 10 Mn–Se, 2 Mn–Br, 2 K–Se | 1.87 | 0.669 | 0.448 | 0.448 |
| (1 0 −3) | 66 | 151.2 | no | 15 K–Br, 4 Mn–Br, 1 K–Se | 0.51 | 0.517 | 0.457 | 0.454 |
| (101) | 44 | 74.6 | no | 2 Mn–Se, 2 Mn–Br, 6 K–Br, 1 K–Se | 1.34 | 0.596 | 0.462 | 0.462 |
| (102) | 66 | 116.0 | no | 19 K–Br, 2 K–Se | 0.50 | 0.533 | 0.463 | 0.463 |
| (201) | 66 | 117.4 | no | 20 K–Br, 2 K–Se | 0.51 | 0.537 | 0.465 | 0.456 |
| (201) | 66 | 117.4 | no | 18 K–Br, 4 K–Se | 0.67 | 0.554 | 0.471 | 0.471 |
| (1 0 −3) | 66 | 151.2 | no | 14 K–Br, 2 K–Se, 3 Mn–Se, 5 Mn–Br | 0.77 | 0.591 | 0.475 | 0.475 |
| (1 0 −3) | 66 | 151.2 | no | 28 K–Br | 2.41 | 0.580 | 0.478 | 0.478 |
| (2 0 −1) | 66 | 107.5 | no | 6 K–Br, 4 Mn–Br, 1 K–Se, 3 Mn–Se | 0.59 | 0.601 | 0.480 | 0.480 |
| (1 0 −3) | 132 | 302.4 | no | 31 K–Br, 3 K–Se, 6 Mn–Se, 10 Mn–Br | 1.38 | 0.598 | 0.482 | 0.482 |
| (2 0 −1) | 132 | 214.9 | no | 23 K–Br, 1 K–Se, 6 Mn–Se, 4 Mn–Br | 1.28 | 0.621 | 0.503 | 0.503 |
| (1 0 −2) | 66 | 105.9 | no | 5 Mn–Br, 14 K–Br, 3 Mn–Se | 2.01 | 0.698 | 0.520 | 0.514 |
| (2 0 −1) | 132 | 214.9 | no | 23 K–Br, 1 K–Se, 6 Mn–Se, 4 Mn–Br | 1.75 | 0.641 | 0.523 | 0.523 |

A face's best cut is its lowest, though a tie within 5% goes to one with like sides, and then to the one with fewest atoms.

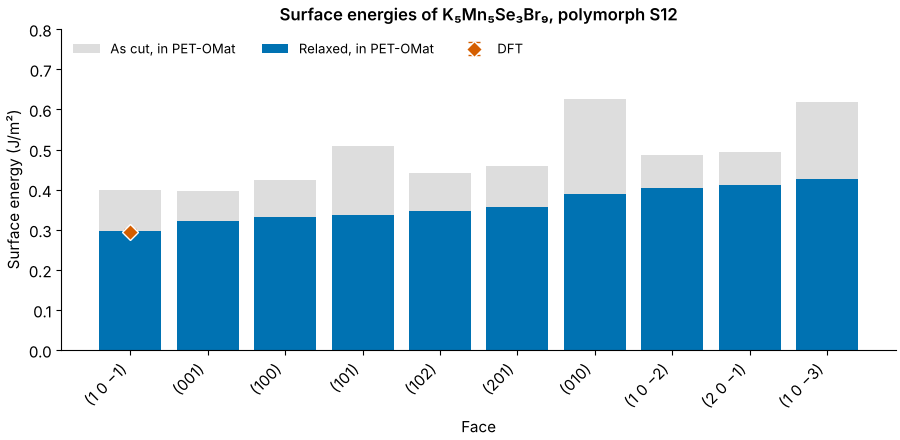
The energy of each face's best cut, before and after relaxing in PET-OMat, and in DFT for the faces that were run there, with their numerical errors where those are larger than the markers.

### The equilibrium shape

By Wulff's construction, the shape of least surface energy for its volume has each face at a distance from the centre in proportion to its γ. A face whose plane lies outside the others' doesn't appear. Where a slab's sides differ, both get their mean energy.

| Face | γ (J/m²) | Share of the area |
| --- | --- | --- |
| (1 0 −1) | 0.297 | 23% |
| (001) | 0.322 | 16% |
| (100) | 0.332 | 15% |
| (101) | 0.337 | 13% |
| (102) | 0.346 | 3% |
| (201) | 0.358 | none |
| (010) | 0.390 | 29% |
| (1 0 −2) | 0.405 | none |
| (2 0 −1) | 0.410 | none |
| (1 0 −3) | 0.426 | none |

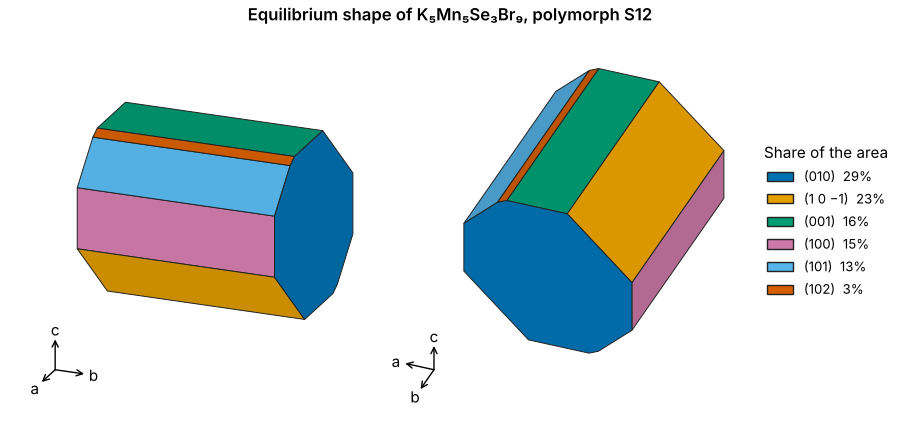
The equilibrium shape by Wulff's construction from PET-OMat's surface energies, seen from two directions. Faces that symmetry makes equal share a colour with their opposites, and the arrows are the cell's edges.

The mean over the area is Σ share × γ = 0.340 J/m², and the faces' spread about it is 10% of that. With the distances in units of γ, the shape has an area of 2.338 and a volume of 0.2652, so its shape factor A/V^(2/3) is 5.66, against (36π)^(1/3) = 4.84 for a sphere. The crystal has 28.11 Å³ an atom, so a particle whose volume is that of a cube of side L has a surface energy per atom of 21.24 meV/Å² × 5.66 × 28.11 Å³/L, which is 68 meV for 5 nm, 17 meV for 20 nm and 3 meV for 100 nm.

### Slabs in DFT

The face (1 0 −1) is calculated in r²SCAN+rVV10+U, in VASP with a 600 eV cutoff. Each run starts from PET-OMat's slab. After each DFT point, the next geometry is the least of PET-OMat's energy with its slope corrected to DFT's forces, within 0.2 Å. For (1 0 −1) the step also learns from the earlier points where DFT is stiffer, and the correction turns with any bond under 1.6 Å.

#### The (1 0 −1) face

The slab has 44 atoms in 2 repeats of the crystal, and as cut is 16.9 Å thick between its outermost atoms, with 15.6 Å of vacuum. Its surface cell is 4.015 by 16.595 Å at 90.0°, with an area of 66.63 Å², and its k-mesh is 5×1×1. The cut breaks 12 K–Br bonds in each surface cell. Its two sides differ, so a dipole correction is applied, and the energy is the mean of the two. The 15 atoms nearest the middle are held.

The crystal itself is calculated first, in a cell with the same surface vectors and a 5×1×2 mesh, so that errors of the mesh cancel. VASP printed:

```
  FREE ENERGIE OF THE ION-ELECTRON SYSTEM (eV)
  ---------------------------------------------------
  free  energy   TOTEN  =      -310.32233957 eV

  energy  without entropy=     -310.32233957  energy(sigma->0) =     -310.32233957

 POSITION                                       TOTAL-FORCE (eV/Angst)
 -----------------------------------------------------------------------------------
      2.09401      4.72288      4.75140         0.000738     -0.004941     -0.006508
      2.09637      7.50043      1.34448         0.000835     -0.006807     -0.007432
      2.09505      2.92546      0.85010         0.000995      0.004236     -0.016096
      2.09475      7.32878      8.27966         0.001073      0.008162      0.010539
      2.09509     19.28671      8.43329         0.000783     -0.005517      0.012609
      0.08997     17.13948      3.91743        -0.003879     -0.143801      0.193732
      0.09473     12.55152      6.38901        -0.001152     -0.039607     -0.156776
      0.09314     12.78139      3.05723         0.001283     -0.006790      0.133269
      2.10272     15.81517      6.25293        -0.004780      0.097770     -0.217129
      0.09559      9.76225      4.67827        -0.004125      0.083748      0.051661
      2.10180     11.63536      4.72874        -0.001162      0.023242      0.029769
      2.09744     18.13554      5.04147         0.002500      0.060156      0.039216
      0.09471     14.72430      4.88338        -0.000470      0.041278     -0.013424
      0.08728     17.02768      1.41419         0.000483     -0.003052     -0.067966
      0.08952     16.61959      8.06324         0.001552     -0.001186      0.031453
      0.08687     21.58816      7.25316         0.000735      0.000548     -0.002579
      0.09189     10.05257      7.44108         0.000399     -0.051103      0.066779
      0.08753      5.06285      2.24373         0.000671     -0.012931     -0.000467
      0.09189     10.15306      2.01490         0.000665     -0.023736     -0.070145
      2.10044     13.45741      7.98479         0.000715      0.007032      0.061915
      2.10098      7.94956      4.73555         0.001437     -0.064365     -0.003377
      2.09977     13.54489      1.51105         0.000702      0.037664     -0.069044
 -----------------------------------------------------------------------------------
    total drift:                               -0.003682     -0.002529     -0.006221
```

Its 22 atoms have −310.3223 eV, or −14.10556 eV each, and its largest force is 0.241 eV/Å. Those leftover forces are taken off the slab's, and the work that they do is added back to its energy, so that only the face moves the atoms.

The slab's point 1:

```
       N       E                     dE             d eps       ncg     rms          rms(c)
DAV:   1    -0.618057182083E+03   -0.61806E+03   -0.90212E+00  5000   0.222E+01    0.340E+00
DAV:   2    -0.618162228879E+03   -0.10505E+00   -0.12870E+00  5912   0.902E+00    0.256E+00
DAV:   3    -0.618159525320E+03    0.27036E-02   -0.17628E-01  6040   0.371E+00    0.200E+00
DAV:   4    -0.618137070411E+03    0.22455E-01   -0.69783E-02  5648   0.298E+00    0.967E-01
DAV:   5    -0.618132952306E+03    0.41181E-02   -0.54440E-02  5872   0.168E+00    0.475E-01
DAV:   6    -0.618128687909E+03    0.42644E-02   -0.13256E-02  5888   0.137E+00    0.281E-01
DAV:   7    -0.618127591790E+03    0.10961E-02   -0.10196E-02  5680   0.863E-01    0.242E-01
DAV:   8    -0.618127060685E+03    0.53110E-03   -0.26836E-03  5888   0.471E-01    0.144E-01
DAV:   9    -0.618126599155E+03    0.46153E-03   -0.10653E-03  5312   0.537E-01    0.401E-02
DAV:  10    -0.618126625207E+03   -0.26052E-04   -0.15560E-03  5176   0.309E-01    0.353E-02
DAV:  11    -0.618126684285E+03   -0.59078E-04   -0.47477E-04  4312   0.148E-01    0.298E-02
DAV:  12    -0.618126823567E+03   -0.13928E-03   -0.42175E-05  2976   0.966E-02    0.223E-02
DAV:  13    -0.618127183896E+03   -0.36033E-03   -0.32271E-04  4144   0.356E-01    0.180E-02
DAV:  14    -0.618127282411E+03   -0.98515E-04   -0.47266E-04  4544   0.896E-02    0.198E-02
DAV:  15    -0.618127345962E+03   -0.63552E-04   -0.46719E-05  2848   0.557E-02    0.161E-02
DAV:  16    -0.618127475849E+03   -0.12989E-03   -0.37632E-05  2848   0.117E-01    0.703E-03
DAV:  17    -0.618127525659E+03   -0.49810E-04   -0.12870E-04  3592   0.587E-02    0.575E-03
DAV:  18    -0.618127546369E+03   -0.20710E-04   -0.38425E-05  2912   0.400E-02    0.518E-03
DAV:  19    -0.618127578451E+03   -0.32082E-04   -0.99777E-06  2512   0.341E-02    0.349E-03
DAV:  20    -0.618127622538E+03   -0.44087E-04   -0.11514E-05  2544   0.327E-02    0.239E-03
DAV:  21    -0.618127646476E+03   -0.23938E-04   -0.92665E-06  2520   0.367E-02    0.199E-03
DAV:  22    -0.618127668014E+03   -0.21538E-04   -0.10288E-05  2480   0.295E-02    0.223E-03
DAV:  23    -0.618127688932E+03   -0.20917E-04   -0.80060E-06  2488   0.415E-02    0.185E-03
DAV:  24    -0.618127704054E+03   -0.15122E-04   -0.19764E-05  2752   0.309E-02    0.136E-03
DAV:  25    -0.618127710410E+03   -0.63562E-05   -0.66065E-06  2448   0.290E-02
   1 F= -.61812771E+03 E0= -.61812771E+03  d E =-.104922E-41  mag=    10.0000

  FREE ENERGIE OF THE ION-ELECTRON SYSTEM (eV)
  ---------------------------------------------------
  free  energy   TOTEN  =      -618.12771041 eV

  energy  without entropy=     -618.12771041  energy(sigma->0) =     -618.12771041

 dipolmoment           0.000000      0.000000     -0.156662 electrons x Angstroem

 POSITION                                       TOTAL-FORCE (eV/Angst)
 -----------------------------------------------------------------------------------
      2.09878      2.66786      8.40079         0.000346      0.022165      0.003160
      2.09871      7.66181      8.62792         0.000287     -0.047865     -0.018842
      2.09875      4.73982     11.71625         0.000277      0.005104     -0.017076
      2.09872      7.32878     15.20956         0.000276      0.055227      0.020667
      2.09877      2.69210     15.36318         0.000301     -0.019094      0.019979
      2.09867     11.00981     17.06339         0.000298     -0.026020     -0.075232
      2.09861     15.58479     17.55777         0.000291      0.007740     -0.099763
      2.09865     12.79839     20.94045         0.000290      0.007622     -0.017822
      2.09861     15.67833     23.96755         0.000313     -0.059669      0.033858
      2.09867     10.60371     24.26465         0.000332      0.025514      0.000468
      0.09117     12.84977      9.88237        -0.000728     -0.080315      0.154958
      0.09133      0.44604     10.72058        -0.001936     -0.151893      0.208678
      0.09121      9.81951     11.59680        -0.001753      0.054630      0.069854
      2.09861     15.81517     13.18283        -0.000298      0.138031     -0.351691
      0.09117     12.55152     13.31891        -0.001557     -0.143281     -0.249404
      0.09128      4.27113     19.27052         0.004847      0.027231      0.215121
      0.09122      8.58628     20.13807        -0.002648     -0.146419      0.092494
      0.09132      1.34663     20.91746        -0.000627     -0.005939     -0.027692
      2.09872      7.26187     22.57911        -0.000668      0.085610     -0.188563
      0.09128      4.10484     22.73486        -0.000338     -0.106175     -0.182723
      2.09866     11.64295     11.65389         0.000187      0.015383      0.018040
      0.09115     14.72071     11.83799         0.000309      0.039228     -0.044076
      2.09879      1.52816     11.82689         0.000222      0.055136      0.039912
      2.09877      3.14353     20.96777         0.000466      0.043634      0.085175
      0.09125      6.21441     21.12525         0.000194      0.011895      0.065505
      2.09869      9.61701     21.21674         0.000224      0.056571      0.088989
      0.09133      0.33114      8.23143         0.000005      0.021640     -0.038011
      2.09864     13.48734      8.41051         0.000228      0.056935     -0.088257
      0.09121     10.03567      8.95920         0.000050     -0.026281     -0.023760
      0.09127      5.12864      9.02054        -0.000173      0.002949      0.042065
      2.09871      7.93105     11.80810         0.000108     -0.036063     -0.007686
      0.09127      4.99355     14.18306        -0.000140     -0.050039      0.002538
      0.09120     10.05257     14.37097         0.000117     -0.031148      0.165564
      2.09864     13.45741     14.91468         0.000082      0.033292      0.127973
      0.09133      0.02498     14.99314         0.000190      0.086183     -0.012244
      0.09122      8.51743     17.62748        -0.000072     -0.017065     -0.021887
      2.09875      5.03463     17.72434         0.000301      0.031949     -0.053715
      0.09131      1.64280     18.22819         0.000071      0.021791     -0.058386
      0.09117     13.14720     18.45701        -0.000129     -0.019125      0.066793
      2.09860     16.01947     20.82069         0.000134     -0.001978      0.030356
      0.09117     13.12106     23.66125        -0.000166      0.038668     -0.006582
      0.09131      1.49016     23.66524         0.000056     -0.031574      0.026534
      2.09875      4.94807     24.26447         0.000247      0.029144      0.035492
      0.09123      8.14026     24.36292         0.000187      0.026672     -0.030760
 -----------------------------------------------------------------------------------
    total drift:                               -0.013644      0.000215      0.004092
```

The slab's point 2, which is its lowest:

```
       N       E                     dE             d eps       ncg     rms          rms(c)
DAV:   1    -0.609963800346E+03   -0.60996E+03   -0.27525E+02  5048   0.254E+02    0.733E+00
DAV:   2    -0.617570566220E+03   -0.76068E+01   -0.73516E+01  5852   0.388E+01    0.366E+00
DAV:   3    -0.618072817995E+03   -0.50225E+00   -0.37048E+00  5880   0.981E+00    0.210E+00
DAV:   4    -0.618138448519E+03   -0.65631E-01   -0.44742E-01  6000   0.412E+00    0.913E-01
DAV:   5    -0.618142348468E+03   -0.38999E-02   -0.75335E-02  5952   0.159E+00    0.577E-01
DAV:   6    -0.618140855225E+03    0.14932E-02   -0.17702E-02  5988   0.970E-01    0.279E-01
DAV:   7    -0.618141523373E+03   -0.66815E-03   -0.77612E-03  6040   0.688E-01    0.119E-01
DAV:   8    -0.618141933828E+03   -0.41046E-03   -0.15689E-03  5768   0.289E-01    0.775E-02
DAV:   9    -0.618142082129E+03   -0.14830E-03   -0.41957E-04  5616   0.129E-01    0.295E-02
DAV:  10    -0.618142100984E+03   -0.18855E-04   -0.91611E-05  3880   0.981E-02    0.179E-02
DAV:  11    -0.618142164268E+03   -0.63284E-04   -0.36291E-05  2880   0.568E-02    0.994E-03
DAV:  12    -0.618142212396E+03   -0.48127E-04   -0.18197E-05  2568   0.522E-02    0.654E-03
DAV:  13    -0.618142285541E+03   -0.73145E-04   -0.29148E-05  2784   0.446E-02    0.480E-03
DAV:  14    -0.618142351491E+03   -0.65950E-04   -0.39757E-05  2960   0.401E-02    0.428E-03
DAV:  15    -0.618142405315E+03   -0.53824E-04   -0.12797E-05  2600   0.395E-02    0.303E-03
DAV:  16    -0.618142509674E+03   -0.10436E-03   -0.23691E-05  2736   0.383E-02    0.259E-03
DAV:  17    -0.618142553627E+03   -0.43953E-04   -0.16008E-05  2616   0.393E-02    0.201E-03
DAV:  18    -0.618142584280E+03   -0.30654E-04   -0.91427E-06  2520   0.319E-02    0.156E-03
DAV:  19    -0.618142620802E+03   -0.36522E-04   -0.15808E-05  2672   0.337E-02    0.149E-03
DAV:  20    -0.618142639700E+03   -0.18897E-04   -0.76672E-06  2528   0.308E-02    0.123E-03
DAV:  21    -0.618142657603E+03   -0.17903E-04   -0.70250E-06  2488   0.287E-02    0.973E-04
DAV:  22    -0.618142675074E+03   -0.17471E-04   -0.79870E-06  2520   0.271E-02    0.914E-04
DAV:  23    -0.618142683932E+03   -0.88580E-05   -0.54469E-06  2472   0.272E-02
   1 F= -.61814268E+03 E0= -.61814268E+03  d E =-.287600E-38  mag=    10.0000

  FREE ENERGIE OF THE ION-ELECTRON SYSTEM (eV)
  ---------------------------------------------------
  free  energy   TOTEN  =      -618.14268393 eV

  energy  without entropy=     -618.14268393  energy(sigma->0) =     -618.14268393

 dipolmoment           0.000000      0.000000     -0.140882 electrons x Angstroem

 POSITION                                       TOTAL-FORCE (eV/Angst)
 -----------------------------------------------------------------------------------
      2.09877      2.68957      8.43151         0.000048      0.000208      0.014223
      2.09871      7.63519      8.62726         0.000056     -0.008480      0.007089
      2.09875      4.73948     11.73296         0.000062     -0.004122      0.005101
      2.09872      7.32878     15.20956         0.000056      0.038585      0.037571
      2.09877      2.69210     15.36318         0.000058     -0.010825      0.016952
      2.09867     11.00981     17.06339         0.000071     -0.035469     -0.059260
      2.09861     15.58479     17.55777         0.000047      0.007054     -0.096459
      2.09865     12.79302     20.92577         0.000035     -0.008780      0.003134
      2.09861     15.65187     23.99982         0.000048      0.002057     -0.003662
      2.09867     10.62688     24.24495         0.000053     -0.006060     -0.009098
      0.09117     12.79303      9.89014         0.001145      0.005444      0.123228
      0.09133      0.44734     10.75264        -0.002064     -0.141720      0.183205
      0.09121      9.79547     11.62458         0.004551      0.089955      0.041729
      2.09861     15.81517     13.18283        -0.000216      0.097630     -0.359442
      0.09117     12.55152     13.31891        -0.001757     -0.119916     -0.256248
      0.09128      4.27113     19.27052         0.004731      0.047447      0.261809
      0.09122      8.57086     20.12806        -0.005054     -0.143736      0.205557
      0.09132      1.31198     20.88476        -0.000047      0.082925      0.081174
      2.09872      7.25165     22.57859         0.000845      0.098093     -0.191904
      0.09128      4.05868     22.71356        -0.000073     -0.018422     -0.125570
      2.09866     11.62702     11.66081         0.000226      0.017525      0.028332
      0.09115     14.71072     11.83095         0.000055      0.046323     -0.017381
      2.09879      1.53381     11.85425         0.000046      0.053435      0.030850
      2.09877      3.12792     20.96621         0.000203      0.010709      0.018167
      0.09125      6.19994     21.13714        -0.000040      0.036810     -0.027835
      2.09869      9.60782     21.21232         0.000044      0.053561      0.023667
      0.09133      0.35956      8.26260        -0.000291      0.003811     -0.055232
      2.09864     13.47237      8.42328        -0.000041      0.034280     -0.065624
      0.09121     10.00645      8.98526        -0.000208     -0.026030     -0.060252
      0.09127      5.13926      9.07857        -0.000386     -0.016052     -0.002352
      2.09871      7.92230     11.81683         0.000027     -0.061984     -0.000355
      0.09127      4.99355     14.18306        -0.000387     -0.043759      0.025113
      0.09120     10.05257     14.37097        -0.000164     -0.049308      0.204633
      2.09864     13.45741     14.91468        -0.000167      0.024831      0.130152
      0.09133      0.02498     14.99314        -0.000048      0.077239      0.000611
      0.09122      8.51743     17.62748        -0.000251     -0.022872     -0.098829
      2.09875      5.03463     17.72434         0.000054      0.027301     -0.063681
      0.09131      1.64280     18.22819        -0.000185     -0.004766     -0.122199
      0.09117     13.14720     18.45701        -0.000381     -0.011051      0.046393
      2.09860     16.01482     20.83404        -0.000033     -0.072219     -0.006550
      0.09117     13.13793     23.64396        -0.000329      0.006370     -0.003639
      0.09131      1.46513     23.64336        -0.000156     -0.054182      0.055153
      2.09875      4.94860     24.23976        -0.000165     -0.002792      0.053879
      0.09123      8.16876     24.33119        -0.000016      0.000949      0.027849
 -----------------------------------------------------------------------------------
    total drift:                               -0.002696      0.009133      0.068387

 magnetization (x)

# of ion       s       p       d       f       tot
--------------------------------------------------
    1       -0.001  -0.000   0.001   0.000  -0.000
    2        0.002   0.000   0.001   0.000   0.003
    3        0.000   0.000   0.001   0.000   0.001
    4        0.001   0.000   0.001   0.000   0.002
    5        0.001   0.000   0.000   0.000   0.001
    6        0.000   0.000   0.000   0.000   0.000
    7       -0.000  -0.000  -0.000   0.000  -0.000
    8        0.000   0.000   0.001   0.000   0.001
    9       -0.001  -0.000  -0.001   0.000  -0.002
   10        0.001   0.000   0.000   0.000   0.002
   11        0.027   0.021   4.364   0.000   4.412
   12        0.029   0.035   4.249  -0.000   4.313
   13        0.026   0.021   4.353   0.000   4.400
   14       -0.026  -0.022  -4.327  -0.000  -4.375
   15       -0.024  -0.019  -4.327  -0.000  -4.369
   16        0.025   0.020   4.364   0.000   4.410
   17        0.029   0.035   4.257  -0.000   4.321
   18        0.026   0.021   4.357   0.000   4.404
   19       -0.025  -0.021  -4.344  -0.000  -4.389
   20       -0.024  -0.018  -4.342  -0.000  -4.385
   21        0.008   0.016   0.002   0.000   0.026
   22       -0.002  -0.013  -0.000   0.000  -0.015
   23        0.002   0.004   0.004   0.000   0.010
   24        0.008   0.027   0.003   0.000   0.038
   25       -0.002  -0.012   0.000   0.000  -0.014
   26        0.002   0.006   0.006   0.000   0.014
   27        0.002   0.020   0.004   0.000   0.026
   28        0.006   0.035   0.004   0.000   0.045
   29        0.005   0.029   0.003   0.000   0.037
   30        0.000   0.000   0.000   0.000   0.000
   31        0.006   0.027   0.003   0.000   0.036
   32        0.000   0.001   0.000   0.000   0.001
   33        0.001   0.003  -0.000   0.000   0.004
   34       -0.008  -0.039  -0.004   0.000  -0.052
   35       -0.005  -0.021  -0.003   0.000  -0.029
   36        0.002   0.016   0.005   0.000   0.023
   37        0.006   0.030   0.004   0.000   0.040
   38        0.005   0.031   0.003   0.000   0.039
   39       -0.000  -0.000  -0.000   0.000  -0.000
   40        0.006   0.027   0.003   0.000   0.036
   41        0.000   0.000   0.000   0.000   0.000
   42        0.000   0.009  -0.000   0.000   0.009
   43       -0.008  -0.044  -0.004   0.000  -0.056
   44       -0.005  -0.024  -0.002   0.000  -0.032
--------------------------------------------------
tot          0.095   0.203   8.639  -0.000   8.936
```

For each point the relaxation's driver returned the following. Its force is the largest on a free atom, after the crystal's are taken off.

| Point | Energy (eV) | Work added back (eV) | Largest force (eV/Å) | Surface energy (J/m²) | Expected further fall (J/m²) | Electronic cycles |
| --- | --- | --- | --- | --- | --- | --- |
| 1 | −618.1277 | −0.0524 | 0.115 | 0.2963 | 0.0020 | 25 |
| 2 | −618.1427 | −0.0542 | 0.030 | 0.2943 | 0.0001 | 23 |

At the lowest point, γ = (E_slab + W − N e_crystal)/2A = (−618.1427 + (−0.0542) − 44 × (−14.10556))/(2 × 66.63) = 0.01837 eV/Å², or 0.294 J/m². PET-OMat gave 0.297. The largest force on a held atom is 0.37 eV/Å. The relaxation ends here, since the forces on free atoms are under 0.04 eV/Å.

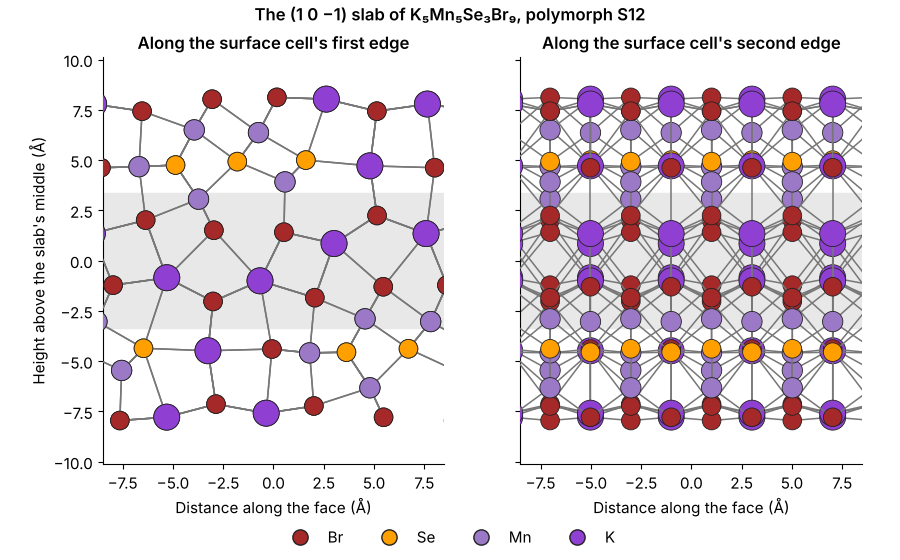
The (1 0 −1) slab at its lowest point in DFT, seen edge on from two directions, with vacuum above and below. The grey band spans the atoms that were held where the crystal has them.

To test the thickness, the same cut is relaxed in PET-OMat with more repeats and a deeper skin of free atoms, in the cut's own symmetry. It returned:

| Atoms | Thickness (Å) | Energy (eV) | Crystal's energy per atom (eV) | γ (J/m²) |
| --- | --- | --- | --- | --- |
| 44 | 16.87 | −206.8212 | −4.756671 | 0.2973 |
| 66 | 26.15 | −311.5345 | −4.756671 | 0.2893 |
| 88 | 35.43 | −416.1574 | −4.756671 | 0.2921 |

To test the mesh, the first point is run again on 6×2×1, with the crystal on 6×2×3. The crystal's energy and then the slab's:

```
  FREE ENERGIE OF THE ION-ELECTRON SYSTEM (eV)
  ---------------------------------------------------
  free  energy   TOTEN  =      -310.32891056 eV

  energy  without entropy=     -310.32891056  energy(sigma->0) =     -310.32891056

  FREE ENERGIE OF THE ION-ELECTRON SYSTEM (eV)
  ---------------------------------------------------
  free  energy   TOTEN  =      -618.14069571 eV

  energy  without entropy=     -618.14069571  energy(sigma->0) =     -618.14069571
```

With −0.0518 eV of work added back, they give 0.2964 J/m² against 0.2963, a change of +0.0001.

Once relaxed it has Br and K outermost. The atom that moved most is K 1, by 0.69 Å. The atoms are numbered in the order of VASP's output. In the table x and y lie in the face and z is the height above the slab's middle, all in Å. The move is from the atom's place in the crystal, and a positive outward move is away from the middle. Neighbours are counted out to the bonds' cutoffs.

| Atom | x | y | z | Move | Outward | Neighbours in the crystal, as cut and relaxed |
| --- | --- | --- | --- | --- | --- | --- |
| K 1 | 2.099 | 2.690 | −7.782 | 0.693 | −0.652 | 7, 4, 5 |
| K 2 | 2.099 | 7.635 | −7.586 | 0.378 | −0.353 | 8, 5, 5 |
| K 3 | 2.099 | 4.739 | −4.480 | 0.054 | −0.052 | 6, 6, 6 |
| K 4 | 2.099 | 7.329 | −1.004 | held |  | 8, 8, 8 |
| K 5 | 2.099 | 2.692 | −0.850 | held |  | 8, 8, 8 |
| K 6 | 2.099 | 11.010 | 0.850 | held |  | 7, 7, 7 |
| K 7 | 2.099 | 15.585 | 1.344 | held |  | 8, 8, 8 |
| K 8 | 2.099 | 12.793 | 4.712 | 0.042 | −0.039 | 6, 6, 6 |
| K 9 | 2.099 | 15.652 | 7.787 | 0.548 | −0.493 | 8, 5, 5 |
| K 10 | 2.099 | 10.627 | 8.032 | 0.429 | −0.402 | 8, 5, 5 |
| Mn 11 | 0.091 | 12.793 | −6.323 | 0.098 | +0.097 | 6, 6, 6 |
| Mn 12 | 0.091 | 0.447 | −5.461 | 0.136 | +0.095 | 4, 4, 4 |
| Mn 13 | 0.091 | 9.795 | −4.589 | 0.037 | −0.016 | 6, 6, 6 |
| Mn 14 | 2.099 | 15.815 | −3.030 | held |  | 6, 6, 6 |
| Mn 15 | 0.091 | 12.552 | −2.894 | held |  | 6, 6, 6 |
| Mn 16 | 0.091 | 4.271 | 3.057 | held |  | 6, 6, 6 |
| Mn 17 | 0.091 | 8.571 | 3.915 | 0.058 | −0.003 | 4, 4, 4 |
| Mn 18 | 0.091 | 1.312 | 4.671 | 0.061 | −0.007 | 6, 6, 6 |
| Mn 19 | 2.099 | 7.252 | 6.365 | 0.124 | +0.112 | 6, 6, 6 |
| Mn 20 | 0.091 | 4.059 | 6.500 | 0.113 | +0.111 | 6, 6, 6 |
| Se 21 | 2.099 | 11.627 | −4.552 | 0.009 | −0.002 | 6, 6, 6 |
| Se 22 | 0.091 | 14.711 | −4.382 | 0.023 | −0.018 | 5, 5, 5 |
| Se 23 | 2.099 | 1.534 | −4.359 | 0.117 | +0.117 | 5, 5, 6 |
| Se 24 | 2.099 | 3.128 | 4.753 | 0.025 | +0.024 | 6, 6, 6 |
| Se 25 | 0.091 | 6.200 | 4.924 | 0.043 | +0.040 | 5, 5, 5 |
| Se 26 | 2.099 | 9.608 | 4.999 | 0.046 | −0.042 | 5, 5, 5 |
| Br 27 | 0.091 | 0.360 | −7.951 | 0.110 | +0.081 | 5, 3, 3 |
| Br 28 | 2.099 | 13.472 | −7.790 | 0.075 | +0.018 | 4, 2, 2 |
| Br 29 | 0.091 | 10.006 | −7.228 | 0.152 | −0.040 | 6, 4, 4 |
| Br 30 | 0.091 | 5.139 | −7.135 | 0.122 | +0.095 | 6, 6, 6 |
| Br 31 | 2.099 | 7.922 | −4.396 | 0.154 | −0.151 | 5, 5, 5 |
| Br 32 | 0.091 | 4.994 | −2.030 | held |  | 6, 6, 6 |
| Br 33 | 0.091 | 10.053 | −1.842 | held |  | 6, 6, 6 |
| Br 34 | 2.099 | 13.457 | −1.299 | held |  | 5, 5, 5 |
| Br 35 | 0.091 | 0.025 | −1.220 | held |  | 6, 6, 6 |
| Br 36 | 0.091 | 8.517 | 1.414 | held |  | 5, 5, 5 |
| Br 37 | 2.099 | 5.035 | 1.511 | held |  | 4, 4, 4 |
| Br 38 | 0.091 | 1.643 | 2.015 | held |  | 6, 6, 6 |
| Br 39 | 0.091 | 13.147 | 2.244 | held |  | 6, 6, 6 |
| Br 40 | 2.099 | 16.015 | 4.621 | 0.116 | −0.115 | 5, 5, 5 |
| Br 41 | 0.091 | 13.138 | 7.431 | 0.187 | +0.178 | 6, 6, 6 |
| Br 42 | 0.091 | 1.465 | 7.430 | 0.078 | −0.011 | 6, 4, 4 |
| Br 43 | 2.099 | 4.949 | 8.026 | 0.042 | +0.042 | 5, 3, 3 |
| Br 44 | 0.091 | 8.169 | 8.118 | 0.081 | +0.055 | 6, 4, 4 |

These are the cut slab's bonds that have an atom within 2 Å of the outermost ones, with the same pairs of atoms after relaxing.

| Bond | Count | Mean and range as cut (Å) | Relaxed (Å) |
| --- | --- | --- | --- |
| K–Br | 22 | 3.318 (3.22 to 3.60) | 3.223 (3.08 to 3.40) |
| Mn–Br | 12 | 2.734 (2.51 to 2.93) | 2.714 (2.49 to 2.93) |
| K–Se | 1 | 3.582 (3.58) | 3.199 (3.20) |
| Mn–Se | 9 | 2.720 (2.62 to 2.85) | 2.773 (2.66 to 2.92) |

The surface stress f is the face's pull on the crystal along it. VASP printed these stresses for the slab's lowest point and then for the crystal, where a negative one is tension. x and y are those of the coordinates above, in which the surface cell's edges are (4.015, 0.000) and (0.000, 16.595) Å.

```
  Direction    XX          YY          ZZ          XY          YZ          ZX
  in kB      -1.51783    -0.77833    -1.03684     0.00242     0.22179    -0.00145

  Direction    XX          YY          ZZ          XY          YZ          ZX
  in kB      -5.15678    -1.43181    -2.01925     0.01661     0.32272    -0.00429
```

With the slab's cell of 2160.5 Å³, and the 1237.0 Å³ that its atoms fill in the crystal, f = −0.01 (σ_slab V_slab − σ_crystal V_crystal)/2A in N/m. So f_xx = −0.01 × (−1.518 × 2160.5 − (−5.157) × 1237.0)/(2 × 66.63) = −0.23 N/m, and likewise f_yy = −0.01 and f_xy = 0.00. Its principal values are −0.23 and −0.01 N/m. A positive value means that the face would shrink, and each is the mean of the slab's two sides.

At point 1, one step from the lowest, the slab's stress was:

```
  Direction    XX          YY          ZZ          XY          YZ          ZX
  in kB      -1.66908    -0.91631    -1.90023     0.00307     0.35278     0.00182
```

That step changes a principal value by at most 0.02 N/m.

At the starting geometry the slab's stress and the crystal's on the finer mesh were:

```
  Direction    XX          YY          ZZ          XY          YZ          ZX
  in kB      -1.74734    -0.89398    -1.87513     0.00312     0.35124     0.00185

  Direction    XX          YY          ZZ          XY          YZ          ZX
  in kB      -5.25381    -1.36380    -1.96363     0.01667     0.32329    -0.00428
```

There f_xx, f_yy and f_xy are −0.21, 0.02 and 0.00 N/m on the usual mesh, and −0.20, 0.02 and 0.00 on the finer. The largest change of a principal value is 0.00 N/m.

The error bar of this face's principal stresses, in N/m, is 0.025 for the last step and 0.004 for the mesh, which combine as √(0.025² + 0.004²) = 0.025. It leaves out the thickness and the held atoms.

By Tersoff and Hamann's rule, an STM's current follows the density of the states between the Fermi level and the bias, at the tip. The tip is set to follow the density that those states have on average 2.5 Å above the outermost atom, or 8 times their largest near 5 Å if that is more. From VASP's partial densities the program returned:

| States | Window on the slab's zero (eV) | Levels in it | Density followed (e/Å³) | Lowest and highest tip (Å) | Corrugation (Å) |
| --- | --- | --- | --- | --- | --- |
| filled | −0.71 to −0.20 | 6 | 3.79e−07 | −1.82 and 3.00 | at least 4.82 |
| empty | 1.40 to 1.91 | 4 | 3.58e−05 | −1.82 and 3.21 | at least 5.03 |

The tip is kept between −2.0 and 5 Å. An image that rests on few levels depends on the k-mesh. A crystal with a gap would have to be doped, or be a thin film on a conductor, to be imaged.

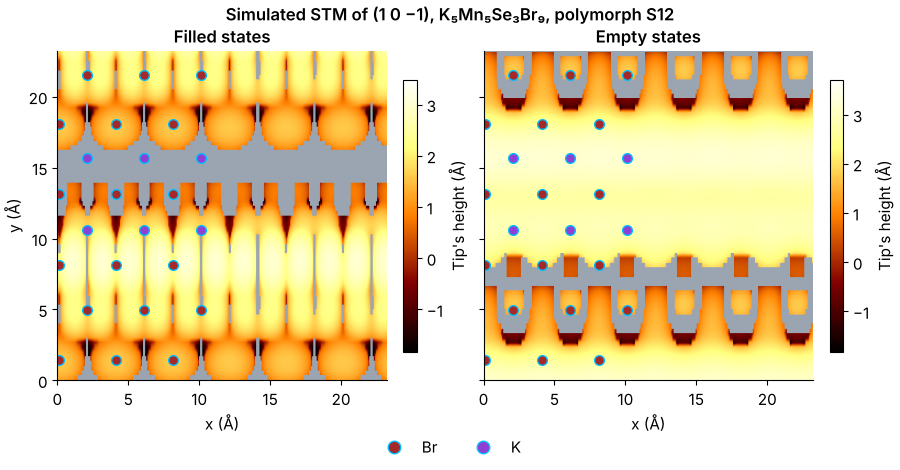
The (1 0 −1) slab's upper side in a simulated constant-current STM, from its filled and empty states within 0.5 eV of the gap. Heights are from the outermost atom, and the atoms within 1.2 Å of that are marked in the left half. In the grey areas the tip came within 1.5 Å of an atom, or within 0.15 Å of its lowest allowed height, before it reached that current, and gaps of under about 1 Å between such areas are grey too. The tip is a point, so it sinks into hollows that a real tip couldn't enter, and negative heights exaggerate the contrast.

### What the slabs give

| Face | DFT (J/m²) | PET-OMat (J/m²) | Ratio | 2γ in DFT (meV/Å²) |
| --- | --- | --- | --- | --- |
| (1 0 −1) | 0.294 | 0.297 | 0.99 | 36.7 |

The errors of (1 0 −1) in J/m² are 0.000 for further relaxation, 0.008 for the thickness and 0.000 for the mesh, which combine as √(0.000² + 0.008² + 0.000²) = 0.008. The error bars cover further relaxation, the thickness and the mesh. They don't cover any difference between the slab's and the crystal's filling of the orbitals or the functional's own error.

The least work that parts the crystal along (1 0 −1) is that of making two faces, 2γ = 0.589 J/m². A real crack takes more.

### Result

The one face calculated in r²SCAN+rVV10+U, (1 0 −1), has 0.29 ± 0.01 J/m², with Br and K outermost. Its cut breaks 12 K–Br bonds in each surface cell. Making two such faces takes 2γ = 0.59 J/m², or 37 meV/Å². PET-OMat gives 0.30 for it. The error bars cover further relaxation, the thickness and the mesh. They don't cover any difference between the slab's and the crystal's filling of the orbitals or the functional's own error. In PET-OMat the 10 faces run from 0.30 to 0.43 J/m².

By PET-OMat's energies the equilibrium crystal has the most area on (010) (29% of its area), (1 0 −1) (23%) and (001) (16%), with a mean of 0.34 J/m².

### Limits

The faces are clean, in vacuum and at 0 K, and have the crystal's own composition. A rearrangement that one shake missed, a reconstruction in a larger cell, another termination or adsorbed molecules could lower them. The two sides of (1 0 −1) differ, so its energy is their mean. In PET-OMat an atom moves over 2 Å on (1 0 −3), which may be a reaction. DFT didn't check that, and the ranking depends on it.

## Band edges against the vacuum of K₅Mn₅Se₃Br₉, polymorph S12

### Set-up

The slabs are cut from polymorph S12, as DFT relaxed it. Some spins start up and the others down, as in the lowest order that fits the crystal's cell by the magnetic study's r²SCAN+U in our DFT code. No other order or filling of the orbitals was tried in the slabs. Here U is 1.6 eV on Mn, as calculated for polymorph F1. The crystal's cell and atoms were relaxed without U, and are kept. The slabs are those of the surface energies, with the same indices.

A crystal's levels have no zero of their own, so a slab ties them to the vacuum. A thin slab's own levels are moved by its faces and by confinement, so the crystal's edges are carried into it instead, by the potential at the cores of the atoms in its middle. The ionisation energy runs from the valence top to the vacuum, and the electron affinity from the conduction bottom. Both depend on the face, through its dipole.

### The crystal

In r²SCAN+rVV10+U on a 6×2×2 mesh, VASP printed the potential at each atom's core, and the levels at the k-points of the two edges:

```
 average (electrostatic) potential at core
       1 -83.5468       2 -83.9778       3 -83.9159       4 -83.9528       5 -83.9151
       6 -96.3872       7 -96.8668       8 -96.8609       9 -96.6060      10 -97.0028
      11 -59.1519      12 -58.7786      13 -59.2094      14 -67.6796      15 -67.8046
      16 -67.1178      17 -67.9163      18 -67.2301      19 -67.8081      20 -68.1678
      21 -68.0203      22 -67.7487

 spin component 1
 k-point     9 :       0.0000    0.0000    0.5000
  band No.  band energies     occupation 
    101       1.6891      1.00000
    102       1.9588      1.00000
    103       2.5422      1.00000
    104       4.4821      0.00000
    105       5.2088      0.00000
    106       5.4162      0.00000

 spin component 2
 k-point     1 :       0.0000    0.0000    0.0000
  band No.  band energies     occupation 
     96       1.3955      1.00000
     97       1.6125      1.00000
     98       2.1500      1.00000
     99       4.2542      0.00000
    100       5.1818      0.00000
    101       5.2454      0.00000
```

The highest filled level is 2.542 eV and the lowest empty one 4.254, on the crystal's own zero. The gap on this mesh is 1.712 eV.

### The (1 0 −1) face

The slab has 44 atoms in 2 repeats of the crystal, and as cut is 16.9 Å thick. No thicker one was run in DFT.

This is VASP's electrostatic energy of an electron, averaged over planes, on the slab's own zero. Each pair is a height above the slab's middle in Å and the energy in eV.

```
−15.71 4.025; −15.21 4.025; −14.71 4.025; −14.21 4.024; −13.71 4.024; −13.21 4.024; −12.71 4.024; −12.21 4.024; −11.71 4.023; −11.21 4.022; −10.71 4.019; −10.21 4.007; −9.71 3.949; −9.21 3.678; −8.71 2.329; −8.21 −2.447; −7.71 −7.653; −7.21 −5.439; −6.71 −1.945; −6.21 0.147; −5.71 0.070; −5.21 −2.380; −4.71 −8.371; −4.21 −7.809; −3.71 −1.954; −3.21 −0.642; −2.71 −1.315; −2.21 −2.309; −1.71 −4.892; −1.21 −6.145; −0.71 −3.781; −0.21 1.172; 0.29 1.391; 0.79 −2.004; 1.29 −5.281; 1.79 −5.399; 2.29 −2.298; 2.79 −0.434; 3.29 0.317; 3.79 −0.974; 4.29 −6.352; 4.79 −9.077; 5.29 −4.729; 5.79 −0.136; 6.29 −1.122; 6.79 −2.482; 7.29 −4.853; 7.79 −8.736; 8.29 −4.721; 8.79 0.878; 9.29 3.091; 9.79 3.523; 10.29 3.616; 10.79 3.636; 11.29 3.641; 11.79 3.642; 12.29 3.642; 12.79 3.642; 13.29 3.642; 13.79 3.642; 14.29 3.642; 14.79 3.643; 15.29 3.643; 15.79 3.643
```

The vacuum level, read 1.5 Å from the cell's edge, is 4.025 eV below the slab and 3.642 above it. It changes by 0.001 eV over the next 0.7 Å inward.

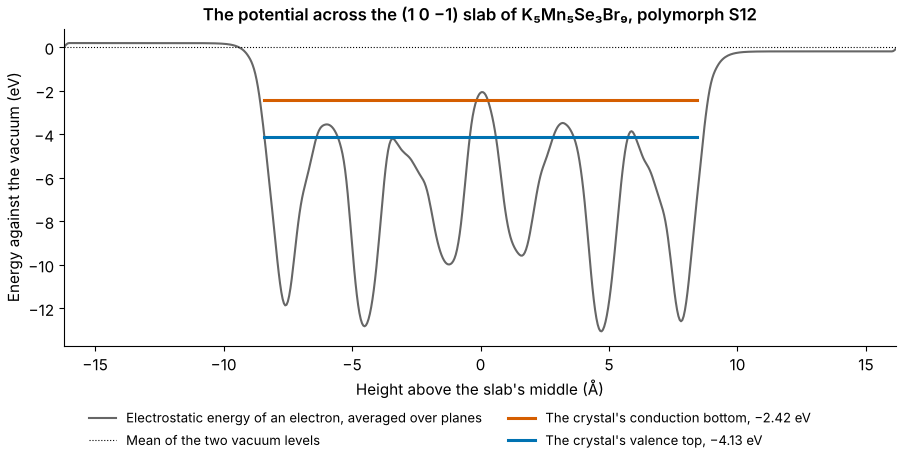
The potential across the (1 0 −1) slab in r²SCAN+rVV10+U, with the crystal's band edges placed on it. The step at the cell's edge is the dipole correction.

VASP printed the potential at each atom's core, and the levels at the k-points of the slab's highest filled one and its lowest empty one:

```
 average (electrostatic) potential at core
       1 -86.9918       2 -87.2024       3 -86.7144       4 -86.7587       5 -86.8393
       6 -86.7549       7 -86.8605       8 -86.9071       9 -87.4902      10 -87.2410
      11 -99.3353      12 -99.0723      13 -99.6191      14 -99.4060      15 -99.5264
      16 -99.7004      17 -99.1793      18 -99.8399      19 -99.3788      20 -99.5989
      21 -61.7333      22 -61.8880      23 -61.5803      24 -61.9278      25 -61.9362
      26 -61.6181      27 -69.9660      28 -69.8469      29 -70.3612      30 -70.6163
      31 -70.7933      32 -70.0702      33 -70.6181      34 -70.9138      35 -70.6664
      36 -70.4923      37 -70.6133      38 -70.6779      39 -70.2134      40 -71.0461
      41 -70.7540      42 -70.6949      43 -70.5931      44 -70.3546

 spin component 1
 k-point     1 :       0.0000    0.0000    0.0000
  band No.  band energies     occupation 
    204      -0.7618      1.00000
    205      -0.2784      1.00000
    206      -0.2104      1.00000
    207       1.7759      0.00000
    208       1.8581      0.00000
    209       2.2065      0.00000

 spin component 2
 k-point     1 :       0.0000    0.0000    0.0000
  band No.  band energies     occupation 
    194      -1.0616      1.00000
    195      -0.6027      1.00000
    196      -0.5580      1.00000
    197       1.4094      0.00000
    198       1.6952      0.00000
    199       2.2134      0.00000
```

The potential at each atom's core, in eV, is compared with that at the same site of the crystal. The atoms marked as inner give the shift between the two zeros, and the others show how far the face's influence reaches.

| Atom | Height (Å) | In the slab | In the crystal | Shift | Inner |
| --- | --- | --- | --- | --- | --- |
| Br 27 | −7.95 | −69.966 | −67.680 | −2.286 |  |
| Br 28 | −7.79 | −69.847 | −67.749 | −2.098 |  |
| K 1 | −7.78 | −86.992 | −83.916 | −3.076 |  |
| K 2 | −7.59 | −87.202 | −83.978 | −3.225 |  |
| Br 29 | −7.23 | −70.361 | −67.808 | −2.553 |  |
| Br 30 | −7.13 | −70.616 | −67.230 | −3.386 |  |
| Mn 11 | −6.32 | −99.335 | −96.861 | −2.474 |  |
| Mn 12 | −5.46 | −99.072 | −96.387 | −2.685 |  |
| Mn 13 | −4.59 | −99.619 | −97.003 | −2.616 |  |
| Se 21 | −4.55 | −61.733 | −59.152 | −2.581 |  |
| K 3 | −4.48 | −86.714 | −83.547 | −3.168 |  |
| Br 31 | −4.40 | −70.793 | −68.020 | −2.773 |  |
| Se 22 | −4.38 | −61.888 | −59.209 | −2.679 |  |
| Se 23 | −4.36 | −61.580 | −58.779 | −2.802 |  |
| Mn 14 | −3.03 | −99.406 | −96.606 | −2.800 | yes |
| Mn 15 | −2.89 | −99.526 | −96.867 | −2.660 | yes |
| Br 32 | −2.03 | −70.070 | −67.118 | −2.952 | yes |
| Br 33 | −1.84 | −70.618 | −67.916 | −2.702 | yes |
| Br 34 | −1.30 | −70.914 | −68.168 | −2.746 | yes |
| Br 35 | −1.22 | −70.666 | −67.805 | −2.862 | yes |
| K 4 | −1.00 | −86.759 | −83.953 | −2.806 | yes |
| K 5 | −0.85 | −86.839 | −83.915 | −2.924 | yes |
| K 6 | 0.85 | −86.755 | −83.916 | −2.839 | yes |
| K 7 | 1.34 | −86.861 | −83.978 | −2.883 | yes |
| Br 36 | 1.41 | −70.492 | −67.680 | −2.813 | yes |
| Br 37 | 1.51 | −70.613 | −67.749 | −2.865 | yes |
| Br 38 | 2.01 | −70.678 | −67.808 | −2.870 | yes |
| Br 39 | 2.24 | −70.213 | −67.230 | −2.983 | yes |
| Mn 16 | 3.06 | −99.700 | −96.861 | −2.840 | yes |
| Mn 17 | 3.91 | −99.179 | −96.387 | −2.792 |  |
| Br 40 | 4.62 | −71.046 | −68.020 | −3.026 |  |
| Mn 18 | 4.67 | −99.840 | −97.003 | −2.837 |  |
| K 8 | 4.71 | −86.907 | −83.547 | −3.360 |  |
| Se 24 | 4.75 | −61.928 | −59.152 | −2.776 |  |
| Se 25 | 4.92 | −61.936 | −59.209 | −2.727 |  |
| Se 26 | 5.00 | −61.618 | −58.779 | −2.840 |  |
| Mn 19 | 6.37 | −99.379 | −96.606 | −2.773 |  |
| Mn 20 | 6.50 | −99.599 | −96.867 | −2.732 |  |
| Br 42 | 7.43 | −70.695 | −67.916 | −2.779 |  |
| Br 41 | 7.43 | −70.754 | −67.118 | −3.636 |  |
| K 9 | 7.79 | −87.490 | −83.953 | −3.537 |  |
| Br 43 | 8.03 | −70.593 | −68.168 | −2.425 |  |
| K 10 | 8.03 | −87.241 | −83.915 | −3.326 |  |
| Br 44 | 8.12 | −70.355 | −67.805 | −2.550 |  |

The 15 inner atoms' mean shift is −2.836 eV, with a scatter of 0.075 about a slope that, if it went on, would drop 0.18 eV from the middle to a side.

So the crystal's valence top lies at 2.542 + (−2.836) = −0.294 eV on the slab's zero. The ionisation energy is 3.833 − (−0.294) = 4.128 eV, as the mean of 4.32 below and 3.94 above. The electron affinity is that less the gap, 4.128 − 1.712 = 2.416 eV.

To test the mesh, the slab's starting geometry is run on 5×1×1 and on 6×2×1. The cores' potentials and the planar averages, on each in turn:

```
 average (electrostatic) potential at core
       1 -86.9701       2 -87.1568       3 -86.7324       4 -86.7490       5 -86.8404
       6 -86.7423       7 -86.8429       8 -86.9193       9 -87.4973      10 -87.2723
      11 -99.3476      12 -99.0812      13 -99.6100      14 -99.4161      15 -99.5225
      16 -99.7306      17 -99.2308      18 -99.8696      19 -99.4659      20 -99.6708
      21 -61.7258      22 -61.9138      23 -61.5752      24 -61.9733      25 -62.0110
      26 -61.6882      27 -69.9691      28 -69.8828      29 -70.3194      30 -70.5518
      31 -70.7615      32 -70.0641      33 -70.5748      34 -70.9103      35 -70.6738
      36 -70.4909      37 -70.6234      38 -70.6407      39 -70.2008      40 -71.0260
      41 -70.7344      42 -70.7358      43 -70.6788      44 -70.4125

−14.71 4.054; −13.21 4.055; −11.71 4.056; −10.21 4.040; −8.71 2.210; −7.21 −5.238; −5.71 −0.003; −4.21 −7.647; −2.71 −1.300; −1.21 −6.136; 0.29 1.398; 1.79 −5.389; 3.29 0.346; 4.79 −9.154; 6.29 −1.131; 7.79 −8.713; 9.29 3.040; 10.79 3.625; 12.29 3.631; 13.79 3.630; 15.29 3.629

 average (electrostatic) potential at core
       1 -86.9682       2 -87.1549       3 -86.7296       4 -86.7475       5 -86.8393
       6 -86.7415       7 -86.8429       8 -86.9188       9 -87.4987      10 -87.2734
      11 -99.3477      12 -99.0821      13 -99.6095      14 -99.4163      15 -99.5228
      16 -99.7328      17 -99.2338      18 -99.8716      19 -99.4684      20 -99.6732
      21 -61.7278      22 -61.9145      23 -61.5760      24 -61.9785      25 -62.0144
      26 -61.6915      27 -69.9685      28 -69.8832      29 -70.3186      30 -70.5497
      31 -70.7605      32 -70.0620      33 -70.5740      34 -70.9103      35 -70.6739
      36 -70.4925      37 -70.6264      38 -70.6432      39 -70.2008      40 -71.0284
      41 -70.7355      42 -70.7386      43 -70.6827      44 -70.4155

−14.71 4.057; −13.21 4.058; −11.71 4.058; −10.21 4.042; −8.71 2.212; −7.21 −5.237; −5.71 −0.002; −4.21 −7.646; −2.71 −1.300; −1.21 −6.135; 0.29 1.398; 1.79 −5.390; 3.29 0.344; 4.79 −9.156; 6.29 −1.133; 7.79 −8.715; 9.29 3.037; 10.79 3.623; 12.29 3.629; 13.79 3.628; 15.29 3.628
```

The vacuum level less the inner cores' mean is 3.841 − (−80.668) = 84.509 eV on the first, and 3.843 − (−80.668) = 84.511 on the second.

At each point of the relaxation the driver returned the mean vacuum level and the held cores' mean potential, in eV.

| Point | Vacuum | Cores | Difference |
| --- | --- | --- | --- |
| 1 | 3.842 | −80.668 | 84.510 |
| 2 | 3.834 | −80.674 | 84.508 |

For both energies the error in eV is 0.075 for the inner cores' scatter, 0.177 for the field inside, 0.002 for the last step of the relaxation and 0.002 for the mesh, which combine as √(0.075² + 0.177² + 0.002² + 0.002²) = 0.192. The slab's highest filled level lies 0.08 eV above the crystal's valence top. Within the atoms' spheres it is 56% Se p, 35% Mn d and 5% Br p, with 39% on the 36% of the atoms that lie within 2.5 Å of the outermost. The slab's lowest empty level lies 0.01 eV below the crystal's conduction bottom. Within the atoms' spheres it is 80% Mn d, 4% Se s and 4% Mn s, with 6% on the 36% of the atoms that lie within 2.5 Å of the outermost.

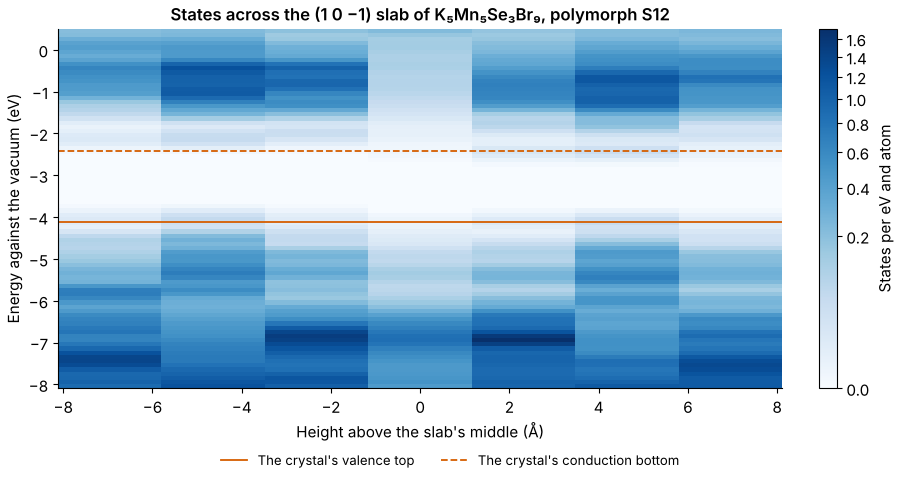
The density of states in slices across the (1 0 −1) slab in r²SCAN+rVV10+U, counting only what lies within the atoms' spheres, with each atom shared between its two nearest slices. It comes from a 5×1×1 mesh with each level broadened by a Gaussian of 0.1 eV, so edges are blurred and a wide band can show false dips. The colour scale is stretched at its low end, so that faint states show.

These are the states per eV and atom near the edges, by slices of height in Å. Energies are in eV from the crystal's valence top.

| Energy | −8.1 to −5.8 | −5.8 to −3.5 | −3.5 to −1.2 | −1.2 to 1.2 | 1.2 to 3.5 | 3.5 to 5.8 | 5.8 to 8.1 |
| --- | --- | --- | --- | --- | --- | --- | --- |
| −2.32 | 0.647 | 0.408 | 0.556 | 0.509 | 0.818 | 0.405 | 0.593 |
| −2.12 | 0.456 | 0.320 | 0.411 | 0.286 | 0.532 | 0.319 | 0.286 |
| −1.92 | 0.470 | 0.298 | 0.224 | 0.152 | 0.269 | 0.503 | 0.259 |
| −1.72 | 0.713 | 0.485 | 0.178 | 0.084 | 0.132 | 0.390 | 0.175 |
| −1.52 | 0.482 | 0.482 | 0.192 | 0.068 | 0.122 | 0.391 | 0.157 |
| −1.32 | 0.260 | 0.628 | 0.285 | 0.120 | 0.263 | 0.691 | 0.277 |
| −1.12 | 0.253 | 0.651 | 0.311 | 0.113 | 0.209 | 0.530 | 0.278 |
| −0.92 | 0.159 | 0.477 | 0.232 | 0.063 | 0.084 | 0.373 | 0.210 |
| −0.72 | 0.100 | 0.438 | 0.233 | 0.060 | 0.104 | 0.452 | 0.160 |
| −0.52 | 0.088 | 0.238 | 0.056 | 0.016 | 0.050 | 0.209 | 0.040 |
| −0.32 | 0.066 | 0.226 | 0.058 | 0.009 | 0.007 | 0.065 | 0.028 |
| −0.12 | 0.005 | 0.030 | 0.012 | 0.002 | 0.006 | 0.031 | 0.007 |
| 0.08 | 0.013 | 0.057 | 0.009 | 0.001 | 0.011 | 0.045 | 0.007 |
| 0.28 | 0.002 | 0.008 | 0.001 | 0.000 | 0.000 | 0.002 | 0.000 |
| 0.48 | 0.000 | 0.000 | 0.000 | 0.000 | 0.000 | 0.000 | 0.000 |
| 0.68 | 0.000 | 0.000 | 0.000 | 0.000 | 0.000 | 0.000 | 0.000 |
| 0.88 | 0.000 | 0.000 | 0.000 | 0.000 | 0.000 | 0.000 | 0.000 |
| 1.08 | 0.000 | 0.000 | 0.000 | 0.000 | 0.000 | 0.000 | 0.000 |
| 1.28 | 0.000 | 0.000 | 0.000 | 0.000 | 0.000 | 0.000 | 0.000 |
| 1.48 | 0.000 | 0.000 | 0.000 | 0.000 | 0.002 | 0.004 | 0.000 |
| 1.68 | 0.000 | 0.000 | 0.000 | 0.001 | 0.020 | 0.045 | 0.004 |
| 1.88 | 0.007 | 0.029 | 0.005 | 0.001 | 0.005 | 0.013 | 0.006 |
| 2.08 | 0.011 | 0.050 | 0.043 | 0.004 | 0.011 | 0.035 | 0.032 |
| 2.28 | 0.002 | 0.013 | 0.022 | 0.004 | 0.074 | 0.184 | 0.023 |
| 2.48 | 0.029 | 0.134 | 0.099 | 0.015 | 0.080 | 0.216 | 0.122 |
| 2.68 | 0.089 | 0.357 | 0.345 | 0.032 | 0.266 | 0.586 | 0.266 |
| 2.88 | 0.160 | 0.681 | 0.577 | 0.052 | 0.550 | 1.008 | 0.490 |
| 3.08 | 0.417 | 1.090 | 0.636 | 0.075 | 0.650 | 0.950 | 0.511 |
| 3.28 | 0.454 | 0.989 | 0.954 | 0.091 | 0.685 | 1.018 | 0.596 |
| 3.48 | 0.537 | 1.015 | 0.819 | 0.086 | 0.603 | 1.138 | 0.835 |
| 3.68 | 0.638 | 1.218 | 1.004 | 0.111 | 0.428 | 0.704 | 0.559 |
| 3.88 | 0.382 | 0.615 | 0.493 | 0.106 | 0.334 | 0.538 | 0.567 |
| 4.08 | 0.368 | 0.452 | 0.308 | 0.120 | 0.246 | 0.430 | 0.386 |

### The hybrid's correction

A semilocal functional usually puts a crystal's filled levels too high and its gap too narrow. The effect of the hybrid HSE06 is found on a thin slab of 22 atoms cut on (1 0 −1) and relaxed in PET-OMat, and on the crystal. Each is run in both functionals at one geometry, cutoff (500 eV) and mesh, so that those errors cancel. The slab gives the move of the valence top against the vacuum, and the crystal the change of the gap. The hybrid has no U.

The thin slab in r²SCAN+rVV10+U, with its cycles, its levels at the two edges and its planar average:

```
       N       E                     dE             d eps       ncg     rms          rms(c)
DAV:   1    -0.307725693610E+03   -0.30773E+03   -0.46790E+00  2535   0.191E+01    0.247E+00
DAV:   2    -0.307752469447E+03   -0.26776E-01   -0.44021E-01  3180   0.731E+00    0.174E+00
DAV:   3    -0.307745599171E+03    0.68703E-02   -0.96296E-02  3075   0.410E+00    0.107E+00
DAV:   4    -0.307741549201E+03    0.40500E-02   -0.26512E-02  3060   0.146E+00    0.620E-01
DAV:   5    -0.307740311698E+03    0.12375E-02   -0.94948E-03  2850   0.883E-01    0.298E-01
DAV:   6    -0.307739903079E+03    0.40862E-03   -0.52349E-03  3105   0.526E-01    0.206E-01
DAV:   7    -0.307739923622E+03   -0.20543E-04   -0.17723E-03  2910   0.429E-01    0.159E-01
DAV:   8    -0.307739814434E+03    0.10919E-03   -0.20807E-04  3075   0.139E-01    0.115E-01
DAV:   9    -0.307739737800E+03    0.76633E-04   -0.43093E-04  2610   0.157E-01    0.257E-02
DAV:  10    -0.307739715248E+03    0.22553E-04   -0.12966E-04  2910   0.775E-02    0.138E-02
DAV:  11    -0.307739770560E+03   -0.55313E-04   -0.19092E-05  1800   0.276E-02    0.990E-03
DAV:  12    -0.307739908615E+03   -0.13806E-03   -0.44108E-05  2190   0.559E-02    0.755E-03
DAV:  13    -0.307739977711E+03   -0.69095E-04   -0.27720E-05  1980   0.432E-02    0.769E-03
DAV:  14    -0.307740071110E+03   -0.93399E-04   -0.35806E-05  2205   0.447E-02    0.489E-03
DAV:  15    -0.307740090880E+03   -0.19770E-04   -0.10000E-05  1710   0.253E-02    0.312E-03
DAV:  16    -0.307740114668E+03   -0.23788E-04   -0.56984E-06  1560   0.279E-02    0.231E-03
DAV:  17    -0.307740144342E+03   -0.29674E-04   -0.10191E-05  1635   0.236E-02    0.176E-03
DAV:  18    -0.307740171568E+03   -0.27226E-04   -0.63056E-06  1620   0.242E-02    0.204E-03
DAV:  19    -0.307740195734E+03   -0.24166E-04   -0.53461E-06  1575   0.245E-02    0.145E-03
DAV:  20    -0.307740202870E+03   -0.71361E-05   -0.37393E-06  1545   0.201E-02    0.121E-03
DAV:  21    -0.307740210863E+03   -0.79928E-05   -0.23606E-06  1470   0.202E-02    0.109E-03
DAV:  22    -0.307740217992E+03   -0.71289E-05   -0.20702E-06  1545   0.181E-02    0.581E-04
DAV:  23    -0.307740224396E+03   -0.64040E-05   -0.16840E-06  1395   0.166E-02
   1 F= -.30774022E+03 E0= -.30774022E+03  d E =-.168500E-31  mag=     5.0000

 spin component 1
 k-point     1 :       0.0000    0.0000    0.0000
  band No.  band energies     occupation 
    101      -2.0209      1.00000
    102      -1.7773      1.00000
    103      -1.4421      1.00000
    104       0.8935      0.00000
    105       1.0956      0.00000
    106       1.4016      0.00000

 spin component 2
 k-point     1 :       0.0000    0.0000    0.0000
  band No.  band energies     occupation 
     96      -2.4657      1.00000
     97      -2.2859      1.00000
     98      -1.7234      1.00000
     99       0.7347      0.00000
    100       1.1248      0.00000
    101       1.4609      0.00000

−11.07 2.762; −10.57 2.762; −10.07 2.762; −9.57 2.763; −9.07 2.763; −8.57 2.763; −8.07 2.763; −7.57 2.763; −7.07 2.763; −6.57 2.762; −6.07 2.759; −5.57 2.745; −5.07 2.682; −4.57 2.380; −4.07 0.841; −3.57 −4.121; −3.07 −8.933; −2.57 −6.020; −2.07 −2.836; −1.57 −1.058; −1.07 −1.296; −0.57 −3.837; −0.07 −9.765; 0.43 −8.698; 0.93 −2.531; 1.43 −1.365; 1.93 −2.600; 2.43 −4.432; 2.93 −8.871; 3.43 −8.771; 3.93 −2.390; 4.43 1.571; 4.93 2.373; 5.43 2.546; 5.93 2.584; 6.43 2.593; 6.93 2.595; 7.43 2.595; 7.93 2.595; 8.43 2.595; 8.93 2.595; 9.43 2.595; 9.93 2.595; 10.43 2.595; 10.93 2.594
```

The crystal in r²SCAN+rVV10+U:

```
       N       E                     dE             d eps       ncg     rms          rms(c)
DAV:   1    -0.310240825921E+03   -0.31024E+03   -0.48402E+00  2460   0.198E+01    0.276E+00
DAV:   2    -0.310259380480E+03   -0.18555E-01   -0.35438E-01  3195   0.733E+00    0.189E+00
DAV:   3    -0.310242451711E+03    0.16929E-01   -0.14206E-01  2925   0.654E+00    0.906E-01
DAV:   4    -0.310241757714E+03    0.69400E-03   -0.23488E-02  3150   0.132E+00    0.587E-01
DAV:   5    -0.310239829481E+03    0.19282E-02   -0.13715E-02  2805   0.141E+00    0.219E-01
DAV:   6    -0.310239855036E+03   -0.25555E-04   -0.21071E-03  3105   0.472E-01    0.173E-01
DAV:   7    -0.310239561694E+03    0.29334E-03   -0.57729E-04  2865   0.441E-01    0.123E-01
DAV:   8    -0.310239133653E+03    0.42804E-03   -0.22204E-04  2925   0.149E-01    0.760E-02
DAV:   9    -0.310238955022E+03    0.17863E-03   -0.16846E-04  2880   0.117E-01    0.247E-02
DAV:  10    -0.310238946550E+03    0.84721E-05   -0.49331E-05  2460   0.551E-02    0.120E-02
DAV:  11    -0.310238946062E+03    0.48811E-06   -0.13133E-05  1620   0.300E-02
   1 F= -.31023895E+03 E0= -.31023895E+03  d E =-.374028E-61  mag=     5.0000

 spin component 1
 k-point     1 :       0.0000    0.0000    0.0000
  band No.  band energies     occupation 
    101       1.6950      1.00000
    102       1.9278      1.00000
    103       2.5417      1.00000
    104       4.4637      0.00000
    105       5.1128      0.00000
    106       5.2372      0.00000

 spin component 2
 k-point     1 :       0.0000    0.0000    0.0000
  band No.  band energies     occupation 
     96       1.3974      1.00000
     97       1.6146      1.00000
     98       2.1558      1.00000
     99       4.2545      0.00000
    100       5.1845      0.00000
    101       5.2448      0.00000
```

The thin slab in HSE06, with its cycles, its levels at the two edges and its planar average:

```
       N       E                     dE             d eps       ncg     rms          rms(c)
DAV:   1    -0.151223856966E+03   -0.15122E+03   -0.80075E+00  3390   0.371E+01    0.382E+00
DAV:   2    -0.151490493824E+03   -0.26664E+00   -0.12947E+00  3390   0.974E+00    0.286E+00
DAV:   3    -0.151470558004E+03    0.19936E-01   -0.29390E-01  3180   0.724E+00    0.809E-01
DAV:   4    -0.151480774795E+03   -0.10217E-01   -0.38130E-02  3030   0.211E+00    0.717E-01
DAV:   5    -0.151479420880E+03    0.13539E-02   -0.20085E-02  2760   0.216E+00    0.308E-01
DAV:   6    -0.151479421580E+03   -0.69977E-06   -0.37165E-03  3210   0.680E-01    0.293E-01
DAV:   7    -0.151479909388E+03   -0.48781E-03   -0.30536E-03  2550   0.832E-01    0.717E-02
DAV:   8    -0.151479974705E+03   -0.65317E-04   -0.40021E-04  3000   0.121E-01    0.294E-02
DAV:   9    -0.151479990760E+03   -0.16055E-04   -0.12378E-04  3240   0.114E-01    0.150E-02
DAV:  10    -0.151480058784E+03   -0.68024E-04   -0.34341E-05  2850   0.443E-02    0.848E-03
DAV:  11    -0.151480152212E+03   -0.93429E-04   -0.11888E-05  2370   0.336E-02    0.497E-03
DAV:  12    -0.151480189979E+03   -0.37766E-04   -0.38525E-06  2100   0.121E-02    0.447E-03
DAV:  13    -0.151480269520E+03   -0.79541E-04   -0.70766E-06  2040   0.251E-02    0.365E-03
DAV:  14    -0.151480327485E+03   -0.57965E-04   -0.61642E-06  2250   0.139E-02    0.369E-03
DAV:  15    -0.151480367936E+03   -0.40451E-04   -0.30038E-06  1740   0.184E-02    0.193E-03
DAV:  16    -0.151480387080E+03   -0.19144E-04   -0.96907E-07  1920   0.115E-02    0.110E-03
DAV:  17    -0.151480404686E+03   -0.17606E-04   -0.69776E-07  1560   0.775E-03    0.104E-03
DAV:  18    -0.151480419195E+03   -0.14509E-04   -0.60457E-07  1890   0.751E-03    0.726E-04
DAV:  19    -0.151480429493E+03   -0.10299E-04   -0.46777E-07  1770   0.618E-03    0.662E-04
DAV:  20    -0.151480436778E+03   -0.72844E-05   -0.36444E-07  1830   0.647E-03    0.425E-04
DAV:  21    -0.151480442945E+03   -0.61674E-05   -0.28431E-07  1770   0.527E-03    0.302E-04
DAV:  22    -0.151480446953E+03   -0.40082E-05   -0.23868E-07  1590   0.433E-03    0.256E-04
DAV:  23    -0.151480449000E+03   -0.20464E-05   -0.16093E-07  1950   0.403E-03
   1 F= -.15148045E+03 E0= -.15148045E+03  d E =-.579797E-45  mag=     5.0000

 spin component 1
 k-point     1 :       0.0000    0.0000    0.0000
  band No.  band energies     occupation 
    101      -2.3959      1.00000
    102      -2.1770      1.00000
    103      -1.8457      1.00000
    104       0.9128      0.00000
    105       1.2336      0.00000
    106       1.3459      0.00000

 spin component 2
 k-point     1 :       0.0000    0.0000    0.0000
  band No.  band energies     occupation 
     96      -2.8543      1.00000
     97      -2.6925      1.00000
     98      -2.1111      1.00000
     99       0.8363      0.00000
    100       1.1302      0.00000
    101       1.3414      0.00000

−11.07 2.763; −10.57 2.763; −10.07 2.763; −9.57 2.763; −9.07 2.763; −8.57 2.763; −8.07 2.763; −7.57 2.763; −7.07 2.763; −6.57 2.762; −6.07 2.759; −5.57 2.745; −5.07 2.681; −4.57 2.380; −4.07 0.840; −3.57 −4.112; −3.07 −8.916; −2.57 −6.017; −2.07 −2.842; −1.57 −1.072; −1.07 −1.308; −0.57 −3.848; −0.07 −9.782; 0.43 −8.702; 0.93 −2.544; 1.43 −1.363; 1.93 −2.593; 2.43 −4.424; 2.93 −8.850; 3.43 −8.744; 3.93 −2.380; 4.43 1.571; 4.93 2.370; 5.43 2.545; 5.93 2.583; 6.43 2.591; 6.93 2.593; 7.43 2.594; 7.93 2.594; 8.43 2.594; 8.93 2.594; 9.43 2.594; 9.93 2.594; 10.43 2.594; 10.93 2.594
```

The crystal in HSE06:

```
       N       E                     dE             d eps       ncg     rms          rms(c)
DAV:   1    -0.152671946555E+03   -0.15267E+03   -0.40379E+00  2970   0.410E+01    0.373E+00
DAV:   2    -0.152975333058E+03   -0.30339E+00   -0.16891E+00  3180   0.120E+01    0.293E+00
DAV:   3    -0.152975751083E+03   -0.41803E-03   -0.30955E-01  3000   0.782E+00    0.829E-01
DAV:   4    -0.152979949274E+03   -0.41982E-02   -0.51529E-02  3060   0.197E+00    0.745E-01
DAV:   5    -0.152976194528E+03    0.37547E-02   -0.22889E-02  2715   0.256E+00    0.301E-01
DAV:   6    -0.152975197079E+03    0.99745E-03   -0.55174E-03  3120   0.879E-01    0.359E-01
DAV:   7    -0.152974981638E+03    0.21544E-03   -0.43239E-03  2730   0.114E+00    0.750E-02
DAV:   8    -0.152974932422E+03    0.49216E-04   -0.51180E-04  3210   0.180E-01    0.380E-02
DAV:   9    -0.152974865649E+03    0.66773E-04   -0.41003E-04  2910   0.294E-01    0.201E-02
DAV:  10    -0.152974874433E+03   -0.87844E-05   -0.96959E-05  2910   0.587E-02    0.184E-02
DAV:  11    -0.152974853281E+03    0.21152E-04   -0.48982E-05  2730   0.131E-01    0.468E-03
DAV:  12    -0.152974853906E+03   -0.62538E-06   -0.21753E-05  2310   0.228E-02
   1 F= -.15297485E+03 E0= -.15297485E+03  d E =-.767941E-65  mag=     5.0000

 spin component 1
 k-point     1 :       0.0000    0.0000    0.0000
  band No.  band energies     occupation 
    101       1.3400      1.00000
    102       1.5695      1.00000
    103       2.1590      1.00000
    104       4.6549      0.00000
    105       5.3070      0.00000
    106       5.5484      0.00000

 spin component 2
 k-point     1 :       0.0000    0.0000    0.0000
  band No.  band energies     occupation 
     96       0.9853      1.00000
     97       1.2608      1.00000
     98       1.7961      1.00000
     99       4.4202      0.00000
    100       5.3534      0.00000
    101       5.5806      0.00000
```

| eV | r²SCAN+rVV10+U | HSE06 |
| --- | --- | --- |
| Slab (4×1×1): vacuum level | 2.679 | 2.678 |
| Slab: highest filled level | −1.442 | −1.846 |
| Slab: their difference | 4.121 | 4.524 |
| Crystal (4×1×1): highest filled level | 2.542 | 2.159 |
| Crystal: lowest empty level | 4.255 | 4.420 |
| Crystal: gap on that mesh | 1.713 | 2.261 |

HSE06 changes the ionisation energy by 4.524 − 4.121 = +0.403 eV, and the gap by +0.548 eV, to 2.26. The electron affinity therefore changes by −0.145 eV. These changes are applied to every face, which assumes that the thin slab's levels respond as the crystal's do. As a test, the thin slab's own gap goes from 2.177 to 2.682 eV, a change that differs from the crystal's by 0.043 eV. That is taken as the error of the shift, though it tests the gap and not the valence top alone.

### The alignment

| Face | Ionisation energy, r²SCAN+rVV10+U (eV) | Electron affinity (eV) | Ionisation energy, shifted by HSE06 (eV) | Electron affinity (eV) |
| --- | --- | --- | --- | --- |
| (1 0 −1) | 4.13 | 2.42 | 4.53 | 2.27 |

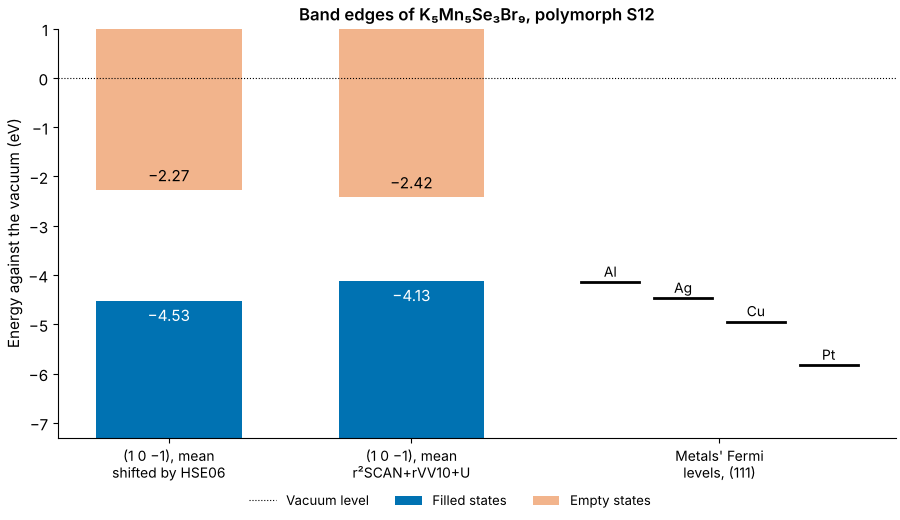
The band edges against the vacuum, face by face, beside the Fermi levels of metals as calculated in r²SCAN+rVV10. A mean is that of a slab's two unlike sides.

In r²SCAN+rVV10+U the (1 0 −1) slab has no state as much as 0.15 eV inside the crystal's gap, on its k-mesh.

By the Schottky–Mott rule a metal of work function Φ has a barrier of Φ less the affinity for electrons, and of the ionisation energy less Φ for holes. A negative barrier means that carriers spill in. Real interfaces have states of their own, which draw the barriers toward a common value. The metals' work functions come from (111) slabs, calculated in r²SCAN+rVV10 by the same method. For each, the Fermi level and the planar average were:

```
Al, 9 layers, 20×20×1 mesh

 E-fermi :   4.0038     XC(G=0):  -7.6679     alpha+bet : -9.9940

−14.64 8.146; −13.14 8.146; −11.64 8.032; −10.14 3.371; −8.64 −3.695; −7.14 −11.490; −5.64 3.044; −4.14 −6.661; −2.64 −9.401; −1.14 3.188; 0.36 −9.142; 1.86 −6.858; 3.36 3.047; 4.86 −11.383; 6.36 −4.547; 7.86 2.814; 9.36 −13.411; 10.86 7.278; 12.36 8.130; 13.86 8.147; 15.36 8.145
```

So Al has 8.146 − (4.004) = 4.14 eV.

```
Ag, 9 layers, 20×20×1 mesh

 E-fermi :   3.0705     XC(G=0):  -8.9833     alpha+bet : -6.3007

−15.12 7.538; −13.62 7.537; −12.12 7.489; −10.62 5.384; −9.12 −10.134; −7.62 −4.396; −6.12 2.654; −4.62 −13.264; −3.12 0.235; −1.62 −0.237; −0.12 −13.071; 1.38 2.918; 2.88 −5.026; 4.38 −9.917; 5.88 3.656; 7.38 −9.875; 8.88 −4.741; 10.38 3.585; 11.88 7.450; 13.38 7.536; 14.88 7.538
```

So Ag has 7.538 − (3.070) = 4.47 eV.

```
Cu, 10 layers, 22×22×1 mesh

 E-fermi :   1.7365     XC(G=0):  -9.4817     alpha+bet : -7.3724

−14.81 6.679; −13.31 6.674; −11.81 6.627; −10.31 4.255; −8.81 −5.879; −7.31 −8.695; −5.81 −1.137; −4.31 0.255; −2.81 −7.567; −1.31 −7.301; 0.19 0.661; 1.69 −1.623; 3.19 −9.003; 4.69 −5.147; 6.19 1.355; 7.69 −3.765; 9.19 −9.046; 10.69 5.743; 12.19 6.656; 13.69 6.675; 15.19 6.680
```

So Cu has 6.679 − (1.736) = 4.94 eV.

```
Pt, 9 layers, 20×20×1 mesh

 E-fermi :   4.3449     XC(G=0): -10.1580     alpha+bet : -9.2344

−14.69 10.172; −13.19 10.170; −11.69 10.127; −10.19 6.765; −8.69 −10.223; −7.19 −10.721; −5.69 3.965; −4.19 −12.144; −2.69 −10.215; −1.19 3.995; 0.31 −12.902; 1.81 −9.117; 3.31 3.831; 4.81 −13.684; 6.31 −8.427; 7.81 4.113; 9.31 −14.334; 10.81 9.616; 12.31 10.164; 13.81 10.171; 15.31 10.172
```

So Pt has 10.172 − (4.345) = 5.83 eV.

The barriers are those on (1 0 −1), as the mean of its two sides, in the HSE06-shifted levels, whose ionisation energy is 4.53 eV and affinity 2.27 eV.

| Metal | Φ on (111) (eV) | Barrier for electrons (eV) | Barrier for holes (eV) |
| --- | --- | --- | --- |
| Al | 4.14 | 1.87 | 0.39 |
| Ag | 4.47 | 2.20 | 0.06 |
| Cu | 4.94 | 2.67 | −0.41 |
| Pt | 5.83 | 3.56 | −1.30 |



### Result

On (1 0 −1), the lowest of the faces that give band edges in DFT, the ionisation energy is 4.53 ± 0.20 eV and the electron affinity 2.27 ± 0.20 eV in the HSE06-shifted levels, with a gap of 2.26 eV. These are the means of its two unlike sides. The error in eV is 0.075 for the inner cores' scatter, 0.177 for the field inside, 0.002 for the last step of the relaxation, 0.002 for the mesh and 0.043 for the hybrid's shift, which combine as √(0.075² + 0.177² + 0.002² + 0.002² + 0.043²) = 0.197, and leaves out the functional's own. In r²SCAN+rVV10+U they are 4.13 and 2.42 eV.

By the Schottky–Mott rule, which ignores the interface's own states, the barrier for electrons from Al is 1.87 eV, and that for holes from Pt is none. Water's redox levels weren't simulated, so nothing is claimed about splitting it.

### Limits

The faces are clean and in vacuum. Water, adsorbates or another termination add dipoles, which would move these levels. Spin–orbit coupling is left out, and would move an edge that lies on a heavy element. An edge that lies in a shell with a U moves with that U, whose own error isn't in the bar, and multiplets are left out.

## Adsorption of small molecules on K₅Mn₅Se₃Br₉, polymorph S12

### Set-up

The slabs are cut from polymorph S12, as DFT relaxed it. Its indices are those of the surface energies.

The adsorption energy is E = E_both − E_slab − E_molecule, which is negative where the molecule binds. It bears on how the crystal takes to air, and on its use as a sensor or a catalyst.

The face is (1 0 −1), on its best cut, which breaks K–Br bonds. It is the upper side of the (1 0 −1) slab, whose other side differs and isn't searched. It is in a slab of 88 atoms whose surface cell is 8.03 by 16.59 Å at 90.0°, with one molecule in it. The sites are searched in PET-MAD, an open machine-learned potential trained on r²SCAN, with the D3 dispersion correction added. D3 alone treats Mn as Cu. In each try the molecule is turned at random, lowered at a random place until it touches, and relaxed together with 8 of the slab's atoms. Those over 4 Å under the top are held. So are the magnetic atoms and their nearest neighbours, out to 1.15 times each one's shortest distance, where PET-OMat had relaxed them, since PET-MAD has no spin. Any binding to them is therefore unsure, in either direction. Water is also started split, as OH and H. A molecule counts as split if its own bonds have changed. After each try the molecule is taken away and the face relaxed again. If that lies over 0.05 eV under the clean face, the molecule has also set off a change of the face, and E_slab is the changed face's energy. A try doesn't count if it gains over 6 eV, if it only swaps an H with the slab, or if the molecule or a piece of it ends over 4.5 Å from the slab.

### The search

PET-MAD returned −395.0680 eV for the clean slab, and the following for the molecules alone.

| Molecule | Energy (eV) | Bonds (Å) |
| --- | --- | --- |
| H₂O | −15.3019 | O–H 0.96, O–H 0.96 |
| CO₂ | −24.7570 | C–O 1.16, C–O 1.16 |
| CO | −16.0395 | O–C 1.13 |
| NH₃ | −20.7768 | N–H 1.01, N–H 1.01, N–H 1.01 |

#### H₂O

The contacts are the shortest distance from each of the molecule's elements to the slab, and name the molecule's atom first. The height is its mean above the face's outermost atom.

| Started | Ended | Energy (eV) | E_slab (eV) | Adsorption energy (eV) | Its bonds (Å) | Closest contacts (Å) | Height (Å) | Face's largest move (Å) | Counts |
| --- | --- | --- | --- | --- | --- | --- | --- | --- | --- |
| whole | whole | −410.9640 | −395.0680 | −0.594 | O–H 0.96, O–H 0.97 | H–Br 2.62, O–K 2.92 | 2.05 | 0.13 | yes |
| split | whole | −410.9543 | −395.0680 | −0.584 | O–H 0.96, O–H 0.97 | H–Br 2.56, O–K 2.93 | 2.03 | 0.13 | yes |
| split | whole | −410.9528 | −395.0680 | −0.583 | O–H 0.96, O–H 0.97 | H–Br 2.61, O–K 2.90 | 2.07 | 0.14 | yes |
| split | whole | −410.9519 | −395.0680 | −0.582 | O–H 0.96, O–H 0.97 | H–Br 2.48, O–K 2.91 | 2.03 | 0.12 | yes |
| whole | whole | −410.9416 | −395.0680 | −0.572 | O–H 0.96, O–H 0.97 | H–Br 2.82, O–K 2.92 | 2.17 | 0.14 | yes, though still falling |
| whole | whole | −410.9229 | −395.0680 | −0.553 | O–H 0.96, O–H 0.97 | H–Br 2.64, O–K 2.70 | 2.70 | 0.12 | yes |
| whole | whole | −410.9226 | −395.0680 | −0.553 | O–H 0.96, O–H 0.97 | H–Br 2.57, O–K 2.71 | 2.63 | 0.11 | yes |
| whole | whole | −410.9085 | −395.0680 | −0.539 | O–H 0.96, O–H 0.97 | H–Br 2.46, O–K 2.86 | 1.85 | 0.13 | yes |
| whole | whole | −410.9085 | −395.0680 | −0.539 | O–H 0.96, O–H 0.97 | H–Br 2.46, O–K 2.87 | 1.85 | 0.14 | yes |
| whole | whole | −410.9080 | −395.0680 | −0.538 | O–H 0.96, O–H 0.97 | H–Br 2.46, O–K 2.87 | 1.86 | 0.14 | yes |
| split | whole | −410.9070 | −395.0680 | −0.537 | O–H 0.96, O–H 0.97 | O–K 2.72, H–Br 2.80 | 2.28 | 0.10 | yes |
| whole | whole | −410.8954 | −395.0680 | −0.525 | O–H 0.96, O–H 0.97 | O–K 2.72, H–Br 2.84 | 2.11 | 0.10 | yes |
| split | whole | −410.5887 | −395.0680 | −0.219 | O–H 0.96, O–H 0.96 | H–Br 3.01, O–Br 3.34 | 2.12 | 0.04 | yes |
| whole | whole | −410.5814 | −395.0680 | −0.211 | O–H 0.96, O–H 0.96 | H–Br 2.97, O–Br 3.43 | 2.15 | 0.06 | yes |
| whole | whole | −410.5770 | −395.0680 | −0.207 | O–H 0.96, O–H 0.96 | H–Br 2.77, O–Br 3.44 | 2.22 | 0.05 | yes |
| whole | whole | −410.5755 | −395.0680 | −0.205 | O–H 0.96, O–H 0.96 | H–Br 2.74, O–Br 3.42 | 2.18 | 0.06 | yes |
| split | whole | −410.4402 | −395.0680 | −0.070 | O–H 0.96, O–H 0.96 | H–Br 2.91, O–Br 3.71 | 2.74 | 0.03 | yes |
| whole | whole | −410.4235 | −395.0680 | −0.054 | O–H 0.96, O–H 0.96 | H–Br 2.81, O–Br 3.72 | 2.94 | 0.01 | yes, though still falling |
| whole | whole | −410.4206 | −395.0680 | −0.051 | O–H 0.96, O–H 0.96 | H–Br 2.78, O–Br 3.72 | 2.67 | 0.02 | yes |
| whole | whole | −410.3932 | −395.0680 | −0.023 | O–H 0.96, O–H 0.96 | H–Br 2.78, O–Br 3.74 | 3.41 | 0.02 | yes |
| split | whole | −410.3237 | −395.0680 | 0.046 | O–H 0.97, O–H 0.97 | H–Br 2.73, O–Br 3.21 | 0.45 | 4.20 | yes, though still falling |
| split | split | −408.8581 | −395.0680 | 1.512 | O–H 0.96 | H–Mn 1.51, O–K 2.45 | 0.65 | 0.68 | yes |
| split | split | −408.3903 | −395.0680 | 1.980 | O–H 0.96 | H–Br 1.48, O–K 2.45 | 1.02 | 0.53 | yes |
| split | split | −407.1282 | −395.0680 | 3.242 | O–H 0.98 | O–K 2.52, H–K 2.63 | 1.50 | 1.08 | yes, though still falling |
| split | split | −406.9794 | −395.0680 | 3.391 | O–H 0.97 | O–K 2.17, H–K 2.76 | 1.91 | 0.48 | yes, though still falling |
| split | split | −406.9202 | −395.0680 | 3.450 | O–H 0.97 | H–Mn 1.53, O–Br 2.43 | 0.65 | 0.14 | yes |
| split | split | −406.7034 | −395.0680 | 3.667 | O–H 0.97 | H–Mn 1.54, O–Br 2.37 | 0.73 | 0.02 | yes |
| split | split | −406.6079 | −395.0680 | 3.762 | O–H 0.97 | H–Mn 1.50, O–Br 2.27 | 0.86 | 0.12 | yes |

#### CO₂

| Started | Ended | Energy (eV) | E_slab (eV) | Adsorption energy (eV) | Its bonds (Å) | Closest contacts (Å) | Height (Å) | Face's largest move (Å) | Counts |
| --- | --- | --- | --- | --- | --- | --- | --- | --- | --- |
| whole | whole | −420.2904 | −395.0680 | −0.465 | C–O 1.15, C–O 1.17 | O–K 2.85, C–Br 3.35 | 3.08 | 0.09 | yes |
| whole | whole | −420.2856 | −395.0680 | −0.461 | C–O 1.16, C–O 1.16 | O–K 3.08, C–Br 3.56 | 2.54 | 0.03 | yes |
| whole | whole | −420.2845 | −395.0680 | −0.459 | C–O 1.15, C–O 1.17 | O–K 2.89, C–Br 3.40 | 3.11 | 0.06 | yes |
| whole | whole | −420.2816 | −395.0680 | −0.457 | C–O 1.15, C–O 1.17 | O–K 2.91, C–Br 3.41 | 2.50 | 0.06 | yes |
| whole | whole | −420.1854 | −395.0680 | −0.360 | C–O 1.16, C–O 1.17 | O–K 2.85, C–K 3.84 | 3.31 | 0.04 | yes |
| whole | whole | −420.1737 | −395.0680 | −0.349 | C–O 1.16, C–O 1.17 | O–K 3.21, C–K 3.78 | 3.25 | 0.06 | yes |
| whole | whole | −420.1517 | −395.0680 | −0.327 | C–O 1.16, C–O 1.16 | O–K 2.99, C–Br 3.46 | 2.43 | 0.04 | yes |
| whole | whole | −420.1448 | −395.0680 | −0.320 | C–O 1.16, C–O 1.16 | O–Br 3.57, C–Br 3.63 | 2.93 | 0.03 | yes |
| whole | whole | −420.1438 | −395.0680 | −0.319 | C–O 1.16, C–O 1.17 | O–K 2.96, C–K 4.02 | 3.39 | 0.07 | yes |
| whole | whole | −420.1393 | −395.0680 | −0.314 | C–O 1.16, C–O 1.16 | C–Br 3.63, O–Br 3.76 | 3.22 | 0.03 | yes |
| whole | whole | −420.1371 | −395.0680 | −0.312 | C–O 1.16, C–O 1.16 | C–Br 3.79, O–Br 3.94 | 3.63 | 0.06 | yes |
| whole | whole | −420.1346 | −395.0680 | −0.310 | C–O 1.16, C–O 1.16 | O–Br 3.95, C–Br 4.18 | 3.57 | 0.06 | yes |
| whole | whole | −420.1296 | −395.0680 | −0.305 | C–O 1.16, C–O 1.16 | C–Br 3.71, O–Br 3.74 | 2.98 | 0.03 | yes |
| whole | whole | −420.0788 | −395.0680 | −0.254 | C–O 1.16, C–O 1.16 | C–Br 3.67, O–Br 3.67 | 3.46 | 0.02 | yes |

#### CO

| Started | Ended | Energy (eV) | E_slab (eV) | Adsorption energy (eV) | Its bonds (Å) | Closest contacts (Å) | Height (Å) | Face's largest move (Å) | Counts |
| --- | --- | --- | --- | --- | --- | --- | --- | --- | --- |
| whole | whole | −411.3163 | −395.0680 | −0.209 | O–C 1.13 | C–K 3.09, O–Br 3.99 | 3.11 | 0.04 | yes |
| whole | whole | −411.3011 | −395.0680 | −0.194 | O–C 1.13 | C–K 3.12, O–K 3.80 | 2.61 | 0.03 | yes |
| whole | whole | −411.3003 | −395.0680 | −0.193 | O–C 1.12 | C–K 3.11, O–Br 3.73 | 2.57 | 0.04 | yes |
| whole | whole | −411.2910 | −395.0680 | −0.183 | O–C 1.13 | C–K 3.13, O–Br 3.90 | 2.64 | 0.04 | yes |
| whole | whole | −411.2884 | −395.0680 | −0.181 | O–C 1.12 | C–K 3.08, O–K 4.18 | 2.71 | 0.03 | yes |
| whole | whole | −411.2277 | −395.0680 | −0.120 | O–C 1.13 | C–Br 3.43, O–Br 3.63 | 3.23 | 0.06 | yes |
| whole | whole | −411.2207 | −395.0680 | −0.113 | O–C 1.13 | C–Br 3.74, O–Br 4.24 | 3.23 | 0.03 | yes |
| whole | whole | −411.2026 | −395.0680 | −0.095 | O–C 1.13 | C–K 3.07, O–Br 4.13 | 2.75 | 0.04 | yes |
| whole | whole | −411.1927 | −395.0680 | −0.085 | O–C 1.13 | C–Br 3.72, O–Br 3.74 | 3.14 | 0.03 | yes |
| whole | whole | −411.1926 | −395.0680 | −0.085 | O–C 1.13 | C–Br 3.57, O–Br 3.78 | 2.81 | 0.03 | yes |
| whole | whole | −411.1812 | −395.0680 | −0.074 | O–C 1.13 | C–K 3.04, O–Br 4.03 | 2.68 | 0.05 | yes |
| whole | whole | −411.1704 | −395.0680 | −0.063 | O–C 1.13 | O–Br 3.59, C–Br 3.59 | 2.74 | 0.02 | yes |
| whole | whole | −411.1629 | −395.0680 | −0.055 | O–C 1.13 | C–Br 3.91, O–Br 4.05 | 3.84 | 0.01 | yes |
| whole | whole | −411.1560 | −395.0680 | −0.049 | O–C 1.13 | C–Br 3.62, O–Br 3.76 | 3.38 | 0.02 | yes |

#### NH₃

| Started | Ended | Energy (eV) | E_slab (eV) | Adsorption energy (eV) | Its bonds (Å) | Closest contacts (Å) | Height (Å) | Face's largest move (Å) | Counts |
| --- | --- | --- | --- | --- | --- | --- | --- | --- | --- |
| whole | whole | −416.4039 | −395.0680 | −0.559 | N–H 1.01, N–H 1.01, N–H 1.02 | N–K 2.88, H–Br 2.89 | 2.75 | 0.15 | yes |
| whole | whole | −416.3955 | −395.0680 | −0.551 | N–H 1.01, N–H 1.01, N–H 1.02 | N–K 2.87, H–K 3.04 | 2.85 | 0.11 | yes |
| whole | whole | −416.3801 | −395.0680 | −0.535 | N–H 1.01, N–H 1.01, N–H 1.02 | N–K 2.87, H–K 3.02 | 2.32 | 0.09 | yes |
| whole | whole | −416.3450 | −395.0680 | −0.500 | N–H 1.01, N–H 1.01, N–H 1.02 | N–K 2.89, H–Br 2.92 | 2.49 | 0.10 | yes |
| whole | whole | −416.2731 | −395.0680 | −0.428 | N–H 1.01, N–H 1.01, N–H 1.02 | H–Br 2.97, N–K 3.16 | 2.39 | 0.15 | yes |
| whole | whole | −416.2130 | −395.0680 | −0.368 | N–H 1.01, N–H 1.01, N–H 1.01 | N–K 2.86, H–Br 2.92 | 2.21 | 0.05 | yes |
| whole | whole | −416.2069 | −395.0680 | −0.362 | N–H 1.01, N–H 1.01, N–H 1.01 | N–K 2.89, H–K 3.38 | 2.60 | 0.07 | yes |
| whole | whole | −416.1103 | −395.0680 | −0.265 | N–H 1.01, N–H 1.01, N–H 1.01 | H–Br 3.07, N–Br 3.36 | 2.51 | 0.06 | yes |
| whole | whole | −415.9396 | −395.0680 | −0.095 | N–H 1.01, N–H 1.01, N–H 1.01 | H–K 2.95, N–K 3.15 | 2.31 | 0.06 | yes |
| whole | whole | −415.9295 | −395.0680 | −0.085 | N–H 1.01, N–H 1.01, N–H 1.01 | H–Br 3.27, N–Br 3.89 | 3.39 | 0.03 | yes |
| whole | whole | −415.9169 | −395.0680 | −0.072 | N–H 1.01, N–H 1.01, N–H 1.01 | H–Br 3.31, N–Br 3.60 | 3.31 | 0.01 | yes |
| whole | whole | −415.9103 | −395.0680 | −0.065 | N–H 1.01, N–H 1.01, N–H 1.01 | H–Br 3.01, N–Br 3.61 | 2.64 | 0.01 | yes |
| whole | whole | −415.9006 | −395.0680 | −0.056 | N–H 1.01, N–H 1.01, N–H 1.01 | H–Br 3.18, N–Br 3.51 | 3.50 | 0.01 | yes |
| whole | whole | −415.8860 | −395.0680 | −0.041 | N–H 1.01, N–H 1.01, N–H 1.01 | H–Br 3.15, N–Br 3.90 | 3.36 | 0.02 | yes, though still falling |

For the most strongly bound try, H₂O, E = −410.9640 − (−395.0680) − (−15.3019) = −0.594 eV.

### Result

| Molecule | PET-MAD (eV) | Closest contacts (Å) |
| --- | --- | --- |
| H₂O | −0.59 | H–Br 2.62, O–K 2.92 |
| NH₃ | −0.56 | N–K 2.88, H–Br 2.89 |
| CO₂ | −0.47 | O–K 2.85, C–Br 3.35 |
| CO | −0.21 | C–K 3.09, O–Br 3.99 |
| H₂O, split | 1.51 | H–Mn 1.51, O–K 2.45 |

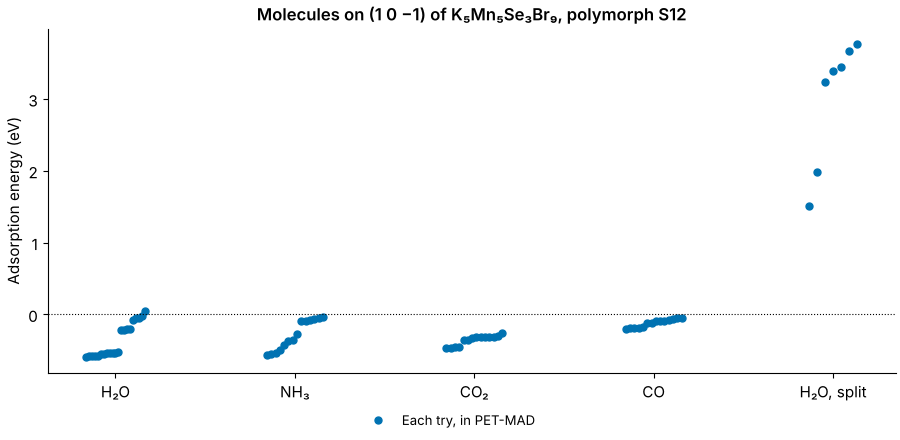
The adsorption energy at the end of each try that counts. Below zero the molecule is bound.

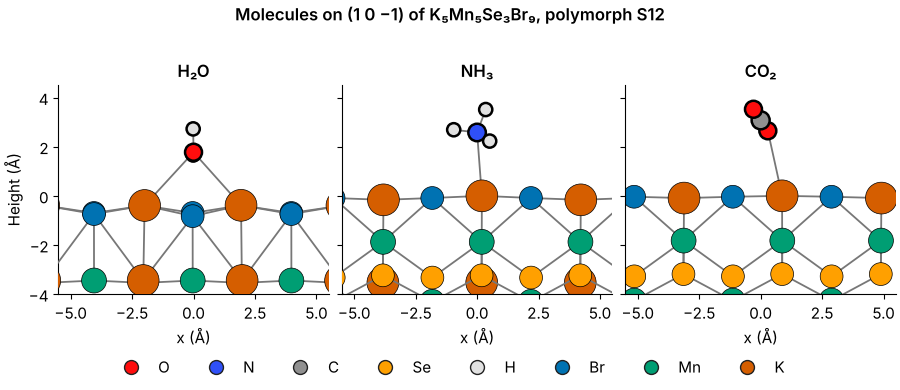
The geometries of the most strongly bound molecules in PET-MAD, seen along y, with a slice of the slab 7.2 Å deep. The molecule's atoms have heavy outlines and are drawn in front, and heights are from the face's outermost atom, which can lie outside the slice.

### Limits

These are static energies at 0 K for one molecule in each cell, with no zero-point energy or entropy. No barrier to splitting was calculated, and a search from random starts can miss the lowest site. Molecules with a spin, such as O₂, were left out, as PET-MAD has none. CO₂ was only started straight, and its lowest try stayed nearly so. Bent and bonded to the face, it might bind far more strongly. No try has a value in DFT, so these have no error bar.
